# Simulated properties of Ca2GaBr3O10, polymorph S15 (part 1 of 2)

The nominal charges in Ca2GaBr3O10 are Ca +2, Ga +1, Br +5 and O -2. A structure search gave the polymorphs and their orderings their names. “The learned potential” is the interatomic potential of that search. PET-MAD and PET-OMat are open learned potentials, and are named wherever they're used. Our DFT code, like VASP, is a plane-wave DFT code. These logs supplement a report on the compound, whose other calculations supply the inputs that aren't derived here.

S15, an ordered state, as partly relaxed in r²SCAN+rVV10 with no U, in fractional coordinates:
P1; a 8.402, b 11.037, c 14.838, α 91.2, β 94.7, γ 109.2
Ca 0.391 0.070 0.421
Ca 0.063 0.263 0.432
Ca 0.428 0.487 0.634
Ca 0.723 0.428 0.432
Ca 0.391 0.569 0.421
Ca 0.063 0.764 0.432
Ca 0.428 0.987 0.635
Ca 0.722 0.928 0.433
Ga 0.791 0.162 0.572
Ga 0.043 0.475 0.572
Ga 0.791 0.662 0.571
Ga 0.043 0.975 0.572
Br 0.125 0.492 0.729
Br 0.376 0.321 0.337
Br 0.713 0.169 0.331
Br 0.037 0.001 0.332
Br 0.767 0.149 0.729
Br 0.420 0.240 0.583
Br 0.124 0.990 0.729
Br 0.377 0.821 0.337
Br 0.713 0.669 0.331
Br 0.037 0.500 0.332
Br 0.766 0.649 0.728
Br 0.421 0.741 0.582
O 0.438 0.323 0.014
O 0.957 0.289 0.122
O 0.464 0.377 0.795
O 0.138 0.250 0.874
O 0.901 0.493 0.953
O 0.441 0.078 0.129
O 0.552 0.095 0.932
O 0.673 0.400 0.180
O 0.044 0.289 0.914
O 0.577 0.347 0.832
O 0.327 0.295 0.064
O 0.036 0.245 0.176
O 0.750 0.485 0.135
O 0.674 0.172 0.974
O 0.026 0.037 0.005
O 0.324 0.050 0.176
O 0.954 0.097 0.528
O 0.218 0.446 0.520
O 0.866 0.325 0.529
O 0.598 0.041 0.520
O 0.438 0.819 0.014
O 0.970 0.801 0.126
O 0.463 0.873 0.794
O 0.139 0.755 0.877
O 0.902 0.996 0.951
O 0.435 0.576 0.128
O 0.570 0.598 0.934
O 0.675 0.901 0.179
O 0.034 0.783 0.916
O 0.578 0.846 0.833
O 0.327 0.797 0.065
O 0.035 0.743 0.176
O 0.751 0.985 0.133
O 0.683 0.674 0.983
O 0.025 0.537 0.007
O 0.323 0.549 0.177
O 0.954 0.597 0.528
O 0.218 0.945 0.520
O 0.866 0.825 0.528
O 0.598 0.540 0.520
Ca has 2 or 3 O at 2.26–2.52 Å; Ga has 3 O at 1.83–1.88 Å; O–O contacts of 1.21 Å.
By those neighbours, the Ca polyhedra share corners and edges with one another and form sheets; the Ga polyhedra share corners with one another and form chains; no two Br share an anion. All the bonds between cations and anions together form isolated groups and sheets.

A calculation below may use another cell or other axes, or relax the structure again.

## Charges and bonding of Ca2GaBr3O10 in polymorph S15

It is one ordered structure, in space group P1.

Bader's analysis divides space at the surfaces across which the electron density has no gradient, so that each nucleus has a basin. The basins were found in the density of all electrons, rebuilt from the projector-augmented waves, with the weights of Yu and Trinkle in critic2. The smooth valence density was then added up in them, since a grid can't resolve the cusps at the nuclei.

The cell has 64 atoms, and these vectors in Å, which fix the axes x, y and z and all fractional coordinates: a₁ = (8.4020, 0.0015, 0.0184); a₂ = (-3.6340, 10.4213, -0.0341); a₃ = (-1.2390, -0.7224, 14.7681). The density is that of r²SCAN+rVV10 in VASP at 600 eV, on a 2×2×1 mesh of k-points, and is tabulated on a grid of 144×192×250 points. No Hubbard U is added. The spins are in the lowest collinear order that was found for a cell of 64 atoms, with opposed sublattices.

```
       N       E                     dE             d eps       ncg     rms          rms(c)
DAV:   1     0.660587740445E+04    0.66059E+04   -0.22001E+05  4608   0.177E+03
DAV:   2     0.504296467891E+03   -0.61016E+04   -0.59265E+04  6232   0.702E+02
DAV:   3    -0.665915519847E+03   -0.11702E+04   -0.11285E+04  7656   0.325E+02
DAV:   4    -0.770567809004E+03   -0.10465E+03   -0.97634E+02  7928   0.120E+02
DAV:   5    -0.781166646950E+03   -0.10599E+02   -0.98499E+01  8344   0.270E+01
DAV:   6    -0.782590971009E+03   -0.14243E+01   -0.13483E+01  7960   0.802E+00    0.449E+01
DAV:   7    -0.611761251880E+03    0.17083E+03   -0.42890E+01  7320   0.347E+01    0.324E+01
DAV:   8    -0.601166201482E+03    0.10595E+02   -0.92181E+01  8256   0.347E+01    0.263E+01
DAV:   9    -0.602759458968E+03   -0.15933E+01   -0.12473E+01  7192   0.116E+01    0.237E+01
DAV:  10    -0.602280590802E+03    0.47887E+00   -0.12388E+01  8048   0.152E+01    0.147E+01
DAV:  11    -0.601773693791E+03    0.50690E+00   -0.71581E+00  6880   0.785E+00    0.833E+00
DAV:  12    -0.601401509592E+03    0.37218E+00   -0.10843E+00  8384   0.384E+00    0.626E+00
DAV:  13    -0.601061091041E+03    0.34042E+00   -0.99638E-01  8600   0.323E+00    0.338E+00
DAV:  14    -0.600974273338E+03    0.86818E-01   -0.17060E-01  7928   0.137E+00    0.235E+00
DAV:  15    -0.600795856870E+03    0.17842E+00   -0.33394E-01  7744   0.317E+00    0.100E+00
DAV:  16    -0.600801732642E+03   -0.58758E-02   -0.18545E-01  7336   0.117E+00    0.109E+00
DAV:  17    -0.600750630038E+03    0.51103E-01   -0.53160E-02  7304   0.971E-01    0.752E-01
DAV:  18    -0.600723643824E+03    0.26986E-01   -0.41938E-02  7392   0.102E+00    0.102E+00
DAV:  19    -0.600723464253E+03    0.17957E-03   -0.29196E-02  7640   0.577E-01    0.910E-01
DAV:  20    -0.600711276064E+03    0.12188E-01   -0.23317E-02  7552   0.655E-01    0.485E-01
DAV:  21    -0.600711153381E+03    0.12268E-03   -0.81017E-03  7256   0.267E-01    0.350E-01
DAV:  22    -0.600710759637E+03    0.39374E-03   -0.19645E-03  7688   0.167E-01    0.237E-01
DAV:  23    -0.600710463364E+03    0.29627E-03   -0.22379E-03  7728   0.174E-01    0.106E-01
DAV:  24    -0.600710466844E+03   -0.34799E-05   -0.22182E-04  6648   0.692E-02    0.591E-02
DAV:  25    -0.600710425497E+03    0.41346E-04   -0.98671E-05  5192   0.533E-02    0.479E-02
DAV:  26    -0.600710425656E+03   -0.15821E-06   -0.22114E-04  5904   0.508E-02    0.451E-02
DAV:  27    -0.600710399793E+03    0.25863E-04   -0.17863E-05  3568   0.246E-02    0.332E-02
DAV:  28    -0.600710368725E+03    0.31068E-04   -0.30097E-05  3960   0.253E-02    0.179E-02
DAV:  29    -0.600710365221E+03    0.35042E-05   -0.35390E-05  4080   0.200E-02
   1 F= -.60071037E+03 E0= -.60071037E+03  d E =-.684087E-31  mag=     0.0000
```

This is critic2's table, with the atoms in order of atomic number. Volumes are in bohr³, each of 0.14818 Å³. The last column has the valence electrons in each basin, and the columns cp, ncp and mult, which label the sites, aren't used. Nor are Pop and Lap, the sums of the whole density and its Laplacian, which the cusps spoil.

```
* Integrated atomic properties
# Integrable properties 1 to 4
# Id   cp   ncp   Name  Z   mult     Volume            Pop             Lap          electrons
  1    1    1      O    8   --   1.15999672E+02  8.00331623E+00 -4.44240907E-02  6.00614985E+00
  2    2    2      O    8   --   1.20140128E+02  7.97645189E+00 -5.34659641E-02  6.00259408E+00
  3    3    3      O    8   --   1.10048199E+02  8.05424794E+00 -9.84608210E-04  6.07625856E+00
  4    4    4      O    8   --   1.17730352E+02  8.01321740E+00 -1.18381794E-02  6.01032205E+00
  5    5    5      O    8   --   1.21187229E+02  7.98740526E+00  6.02909474E-02  6.00316968E+00
  6    6    6      O    8   --   1.17049096E+02  7.99653599E+00 -4.66294092E-02  6.00162331E+00
  7    7    7      O    8   --   1.32335541E+02  8.01263953E+00 -2.90885665E-02  6.01614036E+00
  8    8    8      O    8   --   1.10895984E+02  8.05562284E+00 -2.06772498E-01  6.01965218E+00
  9    9    9      O    8   --   1.17536787E+02  7.97981732E+00  6.09343160E-04  6.00432249E+00
  10   10   10     O    8   --   1.19109372E+02  7.95319541E+00  4.14771082E-02  5.95021233E+00
  11   11   11     O    8   --   1.12842779E+02  8.01116922E+00  7.13102340E-03  5.99703116E+00
  12   12   12     O    8   --   1.11966750E+02  8.07959166E+00  2.66948566E-01  6.01297183E+00
  13   13   13     O    8   --   1.12494395E+02  8.01916672E+00  4.32597789E-02  6.00005256E+00
  14   14   14     O    8   --   1.17714395E+02  7.98569639E+00  1.75215941E-01  5.98692778E+00
  15   15   15     O    8   --   1.27407994E+02  8.02281578E+00 -1.56719377E-01  5.99801288E+00
  16   16   16     O    8   --   1.18338129E+02  8.03023719E+00 -1.72965410E-01  6.01707954E+00
  17   17   17     O    8   --   1.05911435E+02  9.35139718E+00  3.53385964E-01  7.35828691E+00
  18   18   18     O    8   --   9.93841034E+01  9.37575788E+00 -1.21055042E+00  7.38502235E+00
  19   19   19     O    8   --   1.05531595E+02  9.34480605E+00 -1.99659623E-01  7.35633932E+00
  20   20   20     O    8   --   9.89096419E+01  9.42631392E+00 -1.56866013E-01  7.38522346E+00
  21   21   21     O    8   --   1.16495582E+02  7.99111832E+00  2.76831659E-02  6.00524966E+00
  22   22   22     O    8   --   1.18031377E+02  7.98533966E+00 -1.03426208E-01  6.00160591E+00
  23   23   23     O    8   --   1.10038062E+02  8.04815814E+00  5.29920947E-02  6.07611873E+00
  24   24   24     O    8   --   1.19272743E+02  8.08102235E+00  6.64437501E-03  6.01091517E+00
  25   25   25     O    8   --   1.21212545E+02  8.02730934E+00  1.65656627E-01  6.00374428E+00
  26   26   26     O    8   --   1.17931722E+02  7.99459512E+00 -6.76447885E-02  6.00140082E+00
  27   27   27     O    8   --   1.31947076E+02  8.01016804E+00 -7.52271131E-02  6.01610921E+00
  28   28   28     O    8   --   1.11235705E+02  8.06066275E+00 -1.21659710E-01  6.01890647E+00
  29   29   29     O    8   --   1.15038577E+02  8.01171052E+00  2.08271224E-02  6.00383020E+00
  30   30   30     O    8   --   1.19638233E+02  7.94544619E+00 -1.02651076E-01  5.95031900E+00
  31   31   31     O    8   --   1.13227003E+02  8.05488352E+00 -3.60356974E-02  5.99790791E+00
  32   32   32     O    8   --   1.11751715E+02  8.01881977E+00  1.12158721E-01  6.01448661E+00
  33   33   33     O    8   --   1.12667376E+02  8.02455876E+00  7.76919595E-02  6.00013192E+00
  34   34   34     O    8   --   1.16687576E+02  7.97256669E+00 -1.29829406E-01  5.98691422E+00
  35   35   35     O    8   --   1.27942364E+02  7.97700389E+00  2.85088293E-02  5.99837346E+00
  36   36   36     O    8   --   1.18657104E+02  7.99479813E+00 -2.44828461E-01  6.01748680E+00
  37   37   37     O    8   --   1.05958753E+02  9.35392024E+00  5.95221227E-01  7.35829399E+00
  38   38   38     O    8   --   9.93537270E+01  9.37448237E+00 -1.43241804E+00  7.38498780E+00
  39   39   39     O    8   --   1.05187338E+02  9.34877302E+00 -8.80912080E-02  7.35645764E+00
  40   40   40     O    8   --   9.90295448E+01  9.41190652E+00  2.55144637E-01  7.38519392E+00
  41   41   41     Ca   20  --   8.89340932E+01  1.82638170E+01 -6.00602389E-02  8.43559094E+00
  42   42   42     Ca   20  --   8.97923025E+01  1.84654725E+01 -2.37322942E-01  8.41120689E+00
  43   43   43     Ca   20  --   8.94349524E+01  1.78951034E+01  7.07670717E-01  8.43188399E+00
  44   44   44     Ca   20  --   8.96493805E+01  2.00626225E+01 -4.71609307E-01  8.41167598E+00
  45   45   45     Ca   20  --   8.89354006E+01  1.85980143E+01 -1.38573009E-01  8.43521282E+00
  46   46   46     Ca   20  --   8.98239086E+01  1.85450629E+01 -2.08541454E-01  8.41098315E+00
  47   47   47     Ca   20  --   8.96463095E+01  1.79298135E+01  2.40532499E-01  8.43143131E+00
  48   48   48     Ca   20  --   8.95948966E+01  1.95794365E+01 -1.80831492E-01  8.41170816E+00
  49   49   49     Ga   31  --   6.75516000E+01  3.61891056E+01  4.05868693E+00  1.12335999E+01
  50   50   50     Ga   31  --   6.73169955E+01  3.05207227E+01  1.13197472E+00  1.12341378E+01
  51   51   51     Ga   31  --   6.74900404E+01  3.28829708E+01  2.12742268E+00  1.12338794E+01
  52   52   52     Ga   31  --   6.72501637E+01  3.11563460E+01  1.39735745E+00  1.12339155E+01
  53   53   53     Br   35  --   3.07253955E+02  3.45921756E+01 -6.30158083E-01  7.58195323E+00
  54   54   54     Br   35  --   2.49313511E+02  3.45547968E+01  1.37239883E-01  7.77303094E+00
  55   55   55     Br   35  --   2.47343582E+02  3.44888604E+01 -4.14960190E-01  7.77296976E+00
  56   56   56     Br   35  --   2.46063243E+02  3.69840202E+01  4.41746967E-01  7.77141804E+00
  57   57   57     Br   35  --   2.81843979E+02  3.43628183E+01 -2.67496087E+00  7.57727368E+00
  58   58   58     Br   35  --   2.48546625E+02  3.45523563E+01 -6.33101217E-01  7.77862525E+00
  59   59   59     Br   35  --   3.04466620E+02  3.56721181E+01 -8.22452980E-01  7.58136012E+00
  60   60   60     Br   35  --   2.49843335E+02  3.48400827E+01 -4.59880455E-02  7.77333653E+00
  61   61   61     Br   35  --   2.48369249E+02  3.44437421E+01 -4.60084851E-02  7.77328446E+00
  62   62   62     Br   35  --   2.46296705E+02  3.68346856E+01  4.49201368E-01  7.77129101E+00
  63   63   63     Br   35  --   2.81190920E+02  3.46751077E+01 -9.81362380E-01  7.57631277E+00
  64   64   64     Br   35  --   2.47341128E+02  3.43842966E+01 -7.59237695E-01  7.77806183E+00
  65    --   --    ??   --  --   1.78799067E-01  3.52987976E-05  1.42636141E-02  3.51419483E-05
------------------------------------------------------------------------------------------------
  Sum                            8.72730939E+03  1.03184023E+03 -2.01541908E-12  4.56000005E+02
```

critic2 took 33.1 s, reading the grids included, with 16 threads (AMD EPYC).

The basins hold 456.000 of the cell's 456 valence electrons, and fill 1293.25 of its 1293.25 Å³. An atom's charge is the valence count that the calculation gives it, less the electrons N in its basin. Its radius is that of a sphere of the basin's volume.

The moments are sums of VASP's spin density in soft-edged spheres round the atoms, as large as can be without overlapping (radii O 0.55 Å). They miss the spin between the spheres, so they can lie below VASP's projected moments.

| Site | Atoms | Fractional position | Valence | N | Charge (e) | Volume (Å³) | Radius (Å) | Moment in a sphere (μB) |
| --- | --- | --- | --- | --- | --- | --- | --- | --- |
| Ca1 | 1 | 0.391 0.070 0.421 | 10 | 8.436 | +1.564 | 13.18 | 1.47 | 0.00 |
| Ca2 | 1 | 0.063 0.263 0.432 | 10 | 8.411 | +1.589 | 13.31 | 1.47 | 0.00 |
| Ca3 | 1 | 0.428 0.487 0.634 | 10 | 8.432 | +1.568 | 13.25 | 1.47 | 0.00 |
| Ca4 | 1 | 0.723 0.428 0.432 | 10 | 8.412 | +1.588 | 13.28 | 1.47 | 0.00 |
| Ca5 | 1 | 0.391 0.569 0.421 | 10 | 8.435 | +1.565 | 13.18 | 1.47 | 0.00 |
| Ca6 | 1 | 0.063 0.764 0.432 | 10 | 8.411 | +1.589 | 13.31 | 1.47 | 0.00 |
| Ca7 | 1 | 0.428 0.987 0.635 | 10 | 8.431 | +1.569 | 13.28 | 1.47 | 0.00 |
| Ca8 | 1 | 0.722 0.928 0.433 | 10 | 8.412 | +1.588 | 13.28 | 1.47 | 0.00 |
| Ga1 | 1 | 0.791 0.162 0.572 | 13 | 11.234 | +1.766 | 10.01 | 1.34 | 0.00 |
| Ga2 | 1 | 0.043 0.475 0.572 | 13 | 11.234 | +1.766 | 9.98 | 1.34 | 0.00 |
| Ga3 | 1 | 0.791 0.662 0.571 | 13 | 11.234 | +1.766 | 10.00 | 1.34 | 0.00 |
| Ga4 | 1 | 0.043 0.975 0.572 | 13 | 11.234 | +1.766 | 9.97 | 1.33 | 0.00 |
| Br1 | 1 | 0.125 0.492 0.729 | 7 | 7.582 | -0.582 | 45.53 | 2.22 | 0.00 |
| Br2 | 1 | 0.376 0.321 0.337 | 7 | 7.773 | -0.773 | 36.94 | 2.07 | 0.00 |
| Br3 | 1 | 0.713 0.169 0.331 | 7 | 7.773 | -0.773 | 36.65 | 2.06 | 0.00 |
| Br4 | 1 | 0.037 0.001 0.332 | 7 | 7.771 | -0.771 | 36.46 | 2.06 | 0.00 |
| Br5 | 1 | 0.767 0.149 0.729 | 7 | 7.577 | -0.577 | 41.76 | 2.15 | 0.00 |
| Br6 | 1 | 0.420 0.240 0.583 | 7 | 7.779 | -0.779 | 36.83 | 2.06 | 0.00 |
| Br7 | 1 | 0.124 0.990 0.729 | 7 | 7.581 | -0.581 | 45.12 | 2.21 | 0.00 |
| Br8 | 1 | 0.377 0.821 0.337 | 7 | 7.773 | -0.773 | 37.02 | 2.07 | 0.00 |
| Br9 | 1 | 0.713 0.669 0.331 | 7 | 7.773 | -0.773 | 36.80 | 2.06 | 0.00 |
| Br10 | 1 | 0.037 0.500 0.332 | 7 | 7.771 | -0.771 | 36.50 | 2.06 | 0.00 |
| Br11 | 1 | 0.766 0.649 0.728 | 7 | 7.576 | -0.576 | 41.67 | 2.15 | 0.00 |
| Br12 | 1 | 0.421 0.741 0.582 | 7 | 7.778 | -0.778 | 36.65 | 2.06 | 0.00 |
| O1 | 1 | 0.438 0.323 0.014 | 6 | 6.006 | -0.006 | 17.19 | 1.60 | -0.58 |
| O2 | 1 | 0.957 0.289 0.122 | 6 | 6.003 | -0.003 | 17.80 | 1.62 | +0.58 |
| O3 | 1 | 0.464 0.377 0.795 | 6 | 6.076 | -0.076 | 16.31 | 1.57 | -0.55 |
| O4 | 1 | 0.138 0.250 0.874 | 6 | 6.010 | -0.010 | 17.45 | 1.61 | +0.58 |
| O5 | 1 | 0.901 0.493 0.953 | 6 | 6.003 | -0.003 | 17.96 | 1.62 | -0.58 |
| O6 | 1 | 0.441 0.078 0.129 | 6 | 6.002 | -0.002 | 17.34 | 1.61 | -0.58 |
| O7 | 1 | 0.552 0.095 0.932 | 6 | 6.016 | -0.016 | 19.61 | 1.67 | -0.57 |
| O8 | 1 | 0.673 0.400 0.180 | 6 | 6.020 | -0.020 | 16.43 | 1.58 | +0.58 |
| O9 | 1 | 0.044 0.289 0.914 | 6 | 6.004 | -0.004 | 17.42 | 1.61 | +0.58 |
| O10 | 1 | 0.577 0.347 0.832 | 6 | 5.950 | +0.050 | 17.65 | 1.62 | -0.61 |
| O11 | 1 | 0.327 0.295 0.064 | 6 | 5.997 | +0.003 | 16.72 | 1.59 | -0.58 |
| O12 | 1 | 0.036 0.245 0.176 | 6 | 6.013 | -0.013 | 16.59 | 1.58 | +0.58 |
| O13 | 1 | 0.750 0.485 0.135 | 6 | 6.000 | 0.000 | 16.67 | 1.58 | +0.58 |
| O14 | 1 | 0.674 0.172 0.974 | 6 | 5.987 | +0.013 | 17.44 | 1.61 | -0.59 |
| O15 | 1 | 0.026 0.037 0.005 | 6 | 5.998 | +0.002 | 18.88 | 1.65 | +0.58 |
| O16 | 1 | 0.324 0.050 0.176 | 6 | 6.017 | -0.017 | 17.54 | 1.61 | -0.58 |
| O17 | 1 | 0.954 0.097 0.528 | 6 | 7.358 | -1.358 | 15.69 | 1.55 | 0.00 |
| O18 | 1 | 0.218 0.446 0.520 | 6 | 7.385 | -1.385 | 14.73 | 1.52 | 0.00 |
| O19 | 1 | 0.866 0.325 0.529 | 6 | 7.356 | -1.356 | 15.64 | 1.55 | 0.00 |
| O20 | 1 | 0.598 0.041 0.520 | 6 | 7.385 | -1.385 | 14.66 | 1.52 | 0.00 |
| O21 | 1 | 0.438 0.819 0.014 | 6 | 6.005 | -0.005 | 17.26 | 1.60 | +0.58 |
| O22 | 1 | 0.970 0.801 0.126 | 6 | 6.002 | -0.002 | 17.49 | 1.61 | -0.58 |
| O23 | 1 | 0.463 0.873 0.794 | 6 | 6.076 | -0.076 | 16.31 | 1.57 | +0.55 |
| O24 | 1 | 0.139 0.755 0.877 | 6 | 6.011 | -0.011 | 17.67 | 1.62 | -0.58 |
| O25 | 1 | 0.902 0.996 0.951 | 6 | 6.004 | -0.004 | 17.96 | 1.62 | +0.58 |
| O26 | 1 | 0.435 0.576 0.128 | 6 | 6.001 | -0.001 | 17.48 | 1.61 | +0.58 |
| O27 | 1 | 0.570 0.598 0.934 | 6 | 6.016 | -0.016 | 19.55 | 1.67 | +0.57 |
| O28 | 1 | 0.675 0.901 0.179 | 6 | 6.019 | -0.019 | 16.48 | 1.58 | -0.58 |
| O29 | 1 | 0.034 0.783 0.916 | 6 | 6.004 | -0.004 | 17.05 | 1.60 | -0.58 |
| O30 | 1 | 0.578 0.846 0.833 | 6 | 5.950 | +0.050 | 17.73 | 1.62 | +0.61 |
| O31 | 1 | 0.327 0.797 0.065 | 6 | 5.998 | +0.002 | 16.78 | 1.59 | +0.58 |
| O32 | 1 | 0.035 0.743 0.176 | 6 | 6.014 | -0.014 | 16.56 | 1.58 | -0.58 |
| O33 | 1 | 0.751 0.985 0.133 | 6 | 6.000 | 0.000 | 16.70 | 1.59 | -0.58 |
| O34 | 1 | 0.683 0.674 0.983 | 6 | 5.987 | +0.013 | 17.29 | 1.60 | +0.59 |
| O35 | 1 | 0.025 0.537 0.007 | 6 | 5.998 | +0.002 | 18.96 | 1.65 | -0.58 |
| O36 | 1 | 0.323 0.549 0.177 | 6 | 6.018 | -0.018 | 17.58 | 1.61 | +0.58 |
| O37 | 1 | 0.954 0.597 0.528 | 6 | 7.358 | -1.358 | 15.70 | 1.55 | 0.00 |
| O38 | 1 | 0.218 0.945 0.520 | 6 | 7.385 | -1.385 | 14.72 | 1.52 | 0.00 |
| O39 | 1 | 0.866 0.825 0.528 | 6 | 7.356 | -1.356 | 15.59 | 1.55 | 0.00 |
| O40 | 1 | 0.598 0.540 0.520 | 6 | 7.385 | -1.385 | 14.67 | 1.52 | 0.00 |

For an error bar the charges were found again in r²SCAN with lighter settings: 500 eV, a 2×1×1 mesh, a grid of 120×160×216 points and no rVV10.

```
* Integrated atomic properties
# Integrable properties 1 to 4
# Id   cp   ncp   Name  Z   mult     Volume            Pop             Lap          electrons
  1    1    1      O    8   --   1.15509799E+02  7.99056101E+00  7.32487368E-02  6.00776423E+00
  2    2    2      O    8   --   1.20170364E+02  7.98780853E+00  3.13305773E-02  6.00285201E+00
  3    3    3      O    8   --   1.09916335E+02  8.02674883E+00 -6.47094949E-02  6.07526048E+00
  4    4    4      O    8   --   1.17693139E+02  8.01890894E+00  1.66321859E-01  6.01227717E+00
  5    5    5      O    8   --   1.20975351E+02  8.11113247E+00  2.22581983E-01  6.00285687E+00
  6    6    6      O    8   --   1.17272444E+02  7.99844220E+00  1.64748264E-01  6.00115257E+00
  7    7    7      O    8   --   1.32879961E+02  8.03583462E+00  1.22996508E-01  6.01603178E+00
  8    8    8      O    8   --   1.10859245E+02  8.07227039E+00  1.45620565E-01  6.02034035E+00
  9    9    9      O    8   --   1.18021315E+02  7.98025995E+00  3.49746054E-01  6.00297978E+00
  10   10   10     O    8   --   1.18977956E+02  7.91100884E+00 -2.87559123E-02  5.94987278E+00
  11   11   11     O    8   --   1.13191421E+02  8.07131778E+00 -4.92306577E-01  5.99564396E+00
  12   12   12     O    8   --   1.12109712E+02  8.05021546E+00 -8.35563548E-02  6.01324941E+00
  13   13   13     O    8   --   1.12532325E+02  8.00317560E+00 -9.39185643E-02  5.99982352E+00
  14   14   14     O    8   --   1.17622382E+02  7.95085999E+00  2.62834725E-01  5.98746380E+00
  15   15   15     O    8   --   1.26675921E+02  8.11290183E+00 -2.36905812E-01  5.99707057E+00
  16   16   16     O    8   --   1.18041598E+02  8.22097973E+00  1.26124172E+00  6.01744479E+00
  17   17   17     O    8   --   1.05573042E+02  9.32714399E+00 -3.91347709E-02  7.35490514E+00
  18   18   18     O    8   --   9.91483464E+01  9.36705517E+00  4.01895013E-01  7.38305202E+00
  19   19   19     O    8   --   1.05223134E+02  9.43504796E+00  7.09131526E-02  7.35306722E+00
  20   20   20     O    8   --   9.87037918E+01  9.33904106E+00 -2.18305229E-01  7.38341052E+00
  21   21   21     O    8   --   1.16072842E+02  7.99987153E+00 -8.90753064E-02  6.00673356E+00
  22   22   22     O    8   --   1.18253620E+02  8.00385677E+00  2.32970041E-02  6.00147682E+00
  23   23   23     O    8   --   1.09979544E+02  8.02246249E+00 -1.65443478E-01  6.07437028E+00
  24   24   24     O    8   --   1.19235925E+02  7.97993427E+00 -5.00823311E-02  6.01078826E+00
  25   25   25     O    8   --   1.20965974E+02  7.96666122E+00 -3.46091322E-01  6.00383378E+00
  26   26   26     O    8   --   1.18119260E+02  7.99280184E+00 -3.62022177E-02  6.00102027E+00
  27   27   27     O    8   --   1.32532867E+02  7.98333365E+00 -7.04727213E-02  6.01676274E+00
  28   28   28     O    8   --   1.11151688E+02  8.05685536E+00  2.48655193E-01  6.01993808E+00
  29   29   29     O    8   --   1.15215410E+02  8.01044900E+00  2.69296403E-01  6.00420265E+00
  30   30   30     O    8   --   1.19442727E+02  7.93006008E+00 -5.33511544E-01  5.95077372E+00
  31   31   31     O    8   --   1.13523798E+02  7.99041104E+00 -3.27021461E-01  5.99658585E+00
  32   32   32     O    8   --   1.11903375E+02  8.04812723E+00  2.05007529E-02  6.01532692E+00
  33   33   33     O    8   --   1.12814156E+02  7.97582195E+00 -3.33209997E-01  5.99964032E+00
  34   34   34     O    8   --   1.16578062E+02  8.00527377E+00 -6.41320876E-02  5.98657838E+00
  35   35   35     O    8   --   1.27270536E+02  8.01014237E+00 -1.86256289E-01  5.99816857E+00
  36   36   36     O    8   --   1.18342086E+02  8.00525121E+00  4.11067217E-01  6.01780650E+00
  37   37   37     O    8   --   1.05635209E+02  9.33098640E+00  3.95864338E-02  7.35488673E+00
  38   38   38     O    8   --   9.91161674E+01  9.36535786E+00  3.85800417E-01  7.38302359E+00
  39   39   39     O    8   --   1.04875286E+02  9.47033369E+00  1.97134356E-01  7.35315568E+00
  40   40   40     O    8   --   9.88318752E+01  9.34629279E+00 -5.01779148E-02  7.38346147E+00
  41   41   41     Ca   20  --   8.90045382E+01  2.02928419E+01  3.81848864E-01  8.43580309E+00
  42   42   42     Ca   20  --   8.98490375E+01  1.77315187E+01 -8.94794338E-02  8.41128526E+00
  43   43   43     Ca   20  --   8.95256871E+01  1.85838834E+01  5.77669129E-01  8.43121467E+00
  44   44   44     Ca   20  --   8.97214986E+01  1.76463601E+01 -1.46545613E-02  8.41173094E+00
  45   45   45     Ca   20  --   8.90144947E+01  2.00534663E+01  2.89305624E-01  8.43543779E+00
  46   46   46     Ca   20  --   8.98807940E+01  1.77742865E+01 -1.54824656E-01  8.41104836E+00
  47   47   47     Ca   20  --   8.97433951E+01  1.84120474E+01  5.94644961E-01  8.43074593E+00
  48   48   48     Ca   20  --   8.96688767E+01  1.75760260E+01 -4.60779693E-02  8.41176383E+00
  49   49   49     Ga   31  --   6.78330317E+01  2.85700403E+01  2.12770076E-01  1.12388239E+01
  50   50   50     Ga   31  --   6.75497798E+01  2.83250655E+01 -5.35506284E-01  1.12391333E+01
  51   51   51     Ga   31  --   6.77684567E+01  2.89600826E+01  2.10685735E-01  1.12391072E+01
  52   52   52     Ga   31  --   6.74896108E+01  2.82843800E+01 -4.95159377E-01  1.12389043E+01
  53   53   53     Br   35  --   3.07354810E+02  3.42880532E+01  1.21470146E+00  7.58188730E+00
  54   54   54     Br   35  --   2.48799032E+02  3.62707469E+01 -2.70605540E-01  7.77231042E+00
  55   55   55     Br   35  --   2.47354190E+02  3.42163234E+01 -3.45297951E-01  7.77352489E+00
  56   56   56     Br   35  --   2.46113773E+02  3.43425390E+01 -3.18535891E-02  7.77187584E+00
  57   57   57     Br   35  --   2.81889394E+02  3.45436335E+01  2.99801441E-01  7.57649744E+00
  58   58   58     Br   35  --   2.48421568E+02  3.44639519E+01 -1.47146134E+00  7.77908040E+00
  59   59   59     Br   35  --   3.04847009E+02  3.40133377E+01  5.68535555E-01  7.58144734E+00
  60   60   60     Br   35  --   2.49339490E+02  3.46961198E+01 -2.54867568E-02  7.77260649E+00
  61   61   61     Br   35  --   2.48394025E+02  3.42259664E+01 -4.33711288E-01  7.77379964E+00
  62   62   62     Br   35  --   2.46419570E+02  3.42989645E+01 -2.02558056E-01  7.77180980E+00
  63   63   63     Br   35  --   2.81791666E+02  3.57476295E+01 -4.43095805E-02  7.57604837E+00
  64   64   64     Br   35  --   2.47213843E+02  3.42256750E+01 -1.56152660E+00  7.77853059E+00
  65    --   --    ??   --  --   3.16563191E-01  2.53971649E-04  3.33244259E-03  2.52442893E-04
  66    --   --    ??   --  --   6.04350233E-02  4.79072944E-05 -1.97337425E-02  4.76118583E-05
  67    --   --    ??   --  --   2.75865990E-02  1.62556549E-05  6.87107564E-04  1.62905229E-05
  68    --   --    ??   --  --   8.36089972E-02  2.16984110E-05 -5.01866206E-02  2.18427106E-05
  69    --   --    ??   --  --   4.37247441E-01  8.44199495E-05  5.30716218E-02  8.51443418E-05
  70    --   --    ??   --  --   2.59910224E-01  5.01932685E-05  1.13672652E-03  5.07994308E-05
  71    --   --    ??   --  --   1.78481702E-01  3.24315200E-05  2.46950511E-02  3.29591620E-05
------------------------------------------------------------------------------------------------
  Sum                            8.72730939E+03  1.00904845E+03 -3.11168799E-12  4.55999977E+02
```

critic2 took 19.0 s, reading the grids included, with 16 threads (AMD EPYC).

Then they were found with those settings in the hybrid HSE06.

```
       N       E                     dE             d eps       ncg     rms          rms(c)
DAV:   1    -0.454905878962E+03   -0.45491E+03   -0.59250E+00  3192   0.160E+01    0.423E+00
DAV:   2    -0.455037576084E+03   -0.13170E+00   -0.98638E-01  2968   0.411E+00    0.368E+00
DAV:   3    -0.455046750196E+03   -0.91741E-02   -0.81490E-02  3128   0.104E+00    0.318E+00
DAV:   4    -0.455045317005E+03    0.14332E-02   -0.64186E-03  2256   0.409E-01    0.252E+00
DAV:   5    -0.455044698814E+03    0.61819E-03   -0.59427E-03  2064   0.300E-01    0.193E+00
DAV:   6    -0.455044768641E+03   -0.69828E-04   -0.18492E-03  1256   0.223E-01    0.146E+00
DAV:   7    -0.455044816864E+03   -0.48223E-04   -0.11201E-03  1088   0.211E-01    0.111E+00
DAV:   8    -0.455044880922E+03   -0.64058E-04   -0.10226E-03  1120   0.190E-01    0.847E-01
DAV:   9    -0.455044949736E+03   -0.68814E-04   -0.82676E-04  1088   0.174E-01    0.650E-01
DAV:  10    -0.455045011639E+03   -0.61903E-04   -0.73406E-04  1120   0.161E-01    0.502E-01
DAV:  11    -0.455045061098E+03   -0.49459E-04   -0.55850E-04  1088   0.140E-01    0.390E-01
DAV:  12    -0.455045097518E+03   -0.36421E-04   -0.44510E-04  1088   0.129E-01    0.299E-01
DAV:  13    -0.455045125000E+03   -0.27482E-04   -0.36006E-04  1088   0.109E-01    0.237E-01
DAV:  14    -0.455045144605E+03   -0.19605E-04   -0.28309E-04  1088   0.102E-01
   1 F= -.45504514E+03 E0= -.45504514E+03  d E =-.882414E-41  mag=     0.0000
```

```
* Integrated atomic properties
# Integrable properties 1 to 4
# Id   cp   ncp   Name  Z   mult     Volume            Pop             Lap          electrons
  1    1    1      O    8   --   1.15476284E+02  7.99090277E+00  5.68159128E-02  6.00814583E+00
  2    2    2      O    8   --   1.20219999E+02  7.98758706E+00  1.97841776E-02  6.00253352E+00
  3    3    3      O    8   --   1.09928410E+02  8.02566670E+00 -6.81055876E-02  6.07523925E+00
  4    4    4      O    8   --   1.17736607E+02  8.01937288E+00  1.63566804E-01  6.01326463E+00
  5    5    5      O    8   --   1.21060216E+02  8.11111847E+00  2.38046032E-01  6.00321107E+00
  6    6    6      O    8   --   1.17247622E+02  7.99801855E+00  1.31316642E-01  6.00062268E+00
  7    7    7      O    8   --   1.33153937E+02  8.03608740E+00  8.33809749E-02  6.01688439E+00
  8    8    8      O    8   --   1.10980882E+02  8.07247341E+00  1.24900224E-01  6.02064605E+00
  9    9    9      O    8   --   1.17994872E+02  7.98054693E+00  3.43992415E-01  6.00353984E+00
  10   10   10     O    8   --   1.19086734E+02  7.90782472E+00 -3.67622173E-02  5.94758656E+00
  11   11   11     O    8   --   1.13094354E+02  8.07067134E+00 -4.59465568E-01  5.99521273E+00
  12   12   12     O    8   --   1.12236762E+02  8.05042107E+00 -7.35407938E-02  6.01357071E+00
  13   13   13     O    8   --   1.12507692E+02  8.00295212E+00 -9.62746731E-02  5.99950288E+00
  14   14   14     O    8   --   1.17668728E+02  7.95040736E+00  2.66186606E-01  5.98744464E+00
  15   15   15     O    8   --   1.26832818E+02  8.11309749E+00 -1.84907526E-01  5.99747632E+00
  16   16   16     O    8   --   1.18226365E+02  8.22124879E+00  1.22204619E+00  6.01782721E+00
  17   17   17     O    8   --   1.05923523E+02  9.34284063E+00  2.98897876E-02  7.36991404E+00
  18   18   18     O    8   --   9.95055652E+01  9.38762395E+00  3.96230228E-01  7.40298798E+00
  19   19   19     O    8   --   1.05587033E+02  9.45074593E+00  6.06875819E-02  7.36812101E+00
  20   20   20     O    8   --   9.90757105E+01  9.35983951E+00 -2.36793957E-01  7.40355957E+00
  21   21   21     O    8   --   1.16025989E+02  8.00017077E+00 -7.51356836E-02  6.00706674E+00
  22   22   22     O    8   --   1.18290749E+02  8.00353276E+00  2.06818284E-02  6.00108772E+00
  23   23   23     O    8   --   1.10000346E+02  8.02133071E+00 -1.67684422E-01  6.07428455E+00
  24   24   24     O    8   --   1.19268777E+02  7.98027338E+00 -5.94294368E-02  6.01162828E+00
  25   25   25     O    8   --   1.21049419E+02  7.96671110E+00 -3.44037355E-01  6.00423739E+00
  26   26   26     O    8   --   1.18099042E+02  7.99250324E+00 -4.13226039E-02  6.00055996E+00
  27   27   27     O    8   --   1.32737130E+02  7.98355690E+00 -7.60954701E-02  6.01753910E+00
  28   28   28     O    8   --   1.11280734E+02  8.05718186E+00  2.54352244E-01  6.02035922E+00
  29   29   29     O    8   --   1.15170159E+02  8.01061348E+00  2.51829583E-01  6.00468132E+00
  30   30   30     O    8   --   1.19552095E+02  7.92700567E+00 -5.30761614E-01  5.94863552E+00
  31   31   31     O    8   --   1.13440230E+02  7.98981677E+00 -3.33108236E-01  5.99619546E+00
  32   32   32     O    8   --   1.12025134E+02  8.04833425E+00  2.70178306E-02  6.01562896E+00
  33   33   33     O    8   --   1.12786147E+02  7.97554244E+00 -3.29760545E-01  5.99927508E+00
  34   34   34     O    8   --   1.16614367E+02  8.00476592E+00 -7.31553828E-02  5.98649775E+00
  35   35   35     O    8   --   1.27390568E+02  8.01034229E+00 -1.71428748E-01  5.99854745E+00
  36   36   36     O    8   --   1.18535445E+02  8.00550629E+00  3.92783823E-01  6.01812552E+00
  37   37   37     O    8   --   1.05985422E+02  9.34668606E+00  1.20060605E-01  7.36990147E+00
  38   38   38     O    8   --   9.94728771E+01  9.38595341E+00  3.81682418E-01  7.40297111E+00
  39   39   39     O    8   --   1.05236390E+02  9.48602228E+00  1.89087919E-01  7.36821420E+00
  40   40   40     O    8   --   9.92042945E+01  9.36709373E+00 -2.24273339E-02  7.40362706E+00
  41   41   41     Ca   20  --   8.87433961E+01  2.02801183E+01  3.65661944E-01  8.42277618E+00
  42   42   42     Ca   20  --   8.95626051E+01  1.77174157E+01 -6.79466433E-02  8.39709693E+00
  43   43   43     Ca   20  --   8.92174758E+01  1.85698192E+01  5.17460322E-01  8.41736961E+00
  44   44   44     Ca   20  --   8.94354275E+01  1.76321736E+01 -3.06286707E-02  8.39746255E+00
  45   45   45     Ca   20  --   8.87528872E+01  2.00407251E+01  2.96914743E-01  8.42241600E+00
  46   46   46     Ca   20  --   8.95950576E+01  1.77601908E+01 -1.23825295E-01  8.39686129E+00
  47   47   47     Ca   20  --   8.94365396E+01  1.83979825E+01  5.37288946E-01  8.41691670E+00
  48   48   48     Ca   20  --   8.93812740E+01  1.75618278E+01 -7.11997602E-02  8.39748977E+00
  49   49   49     Ga   31  --   6.67212942E+01  2.85463366E+01  7.45180016E-02  1.12155725E+01
  50   50   50     Ga   31  --   6.64456721E+01  2.83014930E+01 -5.55898768E-01  1.12159927E+01
  51   51   51     Ga   31  --   6.66517220E+01  2.89362848E+01  9.73670145E-02  1.12157731E+01
  52   52   52     Ga   31  --   6.63892575E+01  2.82608154E+01 -5.14291331E-01  1.12157685E+01
  53   53   53     Br   35  --   3.07799530E+02  3.42955860E+01  1.23492553E+00  7.59037118E+00
  54   54   54     Br   35  --   2.48793137E+02  3.62750158E+01 -3.66215960E-01  7.77543680E+00
  55   55   55     Br   35  --   2.47276348E+02  3.42205394E+01 -2.06782636E-01  7.77639383E+00
  56   56   56     Br   35  --   2.46064980E+02  3.43464433E+01 -3.57140687E-02  7.77442782E+00
  57   57   57     Br   35  --   2.82281411E+02  3.45520226E+01  2.98505721E-01  7.58577369E+00
  58   58   58     Br   35  --   2.48723562E+02  3.44692113E+01 -1.32078357E+00  7.78380150E+00
  59   59   59     Br   35  --   3.05258039E+02  3.40208698E+01  6.25109610E-01  7.58989682E+00
  60   60   60     Br   35  --   2.49337682E+02  3.47004659E+01 -9.89447984E-02  7.77581708E+00
  61   61   61     Br   35  --   2.48319182E+02  3.42302004E+01 -3.98151325E-01  7.77668189E+00
  62   62   62     Br   35  --   2.46371274E+02  3.43027980E+01 -1.84386066E-01  7.77429734E+00
  63   63   63     Br   35  --   2.82199588E+02  3.57561862E+01 -1.08026280E-03  7.58546751E+00
  64   64   64     Br   35  --   2.47513138E+02  3.42309953E+01 -1.48986123E+00  7.78329678E+00
  65    --   --    ??   --  --   3.06900839E-01  2.28094973E-04  2.43183269E-03  2.30377736E-04
  66    --   --    ??   --  --   6.34223030E-02  4.69166087E-05 -2.82944897E-02  4.73784799E-05
  67    --   --    ??   --  --   2.46484148E-02  1.32859508E-05  5.38004249E-04  1.33942376E-05
  68    --   --    ??   --  --   4.88699254E-02  1.19558045E-05 -3.30148597E-02  1.21571503E-05
  69    --   --    ??   --  --   4.42146693E-01  7.96156119E-05  5.52688728E-02  8.13065377E-05
  70    --   --    ??   --  --   2.62407288E-01  4.74441119E-05  1.84975614E-03  4.83895735E-05
  71    --   --    ??   --  --   1.81089686E-01  3.07938125E-05  2.50367708E-02  3.14273987E-05
------------------------------------------------------------------------------------------------
  Sum                            8.72730939E+03  1.00904837E+03 -2.73294234E-12  4.55999977E+02
```

The error bar is the root of the sum of the squares of the two changes in each element's mean. It covers the settings and the choice between these two functionals, and not the choice of how to divide space.

| Element | First run (e) | Lighter settings (e) | HSE06 (e) | ± |
| --- | --- | --- | --- | --- |
| Ca | +1.578 | +1.578 | +1.591 | 0.014 |
| Ga | +1.766 | +1.761 | +1.784 | 0.024 |
| Br | -0.709 | -0.709 | -0.714 | 0.005 |
| O | -0.279 | -0.279 | -0.282 | 0.004 |

Hirshfeld's rule divides space otherwise. It shares the density at each point among the atoms in proportion to their free, neutral densities, and usually gives smaller charges. Here it was applied to the smooth valence density of the first run.

```
* Integrated atomic properties
# Integrable properties 1 to 4
# Id   cp   ncp   Name  Z   mult     Volume            Pop             Lap          electrons
  1    1    1      O    8   --   1.15428301E+02  8.00206629E+00 -7.10154839E-03  6.00490630E+00
  2    2    2      O    8   --   1.17806817E+02  7.97083507E+00 -2.93461909E-02  5.99696705E+00
  3    3    3      O    8   --   9.75059835E+01  7.93893605E+00 -4.84681047E-01  5.96110704E+00
  4    4    4      O    8   --   1.15770168E+02  8.00370524E+00 -7.54016046E-02  6.00077435E+00
  5    5    5      O    8   --   1.20298039E+02  7.98496745E+00 -1.66492789E-02  6.00073197E+00
  6    6    6      O    8   --   1.15563325E+02  7.98925205E+00 -4.60750236E-02  5.99432973E+00
  7    7    7      O    8   --   1.26990128E+02  7.99968379E+00 -5.97841233E-02  6.00317460E+00
  8    8    8      O    8   --   1.05487248E+02  8.02374220E+00 -1.78765399E-01  5.98775421E+00
  9    9    9      O    8   --   1.15538755E+02  7.97552874E+00 -3.59639504E-02  6.00000667E+00
  10   10   10     O    8   --   1.14779872E+02  7.94622966E+00 -8.97165259E-02  5.94330798E+00
  11   11   11     O    8   --   1.13692281E+02  8.00980195E+00 -1.11293166E-02  5.99565987E+00
  12   12   12     O    8   --   1.07679836E+02  8.05062944E+00 -1.66910144E-01  5.98399538E+00
  13   13   13     O    8   --   1.11265794E+02  8.01388033E+00 -3.96450586E-02  5.99474826E+00
  14   14   14     O    8   --   1.18053684E+02  7.98826210E+00  2.20601982E-03  5.98950291E+00
  15   15   15     O    8   --   1.25886982E+02  8.02304788E+00 -7.25421408E-04  5.99824829E+00
  16   16   16     O    8   --   1.11217803E+02  7.99364544E+00 -1.90836867E-01  5.98048630E+00
  17   17   17     O    8   --   5.80372214E+01  8.35409825E+00 -2.40025467E+00  6.35558179E+00
  18   18   18     O    8   --   5.76767239E+01  8.41591060E+00 -2.42205545E+00  6.42268276E+00
  19   19   19     O    8   --   5.81087974E+01  8.34920005E+00 -2.39979383E+00  6.35533076E+00
  20   20   20     O    8   --   5.75932394E+01  8.46636013E+00 -2.40906913E+00  6.42277710E+00
  21   21   21     O    8   --   1.15882706E+02  7.99045049E+00 -4.88381233E-03  6.00459052E+00
  22   22   22     O    8   --   1.15958662E+02  7.98019100E+00 -3.42403835E-02  5.99644516E+00
  23   23   23     O    8   --   9.75246337E+01  7.93287711E+00 -4.81444615E-01  5.96099339E+00
  24   24   24     O    8   --   1.16980644E+02  8.07128890E+00 -7.48504353E-02  6.00114584E+00
  25   25   25     O    8   --   1.20203951E+02  8.02463934E+00 -1.73919932E-02  6.00107327E+00
  26   26   26     O    8   --   1.16425434E+02  7.98737454E+00 -4.66180526E-02  5.99417103E+00
  27   27   27     O    8   --   1.26596816E+02  7.99778448E+00 -5.61971348E-02  6.00371337E+00
  28   28   28     O    8   --   1.05877985E+02  8.02926426E+00 -1.73661540E-01  5.98748707E+00
  29   29   29     O    8   --   1.13765383E+02  8.00782189E+00 -3.48495863E-02  5.99991570E+00
  30   30   30     O    8   --   1.15376367E+02  7.93914823E+00 -8.99867019E-02  5.94408293E+00
  31   31   31     O    8   --   1.13924242E+02  8.05292212E+00 -1.34630264E-02  5.99594028E+00
  32   32   32     O    8   --   1.07301272E+02  7.98864190E+00 -1.66284966E-01  5.98429461E+00
  33   33   33     O    8   --   1.11385055E+02  8.01958828E+00 -4.01219500E-02  5.99514796E+00
  34   34   34     O    8   --   1.17203523E+02  7.97522020E+00  2.30615397E-03  5.98957811E+00
  35   35   35     O    8   --   1.26600301E+02  7.97717830E+00 -5.04686607E-04  5.99855049E+00
  36   36   36     O    8   --   1.11336889E+02  7.95696579E+00 -1.95901913E-01  5.97965407E+00
  37   37   37     O    8   --   5.80452652E+01  8.35658159E+00 -2.40863850E+00  6.35555104E+00
  38   38   38     O    8   --   5.76672486E+01  8.41472130E+00 -2.42070916E+00  6.42273670E+00
  39   39   39     O    8   --   5.80239912E+01  8.35329322E+00 -2.40613097E+00  6.35557370E+00
  40   40   40     O    8   --   5.76276438E+01  8.45192454E+00 -2.41673443E+00  6.42272735E+00
  41   41   41     Ca   20  --   1.85412837E+02  1.95794393E+01  3.12870932E+00  9.72499639E+00
  42   42   42     Ca   20  --   1.87423086E+02  1.97750371E+01  3.31299567E+00  9.69769243E+00
  43   43   43     Ca   20  --   2.27459170E+02  1.92192925E+01  3.42301694E+00  9.73048342E+00
  44   44   44     Ca   20  --   1.86398928E+02  2.13744109E+01  3.30898483E+00  9.70036134E+00
  45   45   45     Ca   20  --   1.85467179E+02  1.99137872E+01  3.12663009E+00  9.72477833E+00
  46   46   46     Ca   20  --   1.87440817E+02  1.98546739E+01  3.30954756E+00  9.69755204E+00
  47   47   47     Ca   20  --   2.27211896E+02  1.92532742E+01  3.42538637E+00  9.72934078E+00
  48   48   48     Ca   20  --   1.86278773E+02  2.08917583E+01  3.31647799E+00  9.70087301E+00
  49   49   49     Ga   31  --   1.37450008E+02  3.75107963E+01  2.24030478E+00  1.25629418E+01
  50   50   50     Ga   31  --   1.38251226E+02  3.18407480E+01  2.32147371E+00  1.25617945E+01
  51   51   51     Ga   31  --   1.37222208E+02  3.42046679E+01  2.28823208E+00  1.25632148E+01
  52   52   52     Ga   31  --   1.37999596E+02  3.24766875E+01  2.31559304E+00  1.25618659E+01
  53   53   53     Br   35  --   2.50552971E+02  3.41103256E+01 -6.89437141E-01  7.11097957E+00
  54   54   54     Br   35  --   1.92988727E+02  3.38566080E+01 -1.33850333E+00  7.09447876E+00
  55   55   55     Br   35  --   1.93466671E+02  3.38249129E+01 -1.25875418E+00  7.12647121E+00
  56   56   56     Br   35  --   1.92624696E+02  3.63182762E+01 -1.26903856E+00  7.12330089E+00
  57   57   57     Br   35  --   2.32655919E+02  3.38891605E+01 -6.38267885E-01  7.11455589E+00
  58   58   58     Br   35  --   1.76235083E+02  3.38117503E+01 -1.49160268E+00  7.05987921E+00
  59   59   59     Br   35  --   2.48290672E+02  3.51904487E+01 -6.89577161E-01  7.11058674E+00
  60   60   60     Br   35  --   1.93459462E+02  3.41426639E+01 -1.33879597E+00  7.09548222E+00
  61   61   61     Br   35  --   1.94240164E+02  3.37799437E+01 -1.25886441E+00  7.12687612E+00
  62   62   62     Br   35  --   1.92835122E+02  3.61689322E+01 -1.26739939E+00  7.12316714E+00
  63   63   63     Br   35  --   2.32282431E+02  3.42021256E+01 -6.42852331E-01  7.11430981E+00
  64   64   64     Br   35  --   1.75572737E+02  3.36428476E+01 -1.49225307E+00  7.05857664E+00
------------------------------------------------------------------------------------------------
  Sum                            8.72730939E+03  1.03184023E+03  3.61338537E-09  4.56000005E+02
```

critic2 took 41.5 s, reading the grids included, with 16 threads (AMD EPYC).

| Element | Valence | Mean N | Hirshfeld charge (e) | Bader charge (e) |
| --- | --- | --- | --- | --- |
| Ca | 10 | 9.713 | +0.287 | +1.578 |
| Ga | 13 | 12.562 | +0.438 | +1.766 |
| Br | 7 | 7.105 | -0.105 | -0.709 |
| O | 6 | 6.070 | -0.070 | -0.279 |

The nominal charges are oxidation states that were assumed with the composition, and not calculated, so they need not be this structure's. Against them the mean Bader charges are Ca +1.58 for +2 (79%), Ga +1.77 for +1 (177%), Br -0.71 for +5 (the opposite sign) and O -0.28 for -2 (14%).

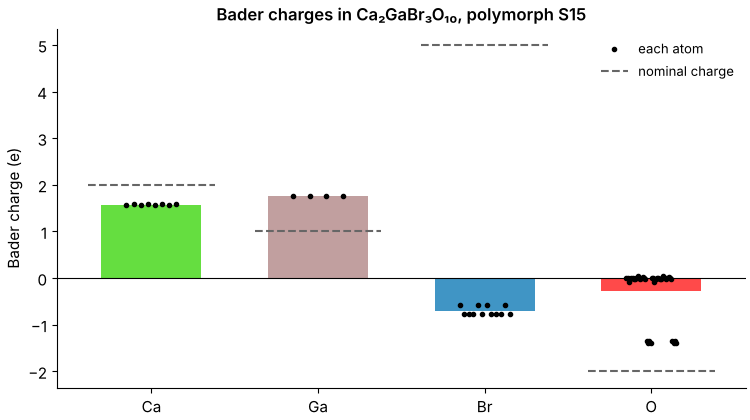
The Bader charge of each atom (dots) and each element's mean (bars), with the assumed nominal charges (dashed).

Neighbours are pairs with no third atom in the sphere that they span, and within 1.2 times either atom's nearest distance, with each distance scaled by the two covalent radii. A contact with under a fifth of the density of the densest one between the same elements is left out, as is one whose line dips twice. Along each pair's straight line the density of all electrons was interpolated, and its least value found. That lies close to the bond critical point of an unbent bond. It is low where closed shells touch, and higher where electrons are shared. Its place divides the distance into two radii.

| Pair | Distance (Å) | In the cell | Least density (e/Å³) | First radius (Å) | Second radius (Å) |
| --- | --- | --- | --- | --- | --- |
| O1–O11 | 1.208 | 1 | 3.737 | 0.60 | 0.60 |
| O4–O9 | 1.208 | 1 | 3.737 | 0.60 | 0.60 |
| O10–O3 | 1.208 | 1 | 3.736 | 0.60 | 0.60 |
| O12–O2 | 1.208 | 1 | 3.735 | 0.60 | 0.60 |
| O13–O8 | 1.208 | 1 | 3.740 | 0.60 | 0.60 |
| O14–O7 | 1.208 | 1 | 3.736 | 0.60 | 0.60 |
| O15–O25 | 1.208 | 1 | 3.737 | 0.60 | 0.60 |
| O16–O6 | 1.208 | 1 | 3.734 | 0.60 | 0.60 |
| O21–O31 | 1.208 | 1 | 3.734 | 0.60 | 0.60 |
| O22–O32 | 1.208 | 1 | 3.737 | 0.60 | 0.60 |
| O23–O30 | 1.208 | 1 | 3.737 | 0.60 | 0.60 |
| O24–O29 | 1.208 | 1 | 3.740 | 0.60 | 0.60 |
| O28–O33 | 1.208 | 1 | 3.740 | 0.60 | 0.60 |
| O35–O5 | 1.208 | 1 | 3.737 | 0.60 | 0.60 |
| O26–O36 | 1.209 | 1 | 3.733 | 0.60 | 0.60 |
| O27–O34 | 1.212 | 1 | 3.703 | 0.61 | 0.61 |
| Ga1–O20 | 1.826 | 1 | 0.876 | 0.88 | 0.95 |
| Ga2–O18 | 1.827 | 1 | 0.873 | 0.88 | 0.95 |
| Ga3–O40 | 1.827 | 1 | 0.876 | 0.88 | 0.95 |
| Ga4–O38 | 1.827 | 1 | 0.873 | 0.88 | 0.95 |
| Ga3–O39 | 1.847 | 1 | 0.820 | 0.89 | 0.96 |
| Ga1–O19 | 1.848 | 1 | 0.819 | 0.89 | 0.96 |
| Ga2–O37 | 1.849 | 1 | 0.817 | 0.89 | 0.96 |
| Ga4–O17 | 1.849 | 1 | 0.817 | 0.89 | 0.96 |
| Ga1–O17 | 1.884 | 1 | 0.750 | 0.90 | 0.98 |
| Ga3–O37 | 1.884 | 1 | 0.749 | 0.90 | 0.98 |
| Ga2–O19 | 1.885 | 1 | 0.748 | 0.90 | 0.98 |
| Ga4–O39 | 1.885 | 1 | 0.748 | 0.90 | 0.98 |
| Ga1–Br5 | 2.362 | 1 | 0.520 | 1.04 | 1.32 |
| Ga3–Br11 | 2.362 | 1 | 0.520 | 1.04 | 1.32 |
| Ga2–Br1 | 2.363 | 1 | 0.519 | 1.04 | 1.32 |
| Ga4–Br7 | 2.363 | 1 | 0.519 | 1.04 | 1.32 |
| Ca3–O18 | 2.265 | 1 | 0.343 | 1.13 | 1.13 |
| Ca7–O38 | 2.266 | 1 | 0.343 | 1.13 | 1.13 |
| Ca3–O40 | 2.270 | 1 | 0.339 | 1.14 | 1.14 |
| Ca7–O20 | 2.270 | 1 | 0.339 | 1.14 | 1.14 |
| Ca1–O20 | 2.297 | 1 | 0.311 | 1.15 | 1.15 |
| Ca1–O38 | 2.298 | 1 | 0.310 | 1.15 | 1.15 |
| Ca5–O40 | 2.298 | 1 | 0.310 | 1.15 | 1.15 |
| Ca5–O18 | 2.300 | 1 | 0.309 | 1.15 | 1.15 |
| Ca4–O40 | 2.308 | 1 | 0.309 | 1.15 | 1.15 |
| Ca8–O20 | 2.309 | 1 | 0.308 | 1.15 | 1.15 |
| Ca2–O18 | 2.310 | 1 | 0.308 | 1.16 | 1.16 |
| Ca6–O38 | 2.310 | 1 | 0.308 | 1.16 | 1.16 |
| Ca8–O39 | 2.337 | 1 | 0.277 | 1.17 | 1.17 |
| Ca2–O17 | 2.338 | 1 | 0.277 | 1.17 | 1.17 |
| Ca4–O19 | 2.339 | 1 | 0.276 | 1.17 | 1.17 |
| Ca6–O37 | 2.339 | 1 | 0.276 | 1.17 | 1.17 |
| Ca4–O37 | 2.517 | 1 | 0.189 | 1.23 | 1.28 |
| Ca6–O39 | 2.518 | 1 | 0.189 | 1.23 | 1.28 |
| Ca8–O17 | 2.518 | 1 | 0.189 | 1.23 | 1.28 |
| Ca2–O19 | 2.519 | 1 | 0.188 | 1.23 | 1.28 |
| Ca3–Br6 | 2.793 | 1 | 0.196 | 1.26 | 1.54 |
| Ca7–Br12 | 2.794 | 1 | 0.196 | 1.26 | 1.54 |
| Ca7–Br6 | 2.937 | 1 | 0.146 | 1.29 | 1.64 |
| Ca3–Br12 | 2.938 | 1 | 0.145 | 1.29 | 1.65 |
| Ca5–Br2 | 2.950 | 1 | 0.146 | 1.30 | 1.65 |
| Ca1–Br8 | 2.951 | 1 | 0.146 | 1.30 | 1.65 |
| Ca5–Br12 | 2.956 | 1 | 0.138 | 1.30 | 1.66 |
| Ca1–Br6 | 2.961 | 1 | 0.137 | 1.30 | 1.66 |
| Ca8–Br8 | 2.974 | 1 | 0.141 | 1.31 | 1.67 |
| Ca4–Br2 | 2.975 | 1 | 0.140 | 1.31 | 1.67 |
| Ca2–Br2 | 2.979 | 1 | 0.139 | 1.31 | 1.67 |
| Ca6–Br8 | 2.981 | 1 | 0.139 | 1.31 | 1.67 |
| Ca1–Br4 | 2.998 | 1 | 0.134 | 1.32 | 1.68 |
| Ca5–Br10 | 2.998 | 1 | 0.135 | 1.32 | 1.68 |
| Ca1–Br3 | 3.001 | 1 | 0.134 | 1.32 | 1.68 |
| Ca5–Br9 | 3.001 | 1 | 0.134 | 1.32 | 1.68 |
| Ca3–Br11 | 3.018 | 1 | 0.130 | 1.33 | 1.69 |
| Ca7–Br5 | 3.022 | 1 | 0.129 | 1.33 | 1.69 |
| Ca7–Br7 | 3.022 | 1 | 0.129 | 1.33 | 1.69 |
| Ca3–Br1 | 3.023 | 1 | 0.129 | 1.33 | 1.69 |
| Ca4–Br10 | 3.024 | 1 | 0.127 | 1.33 | 1.69 |
| Ca8–Br4 | 3.028 | 1 | 0.126 | 1.33 | 1.70 |
| Ca2–Br3 | 3.031 | 1 | 0.125 | 1.33 | 1.70 |
| Ca6–Br9 | 3.032 | 1 | 0.125 | 1.33 | 1.70 |
| Ca1–Br2 | 3.094 | 1 | 0.107 | 1.36 | 1.73 |
| Ca6–Br4 | 3.097 | 1 | 0.110 | 1.36 | 1.73 |
| Ca2–Br10 | 3.099 | 1 | 0.109 | 1.36 | 1.74 |
| Ca5–Br8 | 3.101 | 1 | 0.106 | 1.36 | 1.74 |
| Ca8–Br3 | 3.104 | 1 | 0.108 | 1.37 | 1.74 |
| Ca4–Br9 | 3.108 | 1 | 0.107 | 1.37 | 1.74 |
| Ca2–Br4 | 3.167 | 1 | 0.095 | 1.39 | 1.77 |
| Ca6–Br10 | 3.171 | 1 | 0.094 | 1.40 | 1.78 |
| Ca4–Br3 | 3.175 | 1 | 0.093 | 1.40 | 1.78 |
| Ca8–Br9 | 3.177 | 1 | 0.093 | 1.40 | 1.78 |
| Ca1–Ca4 | 4.011 | 1 | 0.028 | 2.09 | 1.93 |
| Ca5–Ca8 | 4.011 | 1 | 0.028 | 2.09 | 1.93 |
| Ca1–Ca2 | 4.015 | 1 | 0.028 | 2.09 | 1.93 |
| Ca5–Ca6 | 4.018 | 1 | 0.028 | 2.09 | 1.93 |

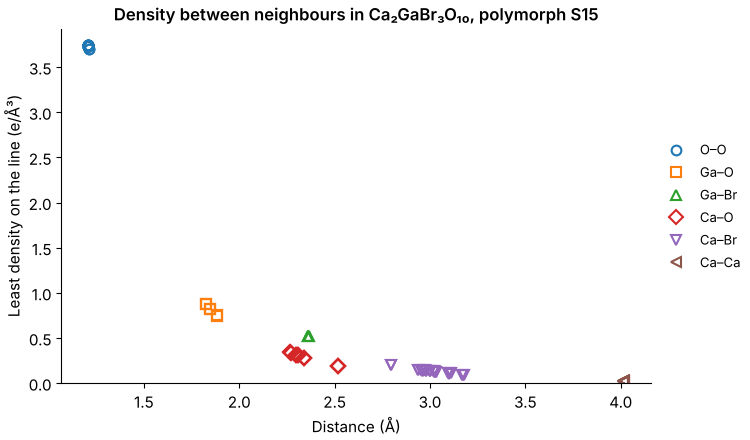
The least electron density on the straight line between each pair of neighbours, against their distance.

This is the density in e/Å³ along the densest contact of each pair of elements, against the share of the way from the first atom to the second.

| Share | O–O, 1.21 Å | Ga–O, 1.83 Å | Ga–Br, 2.36 Å | Ca–O, 2.26 Å | Ca–Br, 2.79 Å | Ca–Ca, 4.02 Å |
| --- | --- | --- | --- | --- | --- | --- |
| 0.15 | 15.2 | 54.1 | 28.7 | 7.86 | 5.8 | 3.12 |
| 0.20 | 7.22 | 26.2 | 9.56 | 5.3 | 3.76 | 1.07 |
| 0.25 | 5.6 | 11.1 | 3.24 | 3.61 | 1.93 | 0.326 |
| 0.30 | 4.92 | 4.68 | 1.32 | 2.11 | 0.895 | 0.105 |
| 0.35 | 4.42 | 2.18 | 0.721 | 1.15 | 0.421 | 0.0462 |
| 0.40 | 4.04 | 1.24 | 0.546 | 0.636 | 0.238 | 0.0318 |
| 0.45 | 3.82 | 0.924 | 0.523 | 0.404 | 0.196 | 0.0285 |
| 0.50 | 3.74 | 0.886 | 0.58 | 0.343 | 0.231 | 0.0278 |
| 0.55 | 3.82 | 1.02 | 0.699 | 0.396 | 0.323 | 0.0279 |
| 0.60 | 4.04 | 1.31 | 0.882 | 0.553 | 0.48 | 0.0308 |
| 0.65 | 4.42 | 1.79 | 1.14 | 0.858 | 0.726 | 0.045 |
| 0.70 | 4.92 | 2.51 | 1.53 | 1.41 | 1.08 | 0.104 |
| 0.75 | 5.61 | 3.55 | 2.52 | 2.33 | 1.63 | 0.326 |
| 0.80 | 7.22 | 4.9 | 6.75 | 3.81 | 3.18 | 1.08 |
| 0.85 | 15.2 | 6.68 | 26.9 | 5.88 | 12.4 | 3.12 |

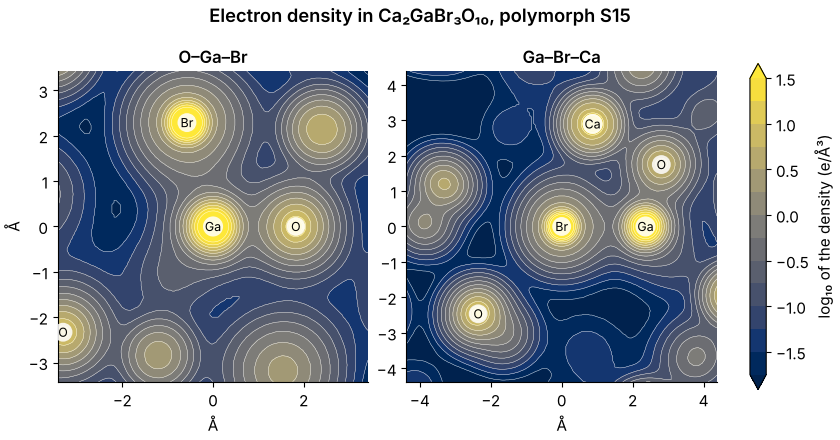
The density of all electrons in planes through O–Ga–Br and Ga–Br–Ca, with contours a quarter of a decade apart. Atoms within 0.35 Å of a plane are labelled.

The electron localisation function, ELF, is near 1 where electrons pair, 0.5 in a uniform gas, and near 0 between closed shells. It was found from the smooth valence orbitals, as the mean of the two spins', on a grid of 50×70×90 points, so it is only qualitative near a nucleus, and means nothing inside the cores. These are its values along the same lines.

| Share | O–O | Ga–O | Ga–Br | Ca–O | Ca–Br | Ca–Ca |
| --- | --- | --- | --- | --- | --- | --- |
| 0.25 | 0.48 | 0.04 | 0.13 | 0.86 | 0.85 | 0.48 |
| 0.30 | 0.59 | 0.10 | 0.18 | 0.84 | 0.71 | 0.08 |
| 0.35 | 0.68 | 0.16 | 0.18 | 0.69 | 0.33 | 0.02 |
| 0.40 | 0.76 | 0.19 | 0.23 | 0.37 | 0.10 | 0.01 |
| 0.45 | 0.80 | 0.21 | 0.45 | 0.14 | 0.08 | 0.02 |
| 0.50 | 0.82 | 0.32 | 0.67 | 0.11 | 0.33 | 0.03 |
| 0.55 | 0.80 | 0.54 | 0.79 | 0.27 | 0.67 | 0.03 |
| 0.60 | 0.76 | 0.73 | 0.83 | 0.57 | 0.84 | 0.02 |
| 0.65 | 0.69 | 0.80 | 0.83 | 0.78 | 0.88 | 0.02 |
| 0.70 | 0.59 | 0.80 | 0.81 | 0.85 | 0.89 | 0.10 |
| 0.75 | 0.48 | 0.75 | 0.76 | 0.86 | 0.88 | 0.51 |

| Pair | Mean ELF where the density is least |
| --- | --- |
| O–O | 0.82 |
| Ga–O | 0.25 |
| Ga–Br | 0.40 |
| Ca–O | 0.09 |
| Ca–Br | 0.06 |
| Ca–Ca | 0.03 |

Its maxima above 0.6 that lie over 0.45 Å from every nucleus mark bonding pairs, lone pairs, or the closed outer shell of an anion or a cation. One this close to a heavy atom can lie inside its core. In a void with almost no density the function is unreliable. Those over 0.5 Å beyond the nearest atom's covalent radius aren't listed. This is the highest beside each site.

| Nearest site | ELF | Fractional position | Distance (Å) | Next nearest | Its distance (Å) |
| --- | --- | --- | --- | --- | --- |
| Br7 | 0.91 | 0.120 0.057 0.756 | 0.84 | O4 | 2.69 |
| Br1 | 0.91 | 0.120 0.557 0.756 | 0.83 | O24 | 2.75 |
| Br11 | 0.91 | 0.840 0.629 0.756 | 0.81 | Ga3 | 2.78 |
| Br5 | 0.91 | 0.780 0.214 0.756 | 0.79 | Ga1 | 2.79 |
| Br8 | 0.91 | 0.360 0.814 0.278 | 0.87 | O32 | 2.86 |
| Br2 | 0.91 | 0.360 0.314 0.278 | 0.88 | O12 | 2.86 |
| Br10 | 0.91 | 0.020 0.500 0.278 | 0.80 | O13 | 2.93 |
| Br4 | 0.91 | 0.020 0.000 0.278 | 0.80 | O33 | 2.95 |
| Br3 | 0.91 | 0.720 0.171 0.278 | 0.80 | O6 | 2.99 |
| Br9 | 0.91 | 0.720 0.671 0.278 | 0.79 | O13 | 3.01 |
| O30 | 0.90 | 0.620 0.871 0.867 | 0.60 | O23 | 1.64 |
| O10 | 0.90 | 0.620 0.371 0.867 | 0.61 | O3 | 1.64 |
| O34 | 0.90 | 0.680 0.686 0.022 | 0.60 | O27 | 1.63 |
| O26 | 0.90 | 0.480 0.629 0.122 | 0.59 | O36 | 1.62 |
| O14 | 0.90 | 0.720 0.157 0.000 | 0.59 | O7 | 1.61 |
| O22 | 0.90 | 0.900 0.786 0.111 | 0.58 | O32 | 1.63 |
| O32 | 0.90 | 0.080 0.714 0.167 | 0.59 | O22 | 1.62 |
| O15 | 0.90 | 0.080 0.014 0.011 | 0.59 | O25 | 1.63 |
| O12 | 0.90 | 0.080 0.214 0.167 | 0.60 | O2 | 1.63 |
| O6 | 0.90 | 0.480 0.043 0.122 | 0.60 | O16 | 1.61 |
| O11 | 0.90 | 0.280 0.243 0.067 | 0.58 | O1 | 1.60 |
| O25 | 0.90 | 0.860 0.943 0.944 | 0.58 | O15 | 1.62 |
| O13 | 0.90 | 0.720 0.514 0.111 | 0.58 | O8 | 1.61 |
| O2 | 0.90 | 0.960 0.343 0.122 | 0.59 | O12 | 1.62 |
| O31 | 0.90 | 0.280 0.829 0.067 | 0.61 | O21 | 1.62 |
| O29 | 0.90 | 0.980 0.800 0.900 | 0.58 | O24 | 1.63 |
| O5 | 0.90 | 0.880 0.443 0.933 | 0.59 | O35 | 1.63 |
| O9 | 0.90 | 0.000 0.314 0.900 | 0.56 | O4 | 1.61 |
| O35 | 0.90 | 0.080 0.514 0.011 | 0.60 | O5 | 1.61 |
| O27 | 0.90 | 0.500 0.571 0.944 | 0.60 | O34 | 1.63 |
| O4 | 0.90 | 0.120 0.200 0.856 | 0.58 | O9 | 1.61 |
| O28 | 0.90 | 0.620 0.857 0.167 | 0.56 | O33 | 1.60 |
| O16 | 0.90 | 0.260 0.057 0.167 | 0.58 | O6 | 1.61 |
| O33 | 0.90 | 0.720 0.014 0.111 | 0.57 | O28 | 1.59 |
| O21 | 0.90 | 0.480 0.786 0.011 | 0.60 | O31 | 1.60 |
| O8 | 0.90 | 0.640 0.343 0.167 | 0.62 | O13 | 1.64 |
| O24 | 0.90 | 0.120 0.714 0.844 | 0.62 | O29 | 1.63 |
| O1 | 0.90 | 0.500 0.314 0.022 | 0.56 | O11 | 1.58 |
| O7 | 0.90 | 0.520 0.043 0.944 | 0.59 | O14 | 1.60 |
| O36 | 0.90 | 0.300 0.586 0.200 | 0.61 | O26 | 1.65 |
| O23 | 0.90 | 0.460 0.886 0.756 | 0.59 | O30 | 1.61 |
| O3 | 0.90 | 0.460 0.386 0.756 | 0.59 | O10 | 1.60 |
| Br12 | 0.89 | 0.420 0.671 0.611 | 0.88 | Ca3 | 2.09 |
| Br6 | 0.89 | 0.420 0.171 0.611 | 0.88 | Ca7 | 2.10 |
| Ca6 | 0.88 | 0.120 0.757 0.456 | 0.59 | O38 | 2.14 |
| Ca2 | 0.88 | 0.120 0.257 0.456 | 0.59 | O18 | 2.14 |
| Ca4 | 0.88 | 0.680 0.386 0.456 | 0.62 | O19 | 2.12 |
| Ca8 | 0.88 | 0.680 0.886 0.456 | 0.62 | O39 | 2.12 |
| O37 | 0.87 | 0.000 0.643 0.511 | 0.60 | Ca6 | 1.77 |
| O17 | 0.87 | 0.000 0.143 0.511 | 0.60 | Ca2 | 1.77 |
| Ca1 | 0.87 | 0.380 0.014 0.422 | 0.59 | O38 | 2.06 |
| Ca5 | 0.87 | 0.380 0.514 0.422 | 0.59 | O18 | 2.06 |
| Ca7 | 0.87 | 0.440 0.043 0.633 | 0.59 | O20 | 2.23 |
| Ca3 | 0.87 | 0.440 0.543 0.633 | 0.59 | O40 | 2.23 |
| O19 | 0.87 | 0.800 0.329 0.511 | 0.60 | Ca4 | 1.84 |
| O39 | 0.87 | 0.800 0.829 0.511 | 0.60 | Ca8 | 1.84 |
| O20 | 0.86 | 0.540 0.029 0.544 | 0.61 | Ca7 | 1.69 |
| O40 | 0.86 | 0.540 0.529 0.544 | 0.61 | Ca3 | 1.68 |
| O18 | 0.86 | 0.280 0.457 0.544 | 0.58 | Ca3 | 1.70 |
| O38 | 0.86 | 0.280 0.957 0.544 | 0.58 | Ca7 | 1.70 |

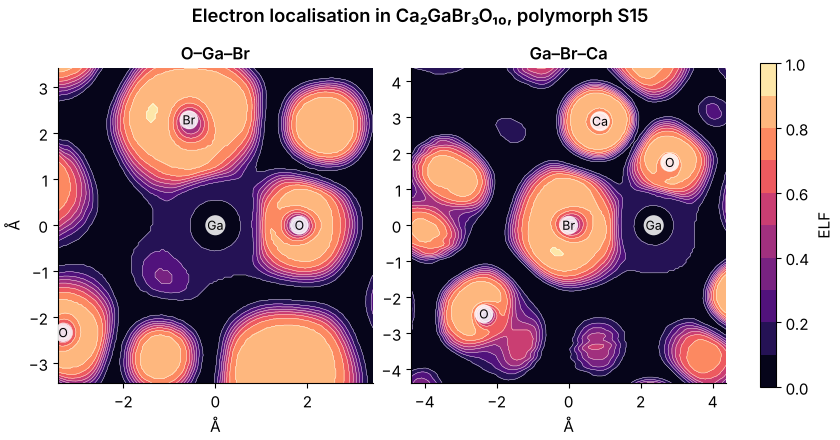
The electron localisation function of the valence electrons in planes through O–Ga–Br and Ga–Br–Ca. Atoms within 0.35 Å of a plane are labelled, and values inside their cores mean nothing. Any specks or ragged edges where the density is low are numerical noise.

VASP averages an electron's electrostatic energy in the smooth density over a small sphere round each nucleus. Between atoms of one element, a lower energy tends to bind the core electrons more tightly. It isn't a core level, which also feels exchange and correlation, and the true shape of the atom's own shells inside its sphere. So calculated core levels can split by more or less. These are VASP's values in eV, with the atoms in order of atomic number.

```
 average (electrostatic) potential at core
       1-126.1004       2-125.8547       3-126.8397       4-126.0449       5-126.0023
       6-126.0327       7-126.1395       8-125.9165       9-126.0450      10-126.8134
      11-126.0954      12-125.8663      13-125.9200      14-126.1435      15-126.0041
      16-126.0358      17-122.7397      18-121.8076      19-122.7470      20-121.8018
      21-126.0983      22-125.8485      23-126.8299      24-126.0408      25-126.0032
      26-126.0448      27-126.1228      28-125.9165      29-126.0428      30-126.8036
      31-126.0911      32-125.8597      33-125.9180      34-126.1238      35-126.0070
      36-126.0502      37-122.7401      38-121.8056      39-122.7420      40-121.8025
      41-101.8864      42-102.0154      43-101.8161      44-102.0080      45-101.8947
      46-102.0159      47-101.8233      48-102.0048      49-119.4301      50-119.4321
      51-119.4290      52-119.4302      53 -68.9020      54 -68.6916      55 -68.3021
      56 -68.2866      57 -68.9214      58 -68.6172      59 -68.8982      60 -68.6855
      61 -68.3009      62 -68.2891      63 -68.9205      64 -68.6232
```

| Site | Energy at the core (eV) | Below the element's mean (eV) | Madelung potential of the Bader charges (V) | Of the nominal charges (V) |
| --- | --- | --- | --- | --- |
| Ca1 | -101.886 | -0.05 | -11.36 | +71.10 |
| Ca2 | -102.015 | +0.08 | -11.52 | +64.70 |
| Ca3 | -101.816 | -0.12 | -10.89 | +49.22 |
| Ca4 | -102.008 | +0.07 | -11.52 | +64.47 |
| Ca5 | -101.895 | -0.04 | -11.36 | +70.99 |
| Ca6 | -102.016 | +0.08 | -11.53 | +64.65 |
| Ca7 | -101.823 | -0.11 | -10.89 | +49.15 |
| Ca8 | -102.005 | +0.07 | -11.53 | +64.68 |
| Ga1 | -119.430 | 0.00 | -16.53 | +59.63 |
| Ga2 | -119.432 | 0.00 | -16.52 | +59.88 |
| Ga3 | -119.429 | 0.00 | -16.52 | +59.76 |
| Ga4 | -119.430 | 0.00 | -16.53 | +59.95 |
| Br1 | -68.902 | +0.28 | +6.06 | -11.54 |
| Br2 | -68.692 | +0.07 | +7.37 | +22.19 |
| Br3 | -68.302 | -0.32 | +6.73 | +15.14 |
| Br4 | -68.287 | -0.33 | +6.75 | +15.78 |
| Br5 | -68.921 | +0.30 | +6.09 | -13.38 |
| Br6 | -68.617 | 0.00 | +8.94 | +44.07 |
| Br7 | -68.898 | +0.28 | +6.05 | -11.65 |
| Br8 | -68.686 | +0.07 | +7.36 | +22.12 |
| Br9 | -68.301 | -0.32 | +6.72 | +15.01 |
| Br10 | -68.289 | -0.33 | +6.75 | +15.66 |
| Br11 | -68.921 | +0.30 | +6.08 | -13.13 |
| Br12 | -68.623 | 0.00 | +8.95 | +44.42 |
| O1 | -126.100 | +0.75 | -2.10 | -99.88 |
| O2 | -125.855 | +0.51 | -2.61 | -70.66 |
| O3 | -126.840 | +1.49 | +1.37 | -16.76 |
| O4 | -126.045 | +0.70 | -1.87 | -57.30 |
| O5 | -126.002 | +0.66 | -2.18 | -88.29 |
| O6 | -126.033 | +0.69 | -2.51 | -68.36 |
| O7 | -126.139 | +0.79 | -1.55 | -83.74 |
| O8 | -125.916 | +0.57 | -2.27 | -38.86 |
| O9 | -126.045 | +0.70 | -2.23 | -74.78 |
| O10 | -126.813 | +1.47 | -1.50 | -39.78 |
| O11 | -126.095 | +0.75 | -2.44 | -92.72 |
| O12 | -125.866 | +0.52 | -2.35 | -39.83 |
| O13 | -125.920 | +0.57 | – | -65.96 |
| O14 | -126.144 | +0.80 | -2.26 | -94.24 |
| O15 | -126.004 | +0.66 | -2.40 | -95.53 |
| O16 | -126.036 | +0.69 | -2.12 | -39.82 |
| O17 | -122.740 | -2.61 | +20.03 | +96.60 |
| O18 | -121.808 | -3.54 | +19.60 | +106.08 |
| O19 | -122.747 | -2.60 | +20.02 | +96.39 |
| O20 | -121.802 | -3.54 | +19.59 | +106.02 |
| O21 | -126.098 | +0.75 | -2.11 | -99.66 |
| O22 | -125.849 | +0.50 | -2.63 | -69.24 |
| O23 | -126.830 | +1.48 | +1.36 | -16.26 |
| O24 | -126.041 | +0.69 | -1.88 | -58.25 |
| O25 | -126.003 | +0.66 | -2.17 | -87.80 |
| O26 | -126.045 | +0.70 | -2.50 | -68.78 |
| O27 | -126.123 | +0.78 | -1.59 | -84.28 |
| O28 | -125.916 | +0.57 | -2.29 | -39.27 |
| O29 | -126.043 | +0.70 | -2.25 | -75.41 |
| O30 | -126.804 | +1.46 | -1.51 | -40.06 |
| O31 | -126.091 | +0.75 | -2.44 | -92.50 |
| O32 | -125.860 | +0.51 | -2.34 | -39.79 |
| O33 | -125.918 | +0.57 | – | -66.94 |
| O34 | -126.124 | +0.78 | -2.30 | -95.69 |
| O35 | -126.007 | +0.66 | -2.40 | -95.43 |
| O36 | -126.050 | +0.70 | -2.10 | -38.75 |
| O37 | -122.740 | -2.61 | +20.03 | +96.57 |
| O38 | -121.806 | -3.54 | +19.60 | +106.12 |
| O39 | -122.742 | -2.60 | +20.02 | +96.55 |
| O40 | -121.802 | -3.54 | +19.59 | +105.99 |

The Madelung potentials are Ewald sums over point charges at the other nuclei. A higher one binds electrons more tightly, but it leaves out the atom's own charge and the shapes of its neighbours, so it need not follow small shifts. Their energy, E = ½ Σ qV, is -4.20 eV per atom with the Bader charges and 36.01 with the nominal ones.

## Elastic constants of Ca2GaBr3O10, polymorph S15

The elastic tensor says how hard the crystal is to deform in each way, and so whether it is mechanically stable, how stiff a polycrystal or a film of it would be, and how fast sound travels in it. It is found here by straining the cell a little, relaxing the atoms and reading the stress.

### The set-up

The calculations are in VASP, with the projector augmented-wave method, plane waves up to 600 eV and r²SCAN+rVV10. The cell has 64 atoms, and its k-mesh is 3×2×2, centred on Γ. There is no spin–orbit coupling. Every distorted cell keeps that mesh and the same Fourier grids, of which the finer is 180×240×300, so that the errors of the grids cancel between cells. VASP calculates one fixed geometry at a time, which is called a point, and a quasi-Newton optimiser outside it moves the atoms between points, with a first guess at the curvatures that it corrects as it goes. The spins are parallel, since no other order had been established for this structure in a cell of this size. The cell's moment is 32.00 μB, and the moments within the atoms' spheres are 0.58, 0.58, 0.55, 0.58, 0.58, 0.58, 0.57, 0.57, 0.58, 0.61, 0.58, 0.58, 0.58, 0.59, 0.58, 0.58, 0.00, 0.00, 0.00, 0.00, 0.58, 0.58, 0.55, 0.58, 0.58, 0.58, 0.57, 0.57, 0.58, 0.61, 0.58, 0.58, 0.58, 0.59, 0.58, 0.58, 0.00, 0.00, 0.00, 0.00 μB on O.

These settings move the minimum a little, so the cell was relaxed again, from where an earlier relaxation had ended, and then the atoms alone. The points' volumes were 1293.25, 1276.24, 1292.07, 1291.27, 1291.26, 1291.35, 1291.35, 1273.80, 1291.46, 1291.46, 1291.46, 1291.46, 1291.46, 1291.46, 1291.46, 1291.46, 1291.46, 1291.46, 1291.46, 1291.46, 1291.46, 1291.46, 1291.46, 1291.46, 1291.46, 1291.46, 1291.46, 1291.46, 1291.46, 1291.46, 1291.46, 1291.46, 1291.46, 1291.46, 1291.46, 1291.46, 1291.46, 1291.46, 1291.46, 1291.46, 1291.46 and 1291.46 Å³. A soft crystal's stress depends strongly on where its atoms sit, so the limit on forces is 3 meV/Å, or 6 after eight points. A relaxation that never meets its limits ends by calculating its best geometry again. VASP's input for the last of these points was:

```
ENCUT = 600
PREC = Normal
LASPH = True
GGA_COMPAT = False
LMAXMIX = 6
LREAL = False
ISIF = 2
ALGO = Normal
EDIFF = 3.2e-06
NELM = 55
NELMIN = 14
NBANDS = 300
ISMEAR = 0
SIGMA = 0.03
NGXF = 180
NGYF = 240
NGZF = 300
NGX = 54
NGY = 72
NGZ = 96
AMIX = 0.2
AMIX_MAG = 0.6
BMIX_MAG = 0.3
AMIN = 0.03
ISPIN = 2
MAGMOM = 0.867 0.87 0.819 0.87 0.87 0.874 0.863 0.863 0.87 0.911 0.875 0.87 0.875 0.883 0.874 0.863 0.0 0.0 0.0 0.0 0.868 0.871 0.82 0.869 0.87 0.874 0.863 0.863 0.871 0.911 0.874 0.869 0.874 0.884 0.874 0.863 0.0 0.0 0.0 0.0 0.0 0.0 0.0 0.0 0.0 0.0 0.0 0.0 0.0 0.0 0.0 0.0 0.0 0.0 0.0 0.0 0.0 0.0 0.0 0.0 0.0 0.0 0.0 0.0
METAGGA = R2SCAN
LUSE_VDW = True
IVDW_NL = 2
BPARAM = 11.95
CPARAM = 0.0093
```

The run was last resumed at point 41, which starts the electrons afresh. There they settled in these cycles, whose columns are the step, the energy in eV, its change, the change of the band energy, the number of evaluations, and the residuals of the orbitals and of the density:

```
DAV:   1     0.645218714517E+04    0.64522E+04   -0.21924E+05  9600   0.170E+03
DAV:   2     0.446495576607E+03   -0.60057E+04   -0.57820E+04 13048   0.680E+02
DAV:   3    -0.678593127483E+03   -0.11251E+04   -0.10847E+04 15872   0.309E+02
DAV:   4    -0.772718515417E+03   -0.94125E+02   -0.85187E+02 16328   0.113E+02
DAV:   5    -0.781130390812E+03   -0.84119E+01   -0.80945E+01 16656   0.246E+01
DAV:   6    -0.781968749670E+03   -0.83836E+00   -0.82429E+00 16600   0.724E+00    0.454E+01
DAV:   7    -0.611750542683E+03    0.17022E+03   -0.41071E+01 15072   0.331E+01    0.327E+01
DAV:   8    -0.601128049326E+03    0.10622E+02   -0.83808E+01 17064   0.330E+01    0.265E+01
DAV:   9    -0.602713709125E+03   -0.15857E+01   -0.12003E+01 15024   0.109E+01    0.241E+01
DAV:  10    -0.602062588890E+03    0.65112E+00   -0.88727E+00 16328   0.132E+01    0.158E+01
DAV:  11    -0.601831945662E+03    0.23064E+00   -0.79119E+00 14520   0.815E+00    0.936E+00
DAV:  12    -0.601441557102E+03    0.39039E+00   -0.72833E-01 16760   0.363E+00    0.713E+00
DAV:  13    -0.600941939390E+03    0.49962E+00   -0.15006E+00 17680   0.439E+00    0.345E+00
DAV:  14    -0.600913039834E+03    0.28900E-01   -0.24429E-01 15208   0.158E+00    0.263E+00
DAV:  15    -0.600735422457E+03    0.17762E+00   -0.20083E-01 16384   0.284E+00    0.999E-01
DAV:  16    -0.600736623507E+03   -0.12011E-02   -0.26277E-01 16752   0.143E+00    0.118E+00
DAV:  17    -0.600688997400E+03    0.47626E-01   -0.36751E-02 15432   0.795E-01    0.101E+00
DAV:  18    -0.600664423487E+03    0.24574E-01   -0.45882E-02 15424   0.113E+00    0.141E+00
DAV:  19    -0.600655210332E+03    0.92132E-02   -0.22854E-02 15488   0.588E-01    0.107E+00
DAV:  20    -0.600643140062E+03    0.12070E-01   -0.32653E-02 16008   0.617E-01    0.611E-01
DAV:  21    -0.600642575856E+03    0.56421E-03   -0.82771E-03 15120   0.271E-01    0.360E-01
DAV:  22    -0.600642319186E+03    0.25667E-03   -0.16002E-03 16224   0.153E-01    0.238E-01
DAV:  23    -0.600642100231E+03    0.21896E-03   -0.70461E-04 16896   0.970E-02    0.168E-01
DAV:  24    -0.600642052903E+03    0.47328E-04   -0.11402E-04 15248   0.419E-02    0.144E-01
DAV:  25    -0.600641912734E+03    0.14017E-03   -0.30031E-04 14200   0.695E-02    0.645E-02
DAV:  26    -0.600641883089E+03    0.29646E-04   -0.26565E-04 16256   0.618E-02    0.380E-02
DAV:  27    -0.600641869242E+03    0.13847E-04   -0.39987E-05 12080   0.211E-02    0.312E-02
DAV:  28    -0.600641850632E+03    0.18610E-04   -0.26051E-05 11928   0.235E-02    0.257E-02
DAV:  29    -0.600641837428E+03    0.13204E-04   -0.81027E-06  9016   0.191E-02    0.173E-02
DAV:  30    -0.600641834573E+03    0.28541E-05   -0.21640E-05 11640   0.170E-02
```

For each point the next listing has VASP's last cycle, its energy in eV and its stress, and then the largest force. The stress is in kbar, in the order xx, yy, zz, xy, yz, zx, and is positive in compression. Below, stresses are multiplied by −0.1, to be in GPa and positive in tension, and are put in the order xx, yy, zz, yz, xz, xy.

```
point 1
DAV:  30    -0.600621230615E+03    0.23281E-05   -0.17457E-05 10664   0.144E-02
   1 F= -.60062123E+03 E0= -.60062123E+03  d E =-.273270E-41  mag=    32.0000
  in kB      -2.34488    -2.16541    -2.19555    -0.10405    -0.15767    -0.07906
  largest force 254.2 meV/Å
point 2
DAV:  18    -0.600614495260E+03   -0.15865E-05   -0.15619E-05 10088   0.123E-02
   1 F= -.60061450E+03 E0= -.60061450E+03  d E =-.319041E-38  mag=    32.0000
  in kB      -0.26239    -0.22623    -0.63719    -0.10498    -0.19096    -0.07303
  largest force 243.5 meV/Å
point 3
DAV:  15    -0.600622140361E+03    0.20712E-05   -0.26458E-05 12496   0.282E-02
   1 F= -.60062214E+03 E0= -.60062214E+03  d E =-.301933E-35  mag=    32.0000
  in kB      -2.16795    -2.20267    -2.10948    -0.03144    -0.01618     0.01898
  largest force 28.5 meV/Å
point 4
DAV:  10    -0.600622499946E+03   -0.15960E-05   -0.22460E-06  6152   0.795E-03
   1 F= -.60062250E+03 E0= -.60062250E+03  d E =-.502156E-35  mag=    32.0000
  in kB      -1.99174    -2.04234    -2.02315     0.05166     0.03439     0.02642
  largest force 60.9 meV/Å
point 5
DAV:   7    -0.600622634475E+03   -0.22223E-05   -0.75874E-06  8176   0.120E-02
   1 F= -.60062263E+03 E0= -.60062263E+03  d E =-.804268E-35  mag=    32.0000
  in kB      -2.00082    -2.02884    -2.03515     0.03197     0.00997     0.02435
  largest force 26.4 meV/Å
point 6
DAV:   8    -0.600622922392E+03   -0.26726E-05   -0.92548E-06  9552   0.175E-02
   1 F= -.60062292E+03 E0= -.60062292E+03  d E =-.126241E-34  mag=    32.0000
  in kB      -2.19580    -2.16021    -2.20060    -0.03509    -0.04294    -0.04040
  largest force 67.8 meV/Å
point 7
DAV:  31    -0.600622920800E+03    0.88941E-06   -0.39454E-06  7856   0.104E-02
   1 F= -.60062292E+03 E0= -.60062292E+03  d E =-.622378E-36  mag=    32.0000
  in kB      -2.15997    -2.11975    -2.14246    -0.03699    -0.03925    -0.04492
  largest force 66.6 meV/Å
point 8
DAV:  18    -0.600613766449E+03   -0.20364E-05   -0.39618E-06  8448   0.111E-02
   1 F= -.60061377E+03 E0= -.60061377E+03  d E =-.182834E-37  mag=    32.0000
  in kB       0.12156     0.04232    -0.47510    -0.01469    -0.07885    -0.04461
  largest force 57.5 meV/Å
point 9
DAV:  16    -0.600623109333E+03    0.24166E-05   -0.26314E-05 11384   0.174E-02
   1 F= -.60062311E+03 E0= -.60062311E+03  d E =-.254910E-34  mag=    32.0000
  in kB      -2.07912    -2.09523    -2.07389     0.00373     0.00470    -0.00602
  largest force 8.6 meV/Å
point 10
DAV:   5    -0.600623100468E+03    0.39335E-06   -0.10111E-06  7296   0.530E-03
   1 F= -.60062310E+03 E0= -.60062310E+03  d E =-.327167E-34  mag=    32.0000
  in kB      -2.06268    -2.07702    -2.05672     0.00282     0.00388    -0.00619
  largest force 9.7 meV/Å
point 11
DAV:   8    -0.600623143425E+03   -0.59593E-06   -0.21332E-06  6624   0.113E-02
   1 F= -.60062314E+03 E0= -.60062314E+03  d E =-.960377E-34  mag=    32.0000
  in kB      -2.05525    -2.06589    -2.05195     0.01748    -0.00285     0.01660
  largest force 6.2 meV/Å
point 12
DAV:   8    -0.600623163190E+03   -0.25445E-05   -0.17718E-05 10852   0.216E-02
   1 F= -.60062316E+03 E0= -.60062316E+03  d E =-.104248E-33  mag=    32.0000
  in kB      -2.08239    -2.07767    -2.07276     0.03016     0.00431     0.00942
  largest force 11.6 meV/Å
point 13
DAV:  12    -0.600611858236E+03    0.24053E-06   -0.23976E-05 11976   0.197E-02
   1 F= -.60061186E+03 E0= -.60061186E+03  d E =-.673410E-35  mag=    32.0000
  in kB      -2.87890    -2.22841    -2.56763     0.06810     0.05789    -0.48892
  largest force 223.9 meV/Å
point 14
DAV:  14    -0.600623346145E+03    0.30930E-05   -0.44689E-06  8232   0.921E-03
   1 F= -.60062335E+03 E0= -.60062335E+03  d E =-.146585E-33  mag=    32.0000
  in kB      -2.09898    -2.05947    -2.08193     0.03983     0.03512    -0.02665
  largest force 16.3 meV/Å
point 15
DAV:  14    -0.600623880111E+03    0.13605E-06   -0.59102E-07  5880   0.405E-03
   1 F= -.60062388E+03 E0= -.60062388E+03  d E =-.107597E-33  mag=    32.0000
  in kB      -2.31062    -2.14806    -2.23013     0.02839     0.06234    -0.12477
  largest force 48.3 meV/Å
point 16
DAV:  14    -0.600624681768E+03    0.49346E-07   -0.45235E-07  5688   0.377E-03
   1 F= -.60062468E+03 E0= -.60062468E+03  d E =-.180204E-33  mag=    32.0000
  in kB      -2.51277    -2.22928    -2.39204     0.02037     0.05315    -0.20314
  largest force 97.7 meV/Å
point 17
DAV:  14    -0.600625364491E+03    0.85391E-07   -0.48303E-07  5712   0.384E-03
   1 F= -.60062536E+03 E0= -.60062536E+03  d E =-.330517E-33  mag=    32.0000
  in kB      -2.47674    -2.17924    -2.33836     0.04106     0.05668    -0.13226
  largest force 68.1 meV/Å
point 18
DAV:  14    -0.600626274578E+03    0.32465E-07   -0.61497E-07  5880   0.409E-03
   1 F= -.60062627E+03 E0= -.60062627E+03  d E =-.243224E-33  mag=    32.0000
  in kB      -2.63199    -2.17925    -2.36722     0.06466     0.07796    -0.14697
  largest force 86.4 meV/Å
point 19
DAV:  14    -0.600627672164E+03    0.24971E-06   -0.12601E-06  6352   0.540E-03
   1 F= -.60062767E+03 E0= -.60062767E+03  d E =-.427806E-34  mag=    32.0000
  in kB      -2.97367    -2.19365    -2.49403     0.09157     0.12313    -0.21896
  largest force 120.9 meV/Å
point 20
DAV:  14    -0.600629249235E+03    0.15702E-05   -0.26626E-06  7768   0.777E-03
   1 F= -.60062925E+03 E0= -.60062925E+03  d E =-.314866E-30  mag=    32.0000
  in kB      -3.32488    -2.15387    -2.61251     0.14029     0.22111    -0.24551
  largest force 234.6 meV/Å
point 21
DAV:  31    -0.600629243037E+03    0.24993E-05   -0.57794E-06  8624   0.102E-02
   1 F= -.60062924E+03 E0= -.60062924E+03  d E =-.439073E-35  mag=    32.0000
  in kB      -3.30860    -2.14437    -2.58738     0.14294     0.22584    -0.24234
  largest force 234.6 meV/Å
point 22
DAV:  14    -0.600632232868E+03    0.72904E-06   -0.97764E-07  7176   0.615E-03
   1 F= -.60063223E+03 E0= -.60063223E+03  d E =-.322220E-31  mag=    32.0000
  in kB      -2.70732    -2.14203    -2.28504     0.06025     0.26566     0.04848
  largest force 27.2 meV/Å
point 23
DAV:  14    -0.600632982823E+03    0.21583E-05   -0.24676E-06  7608   0.134E-02
   1 F= -.60063298E+03 E0= -.60063298E+03  d E =-.510940E-35  mag=    32.0000
  in kB      -2.50571    -2.13242    -2.23191     0.08313     0.28496     0.18709
  largest force 62.9 meV/Å
point 24
DAV:  15    -0.600631584084E+03    0.64851E-06   -0.80651E-06  9256   0.101E-02
   1 F= -.60063158E+03 E0= -.60063158E+03  d E =-.627631E-34  mag=    32.0000
  in kB      -2.48470    -2.16010    -2.36951     0.08852     0.31830     0.16865
  largest force 100.3 meV/Å
point 25
DAV:  31    -0.600632990491E+03    0.21523E-05   -0.52335E-06  8400   0.906E-03
   1 F= -.60063299E+03 E0= -.60063299E+03  d E =-.668941E-34  mag=    32.0001
  in kB      -2.49608    -2.12757    -2.21300     0.08519     0.28466     0.18727
  largest force 65.3 meV/Å
point 26
DAV:  14    -0.600633525573E+03    0.64066E-06   -0.10928E-06  7200   0.717E-03
   1 F= -.60063353E+03 E0= -.60063353E+03  d E =-.342566E-31  mag=    32.0000
  in kB      -2.67115    -2.11390    -2.20812     0.09595     0.28566     0.07710
  largest force 12.2 meV/Å
point 27
DAV:  14    -0.600634024942E+03    0.54293E-06   -0.92994E-07  7440   0.689E-03
   1 F= -.60063402E+03 E0= -.60063402E+03  d E =-.286353E-31  mag=    32.0000
  in kB      -2.88628    -2.12088    -2.28413     0.11801     0.27910    -0.01939
  largest force 55.4 meV/Å
point 28
DAV:  14    -0.600634904608E+03    0.31618E-06   -0.90091E-07  6600   0.570E-03
   1 F= -.60063490E+03 E0= -.60063490E+03  d E =-.662802E-32  mag=    32.0000
  in kB      -3.17790    -2.15849    -2.45051     0.09815     0.27812    -0.10248
  largest force 102.6 meV/Å
point 29
DAV:  14    -0.600636414700E+03   -0.27772E-07   -0.43115E-07  5720   0.314E-03
   1 F= -.60063641E+03 E0= -.60063641E+03  d E =-.194616E-32  mag=    32.0000
  in kB      -3.39809    -2.20621    -2.59406     0.05077     0.29900    -0.16301
  largest force 145.9 meV/Å
point 30
DAV:  14    -0.600638734258E+03    0.16334E-06   -0.11703E-06  6080   0.511E-03
   1 F= -.60063873E+03 E0= -.60063873E+03  d E =-.734119E-33  mag=    32.0000
  in kB      -3.76872    -2.26246    -2.83409     0.01727     0.39509    -0.19764
  largest force 225.0 meV/Å
point 31
DAV:  14    -0.600640029876E+03    0.66609E-06   -0.10493E-06  6416   0.542E-03
   1 F= -.60064003E+03 E0= -.60064003E+03  d E =-.715695E-32  mag=    32.0000
  in kB      -3.03682    -2.16723    -2.44869     0.18582     0.54416     0.13403
  largest force 40.6 meV/Å
point 32
DAV:  14    -0.600640754286E+03   -0.98997E-07   -0.50308E-07  5816   0.357E-03
   1 F= -.60064075E+03 E0= -.60064075E+03  d E =-.192481E-32  mag=    32.0000
  in kB      -3.40531    -2.19534    -2.53981     0.13648     0.53847    -0.12122
  largest force 126.2 meV/Å
point 33
DAV:  14    -0.600641050075E+03    0.16211E-07   -0.49171E-07  5888   0.407E-03
   1 F= -.60064105E+03 E0= -.60064105E+03  d E =-.401246E-32  mag=    32.0000
  in kB      -2.98702    -2.10862    -2.21867     0.18774     0.50200    -0.00374
  largest force 35.2 meV/Å
point 34
DAV:  31    -0.600641052191E+03    0.13141E-05   -0.43598E-06  7992   0.102E-02
   1 F= -.60064105E+03 E0= -.60064105E+03  d E =-.283999E-11  mag=    32.0001
  in kB      -2.98061    -2.10869    -2.20383     0.18945     0.50363    -0.00320
  largest force 34.1 meV/Å
point 35
DAV:  14    -0.600641230227E+03    0.16118E-06   -0.27222E-07  7152   0.310E-03
   1 F= -.60064123E+03 E0= -.60064123E+03  d E =-.706911E-35  mag=    32.0000
  in kB      -3.04580    -2.11275    -2.28754     0.19234     0.52276     0.08247
  largest force 7.5 meV/Å
point 36
DAV:  14    -0.600641338422E+03    0.34124E-07   -0.21069E-07  6240   0.257E-03
   1 F= -.60064134E+03 E0= -.60064134E+03  d E =-.562713E-34  mag=    32.0000
  in kB      -3.08746    -2.13133    -2.33577     0.19237     0.53814     0.12860
  largest force 13.1 meV/Å
point 37
DAV:  14    -0.600641471492E+03    0.88476E-08   -0.10591E-07  5760   0.186E-03
   1 F= -.60064147E+03 E0= -.60064147E+03  d E =-.238598E-33  mag=    32.0000
  in kB      -3.10615    -2.14780    -2.36713     0.19072     0.54243     0.13991
  largest force 13.9 meV/Å
point 38
DAV:  14    -0.600641774147E+03   -0.48240E-08   -0.34441E-07  5656   0.282E-03
   1 F= -.60064177E+03 E0= -.60064177E+03  d E =-.389691E-33  mag=    32.0000
  in kB      -3.25348    -2.18235    -2.49139     0.16914     0.54819     0.08341
  largest force 57.0 meV/Å
point 39
DAV:  14    -0.600641830682E+03    0.42237E-07   -0.12781E-07  5400   0.209E-03
   1 F= -.60064183E+03 E0= -.60064183E+03  d E =-.106850E-32  mag=    32.0000
  in kB      -3.10899    -2.13877    -2.35882     0.19228     0.54649     0.11523
  largest force 10.9 meV/Å
point 40
DAV:  14    -0.600641911468E+03   -0.25459E-07   -0.13678E-07  5376   0.196E-03
   1 F= -.60064191E+03 E0= -.60064191E+03  d E =-.296754E-32  mag=    32.0000
  in kB      -3.06038    -2.10877    -2.29918     0.20684     0.55891     0.13296
  largest force 11.7 meV/Å
point 41
DAV:  30    -0.600641834573E+03    0.28541E-05   -0.21640E-05 11640   0.170E-02
   1 F= -.60064183E+03 E0= -.60064183E+03  d E =-.101578E-10  mag=    32.0000
  in kB      -3.08816    -2.12824    -2.33002     0.19581     0.54810     0.11481
  largest force 11.1 meV/Å
point 42
DAV:  14    -0.600641836245E+03   -0.12156E-06   -0.91424E-08  7040   0.137E-03
   1 F= -.60064184E+03 E0= -.60064184E+03  d E =-.222825E-35  mag=    32.0000
  in kB      -3.10927    -2.13942    -2.36077     0.19209     0.54646     0.11525
  largest force 10.9 meV/Å
```

The last point's cell, and its atoms' positions in Å and forces in eV/Å, follow. The atoms are in the order 40 O, 8 Ca, 4 Ga and 12 Br.

```
  volume of cell :     1291.46
      direct lattice vectors                 reciprocal lattice vectors
     8.397370800  0.000491200  0.003177000     0.119077989  0.041463495  0.011835440
    -3.629505700 10.424548300 -0.003714700    -0.000007488  0.095926578  0.004959646
    -1.200655200 -0.762830400 14.752406500    -0.000025646  0.000015225  0.067784251

 POSITION                                       TOTAL-FORCE (eV/Angst)
 -----------------------------------------------------------------------------------
      2.52663      3.49056      0.22657         0.001433      0.000664     -0.000087
      6.68974      2.72748      1.68855         0.000411     -0.001210      0.000835
      1.68325      3.19999     11.70715         0.000654      0.000621     -0.000245
     -0.75429      1.94205     12.94780        -0.000314      0.000141     -0.000981
      4.80791      4.40821     14.20127        -0.000929      0.000170     -0.000484
      3.28729      0.82465      1.90172         0.000148     -0.000168     -0.000314
      2.67237      0.32105     13.53691         0.000768      0.001025     -0.000414
      3.99905      4.05883      2.69329        -0.000998     -0.000481     -0.000144
     -1.79968      2.17509     13.50668         0.000523     -0.000868      0.000341
      2.69367      3.17529     12.36899        -0.000582     -0.000128      0.000155
      1.60294      3.16564      0.93427        -0.001648     -0.000725     -0.000528
     -0.84793      2.51581      2.50780        -0.001018      0.001189     -0.000637
      4.44391      4.95728      2.01965         0.001530      0.000584      0.001124
      3.64656      0.72618     14.12681        -0.001157     -0.001360     -0.000893
      0.30090      0.33312      0.19313         0.000116     -0.000638     -0.000193
      2.38332      0.47947      2.62552        -0.000059      0.000475      0.000423
      7.03066      0.61085      7.82141        -0.000232      0.000154      0.000080
     -0.40006      4.24846      7.69335        -0.000057      0.000123     -0.000114
      5.46147      2.98787      7.81725         0.000014     -0.000152     -0.000000
      4.25823      0.02313      7.69036         0.000197      0.000297     -0.000149
      0.70296      8.70237      0.22723         0.002069      0.000388     -0.000364
      4.89597      7.94828      1.69304         0.001466     -0.002182      0.002300
     -0.12850      8.40812     11.70342         0.000392      0.001430     -0.000668
     -2.56328      7.14266     12.94114         0.000187      0.000961     -0.000832
      2.99574      9.61763     14.19931         0.000573     -0.000075      0.000147
      1.46955      6.03796      1.89977         0.001606     -0.000604     -0.000599
      0.88593      5.54178     13.54017         0.005440      0.003833      0.004352
      2.18820      9.26393      2.68775        -0.000362      0.000708     -0.000064
     -3.60500      7.39348     13.49917        -0.000642     -0.001040      0.000653
      0.87776      8.39247     12.37183        -0.000181     -0.001069      0.000445
     -0.21676      8.37456      0.93876        -0.001422     -0.000090     -0.000565
     -2.65615      7.71767      2.52216        -0.002521      0.002395     -0.003047
      2.63247     10.16482      2.01693         0.000874     -0.000844      0.001058
      1.84718      5.95936     14.14265        -0.007345     -0.004882     -0.006404
     -1.51737      5.54303      0.19505         0.001319     -0.000623      0.000589
      0.56987      5.68636      2.62578        -0.001197      0.001167      0.000504
      5.21572      5.82286      7.81980        -0.000446      0.000391     -0.000082
     -2.21471      9.46134      7.69147        -0.000015      0.000145     -0.000181
      3.64709      8.20046      7.81571        -0.000064      0.000035     -0.000147
      2.44318      5.23576      7.68881         0.000141      0.000247     -0.000152
      2.53347      0.40373      6.21807         0.000069     -0.000342      0.000430
     -0.93118      2.41680      6.39576        -0.000045      0.000039      0.000597
      1.07274      4.59082      9.37803         0.000024     -0.000088      0.000478
      4.00493      4.13502      6.39195         0.000050      0.000143      0.000538
      0.71847      5.61575      6.21626         0.000178     -0.000138      0.000388
     -2.74542      7.62910      6.39446        -0.000065      0.000234      0.000633
     -0.74162      9.80298      9.37600        -0.000173     -0.000093      0.000681
      2.19067      9.34732      6.38979         0.000126      0.000250      0.000447
      5.37475      1.25371      8.44815         0.000058      0.000081     -0.000600
     -2.03977      4.51605      8.45469         0.000410      0.000095      0.000615
      3.55996      6.46622      8.44640        -0.000143     -0.000244     -0.000233
     -3.85434      9.72885      8.45296         0.000317     -0.000947      0.001242
     -1.60143      4.55389     10.77791         0.000024      0.000250     -0.000757
      1.59938      3.09169      4.97491         0.000634     -0.000740      0.000278
      4.99201      1.51885      4.90034         0.000376      0.000732      0.000832
     -0.07409     -0.24098      4.90171        -0.000766      0.000150      0.000184
      5.00338      1.02098     10.76940         0.000080      0.000233     -0.000247
      1.95790      2.05972      8.58988         0.000076     -0.000021     -0.000267
     -3.41564      9.76809     10.77622        -0.000035     -0.000137     -0.000800
     -0.21474      8.30419      4.97303         0.000307     -0.000702      0.000497
      3.17714      6.73141      4.89951         0.000572      0.000766      0.000480
     -1.88905      4.97087      4.90016        -0.000962      0.000485      0.000261
      3.18750      6.23501     10.76761         0.000327     -0.000043     -0.000223
      0.14111      7.27128      8.58729        -0.000109      0.000032     -0.000170
 -----------------------------------------------------------------------------------
    total drift:                               -0.015735     -0.022378      0.019581
```

This is the unstrained structure of polymorph S15. Reduced by its symmetry, with the conventional cell in Å and degrees and one atom of each site, it is:

```
P1; a 8.397, b 11.038, c 14.821, α 91.3, β 94.6, γ 109.2
Ca 0.392 0.070 0.421
Ca 0.065 0.264 0.434
Ca 0.429 0.487 0.636
Ca 0.724 0.428 0.433
Ca 0.392 0.570 0.421
Ca 0.065 0.764 0.434
Ca 0.429 0.987 0.636
Ca 0.724 0.928 0.433
Ga 0.792 0.162 0.573
Ga 0.044 0.475 0.573
Ga 0.792 0.662 0.573
Ga 0.044 0.975 0.573
Br 0.126 0.490 0.731
Br 0.378 0.321 0.337
Br 0.715 0.170 0.332
Br 0.039 0.001 0.332
Br 0.766 0.151 0.730
Br 0.420 0.240 0.582
Br 0.126 0.990 0.731
Br 0.378 0.821 0.337
Br 0.715 0.670 0.332
Br 0.039 0.501 0.332
Br 0.766 0.651 0.730
Br 0.420 0.740 0.582
O 0.448 0.336 0.015
O 0.930 0.270 0.114
O 0.472 0.365 0.794
O 0.144 0.251 0.878
O 0.923 0.493 0.963
O 0.448 0.089 0.129
O 0.492 0.098 0.918
O 0.676 0.403 0.183
O 0.036 0.276 0.916
O 0.599 0.366 0.838
O 0.333 0.308 0.063
O 0.033 0.254 0.170
O 0.759 0.486 0.137
O 0.632 0.140 0.957
O 0.052 0.033 0.013
O 0.335 0.059 0.178
O 0.955 0.097 0.530
O 0.220 0.446 0.522
O 0.867 0.325 0.530
O 0.599 0.040 0.521
O 0.447 0.836 0.016
O 0.933 0.771 0.115
O 0.472 0.865 0.793
O 0.144 0.749 0.877
O 0.924 0.993 0.963
O 0.448 0.589 0.129
O 0.496 0.599 0.918
O 0.676 0.902 0.182
O 0.037 0.776 0.915
O 0.599 0.866 0.839
O 0.333 0.808 0.064
O 0.034 0.753 0.171
O 0.759 0.985 0.137
O 0.634 0.642 0.959
O 0.051 0.533 0.013
O 0.335 0.558 0.178
O 0.955 0.597 0.530
O 0.220 0.946 0.522
O 0.867 0.825 0.530
O 0.599 0.540 0.521
Ca has 2 or 3 O at 2.26–2.52 Å; Ga has 3 O at 1.83–1.88 Å; O–O contacts of 1.21 Å.
```

Tensors and directions refer to the frame that has x along a and y in the plane of a and b. In it the conventional cell's vectors, in Å, are:

```
a = 8.3974 0.0005 0.0032
b = -3.6295 10.4245 -0.0037
c = -1.2007 -0.7628 14.7524
```

### The strained cells

Hooke's law in Voigt's notation is σ = C ε, where the indices 1 to 6 stand for xx, yy, zz, yz, xz and xy, and a shear is the engineering strain, twice the tensor's entry. The symmetry of this cell leaves 21 independent constants. Each strain gives six stresses, and 6 strains fix them all. Each is taken with both signs, and half the difference of the two stresses is used, which cancels the stress at rest and the term of second order. In each run the first point has the atoms carried along by the strain, and the later ones relax them at a fixed cell. The last geometry is calculated again, from its own orbitals, since the stress settles later than the energy. The forces' change between such repeats is their noise, and can take them a little over the limit.

Strain 1 is ε₁ = 1%.

```
point 1
DAV:  31    -0.600576274506E+03   -0.17987E-05   -0.17373E-05 10912   0.124E-02
   1 F= -.60057627E+03 E0= -.60057627E+03  d E =-.762138E-36  mag=    32.0000
  in kB     -17.13899    -5.27704    -8.12634    -0.60472     0.46660    -0.28801
  largest force 675.7 meV/Å
point 2
DAV:   9    -0.600614182113E+03    0.99802E-06   -0.29613E-05 13232   0.198E-02
   1 F= -.60061418E+03 E0= -.60061418E+03  d E =-.702994E-34  mag=    32.0000
  in kB      -8.37925    -3.89594    -3.13882     0.12395     0.55471     0.04491
  largest force 54.5 meV/Å
point 3
DAV:   8    -0.600614586331E+03   -0.44388E-06   -0.31772E-05 11912   0.290E-02
   1 F= -.60061459E+03 E0= -.60061459E+03  d E =-.914630E-32  mag=    32.0000
  in kB      -7.66288    -3.80091    -2.72135     0.20831     0.51310     0.11779
  largest force 12.5 meV/Å
point 4
DAV:  12    -0.600612073692E+03    0.24559E-05   -0.10263E-05  9840   0.118E-02
   1 F= -.60061207E+03 E0= -.60061207E+03  d E =-.120049E-30  mag=    32.0000
  in kB      -6.43303    -3.65129    -1.99503     0.29673     0.36760     0.20335
  largest force 106.6 meV/Å
point 5
DAV:  14    -0.600614631043E+03    0.52387E-06   -0.10717E-06  6200   0.532E-03
   1 F= -.60061463E+03 E0= -.60061463E+03  d E =-.130526E-35  mag=    32.0000
  in kB      -7.44461    -3.76179    -2.60622     0.20102     0.46499     0.10536
  largest force 22.3 meV/Å
point 6
DAV:  14    -0.600614776214E+03    0.89152E-07   -0.24739E-07  5632   0.299E-03
   1 F= -.60061478E+03 E0= -.60061478E+03  d E =-.274420E-35  mag=    32.0000
  in kB      -7.53799    -3.79818    -2.69440     0.19096     0.46170     0.07330
  largest force 16.6 meV/Å
point 7
DAV:  14    -0.600614914023E+03   -0.22905E-07   -0.20096E-07  5400   0.237E-03
   1 F= -.60061491E+03 E0= -.60061491E+03  d E =-.113289E-34  mag=    32.0000
  in kB      -7.75249    -3.83077    -2.85785     0.16406     0.47271     0.03394
  largest force 6.9 meV/Å
point 8
DAV:  14    -0.600614938106E+03    0.63737E-08   -0.58278E-08  5376   0.124E-03
   1 F= -.60061494E+03 E0= -.60061494E+03  d E =-.189736E-34  mag=    32.0000
  in kB      -7.73595    -3.82614    -2.83182     0.15573     0.47818     0.03069
  largest force 5.7 meV/Å
point 9
DAV:  31    -0.600614939547E+03    0.23203E-05   -0.38883E-06  8024   0.951E-03
   1 F= -.60061494E+03 E0= -.60061494E+03  d E =-.210905E-38  mag=    32.0000
  in kB      -7.72821    -3.82433    -2.81339     0.15750     0.47933     0.03121
  largest force 5.8 meV/Å
point 10
DAV:  14    -0.600614951178E+03    0.12110E-06   -0.12768E-07  7104   0.216E-03
   1 F= -.60061495E+03 E0= -.60061495E+03  d E =-.319209E-31  mag=    32.0000
  in kB      -7.69853    -3.80365    -2.77880     0.16104     0.48482     0.03350
  largest force 1.7 meV/Å
point 11
DAV:  14    -0.600614950501E+03    0.44434E-07   -0.23848E-08  6048   0.660E-04
   1 F= -.60061495E+03 E0= -.60061495E+03  d E =-.722083E-36  mag=    32.0000
  in kB      -7.69832    -3.80359    -2.78069     0.16101     0.48495     0.03352
  largest force 1.9 meV/Å
```

The last point's cell, positions and forces are:

```
  volume of cell :     1304.37
      direct lattice vectors                 reciprocal lattice vectors
     8.481344500  0.000491200  0.003177000     0.117899000  0.041463496  0.011835440
    -3.665800800 10.424548300 -0.003714700    -0.000007413  0.095926578  0.004959646
    -1.212661800 -0.762830400 14.752406500    -0.000025392  0.000015225  0.067784251

 POSITION                                       TOTAL-FORCE (eV/Angst)
 -----------------------------------------------------------------------------------
      2.53860      3.47823      0.23806        -0.000621     -0.000109      0.000960
      6.76273      2.72082      1.71299         0.000263     -0.000244      0.000785
      1.67704      3.21206     11.69967         0.001176     -0.000351      0.000615
     -0.77229      1.94934     12.94985        -0.000606      0.000510      0.000274
      4.84156      4.39379     14.21004         0.000906     -0.000407      0.000534
      3.31723      0.80931      1.91397        -0.000419     -0.000781      0.000329
      2.72296      0.32609     13.54675         0.000568     -0.000336      0.000315
      4.03389      4.04654      2.70376         0.000478      0.000725     -0.000153
     -1.81832      2.17074     13.51234         0.000351     -0.000450      0.000180
      2.68675      3.17339     12.36191        -0.000790      0.000006     -0.000138
      1.61576      3.14583      0.94350         0.000780     -0.000126     -0.000115
     -0.85237      2.51054      2.52567        -0.000795      0.000606     -0.001112
      4.48273      4.94317      2.03023        -0.000578     -0.000583      0.000155
      3.68921      0.74112     14.14275        -0.001088      0.000337     -0.000105
      0.27738      0.32378      0.20356        -0.000708     -0.000129     -0.000129
      2.41623      0.46818      2.64337         0.000570      0.000668      0.000125
      7.09816      0.60867      7.81216         0.000089      0.000172     -0.000254
     -0.40104      4.25779      7.68275         0.000227     -0.000106     -0.000160
      5.53730      2.99158      7.80555        -0.000123      0.000063     -0.000266
      4.30778      0.03304      7.68194        -0.000120     -0.000137     -0.000196
      0.70167      8.69017      0.23762        -0.000560     -0.000061      0.001055
      4.93960      7.93768      1.71048        -0.000150     -0.000859      0.001195
     -0.15497      8.42371     11.69684         0.000961     -0.000126      0.000704
     -2.60142      7.15425     12.94568        -0.000605      0.000928      0.000242
      3.01126      9.60273     14.20862         0.000799     -0.000131      0.000331
      1.48361      6.02162      1.91205        -0.000344     -0.000901      0.000392
      0.89510      5.54030     13.54535        -0.000026     -0.000050      0.000584
      2.20342      9.25550      2.70046         0.000448      0.000901     -0.000165
     -3.64573      7.38731     13.50664         0.000445     -0.000839      0.000238
      0.85255      8.38747     12.36252        -0.000593     -0.000278     -0.000290
     -0.21934      8.35686      0.94503         0.000914     -0.000167     -0.000287
     -2.68390      7.71814      2.52957        -0.000356      0.001233     -0.001446
      2.65123     10.15297      2.02736        -0.000536     -0.000648      0.000175
      1.85675      5.96082     14.14491        -0.000331     -0.000130     -0.000344
     -1.55761      5.53333      0.20377        -0.000615      0.000166     -0.000297
      0.58360      5.67915      2.64205         0.000534      0.000780     -0.000020
      5.26507      5.82078      7.81039         0.000123      0.000162     -0.000186
     -2.23391      9.47044      7.68102         0.000231     -0.000084     -0.000141
      3.70458      8.20404      7.80406        -0.000148      0.000044     -0.000275
      2.47462      5.24561      7.68021        -0.000130     -0.000151     -0.000203
      2.56994      0.40476      6.20960        -0.000211      0.000477     -0.000372
     -0.94293      2.42055      6.38485         0.000566      0.000054     -0.000894
      1.08510      4.60337      9.36347        -0.000044      0.000005     -0.000583
      4.04892      4.13352      6.39659        -0.000475     -0.000301     -0.000895
      0.73690      5.61699      6.20773        -0.000165      0.000474     -0.000403
     -2.77558      7.63289      6.38343         0.000577      0.000091     -0.000883
     -0.74752      9.81569      9.36159        -0.000037      0.000050     -0.000599
      2.21636      9.34580      6.39457        -0.000447     -0.000295     -0.000910
      5.43826      1.25580      8.43584         0.000203      0.000027      0.000469
     -2.04856      4.52581      8.43402         0.000114      0.000155      0.000667
      3.60528      6.46817      8.43414         0.000149      0.000062      0.000377
     -3.88137      9.73837      8.43243         0.000111      0.000075      0.000733
     -1.60275      4.57311     10.75727        -0.000030      0.000010      0.000609
      1.62100      3.08953      4.98242         0.000366      0.001055     -0.000441
      5.04482      1.52109      4.89990        -0.000416     -0.000890     -0.000452
     -0.07279     -0.23532      4.90580         0.000458      0.000130     -0.000268
      5.05719      1.02281     10.75640         0.000061      0.000044      0.000502
      2.00264      2.07545      8.58100        -0.000026      0.000011      0.000223
     -3.43532      9.78653     10.75568        -0.000055      0.000004      0.000593
     -0.21160      8.30192      4.98056        -0.000016      0.000846     -0.000447
      3.21196      6.73372      4.89849        -0.000580     -0.001341     -0.000307
     -1.90582      4.97685      4.90411         0.000200      0.000120     -0.000354
      3.22365      6.23572     10.75467         0.000095     -0.000009      0.000480
      0.16828      7.28721      8.57895        -0.000016      0.000031      0.000250
 -----------------------------------------------------------------------------------
    total drift:                               -0.007437     -0.005703     -0.024566
```

Strain 1 reversed is ε₁ = −1%.

```
point 1
DAV:  30    -0.600590520634E+03    0.25332E-05   -0.16648E-05 10656   0.155E-02
   1 F= -.60059052E+03 E0= -.60059052E+03  d E =-.162472E-16  mag=    32.0000
  in kB      11.79662     1.25860     3.97107     1.03170     0.66379     0.50013
  largest force 719.2 meV/Å
point 2
DAV:  12    -0.600629241305E+03    0.21313E-05   -0.24078E-06  7664   0.844E-03
   1 F= -.60062924E+03 E0= -.60062924E+03  d E =-.351420E-13  mag=    32.0000
  in kB       2.78832    -0.26970    -1.23032     0.32648     0.57391     0.20785
  largest force 91.0 meV/Å
point 3
DAV:   8    -0.600629853294E+03    0.55834E-06   -0.13979E-05 10784   0.216E-02
   1 F= -.60062985E+03 E0= -.60062985E+03  d E =-.483375E-12  mag=    32.0000
  in kB       1.90059    -0.40649    -1.82955     0.14746     0.55120     0.14662
  largest force 14.2 meV/Å
point 4
DAV:   8    -0.600629817537E+03   -0.15661E-05   -0.21150E-05 10904   0.242E-02
   1 F= -.60062982E+03 E0= -.60062982E+03  d E =-.213445E-11  mag=    32.0000
  in kB       1.67322    -0.41500    -1.92988     0.16357     0.59475     0.12174
  largest force 24.6 meV/Å
point 5
DAV:  14    -0.600627118340E+03    0.56696E-06   -0.13833E-06  6448   0.592E-03
   1 F= -.60062712E+03 E0= -.60062712E+03  d E =-.976854E-11  mag=    32.0000
  in kB       1.07768    -0.34020    -2.15529     0.23535     0.75607     0.00953
  largest force 67.3 meV/Å
point 6
DAV:  31    -0.600629853486E+03   -0.27858E-05   -0.91045E-06  9264   0.122E-02
   1 F= -.60062985E+03 E0= -.60062985E+03  d E =-.974233E-18  mag=    32.0000
  in kB       1.93068    -0.38433    -1.78358     0.14794     0.55107     0.14194
  largest force 12.4 meV/Å
point 7
DAV:  14    -0.600630005569E+03    0.70517E-06   -0.76374E-07  7192   0.616E-03
   1 F= -.60063001E+03 E0= -.60063001E+03  d E =-.507570E-14  mag=    32.0000
  in kB       1.85237    -0.35129    -1.76311     0.19569     0.59389     0.14396
  largest force 11.5 meV/Å
point 8
DAV:  14    -0.600630104479E+03    0.34976E-07   -0.14064E-07  6304   0.225E-03
   1 F= -.60063010E+03 E0= -.60063010E+03  d E =-.315002E-12  mag=    32.0000
  in kB       1.87904    -0.36543    -1.75931     0.18443     0.59629     0.14156
  largest force 5.2 meV/Å
point 9
DAV:  14    -0.600630259343E+03    0.50575E-07   -0.20508E-07  5776   0.244E-03
   1 F= -.60063026E+03 E0= -.60063026E+03  d E =-.529609E-42  mag=    32.0000
  in kB       1.90908    -0.37211    -1.76251     0.17298     0.60542     0.14789
  largest force 11.6 meV/Å
point 10
DAV:  14    -0.600630387089E+03   -0.97061E-08   -0.69668E-08  5544   0.142E-03
   1 F= -.60063039E+03 E0= -.60063039E+03  d E =-.683704E-41  mag=    32.0000
  in kB       1.86754    -0.38388    -1.78832     0.17315     0.60822     0.13957
  largest force 10.6 meV/Å
point 11
DAV:  31    -0.600630389718E+03    0.61723E-06   -0.37550E-06  7800   0.101E-02
   1 F= -.60063039E+03 E0= -.60063039E+03  d E =-.335012E-18  mag=    32.0000
  in kB       1.88168    -0.37431    -1.76084     0.17486     0.60932     0.13909
  largest force 11.1 meV/Å
point 12
DAV:  14    -0.600630410958E+03    0.63315E-07   -0.19430E-07  7136   0.243E-03
   1 F= -.60063041E+03 E0= -.60063041E+03  d E =-.214270E-14  mag=    32.0000
  in kB       1.83417    -0.35370    -1.74937     0.19096     0.61874     0.15188
  largest force 4.6 meV/Å
point 13
DAV:  14    -0.600630410586E+03   -0.14363E-07   -0.39139E-08  6216   0.746E-04
   1 F= -.60063041E+03 E0= -.60063041E+03  d E =-.157563E-12  mag=    32.0000
  in kB       1.83476    -0.35311    -1.74979     0.19083     0.61901     0.15202
  largest force 4.3 meV/Å
```

The last point's cell, positions and forces are:

```
  volume of cell :     1278.54
      direct lattice vectors                 reciprocal lattice vectors
     8.313397100  0.000491200  0.003177000     0.120280797  0.041463495  0.011835440
    -3.593210600 10.424548300 -0.003714700    -0.000007563  0.095926578  0.004959646
    -1.188648600 -0.762830400 14.752406500    -0.000025905  0.000015225  0.067784251

 POSITION                                       TOTAL-FORCE (eV/Angst)
 -----------------------------------------------------------------------------------
      2.50760      3.50332      0.22102        -0.000064      0.000261      0.001362
      6.60933      2.72164      1.66865        -0.000541     -0.002280      0.000661
      1.68490      3.19215     11.70950         0.000358     -0.000378      0.000647
     -0.73918      1.92664     12.94685         0.000083      0.000356      0.000631
      4.76838      4.40897     14.20336        -0.000138      0.000250      0.001259
      3.25726      0.83868      1.89128        -0.000144      0.000031      0.000883
      2.61337      0.31529     13.52337        -0.000830      0.002065      0.001959
      3.95645      4.06179      2.68985        -0.000478      0.000421     -0.000019
     -1.78262      2.16340     13.50780        -0.000420      0.000128     -0.000115
      2.69093      3.17445     12.37822        -0.000196      0.000257      0.000026
      1.58158      3.17976      0.92628         0.000188      0.000145     -0.000131
     -0.84962      2.51854      2.49552        -0.000371      0.002027     -0.000146
      4.40795      4.96162      2.02255         0.000777     -0.000540      0.000976
      3.59437      0.70809     14.11035         0.000015     -0.002656     -0.001583
      0.31912      0.32650      0.19409         0.000641     -0.000868      0.000083
      2.35404      0.49360      2.61604         0.000517      0.000024     -0.000090
      6.97094      0.62008      7.82737        -0.000432      0.000117     -0.000272
     -0.38987      4.24558      7.69958         0.000390     -0.000621     -0.000091
      5.39423      2.99137      7.82608        -0.000168     -0.000039     -0.000012
      4.21673      0.01995      7.69699        -0.000341     -0.000164     -0.000242
      0.70566      8.71511      0.22115        -0.000113      0.000122      0.001592
      4.82730      7.94046      1.66927        -0.000850     -0.003042      0.001160
     -0.10945      8.40246     11.70613         0.000091      0.000050      0.001041
     -2.53133      7.13095     12.94287         0.000199      0.000829      0.000650
      2.97401      9.61799     14.20185        -0.000203      0.000306      0.001059
      1.45965      6.05082      1.88988         0.000106     -0.000134      0.000844
      0.83219      5.53121     13.52493        -0.001451      0.002585      0.002445
      2.16322      9.26944      2.68655        -0.000549      0.000461     -0.000085
     -3.57251      7.38125     13.50213        -0.000572     -0.000553      0.000002
      0.89319      8.38883     12.37999         0.000106     -0.000152     -0.000395
     -0.21730      8.39016      0.92977         0.000301      0.000132     -0.000507
     -2.64249      7.72405      2.50383        -0.000235      0.002699     -0.000842
      2.61343     10.17024      2.01968         0.000758     -0.000600      0.001098
      1.80552      5.93229     14.11905         0.000300     -0.003386     -0.002181
     -1.47933      5.53540      0.19470         0.000671     -0.000626     -0.000128
      0.55777      5.70365      2.61530         0.000283      0.000269     -0.000115
      5.17417      5.83223      7.82561        -0.000397      0.000136     -0.000258
     -2.18647      9.45819      7.69786         0.000420     -0.000652     -0.000114
      3.59774      8.20379      7.82450        -0.000202     -0.000044     -0.000058
      2.41991      5.23241      7.69527        -0.000328     -0.000131     -0.000252
      2.50447      0.40866      6.22429        -0.000265      0.000362     -0.000567
     -0.91395      2.41940      6.40312         0.000370     -0.000102     -0.001099
      1.06892      4.58361      9.39017        -0.000189     -0.000170      0.000649
      3.96720      4.14166      6.38655        -0.000472     -0.000522     -0.000869
      0.70775      5.62080      6.22233        -0.000285      0.000383     -0.000568
     -2.71026      7.63175      6.40165         0.000365     -0.000129     -0.001148
     -0.72743      9.79583      9.38827        -0.000193     -0.000200      0.000665
      2.17089      9.35395      6.38454        -0.000431     -0.000533     -0.000828
      5.31918      1.25903      8.45760        -0.000161      0.000296     -0.000087
     -2.02146      4.51473      8.46917         0.002377      0.002197     -0.002698
      3.52250      6.47139      8.45585        -0.000141      0.000279     -0.000098
     -3.81804      9.72720      8.46755         0.002459      0.002136     -0.002799
     -1.59209      4.54158     10.79316        -0.000315     -0.000092      0.000517
      1.58284      3.09857      4.96596         0.001102     -0.001920     -0.000091
      4.94470      1.52241      4.90020         0.000816      0.001136     -0.001148
     -0.07049     -0.24186      4.89551        -0.001802      0.000894     -0.000409
      4.95658      1.02470     10.77961         0.000062     -0.000110      0.000639
      1.92386      2.05038      8.59719        -0.000153      0.000092     -0.000240
     -3.38841      9.75479     10.79155        -0.000309     -0.000206      0.000482
     -0.21344      8.31107      4.96416         0.001121     -0.002229      0.000024
      3.14810      6.73494      4.89893         0.000591      0.000922     -0.001010
     -1.86734      4.97027      4.89379        -0.001684      0.000765     -0.000417
      3.15939      6.23781     10.77786         0.000121     -0.000172      0.000631
      0.12605      7.26224      8.59484        -0.000171      0.000121     -0.000277
 -----------------------------------------------------------------------------------
    total drift:                                0.019991     -0.010918      0.005834
```

Strain 2 is ε₂ = 1%.

```
point 1
DAV:  31    -0.600609608965E+03   -0.57931E-06   -0.82555E-06  9096   0.120E-02
   1 F= -.60060961E+03 E0= -.60060961E+03  d E =-.378824E-39  mag=    32.0000
  in kB      -6.30302   -10.03263    -5.00351    -0.62742     1.06680     0.27382
  largest force 504.2 meV/Å
point 2
DAV:   9    -0.600621399656E+03   -0.12132E-05   -0.16621E-05 11704   0.162E-02
   1 F= -.60062140E+03 E0= -.60062140E+03  d E =-.124647E-32  mag=    32.0000
  in kB      -4.85377    -7.17111    -2.82837     0.22180     0.63871     0.18612
  largest force 41.3 meV/Å
point 3
DAV:   8    -0.600621582091E+03   -0.17629E-05   -0.87340E-06  9776   0.170E-02
   1 F= -.60062158E+03 E0= -.60062158E+03  d E =-.370175E-35  mag=    32.0000
  in kB      -4.72799    -7.04768    -2.76401     0.29340     0.59554     0.16610
  largest force 6.2 meV/Å
point 4
DAV:  11    -0.600619804494E+03    0.45683E-06   -0.94553E-06 10616   0.129E-02
   1 F= -.60061980E+03 E0= -.60061980E+03  d E =-.679104E-33  mag=    32.0000
  in kB      -4.46315    -6.66132    -2.60751     0.53915     0.50202     0.11227
  largest force 140.3 meV/Å
point 5
DAV:  14    -0.600621690196E+03    0.94362E-07   -0.68726E-07  6048   0.424E-03
   1 F= -.60062169E+03 E0= -.60062169E+03  d E =-.103085E-30  mag=    32.0000
  in kB      -4.67393    -6.97698    -2.73643     0.34918     0.58056     0.15524
  largest force 30.2 meV/Å
point 6
DAV:  30    -0.600621586807E+03    0.21281E-05   -0.56704E-06  8664   0.117E-02
   1 F= -.60062159E+03 E0= -.60062159E+03  d E =-.326589E-38  mag=    31.9999
  in kB      -4.67356    -6.99833    -2.70645     0.29690     0.59957     0.16511
  largest force 6.2 meV/Å
point 7
DAV:  14    -0.600621683786E+03    0.12493E-06   -0.19583E-07  7248   0.245E-03
   1 F= -.60062168E+03 E0= -.60062168E+03  d E =-.605289E-32  mag=    32.0000
  in kB      -4.74952    -7.07135    -2.73205     0.30383     0.61005     0.18243
  largest force 3.2 meV/Å
point 8
DAV:  14    -0.600621761102E+03    0.16541E-06   -0.11254E-07  6200   0.207E-03
   1 F= -.60062176E+03 E0= -.60062176E+03  d E =-.355931E-34  mag=    32.0000
  in kB      -4.76200    -7.09321    -2.75582     0.30387     0.61719     0.18329
  largest force 3.2 meV/Å
point 9
DAV:  14    -0.600621843106E+03    0.10288E-05   -0.10474E-06  6856   0.790E-03
   1 F= -.60062184E+03 E0= -.60062184E+03  d E =-.674525E-32  mag=    32.0000
  in kB      -4.80540    -7.12290    -2.85721     0.31671     0.64501     0.17236
  largest force 11.7 meV/Å
point 10
DAV:  14    -0.600621759066E+03    0.18939E-06   -0.38707E-07  6456   0.417E-03
   1 F= -.60062176E+03 E0= -.60062176E+03  d E =-.485195E-30  mag=    32.0000
  in kB      -4.76893    -7.06449    -2.84098     0.33222     0.65987     0.15254
  largest force 11.8 meV/Å
point 11
DAV:  14    -0.600621901116E+03    0.41269E-07   -0.30280E-07  6296   0.386E-03
   1 F= -.60062190E+03 E0= -.60062190E+03  d E =-.124784E-29  mag=    32.0000
  in kB      -4.70284    -7.00743    -2.75898     0.34003     0.64164     0.15441
  largest force 2.8 meV/Å
point 12
DAV:  14    -0.600621595635E+03    0.19619E-05   -0.27294E-06  7600   0.118E-02
   1 F= -.60062160E+03 E0= -.60062160E+03  d E =-.135617E-29  mag=    32.0000
  in kB      -4.68635    -6.94983    -2.66005     0.33628     0.60960     0.17389
  largest force 15.6 meV/Å
point 13
DAV:  14    -0.600621965449E+03    0.14024E-05   -0.14159E-06  7256   0.902E-03
   1 F= -.60062197E+03 E0= -.60062197E+03  d E =-.126541E-29  mag=    32.0000
  in kB      -4.71576    -7.01944    -2.74270     0.33519     0.63660     0.16769
  largest force 5.0 meV/Å
point 14
DAV:  30    -0.600621969590E+03    0.25406E-05   -0.22281E-05 11600   0.170E-02
   1 F= -.60062197E+03 E0= -.60062197E+03  d E =-.441247E-38  mag=    32.0000
  in kB      -4.71277    -7.02787    -2.73288     0.33977     0.63793     0.16727
  largest force 4.4 meV/Å
point 15
DAV:  14    -0.600621971816E+03   -0.49244E-07   -0.81977E-08  7064   0.127E-03
   1 F= -.60062197E+03 E0= -.60062197E+03  d E =-.628299E-32  mag=    32.0000
  in kB      -4.71641    -7.01977    -2.74218     0.33554     0.63597     0.16729
  largest force 4.7 meV/Å
```

The last point's cell, positions and forces are:

```
  volume of cell :     1304.37
      direct lattice vectors                 reciprocal lattice vectors
     8.397370800  0.000496100  0.003177000     0.119077990  0.041052965  0.011835440
    -3.629505700 10.528793800 -0.003714700    -0.000007487  0.094976810  0.004959646
    -1.200655200 -0.770458700 14.752406500    -0.000025646  0.000015074  0.067784251

 POSITION                                       TOTAL-FORCE (eV/Angst)
 -----------------------------------------------------------------------------------
      2.52174      3.53748      0.23321        -0.000116      0.000303      0.000088
      6.67700      2.74703      1.69519         0.000042     -0.000795      0.000199
      1.68884      3.25762     11.69962         0.000197     -0.001021      0.000422
     -0.75298      1.94496     12.94313         0.000765      0.000134     -0.000378
      4.83133      4.45298     14.21082        -0.000642     -0.000205     -0.001276
      3.28871      0.83767      1.90472         0.001316      0.000550     -0.001522
      2.65907      0.33928     13.53033        -0.002368     -0.000464     -0.001212
      3.99582      4.11494      2.70330        -0.001372     -0.001914      0.001861
     -1.79550      2.17945     13.50686        -0.000501      0.000076     -0.000017
      2.69498      3.21900     12.36715         0.000368      0.000306      0.000032
      1.60105      3.20559      0.94171         0.000175     -0.000292     -0.000425
     -0.85637      2.54114      2.51139        -0.000393      0.000759     -0.000572
      4.45077      5.00841      2.02984         0.001571      0.001590     -0.001616
      3.63775      0.73423     14.11965         0.002060      0.000395      0.000293
      0.32555      0.32570      0.20468         0.000964     -0.000210     -0.000222
      2.39609      0.49544      2.64372        -0.000847     -0.000439      0.001087
      7.02675      0.60107      7.81654        -0.000363      0.001417     -0.001041
     -0.40154      4.29281      7.68975         0.000028     -0.000213     -0.000867
      5.47047      3.00903      7.81494        -0.000752      0.001130     -0.001310
      4.25682      0.02530      7.68483        -0.000183     -0.000381     -0.001017
      0.70340      8.80153      0.23265         0.000011      0.000328      0.000117
      4.87506      8.01661      1.69514        -0.000526     -0.001342      0.000375
     -0.12369      8.52115     11.69659        -0.000827     -0.000822      0.000191
     -2.56280      7.20242     12.93886         0.000424      0.000609     -0.000301
      3.01871      9.71376     14.20934        -0.000291      0.000038     -0.001098
      1.47374      6.10216      1.90303         0.001079      0.000387     -0.001253
      0.85752      5.60647     13.53124        -0.004229     -0.000657     -0.001834
      2.18396      9.37526      2.70052        -0.001608     -0.002011      0.001911
     -3.60342      7.44878     13.50103        -0.000325     -0.000310      0.000066
      0.88012      8.48465     12.36771         0.001252      0.000145      0.000202
     -0.21486      8.46821      0.94363         0.000052     -0.000184     -0.000568
     -2.66765      7.79925      2.51814         0.000037      0.001383     -0.000999
      2.63794     10.26942      2.02733         0.001603      0.001851     -0.001619
      1.83047      6.00829     14.12532         0.003623      0.000598      0.000892
     -1.49068      5.58721      0.20486         0.001335      0.000194      0.000001
      0.58162      5.75902      2.64221        -0.000694     -0.000236      0.000910
      5.21189      5.86537      7.81471        -0.000370      0.001411     -0.001009
     -2.21628      9.55744      7.68801         0.000094     -0.000233     -0.000891
      3.65584      8.27355      7.81335        -0.000780      0.001183     -0.001357
      2.44191      5.28984      7.68305        -0.000189     -0.000362     -0.000985
      2.53053      0.40249      6.21213         0.000073      0.000223      0.000739
     -0.92010      2.43770      6.41155        -0.000001     -0.000314      0.000488
      1.07602      4.63242      9.36710        -0.000133     -0.000113      0.001038
      4.00771      4.17685      6.39111         0.000027     -0.000291      0.000498
      0.71568      5.66681      6.21023         0.000001      0.000266      0.000706
     -2.73465      7.70216      6.40997         0.000022     -0.000372      0.000486
     -0.73852      9.89681      9.36523        -0.000198     -0.000127      0.001115
      2.19320      9.44129      6.38918        -0.000009     -0.000337      0.000518
      5.37290      1.26521      8.43296         0.000778     -0.000829      0.000517
     -2.04464      4.55301      8.44862         0.000271      0.000106      0.003001
      3.55811      6.52965      8.43115         0.000771     -0.000993      0.000794
     -3.85934      9.81757      8.44698         0.000141      0.000188      0.003168
     -1.60327      4.58970     10.77126        -0.000352     -0.000028      0.000550
      1.60020      3.12437      4.98141         0.000508      0.000479      0.000098
      4.99675      1.53755      4.91132        -0.000337     -0.000445     -0.000224
     -0.07304     -0.24576      4.90527        -0.000085     -0.000133      0.000196
      4.99471      1.03681     10.75544        -0.000183      0.000235      0.000383
      1.93728      2.07238      8.58279        -0.000208     -0.000020     -0.000185
     -3.41786      9.85497     10.76963        -0.000264     -0.000098      0.000541
     -0.21423      8.38888      4.97970         0.000417      0.000355      0.000159
      3.18198      6.80218      4.90995        -0.000399     -0.000585     -0.000159
     -1.88796      5.01847      4.90347        -0.000129     -0.000160      0.000158
      3.17965      6.30159     10.75365        -0.000090      0.000277      0.000330
      0.12162      7.33643      8.58072        -0.000242      0.000022     -0.000174
 -----------------------------------------------------------------------------------
    total drift:                               -0.012761     -0.023668     -0.003185
```

Strain 2 reversed is ε₂ = −1%.

```
point 1
DAV:  31    -0.600609002613E+03   -0.17229E-05   -0.64794E-06  8456   0.119E-02
   1 F= -.60060900E+03 E0= -.60060900E+03  d E =-.342974E-21  mag=    31.9999
  in kB       0.27284     6.33377     0.50012     1.05793    -0.01939    -0.04786
  largest force 528.1 meV/Å
point 2
DAV:  12    -0.600621510689E+03    0.89545E-06   -0.16008E-06  7528   0.817E-03
   1 F= -.60062151E+03 E0= -.60062151E+03  d E =-.392584E-18  mag=    32.0000
  in kB      -1.27610     3.23329    -1.81374     0.16196     0.38976     0.05078
  largest force 63.3 meV/Å
point 3
DAV:   8    -0.600621690274E+03    0.40853E-06   -0.37652E-06  7664   0.130E-02
   1 F= -.60062169E+03 E0= -.60062169E+03  d E =-.153432E-14  mag=    32.0000
  in kB      -1.33137     3.09986    -1.95273     0.08123     0.46631     0.07070
  largest force 12.8 meV/Å
point 4
DAV:   8    -0.600621649032E+03   -0.17055E-05   -0.25138E-05 12256   0.270E-02
   1 F= -.60062165E+03 E0= -.60062165E+03  d E =-.384755E-13  mag=    32.0000
  in kB      -1.35860     2.97992    -2.00091    -0.00986     0.53792     0.04919
  largest force 60.7 meV/Å
point 5
DAV:  15    -0.600608858264E+03   -0.11168E-05   -0.76036E-06  8936   0.101E-02
   1 F= -.60060886E+03 E0= -.60060886E+03  d E =-.115009E-11  mag=    32.0000
  in kB      -1.45416     2.46128    -2.11559    -0.53929     0.82062    -0.19057
  largest force 294.2 meV/Å
point 6
DAV:  31    -0.600621690027E+03   -0.16137E-05   -0.16799E-05 10568   0.130E-02
   1 F= -.60062169E+03 E0= -.60062169E+03  d E =-.878667E-19  mag=    32.0001
  in kB      -1.29815     3.12700    -1.90559     0.08188     0.46487     0.06801
  largest force 13.4 meV/Å
point 7
DAV:  14    -0.600621500553E+03    0.61955E-06   -0.10949E-06  7264   0.643E-03
   1 F= -.60062150E+03 E0= -.60062150E+03  d E =-.531835E-14  mag=    32.0000
  in kB      -1.32239     3.09463    -1.86329     0.04180     0.46075     0.02236
  largest force 23.3 meV/Å
point 8
DAV:  14    -0.600621858248E+03    0.17476E-06   -0.14400E-07  6328   0.224E-03
   1 F= -.60062186E+03 E0= -.60062186E+03  d E =-.112212E-11  mag=    32.0000
  in kB      -1.30345     3.09629    -1.88508     0.04929     0.45817     0.03689
  largest force 3.4 meV/Å
point 9
DAV:  14    -0.600621918218E+03    0.18571E-06   -0.44599E-07  6656   0.341E-03
   1 F= -.60062192E+03 E0= -.60062192E+03  d E =-.474956E-11  mag=    32.0000
  in kB      -1.27732     3.08198    -1.89111     0.04318     0.45782     0.04590
  largest force 8.1 meV/Å
point 10
DAV:  14    -0.600621972172E+03    0.14748E-07   -0.15094E-07  5616   0.213E-03
   1 F= -.60062197E+03 E0= -.60062197E+03  d E =-.519154E-42  mag=    32.0000
  in kB      -1.28070     3.05656    -1.90212     0.03779     0.45746     0.02904
  largest force 6.2 meV/Å
point 11
DAV:  14    -0.600622023722E+03   -0.43321E-07   -0.18305E-07  5384   0.228E-03
   1 F= -.60062202E+03 E0= -.60062202E+03  d E =-.660140E-41  mag=    32.0000
  in kB      -1.30279     3.02300    -1.91157     0.02721     0.45772     0.00144
  largest force 9.0 meV/Å
point 12
DAV:  31    -0.600621864381E+03   -0.19565E-05   -0.17118E-05 10664   0.127E-02
   1 F= -.60062186E+03 E0= -.60062186E+03  d E =-.548958E-19  mag=    32.0001
  in kB      -1.27814     3.11301    -1.85070     0.05181     0.45915     0.03669
  largest force 2.8 meV/Å
point 13
DAV:  14    -0.600621863344E+03   -0.10962E-06   -0.85085E-08  7008   0.131E-03
   1 F= -.60062186E+03 E0= -.60062186E+03  d E =-.207084E-14  mag=    32.0000
  in kB      -1.30311     3.09651    -1.88554     0.04922     0.45793     0.03665
  largest force 3.1 meV/Å
```

The last point's cell, positions and forces are:

```
  volume of cell :     1278.54
      direct lattice vectors                 reciprocal lattice vectors
     8.397370800  0.000486300  0.003177000     0.119077989  0.041882318  0.011835440
    -3.629505700 10.320302800 -0.003714700    -0.000007488  0.096895534  0.004959646
    -1.200655200 -0.755202100 14.752406500    -0.000025646  0.000015379  0.067784251

 POSITION                                       TOTAL-FORCE (eV/Angst)
 -----------------------------------------------------------------------------------
      2.52425      3.44669      0.22219         0.000503      0.000158      0.001885
      6.69130      2.69652      1.68274         0.000226     -0.001815      0.001000
      1.67769      3.14630     11.71050         0.000676     -0.000766      0.000344
     -0.75391      1.92516     12.94994        -0.000403      0.001309      0.000206
      4.79417      4.35274     14.20173         0.000007     -0.000961      0.001347
      3.28560      0.81186      1.89726         0.000977     -0.000567      0.001739
      2.66704      0.30457     13.53501        -0.000693     -0.000610      0.000096
      3.99278      4.00255      2.68709         0.000464     -0.000454     -0.000795
     -1.80044      2.15372     13.50846        -0.000137     -0.001146      0.000552
      2.68821      3.13056     12.37258        -0.000639      0.000749      0.000030
      1.59683      3.12324      0.92564         0.000253     -0.000381     -0.001098
     -0.84542      2.49013      2.50234        -0.001098      0.001840     -0.000056
      4.44155      4.89897      2.01333         0.000307      0.000164      0.002226
      3.64218      0.70686     14.12520         0.000085     -0.000118      0.000441
      0.28882      0.32208      0.19184        -0.000945      0.000311     -0.000522
      2.37822      0.46721      2.61706        -0.000680      0.000328     -0.000854
      7.03873      0.62660      7.82716        -0.000307      0.000229     -0.000522
     -0.39431      4.21016      7.69685         0.000209      0.000131     -0.000708
      5.45697      2.97306      7.82070        -0.000105      0.000500     -0.000986
      4.26333      0.02678      7.69574        -0.000333     -0.000581     -0.000911
      0.70294      8.60635      0.22194         0.000888     -0.000115      0.002098
      4.89483      7.86478      1.68426        -0.000398     -0.002755      0.001477
     -0.13459      8.30311     11.70681         0.000462     -0.000033      0.000598
     -2.56396      7.07490     12.94483        -0.000136      0.001927      0.000318
      2.98257      9.50955     14.19956        -0.000167     -0.001085      0.001065
      1.46883      5.97251      1.89537         0.001379     -0.001194      0.001927
      0.87273      5.46992     13.53635        -0.001864      0.000126      0.001149
      2.18207      9.15624      2.68279         0.000376     -0.000236     -0.000448
     -3.60747      7.31954     13.50218        -0.000434     -0.001754      0.000470
      0.87197      8.29411     12.37502        -0.000311     -0.000031     -0.000373
     -0.22099      8.28114      0.92916         0.000057     -0.000148     -0.001284
     -2.65513      7.64156      2.51316        -0.000786      0.002781     -0.000557
      2.63002     10.05422      2.01053         0.000194      0.000030      0.001860
      1.83724      5.88298     14.13647         0.000710     -0.001413     -0.000811
     -1.52920      5.47903      0.19373        -0.000888      0.000229     -0.000793
      0.56435      5.62375      2.61682        -0.000928      0.000979     -0.001164
      5.22380      5.78655      7.82559        -0.000405      0.000244     -0.000630
     -2.20906      9.37092      7.69509         0.000194      0.000103     -0.000753
      3.64242      8.13347      7.81917         0.000003      0.000430     -0.000986
      2.44827      5.18731      7.69422        -0.000327     -0.000617     -0.000945
      2.54002      0.40948      6.22386        -0.000067      0.000488     -0.000530
     -0.93779      2.40178      6.38136         0.000398     -0.000335     -0.000953
      1.07363      4.55416      9.38920         0.000079     -0.000115      0.000222
      4.00588      4.09835      6.39327         0.000064     -0.000454     -0.000596
      0.72505      5.56946      6.22199        -0.000182      0.000475     -0.000539
     -2.75222      7.56202      6.38006         0.000430     -0.000435     -0.000877
     -0.74079      9.71423      9.38722         0.000053     -0.000141      0.000266
      2.19155      9.25849      6.39102         0.000007     -0.000411     -0.000652
      5.38067      1.24801      8.46237         0.001205     -0.000420      0.000623
     -2.03009      4.48611      8.46076         0.000006      0.002154     -0.000568
      3.56587      6.40835      8.46074         0.001191     -0.000477      0.000442
     -3.84479      9.64669      8.45913        -0.000079      0.002181     -0.000568
     -1.59454      4.52216     10.78452        -0.000171     -0.000072      0.000588
      1.60177      3.06408      4.96858        -0.001226     -0.000955     -0.000343
      4.99090      1.50649      4.89151         0.000252      0.000571     -0.000953
     -0.07331     -0.23083      4.89801         0.000292      0.000192     -0.000440
      5.01461      1.00965     10.78248         0.000197      0.000374      0.000430
      1.98117      2.05222      8.59581         0.000104      0.000224     -0.000294
     -3.40891      9.68374     10.78292        -0.000102     -0.000073      0.000596
     -0.21281      8.22437      4.96666        -0.000368     -0.000607     -0.000139
      3.17589      6.66664      4.89054         0.000697      0.001481     -0.001173
     -1.88853      4.92920      4.89647         0.000966      0.000071     -0.000391
      3.19896      6.17119     10.78082         0.000136      0.000322      0.000391
      0.16443      7.21171      8.59324         0.000135      0.000175     -0.000174
 -----------------------------------------------------------------------------------
    total drift:                                0.003180      0.011567      0.024246
```

Strain 3 is ε₃ = 1%.

```
point 1
DAV:  31    -0.600602612308E+03   -0.30625E-05   -0.53610E-06  8408   0.112E-02
   1 F= -.60060261E+03 E0= -.60060261E+03  d E =-.204844E-31  mag=    31.9999
  in kB      -8.97252    -4.78585   -11.33851    -0.68502     0.91805    -0.35302
  largest force 434.9 meV/Å
point 2
DAV:  15    -0.600635389142E+03    0.38882E-06   -0.99517E-06  9600   0.104E-02
   1 F= -.60063539E+03 E0= -.60063539E+03  d E =-.787804E-32  mag=    32.0000
  in kB      -3.90123    -2.59068    -3.37805     0.06966     0.55802     0.01395
  largest force 36.1 meV/Å
point 3
DAV:   8    -0.600635763396E+03   -0.10266E-05   -0.11549E-05  9648   0.194E-02
   1 F= -.60063576E+03 E0= -.60063576E+03  d E =-.830072E-31  mag=    32.0000
  in kB      -3.54560    -2.56593    -3.17786     0.15584     0.49249     0.10166
  largest force 6.5 meV/Å
point 4
DAV:  31    -0.600635767585E+03   -0.26829E-05   -0.14828E-05 10336   0.129E-02
   1 F= -.60063577E+03 E0= -.60063577E+03  d E =-.239970E-38  mag=    32.0000
  in kB      -3.49348    -2.51805    -3.11587     0.15404     0.49170     0.09804
  largest force 7.0 meV/Å
point 5
DAV:   8    -0.600635806076E+03   -0.71219E-06   -0.75193E-06  9304   0.168E-02
   1 F= -.60063581E+03 E0= -.60063581E+03  d E =-.212361E-34  mag=    32.0000
  in kB      -3.56988    -2.56106    -3.18977     0.14333     0.50456     0.07298
  largest force 10.8 meV/Å
point 6
DAV:  14    -0.600635605649E+03    0.63399E-06   -0.12875E-06  7288   0.717E-03
   1 F= -.60063561E+03 E0= -.60063561E+03  d E =-.339811E-31  mag=    32.0000
  in kB      -3.66061    -2.59677    -3.31984     0.13485     0.52565     0.06123
  largest force 10.9 meV/Å
point 7
DAV:  14    -0.600635960470E+03    0.59464E-06   -0.51094E-07  6360   0.459E-03
   1 F= -.60063596E+03 E0= -.60063596E+03  d E =-.891686E-31  mag=    32.0000
  in kB      -3.60805    -2.58450    -3.27094     0.14296     0.51351     0.07841
  largest force 6.0 meV/Å
point 8
DAV:  14    -0.600636072409E+03    0.17179E-06   -0.30667E-07  6280   0.347E-03
   1 F= -.60063607E+03 E0= -.60063607E+03  d E =-.327822E-30  mag=    32.0000
  in kB      -3.63448    -2.60892    -3.31379     0.14221     0.51837     0.08563
  largest force 7.7 meV/Å
point 9
DAV:  14    -0.600636155352E+03    0.14174E-07   -0.10633E-07  5392   0.182E-03
   1 F= -.60063616E+03 E0= -.60063616E+03  d E =-.592345E-30  mag=    32.0000
  in kB      -3.61530    -2.60413    -3.24208     0.14850     0.50890     0.08110
  largest force 3.1 meV/Å
point 10
DAV:  14    -0.600636204374E+03   -0.23356E-08   -0.89081E-08  5376   0.173E-03
   1 F= -.60063620E+03 E0= -.60063620E+03  d E =-.331881E-35  mag=    32.0000
  in kB      -3.61187    -2.59647    -3.16376     0.15232     0.50795     0.07372
  largest force 2.8 meV/Å
point 11
DAV:  14    -0.600636204505E+03   -0.53187E-08   -0.79982E-09  5352   0.395E-04
   1 F= -.60063620E+03 E0= -.60063620E+03  d E =-.510822E-35  mag=    32.0000
  in kB      -3.61188    -2.59632    -3.16543     0.15227     0.50788     0.07373
  largest force 2.7 meV/Å
```

The last point's cell, positions and forces are:

```
  volume of cell :     1304.37
      direct lattice vectors                 reciprocal lattice vectors
     8.397370800  0.000491200  0.003208800     0.119077989  0.041463495  0.011718257
    -3.629505700 10.424548300 -0.003751800    -0.000007488  0.095926578  0.004910541
    -1.200655200 -0.762830400 14.899930600    -0.000025646  0.000015225  0.067113119

 POSITION                                       TOTAL-FORCE (eV/Angst)
 -----------------------------------------------------------------------------------
      2.53194      3.50560      0.23019        -0.000303      0.000330     -0.000149
      6.70426      2.71792      1.71712         0.000327     -0.001295     -0.000198
      1.67906      3.20543     11.79615         0.000987      0.000109      0.000924
     -0.75530      1.93371     13.07252        -0.001060      0.000173      0.001073
      4.78950      4.39519     14.37391         0.000611     -0.000096      0.000633
      3.29344      0.83610      1.93125         0.000460      0.000403     -0.000774
      2.65965      0.32106     13.66074        -0.000629      0.000181      0.000590
      3.98943      4.04765      2.73931        -0.000051      0.000276     -0.000375
     -1.80473      2.16844     13.62322         0.000900     -0.000360     -0.001067
      2.67763      3.17777     12.47554        -0.001150      0.000357     -0.000752
      1.59934      3.17770      0.92482         0.000069     -0.000380      0.000199
     -0.84283      2.51979      2.54943        -0.000124      0.001327      0.000112
      4.45393      4.94591      2.07870         0.000184     -0.000510      0.000411
      3.63323      0.72448     14.25277         0.000956     -0.000481     -0.000594
      0.28514      0.32883      0.21052         0.000232     -0.000172     -0.000307
      2.39269      0.49440      2.66074        -0.000846     -0.000638      0.000857
      7.03486      0.61125      7.89560        -0.000211      0.000003      0.000329
     -0.39576      4.24925      7.76666        -0.000149      0.000060      0.000450
      5.46580      2.98806      7.89068         0.000178      0.000285      0.000566
      4.26260      0.02451      7.76540         0.000040      0.000070      0.000602
      0.71302      8.71727      0.22978        -0.000219      0.000351      0.000032
      4.90160      7.93587      1.71641         0.000829     -0.002214      0.001185
     -0.13340      8.41581     11.79292         0.000598      0.000332      0.001131
     -2.56553      7.13733     13.06869        -0.001227      0.000679      0.001180
      2.97715      9.60399     14.37237         0.000401     -0.000026      0.000402
      1.47777      6.04822      1.92974         0.000690      0.000402     -0.000694
      0.85899      5.53643     13.66203        -0.000075      0.001151      0.001590
      2.17724      9.25652      2.73622        -0.000231     -0.000066     -0.000168
     -3.61267      7.38581     13.61773         0.000973     -0.000792     -0.001086
      0.86187      8.39210     12.47728        -0.000758      0.000018     -0.001104
     -0.21719      8.38825      0.92709         0.000081     -0.000341     -0.000008
     -2.65468      7.72601      2.55516        -0.000705      0.002244     -0.001281
      2.64085     10.15540      2.07582         0.000366     -0.000293      0.000319
      1.82564      5.94688     14.26059         0.000203     -0.001494     -0.001890
     -1.53107      5.53746      0.21089         0.000111      0.000104     -0.000563
      0.57807      5.70509      2.65984        -0.000969     -0.000369      0.000816
      5.21992      5.82339      7.89365        -0.000169     -0.000011      0.000412
     -2.21047      9.46185      7.76499        -0.000133      0.000048      0.000440
      3.65118      8.20049      7.88907         0.000110      0.000111      0.000487
      2.44762      5.23699      7.76348         0.000122      0.000108      0.000713
      2.53748      0.40469      6.29287        -0.000202      0.000242      0.000343
     -0.92830      2.41733      6.46854        -0.000142      0.000059      0.000305
      1.07703      4.59140      9.45260         0.000208     -0.000220      0.001101
      4.00898      4.13625      6.46544         0.000118      0.000226      0.000473
      0.72262      5.61684      6.29077        -0.000135      0.000317      0.000331
     -2.74273      7.62972      6.46701        -0.000197      0.000053      0.000227
     -0.73743      9.80360      9.45080         0.000146     -0.000167      0.001116
      2.19449      9.34856      6.46352         0.000185      0.000142      0.000465
      5.37936      1.25454      8.52408        -0.000437      0.000210     -0.002607
     -2.03529      4.51651      8.52812         0.000119     -0.000244     -0.002348
      3.56451      6.46687      8.52217        -0.000427      0.000303     -0.002498
     -3.84996      9.72894      8.52655         0.000212     -0.000177     -0.002505
     -1.59720      4.55142     10.85208        -0.000114     -0.000201      0.001064
      1.60286      3.09229      5.04926         0.000140     -0.001624     -0.000596
      4.99517      1.51736      4.97125         0.001196      0.002043     -0.000756
     -0.06968     -0.24157      4.97232        -0.000735      0.000059     -0.000255
      5.00772      1.02188     10.84608         0.000164     -0.000016      0.000736
      1.96162      2.05996      8.66729        -0.000120      0.000135      0.000341
     -3.41162      9.76438     10.85053        -0.000123     -0.000196      0.001015
     -0.21155      8.30489      5.04741        -0.000254     -0.002213     -0.000689
      3.18052      6.73006      4.96975         0.000814      0.001381     -0.000486
     -1.88459      4.97056      4.97051        -0.000914      0.000107     -0.000250
      3.19244      6.23479     10.84418         0.000134      0.000005      0.000704
      0.14562      7.27181      8.66486        -0.000056      0.000193      0.000328
 -----------------------------------------------------------------------------------
    total drift:                               -0.012196     -0.017043      0.001783
```

Strain 3 reversed is ε₃ = −1%.

```
point 1
DAV:  31    -0.600606379198E+03    0.18849E-05   -0.11267E-05  9936   0.989E-03
   1 F= -.60060638E+03 E0= -.60060638E+03  d E =-.285381E-19  mag=    32.0000
  in kB       3.12276     0.67711     7.10884     1.12369     0.15542     0.61166
  largest force 445.9 meV/Å
point 2
DAV:  15    -0.600639599869E+03    0.18185E-05   -0.77245E-06  9400   0.112E-02
   1 F= -.60063960E+03 E0= -.60063960E+03  d E =-.310929E-12  mag=    32.0000
  in kB      -2.06298    -1.55444    -0.76595     0.35126     0.52799     0.23283
  largest force 51.3 meV/Å
point 3
DAV:   8    -0.600640041773E+03   -0.47877E-06   -0.10820E-05  9800   0.186E-02
   1 F= -.60064004E+03 E0= -.60064004E+03  d E =-.734278E-12  mag=    32.0000
  in kB      -2.57069    -1.71243    -1.37936     0.20101     0.62920     0.13849
  largest force 19.6 meV/Å
point 4
DAV:   9    -0.600639993407E+03   -0.24972E-05   -0.30277E-05 10816   0.153E-02
   1 F= -.60063999E+03 E0= -.60063999E+03  d E =-.124752E-11  mag=    32.0000
  in kB      -2.86274    -1.73268    -1.67673     0.16181     0.69408     0.05972
  largest force 30.8 meV/Å
point 5
DAV:  14    -0.600640131798E+03   -0.32611E-07   -0.22277E-07  5760   0.237E-03
   1 F= -.60064013E+03 E0= -.60064013E+03  d E =-.885639E-11  mag=    32.0000
  in kB      -2.76123    -1.67432    -1.54208     0.18674     0.67829     0.06622
  largest force 24.2 meV/Å
point 6
DAV:  30    -0.600640041098E+03    0.27419E-05   -0.37419E-06  8224   0.947E-03
   1 F= -.60064004E+03 E0= -.60064004E+03  d E =-.254246E-17  mag=    32.0000
  in kB      -2.54041    -1.68493    -1.32243     0.20264     0.63012     0.13574
  largest force 18.3 meV/Å
point 7
DAV:  14    -0.600640182052E+03    0.22857E-06   -0.24741E-07  7288   0.266E-03
   1 F= -.60064018E+03 E0= -.60064018E+03  d E =-.326117E-13  mag=    32.0000
  in kB      -2.54202    -1.63651    -1.22469     0.22896     0.61617     0.14315
  largest force 12.6 meV/Å
point 8
DAV:  14    -0.600640313152E+03    0.13255E-06   -0.15148E-07  6240   0.230E-03
   1 F= -.60064031E+03 E0= -.60064031E+03  d E =-.110967E-11  mag=    32.0000
  in kB      -2.49854    -1.61020    -1.17821     0.22641     0.62331     0.13923
  largest force 3.8 meV/Å
point 9
DAV:  14    -0.600640450207E+03    0.58106E-07   -0.14268E-07  5760   0.230E-03
   1 F= -.60064045E+03 E0= -.60064045E+03  d E =-.104248E-10  mag=    32.0000
  in kB      -2.52060    -1.62373    -1.26799     0.21747     0.62992     0.13941
  largest force 3.7 meV/Å
point 10
DAV:  14    -0.600640535985E+03    0.66437E-07   -0.18632E-07  5560   0.265E-03
   1 F= -.60064054E+03 E0= -.60064054E+03  d E =-.456283E-40  mag=    32.0000
  in kB      -2.55994    -1.64764    -1.39026     0.20815     0.64135     0.12335
  largest force 7.0 meV/Å
point 11
DAV:  14    -0.600640575825E+03   -0.71734E-07   -0.84824E-08  5376   0.170E-03
   1 F= -.60064058E+03 E0= -.60064058E+03  d E =-.945509E-39  mag=    32.0000
  in kB      -2.55376    -1.63644    -1.38481     0.21416     0.64368     0.12094
  largest force 4.9 meV/Å
point 12
DAV:  14    -0.600640576097E+03   -0.17280E-07   -0.11153E-08  5376   0.429E-04
   1 F= -.60064058E+03 E0= -.60064058E+03  d E =-.825590E-38  mag=    32.0000
  in kB      -2.55417    -1.63678    -1.38442     0.21413     0.64378     0.12103
  largest force 5.2 meV/Å
```

The last point's cell, positions and forces are:

```
  volume of cell :     1278.54
      direct lattice vectors                 reciprocal lattice vectors
     8.397370800  0.000491200  0.003145200     0.119077990  0.041463495  0.011954990
    -3.629505700 10.424548300 -0.003677600    -0.000007488  0.095926578  0.005009744
    -1.200655200 -0.762830400 14.604882400    -0.000025646  0.000015226  0.068468940

 POSITION                                       TOTAL-FORCE (eV/Angst)
 -----------------------------------------------------------------------------------
      2.52415      3.48076      0.22976         0.000221      0.000120      0.000231
      6.65967      2.72729      1.65881         0.000765     -0.000772      0.001862
      1.69188      3.19355     11.61302         0.000006     -0.000156     -0.000870
     -0.75043      1.94605     12.82235        -0.001003      0.000890      0.001008
      4.83070      4.41288     14.04304         0.000567     -0.000094      0.000368
      3.28710      0.81513      1.87366         0.000032     -0.000480     -0.000249
      2.65998      0.32014     13.40126         0.000383      0.000401      0.000519
      4.00486      4.06884      2.65585        -0.000636      0.000146     -0.000470
     -1.78806      2.16882     13.39956         0.000965     -0.001028     -0.001634
      2.71004      3.17188     12.26311        -0.000202      0.000035      0.000687
      1.60646      3.15321      0.94400        -0.000118     -0.000090     -0.001240
     -0.86044      2.52182      2.46090        -0.001178      0.000588     -0.002168
      4.44053      4.96445      1.97260         0.001141     -0.000093      0.000586
      3.64073      0.71241     13.98898        -0.000571     -0.000487     -0.001282
      0.32421      0.32504      0.18933        -0.000621     -0.001037     -0.001137
      2.38185      0.47098      2.59625         0.000135      0.000513      0.000023
      7.02965      0.61394      7.74710         0.000047     -0.000051      0.000406
     -0.40043      4.25115      7.61775        -0.000288      0.000207      0.000040
      5.46063      2.99099      7.74353         0.000248      0.000062      0.000161
      4.25742      0.02605      7.61558         0.000136      0.000144     -0.000020
      0.70554      8.69282      0.22881         0.000601      0.000213      0.000109
      4.85813      7.94486      1.65848         0.001778     -0.001657      0.003581
     -0.12075      8.40519     11.61033        -0.000059     -0.000049     -0.000545
     -2.56039      7.15074     12.81782        -0.002085      0.001608      0.001294
      3.01934      9.62213     14.04141         0.000772      0.000384      0.000643
      1.47193      6.02751      1.87184        -0.000196     -0.000540     -0.000068
      0.85867      5.53476     13.40261         0.001571      0.001489      0.001562
      2.19284      9.27738      2.65257        -0.000616      0.000337     -0.000733
     -3.59659      7.38513     13.39302         0.001805     -0.001635     -0.001818
      0.89521      8.38529     12.26391        -0.000045     -0.000091      0.000318
     -0.21004      8.36401      0.94517        -0.000274     -0.000183     -0.001219
     -2.67147      7.72788      2.46784        -0.002584      0.001577     -0.004217
      2.62802     10.17329      1.96939         0.001124     -0.000251      0.000828
      1.83430      5.93400     13.99419        -0.002421     -0.001586     -0.002574
     -1.49353      5.53422      0.18972        -0.000150     -0.000321     -0.000796
      0.56706      5.68273      2.59460         0.000292      0.000676     -0.000142
      5.21471      5.82607      7.74535         0.000026     -0.000017      0.000348
     -2.21513      9.46374      7.61602        -0.000255      0.000161     -0.000007
      3.64602      8.20342      7.74196         0.000190      0.000085      0.000116
      2.44241      5.23855      7.61383         0.000138      0.000177     -0.000017
      2.53292      0.40618      6.14211         0.000087     -0.000145      0.000473
     -0.93105      2.41908      6.32207         0.000004      0.000243      0.000354
      1.07178      4.59326      9.30186         0.000155      0.000112     -0.000505
      4.00354      4.13711      6.31846         0.000100      0.000160      0.000387
      0.71800      5.61838      6.14025         0.000137     -0.000096      0.000463
     -2.74557      7.63140      6.32059         0.000025      0.000253      0.000351
     -0.74270      9.80557      9.30002         0.000039      0.000118     -0.000544
      2.18913      9.34946      6.31647         0.000110      0.000102      0.000415
      5.37393      1.25667      8.37382        -0.000255     -0.000155      0.000167
     -2.04016      4.51938      8.37864         0.000143     -0.000134      0.001022
      3.55907      6.46903      8.37204        -0.000128     -0.000272      0.000238
     -3.85481      9.73187      8.37699         0.000141     -0.000062      0.000835
     -1.60148      4.55910     10.70130        -0.000018      0.000042     -0.000155
      1.59804      3.09493      4.89956         0.001041     -0.000596      0.000884
      4.99143      1.52447      4.83049         0.000226      0.000099      0.000629
     -0.07599     -0.23634      4.83100        -0.001224      0.000669      0.000715
      5.00165      1.02319     10.69354        -0.000201      0.000194     -0.000322
      1.95684      2.06253      8.51020         0.000054     -0.000057     -0.000341
     -3.41599      9.77256     10.69967        -0.000028     -0.000082     -0.000148
     -0.21637      8.30729      4.89795         0.001074     -0.000703      0.000874
      3.17663      6.73699      4.82919         0.000165      0.000112      0.000677
     -1.89095      4.97571      4.82930        -0.001223      0.000781      0.000687
      3.18642      6.23598     10.69174        -0.000162      0.000211     -0.000391
      0.14079      7.27433      8.50825         0.000093      0.000010     -0.000251
 -----------------------------------------------------------------------------------
    total drift:                               -0.013307     -0.024160      0.043004
```

Strain 4 is ε₄ = 1.5%.

```
point 1
DAV:  31    -0.600622956490E+03   -0.18910E-06   -0.40957E-06  8000   0.110E-02
   1 F= -.60062296E+03 E0= -.60062296E+03  d E =-.109430E-38  mag=    32.0000
  in kB      -3.16747    -1.19769    -1.67608     0.43814    -3.68469    -1.28364
  largest force 600.5 meV/Å
point 2
DAV:  10    -0.600644023176E+03   -0.60303E-07   -0.20646E-05 11784   0.153E-02
   1 F= -.60064402E+03 E0= -.60064402E+03  d E =-.970124E-42  mag=    32.0000
  in kB      -3.06289    -1.82459    -2.21267     0.25114    -0.29487    -0.15229
  largest force 71.5 meV/Å
point 3
DAV:   9    -0.600644711815E+03   -0.88292E-06   -0.13572E-05  9904   0.125E-02
   1 F= -.60064471E+03 E0= -.60064471E+03  d E =-.723388E-40  mag=    32.0000
  in kB      -3.11827    -2.03835    -2.44849     0.20058    -0.13280     0.00813
  largest force 10.1 meV/Å
point 4
DAV:   9    -0.600644966132E+03   -0.18645E-05   -0.23545E-05 10448   0.146E-02
   1 F= -.60064497E+03 E0= -.60064497E+03  d E =-.660976E-40  mag=    32.0000
  in kB      -3.21952    -2.12622    -2.54638     0.15645     0.00321     0.03753
  largest force 45.4 meV/Å
point 5
DAV:  14    -0.600645105399E+03   -0.50539E-07   -0.46375E-07  5936   0.318E-03
   1 F= -.60064511E+03 E0= -.60064511E+03  d E =-.185978E-39  mag=    32.0000
  in kB      -3.30697    -2.09854    -2.55727     0.14756     0.06226    -0.00865
  largest force 44.8 meV/Å
point 6
DAV:  14    -0.600645437535E+03    0.20009E-08   -0.17014E-07  5648   0.200E-03
   1 F= -.60064544E+03 E0= -.60064544E+03  d E =-.222262E-37  mag=    32.0000
  in kB      -3.24893    -2.01853    -2.44586     0.18127    -0.03077    -0.06257
  largest force 12.5 meV/Å
point 7
DAV:  14    -0.600645649864E+03   -0.67179E-07   -0.14615E-07  5392   0.226E-03
   1 F= -.60064565E+03 E0= -.60064565E+03  d E =-.134737E-36  mag=    32.0000
  in kB      -3.22667    -1.95634    -2.37953     0.21668    -0.03946    -0.10305
  largest force 21.8 meV/Å
point 8
DAV:  14    -0.600645789372E+03   -0.36518E-07   -0.16130E-07  5376   0.239E-03
   1 F= -.60064579E+03 E0= -.60064579E+03  d E =-.339126E-36  mag=    32.0000
  in kB      -3.20917    -1.94410    -2.36562     0.23213    -0.02365    -0.09319
  largest force 18.2 meV/Å
point 9
DAV:  14    -0.600645882535E+03   -0.90295E-08   -0.11980E-07  5328   0.198E-03
   1 F= -.60064588E+03 E0= -.60064588E+03  d E =-.129627E-35  mag=    32.0000
  in kB      -3.20874    -1.97402    -2.39879     0.22809     0.00799    -0.05006
  largest force 12.7 meV/Å
point 10
DAV:  31    -0.600645884229E+03    0.18734E-05   -0.33225E-06  7824   0.954E-03
   1 F= -.60064588E+03 E0= -.60064588E+03  d E =-.825653E-42  mag=    32.0001
  in kB      -3.19550    -1.96649    -2.37308     0.22961     0.00930    -0.04943
  largest force 12.8 meV/Å
point 11
DAV:  14    -0.600645915643E+03    0.13177E-06   -0.14891E-07  7120   0.242E-03
   1 F= -.60064592E+03 E0= -.60064592E+03  d E =-.253519E-37  mag=    32.0000
  in kB      -3.20937    -1.96903    -2.38339     0.21627     0.00528    -0.04018
  largest force 3.1 meV/Å
point 12
DAV:  14    -0.600645915131E+03    0.23203E-07   -0.31155E-08  6072   0.705E-04
   1 F= -.60064592E+03 E0= -.60064592E+03  d E =-.540503E-35  mag=    32.0000
  in kB      -3.20938    -1.96897    -2.38432     0.21620     0.00547    -0.04022
  largest force 3.5 meV/Å
```

The last point's cell, positions and forces are:

```
  volume of cell :     1291.39
      direct lattice vectors                 reciprocal lattice vectors
     8.397370800  0.000515000  0.003180700     0.119077990  0.041377057  0.011525112
    -3.629505700 10.424520400  0.074469400    -0.000007487  0.095894775  0.004240436
    -1.200655200 -0.652187400 14.746685300    -0.000025646 -0.000493184  0.067787950

 POSITION                                       TOTAL-FORCE (eV/Angst)
 -----------------------------------------------------------------------------------
      2.54329      3.49152      0.25358         0.000004      0.000563      0.001133
      6.65107      2.75299      1.70371        -0.000013     -0.001724      0.001321
      1.69968      3.25181     11.73607         0.000062      0.000193      0.001132
     -0.73994      1.98998     12.96416         0.000276      0.001332      0.000251
      4.84392      4.46857     14.25758         0.000127      0.001108     -0.000534
      3.30052      0.85651      1.90728        -0.000105      0.000454      0.000523
      2.64671      0.39603     13.52381        -0.000346     -0.000423      0.000937
      3.98427      4.12023      2.73601        -0.001218      0.000292     -0.000727
     -1.78541      2.22925     13.52028        -0.000409     -0.000896      0.000554
      2.71344      3.23914     12.39315         0.000399     -0.000791     -0.000803
      1.60418      3.19114      0.95184         0.000230     -0.000527     -0.000721
     -0.86582      2.58639      2.51129        -0.000834      0.002009     -0.001294
      4.43837      5.00843      2.05496         0.001478     -0.000237      0.001231
      3.63783      0.77425     14.10332        -0.000293      0.000264     -0.000349
      0.33837      0.29371      0.20774         0.000342     -0.001759      0.000943
      2.39773      0.53250      2.64219         0.000490     -0.000664     -0.000296
      7.02736      0.67395      7.82603         0.000043      0.000185     -0.000570
     -0.40264      4.31269      7.72734         0.000423     -0.000082     -0.000396
      5.45928      3.05173      7.83969        -0.000079      0.000162     -0.000397
      4.25517      0.08730      7.69343        -0.000233     -0.000303     -0.000399
      0.72459      8.70393      0.29247         0.000167      0.000520      0.001180
      4.84615      7.96849      1.74200        -0.000077     -0.002267      0.001897
     -0.11395      8.46394     11.77237        -0.000218      0.000141      0.001366
     -2.55058      7.19612     12.99981         0.000068      0.001599      0.000184
      3.03130      9.67784     14.29437         0.000011      0.001355     -0.000637
      1.48577      6.06872      1.94477         0.000025      0.000516      0.000478
      0.83742      5.60944     13.56294        -0.000284     -0.000051      0.001240
      2.17188      9.32981      2.77206        -0.001309      0.000390     -0.000826
     -3.59459      7.44504     13.55444        -0.000369     -0.001168      0.000619
      0.89786      8.45195     12.43244         0.000656     -0.000752     -0.000956
     -0.21213      8.40184      0.99322         0.000251     -0.000477     -0.000984
     -2.67868      7.79372      2.55643        -0.000805      0.002580     -0.002182
      2.62530     10.21839      2.09104         0.001451     -0.000173      0.001271
      1.82612      5.99132     14.14421        -0.000591     -0.000134     -0.000844
     -1.47735      5.50319      0.24706         0.000313     -0.001401      0.000896
      0.58333      5.74416      2.67986         0.000361     -0.000794     -0.000230
      5.21253      5.88612      7.86318         0.000040      0.000180     -0.000363
     -2.21743      9.52522      7.76460         0.000453     -0.000070     -0.000372
      3.64463      8.26405      7.87724        -0.000115      0.000086     -0.000392
      2.44032      5.29971      7.73075        -0.000274     -0.000268     -0.000383
      2.52999      0.47656      6.22304        -0.000196      0.000490     -0.000124
     -0.93516      2.49031      6.41529         0.000651      0.000021     -0.000674
      1.07016      4.64389      9.41518         0.000030     -0.000083      0.000036
      4.00120      4.20767      6.42471        -0.000470     -0.000319     -0.000556
      0.71522      5.68877      6.26031        -0.000126      0.000479     -0.000176
     -2.74966      7.70265      6.45274         0.000616      0.000011     -0.000701
     -0.74444      9.85620      9.45237         0.000072     -0.000053      0.000015
      2.18668      9.41996      6.46197        -0.000472     -0.000372     -0.000493
      5.37216      1.31315      8.45822        -0.000761      0.000329      0.000826
     -2.04274      4.57557      8.48922         0.000285      0.000248     -0.000177
      3.55745      6.52540      8.49558        -0.001091      0.000562      0.000389
     -3.85747      9.78794      8.52669         0.000196      0.000361     -0.000348
     -1.60550      4.60088     10.81259        -0.000024     -0.000024      0.000747
      1.59495      3.17000      5.00156         0.001201     -0.000908     -0.000256
      4.98934      1.59716      4.91383         0.000695      0.001127     -0.001178
     -0.07787     -0.16232      4.89962         0.000062      0.000078     -0.000280
      5.00240      1.07123     10.77784         0.000182     -0.000122      0.000597
      1.95518      2.11792      8.60805        -0.000082      0.000072      0.000050
     -3.41998      9.81381     10.85006        -0.000069      0.000056      0.000746
     -0.21918      8.38238      5.03890        -0.000162     -0.001205     -0.000268
      3.17483      6.80983      4.95144         0.000260      0.000009     -0.000862
     -1.89235      5.04964      4.93695        -0.001137      0.000211     -0.000466
      3.18739      6.28381     10.81520         0.000140     -0.000092      0.000583
      0.13940      7.32981      8.64519         0.000101      0.000153      0.000069
 -----------------------------------------------------------------------------------
    total drift:                               -0.014693     -0.008069      0.021542
```

Strain 4 reversed is ε₄ = −1.5%.

```
point 1
DAV:  30    -0.600610091671E+03    0.28575E-05   -0.19072E-05 10840   0.146E-02
   1 F= -.60061009E+03 E0= -.60061009E+03  d E =-.383715E-17  mag=    32.0000
  in kB      -2.88825    -2.84091    -2.84239    -0.02696     4.76862     1.49888
  largest force 566.9 meV/Å
point 2
DAV:  11    -0.600631060616E+03    0.25108E-05   -0.41467E-06  8016   0.937E-03
   1 F= -.60063106E+03 E0= -.60063106E+03  d E =-.239519E-38  mag=    32.0000
  in kB      -3.03446    -2.19649    -2.21949     0.15135     1.39133     0.37489
  largest force 44.3 meV/Å
point 3
DAV:   8    -0.600631496862E+03   -0.15246E-05   -0.60382E-06  8816   0.155E-02
   1 F= -.60063150E+03 E0= -.60063150E+03  d E =-.786417E-37  mag=    32.0000
  in kB      -3.11192    -2.23538    -2.28020     0.15794     1.28703     0.24966
  largest force 11.7 meV/Å
point 4
DAV:  11    -0.600628128928E+03    0.67681E-07   -0.19944E-05 11184   0.166E-02
   1 F= -.60062813E+03 E0= -.60062813E+03  d E =-.564347E-35  mag=    32.0000
  in kB      -3.15286    -2.12173    -2.27699     0.13932     0.72333    -0.15433
  largest force 176.6 meV/Å
point 5
DAV:  14    -0.600631767711E+03   -0.11674E-06   -0.81338E-07  6000   0.480E-03
   1 F= -.60063177E+03 E0= -.60063177E+03  d E =-.104234E-34  mag=    32.0000
  in kB      -3.06559    -2.20507    -2.24926     0.14820     1.15086     0.18105
  largest force 34.6 meV/Å
point 6
DAV:  31    -0.600631768703E+03    0.14754E-05   -0.25519E-06  7768   0.920E-03
   1 F= -.60063177E+03 E0= -.60063177E+03  d E =-.180616E-39  mag=    32.0001
  in kB      -3.05382    -2.20057    -2.22682     0.15012     1.15266     0.18242
  largest force 35.4 meV/Å
point 7
DAV:  14    -0.600631974130E+03    0.90164E-07   -0.25901E-07  6936   0.279E-03
   1 F= -.60063197E+03 E0= -.60063197E+03  d E =-.321532E-36  mag=    32.0000
  in kB      -3.01853    -2.20682    -2.20669     0.14567     1.12921     0.26367
  largest force 3.7 meV/Å
point 8
DAV:  14    -0.600632005702E+03    0.19012E-07   -0.88171E-08  6248   0.159E-03
   1 F= -.60063201E+03 E0= -.60063201E+03  d E =-.336352E-35  mag=    32.0000
  in kB      -3.02030    -2.22480    -2.22320     0.13992     1.15537     0.27458
  largest force 3.1 meV/Å
point 9
DAV:  14    -0.600632051109E+03    0.32160E-07   -0.92502E-08  5760   0.159E-03
   1 F= -.60063205E+03 E0= -.60063205E+03  d E =-.177581E-34  mag=    32.0000
  in kB      -3.03166    -2.24773    -2.25815     0.13257     1.15804     0.28409
  largest force 6.8 meV/Å
point 10
DAV:  14    -0.600632097346E+03    0.52634E-07   -0.84059E-08  5408   0.168E-03
   1 F= -.60063210E+03 E0= -.60063210E+03  d E =-.609325E-34  mag=    32.0000
  in kB      -3.03535    -2.24780    -2.27103     0.13270     1.13499     0.28377
  largest force 4.2 meV/Å
point 11
DAV:  14    -0.600632097287E+03    0.39290E-09   -0.10459E-08  5376   0.413E-04
   1 F= -.60063210E+03 E0= -.60063210E+03  d E =-.144231E-33  mag=    32.0000
  in kB      -3.03536    -2.24795    -2.27095     0.13266     1.13493     0.28380
  largest force 4.2 meV/Å
```

The last point's cell, positions and forces are:

```
  volume of cell :     1291.39
      direct lattice vectors                 reciprocal lattice vectors
     8.397370800  0.000467400  0.003173300     0.119077989  0.041554598  0.012147099
    -3.629505700 10.424576200 -0.081898800    -0.000007488  0.095969173  0.005679415
    -1.200655200 -0.873473400 14.758127700    -0.000025646  0.000523637  0.067788178

 POSITION                                       TOTAL-FORCE (eV/Angst)
 -----------------------------------------------------------------------------------
      2.51362      3.49863      0.20136        -0.003770     -0.000623      0.001480
      6.71167      2.68013      1.67078         0.003006      0.000045      0.001746
      1.67075      3.14667     11.67317        -0.000023      0.000211     -0.000332
     -0.76544      1.88870     12.93030        -0.000076      0.000648     -0.000085
      4.77868      4.33481     14.15364        -0.001649     -0.000670     -0.001365
      3.27700      0.80039      1.89368        -0.001288     -0.001125      0.001385
      2.66534      0.24658     13.53594        -0.001591     -0.000854     -0.001230
      4.01218      3.99026      2.65675         0.001612      0.003046     -0.002241
     -1.80962      2.10154     13.49943        -0.000050     -0.000814     -0.000336
      2.67416      3.11042     12.34508        -0.000383     -0.000042      0.000483
      1.59903      3.14738      0.90837         0.003288     -0.000094     -0.001976
     -0.83620      2.45776      2.49778        -0.002565     -0.000393     -0.001906
      4.46471      4.89370      1.99491        -0.001632     -0.003331      0.002056
      3.63598      0.65481     14.12943         0.001707      0.001380      0.001268
      0.27594      0.35401      0.18036         0.001650      0.000684      0.001040
      2.37573      0.44061      2.61379         0.000996      0.000788     -0.001446
      7.03809      0.55289      7.82047        -0.000182     -0.000254      0.000672
     -0.39357      4.18978      7.66194        -0.000046     -0.000205      0.000526
      5.46801      2.92952      7.79847         0.000184      0.000015      0.000540
      4.26535     -0.03539      7.69016         0.000474      0.000198      0.000551
      0.69459      8.70980      0.16219        -0.003423     -0.000383      0.001423
      4.91051      7.89875      1.63146         0.001720     -0.000310      0.001488
     -0.14279      8.35783     11.63079        -0.000116      0.000395     -0.000249
     -2.57536      7.09274     12.88654        -0.000373      0.001180      0.000063
      2.96507      9.54317     14.11326        -0.001643     -0.000665     -0.001700
      1.46149      6.01229      1.85306        -0.001303     -0.001331      0.001651
      0.86337      5.46240     13.49799        -0.002967     -0.000977     -0.001564
      2.20056      9.19834      2.61458         0.001524      0.002948     -0.002033
     -3.61757      7.31941     13.45395         0.000133     -0.001166     -0.000257
      0.85779      8.32439     12.30703        -0.000216     -0.000369      0.000169
     -0.21762      8.35791      0.87196         0.003089     -0.000090     -0.001981
     -2.64765      7.66297      2.46518        -0.001659      0.000200     -0.001759
      2.65165     10.10261      1.95289        -0.001589     -0.003030      0.002228
      1.82768      5.87754     14.09694         0.002715      0.001025      0.000954
     -1.53961      5.56364      0.14161         0.001577      0.000775      0.000779
      0.56139      5.65111      2.57394         0.000990      0.000993     -0.001664
      5.22303      5.76494      7.78013        -0.000176     -0.000243      0.000402
     -2.20827      9.40263      7.62092        -0.000050     -0.000283      0.000606
      3.65341      8.14209      7.75782         0.000330      0.000101      0.000542
      2.45015      5.17739      7.64976         0.000490      0.000112      0.000428
      2.54067      0.33534      6.21515         0.000260     -0.000122      0.000424
     -0.92329      2.34839      6.37987        -0.000441      0.000015      0.000611
      1.07950      4.54235      9.34305        -0.000014      0.000633     -0.000878
      4.01233      4.06719      6.36299         0.000605      0.000206      0.000453
      0.72561      5.54758      6.17447         0.000267     -0.000069      0.000337
     -2.73777      7.56059      6.33963        -0.000319      0.000058      0.000485
     -0.73487      9.75472      9.30179        -0.000107      0.000568     -0.000761
      2.19817      9.27949      6.32131         0.000506      0.000366      0.000503
      5.38171      1.19971      8.44134         0.000197     -0.000616     -0.001619
     -2.03233      4.46223      8.42367        -0.000024      0.000334     -0.000704
      3.56677      6.41230      8.40081         0.000207     -0.000831     -0.001096
     -3.84698      9.67498      8.38274         0.000228      0.000187     -0.000626
     -1.59258      4.51094     10.74641        -0.000067      0.000464     -0.000529
      1.60682      3.01827      4.95101        -0.001130      0.000472      0.000494
      4.99864      1.44584      4.89106        -0.000510     -0.000673      0.000782
     -3.69706     10.11025      4.82489         0.000420     -0.000245      0.000399
      5.00694      0.97581     10.76372        -0.000034      0.000303     -0.000045
      1.96334      2.00617      8.57198         0.000187      0.000032      0.000169
     -3.40696      9.72503     10.70546        -0.000033      0.000244     -0.000458
     -0.20786      8.23041      4.91013        -0.000178      0.000877      0.000682
      3.18363      6.65801      4.85096        -0.000007      0.000344      0.000503
     -1.88293      4.89796      4.86631         0.001177     -0.000273      0.000454
      3.19118      6.18943     10.72315         0.000019      0.000197     -0.000140
      0.14646      7.21769      8.53096         0.000079      0.000040      0.000204
 -----------------------------------------------------------------------------------
    total drift:                                0.003513     -0.020739      0.033201
```

Strain 5 is ε₅ = 1.5%.

```
point 1
DAV:  31    -0.600587558519E+03    0.62309E-06   -0.28591E-06  7760   0.887E-03
   1 F= -.60058756E+03 E0= -.60058756E+03  d E =-.715375E-15  mag=    32.0000
  in kB      -3.35213    -1.78507    -2.86722     0.11972    -0.85056    -9.10060
  largest force 658.3 meV/Å
point 2
DAV:  11    -0.600637102140E+03    0.28146E-05   -0.44689E-06  7912   0.113E-02
   1 F= -.60063710E+03 E0= -.60063710E+03  d E =-.125320E-11  mag=    32.0000
  in kB      -2.92565    -1.93916    -2.22277     0.18174     0.28581    -1.36744
  largest force 79.8 meV/Å
point 3
DAV:   8    -0.600637696074E+03   -0.66835E-06   -0.48344E-06  8408   0.151E-02
   1 F= -.60063770E+03 E0= -.60063770E+03  d E =-.504085E-42  mag=    32.0000
  in kB      -3.08839    -2.04818    -2.28960     0.15088     0.41151    -0.87852
  largest force 11.4 meV/Å
point 4
DAV:   8    -0.600637820180E+03   -0.14529E-05   -0.78562E-06  8832   0.161E-02
   1 F= -.60063782E+03 E0= -.60063782E+03  d E =-.153512E-39  mag=    32.0000
  in kB      -3.18441    -2.06594    -2.35011     0.15911     0.41863    -0.71362
  largest force 23.2 meV/Å
point 5
DAV:  14    -0.600634796168E+03    0.32087E-07   -0.10004E-06  6208   0.483E-03
   1 F= -.60063480E+03 E0= -.60063480E+03  d E =-.701194E-34  mag=    32.0000
  in kB      -3.73782    -2.10599    -2.55466     0.14553     0.38116    -0.10287
  largest force 115.3 meV/Å
point 6
DAV:  31    -0.600637695849E+03    0.22878E-05   -0.28158E-06  7816   0.906E-03
   1 F= -.60063770E+03 E0= -.60063770E+03  d E =-.691199E-17  mag=    32.0001
  in kB      -3.07493    -2.03912    -2.26654     0.14911     0.41213    -0.88712
  largest force 11.1 meV/Å
point 7
DAV:  14    -0.600637875704E+03    0.11930E-06   -0.22267E-07  6872   0.254E-03
   1 F= -.60063788E+03 E0= -.60063788E+03  d E =-.253241E-11  mag=    32.0000
  in kB      -3.11700    -2.01838    -2.29725     0.16194     0.39548    -0.81581
  largest force 8.0 meV/Å
point 8
DAV:  14    -0.600637998335E+03    0.80690E-08   -0.78809E-08  6232   0.156E-03
   1 F= -.60063800E+03 E0= -.60063800E+03  d E =-.100648E-36  mag=    32.0000
  in kB      -3.13919    -2.02959    -2.30590     0.15981     0.39261    -0.82058
  largest force 4.9 meV/Å
point 9
DAV:  14    -0.600638193404E+03   -0.18794E-07   -0.13106E-07  5760   0.200E-03
   1 F= -.60063819E+03 E0= -.60063819E+03  d E =-.711950E-34  mag=    32.0000
  in kB      -3.20173    -2.04818    -2.34554     0.15995     0.38225    -0.80150
  largest force 8.4 meV/Å
point 10
DAV:  14    -0.600638341148E+03   -0.13119E-07   -0.14820E-07  5472   0.226E-03
   1 F= -.60063834E+03 E0= -.60063834E+03  d E =-.101509E-32  mag=    32.0000
  in kB      -3.24642    -2.06349    -2.36574     0.16424     0.37121    -0.78344
  largest force 18.0 meV/Å
point 11
DAV:  14    -0.600638416409E+03   -0.34146E-07   -0.11531E-07  5368   0.197E-03
   1 F= -.60063842E+03 E0= -.60063842E+03  d E =-.574487E-32  mag=    32.0000
  in kB      -3.21756    -2.04720    -2.32596     0.16995     0.37807    -0.75350
  largest force 13.3 meV/Å
point 12
DAV:  14    -0.600638489821E+03   -0.52743E-07   -0.13697E-07  5392   0.216E-03
   1 F= -.60063849E+03 E0= -.60063849E+03  d E =-.175786E-31  mag=    32.0000
  in kB      -3.16797    -2.02863    -2.27857     0.17163     0.38364    -0.71620
  largest force 5.5 meV/Å
point 13
DAV:  31    -0.600638492135E+03    0.15477E-05   -0.26880E-06  7784   0.907E-03
   1 F= -.60063849E+03 E0= -.60063849E+03  d E =-.380213E-11  mag=    32.0001
  in kB      -3.15682    -2.02365    -2.25703     0.17339     0.38500    -0.71495
  largest force 6.0 meV/Å
point 14
DAV:  14    -0.600638512118E+03    0.18471E-06   -0.19071E-07  7120   0.275E-03
   1 F= -.60063851E+03 E0= -.60063851E+03  d E =-.697346E-38  mag=    32.0000
  in kB      -3.17519    -2.02479    -2.28107     0.16375     0.38086    -0.73299
  largest force 2.2 meV/Å
point 15
DAV:  14    -0.600638511662E+03    0.19791E-08   -0.28685E-08  6096   0.634E-04
   1 F= -.60063851E+03 E0= -.60063851E+03  d E =-.517050E-35  mag=    32.0000
  in kB      -3.17455    -2.02430    -2.28289     0.16372     0.38106    -0.73290
  largest force 2.1 meV/Å
```

The last point's cell, positions and forces are:

```
  volume of cell :     1291.39
      direct lattice vectors                 reciprocal lattice vectors
     8.397394600  0.000491200  0.066157300     0.118995918  0.041463496  0.010942971
    -3.629533600 10.424548300 -0.030936000    -0.000044687  0.095926578  0.004959982
    -1.090012200 -0.762830400 14.743401600    -0.000534058  0.000015225  0.067788256

 POSITION                                       TOTAL-FORCE (eV/Angst)
 -----------------------------------------------------------------------------------
      2.52918      3.52408      0.23999         0.000115     -0.000162      0.001251
      6.73726      2.70528      1.74941        -0.000604     -0.000333      0.000677
      1.75412      3.21085     11.72052         0.000669      0.000633      0.000262
     -0.65116      1.94323     12.93641        -0.000467      0.001803      0.000064
      4.93433      4.39078     14.23231        -0.000199     -0.001370      0.001332
      3.33722      0.84907      1.93248         0.000278     -0.000673      0.000221
      2.74435      0.34173     13.56314        -0.000195      0.000878     -0.000383
      4.04208      4.03043      2.71757        -0.000299      0.000898      0.000651
     -1.71023      2.13342     13.48575         0.000403     -0.001292      0.000522
      2.76903      3.19678     12.37580        -0.000581     -0.000952      0.000079
      1.60755      3.17706      0.93987         0.000154      0.000041     -0.000356
     -0.80798      2.50095      2.51529         0.000462      0.000345     -0.000419
      4.49079      4.93987      2.06135         0.000316     -0.000680     -0.000481
      3.73513      0.74051     14.12919         0.000014     -0.001447      0.000926
      0.32545      0.30652      0.17400         0.000570      0.000454     -0.000970
      2.43166      0.49692      2.65097        -0.000285      0.000608      0.000073
      7.08081      0.61204      7.87738         0.000092      0.000262     -0.000256
     -0.34937      4.24937      7.69356         0.000325      0.000048     -0.000303
      5.51107      2.98962      7.86023        -0.000078      0.000092     -0.000407
      4.30833      0.02561      7.72771        -0.000208     -0.000150     -0.000384
      0.71319      8.73591      0.22522         0.000178     -0.000088      0.001386
      4.92959      7.92077      1.73405        -0.000874     -0.000662      0.001083
     -0.05917      8.42218     11.70383         0.000603      0.000789      0.000574
     -2.46196      7.15020     12.91973        -0.000379      0.002118     -0.000056
      3.11920      9.59933     14.21659        -0.000503     -0.001074      0.001236
      1.52314      6.06076      1.91763         0.000046     -0.000534      0.000239
      0.93932      5.55656     13.55013        -0.000692      0.000922     -0.000344
      2.22907      9.24016      2.70187        -0.000230      0.001019      0.000379
     -3.51988      7.34985     13.46791         0.000133     -0.001572      0.000824
      0.95409      8.40970     12.36167        -0.000418     -0.000992     -0.000275
     -0.20691      8.38835      0.92686         0.000269      0.000021     -0.000684
     -2.62068      7.71074      2.50364         0.000335      0.000636     -0.000761
      2.67678     10.15018      2.04574         0.000301     -0.000717     -0.000167
      1.92676      5.95946     14.11908         0.000084     -0.001674      0.000742
     -1.48749      5.51624      0.16016         0.000236      0.000834     -0.001219
      0.61683      5.70969      2.63568        -0.000043      0.000328      0.000185
      5.26600      5.82427      7.86200         0.000093      0.000213     -0.000316
     -2.16413      9.46179      7.67817         0.000259      0.000073     -0.000245
      3.69637      8.20196      7.84493        -0.000072      0.000132     -0.000383
      2.49349      5.23795      7.71236        -0.000228     -0.000166     -0.000395
      2.59132      0.40428      6.24200        -0.000117      0.000628     -0.000395
     -0.87572      2.41821      6.39034         0.000632      0.000108     -0.000723
      1.11216      4.59285      9.39056         0.000154     -0.000149      0.000448
      4.06144      4.13460      6.42702        -0.000492     -0.000233     -0.000612
      0.77649      5.61649      6.22650        -0.000109      0.000600     -0.000356
     -2.69036      7.63050      6.37508         0.000624      0.000136     -0.000713
     -0.70248      9.80510      9.37506         0.000108     -0.000139      0.000524
      2.24678      9.34684      6.41150        -0.000453     -0.000225     -0.000694
      5.42144      1.25591      8.49196        -0.000040      0.000359      0.000445
     -1.99452      4.51731      8.44220        -0.000148     -0.000471     -0.000944
      3.60666      6.46822      8.47658        -0.000043      0.000420      0.000474
     -3.80927      9.72970      8.42684        -0.000246     -0.000553     -0.000832
     -1.57106      4.54981     10.76892         0.000144     -0.000114      0.000421
      1.66290      3.09183      4.99190         0.000068     -0.000198     -0.000353
      5.05536      1.51790      4.94233        -0.000066     -0.000133     -0.000593
     -0.01146     -0.24261      4.90441        -0.000234      0.000407     -0.000392
      5.03817      1.02868     10.81000         0.000099      0.000188      0.000516
      2.00110      2.06071      8.60959        -0.000140      0.000147      0.000125
     -3.38575      9.76269     10.75360         0.000153     -0.000043      0.000410
     -0.15181      8.30412      4.97645         0.000366     -0.000036     -0.000250
      3.24057      6.73017      4.92720         0.000122      0.000116     -0.000762
     -1.82636      4.96961      4.88895         0.000003      0.000312     -0.000324
      3.22323      6.24132     10.79465         0.000187      0.000151      0.000499
      0.18588      7.27283      8.59380        -0.000153      0.000113      0.000179
 -----------------------------------------------------------------------------------
    total drift:                                0.011966     -0.009746      0.017969
```

Strain 5 reversed is ε₅ = −1.5%.

```
point 1
DAV:  31    -0.600584378239E+03   -0.29525E-05   -0.13101E-05 10296   0.127E-02
   1 F= -.60058438E+03 E0= -.60058438E+03  d E =-.150091E-40  mag=    32.0000
  in kB      -2.18004    -2.28522    -1.43259     0.35716     1.93455     9.38647
  largest force 701.1 meV/Å
point 2
DAV:  10    -0.600634083232E+03    0.11425E-05   -0.27969E-05 13288   0.185E-02
   1 F= -.60063408E+03 E0= -.60063408E+03  d E =-.151411E-41  mag=    32.0000
  in kB      -2.64589    -2.16904    -1.93933     0.28185     0.81738     1.70101
  largest force 92.7 meV/Å
point 3
DAV:   9    -0.600634964867E+03   -0.23248E-05   -0.22028E-05 11176   0.154E-02
   1 F= -.60063496E+03 E0= -.60063496E+03  d E =-.378904E-40  mag=    32.0000
  in kB      -2.96156    -2.21487    -2.28002     0.27716     0.69361     1.00040
  largest force 13.1 meV/Å
point 4
DAV:  10    -0.600635056829E+03    0.43656E-08   -0.34507E-06  7192   0.888E-03
   1 F= -.60063506E+03 E0= -.60063506E+03  d E =-.240646E-39  mag=    32.0000
  in kB      -3.09691    -2.21976    -2.38191     0.22718     0.69485     0.75196
  largest force 36.1 meV/Å
point 5
DAV:  14    -0.600635313342E+03    0.82873E-08   -0.15366E-07  5768   0.209E-03
   1 F= -.60063531E+03 E0= -.60063531E+03  d E =-.514755E-38  mag=    32.0000
  in kB      -3.05219    -2.20529    -2.31949     0.21866     0.72254     0.89931
  largest force 18.1 meV/Å
point 6
DAV:  30    -0.600635316348E+03    0.20084E-05   -0.16185E-05 10960   0.138E-02
   1 F= -.60063532E+03 E0= -.60063532E+03  d E =-.933728E-18  mag=    32.0000
  in kB      -3.03308    -2.19645    -2.29258     0.22216     0.72476     0.89967
  largest force 18.0 meV/Å
point 7
DAV:  14    -0.600635440641E+03    0.26046E-06   -0.31420E-07  7200   0.357E-03
   1 F= -.60063544E+03 E0= -.60063544E+03  d E =-.129957E-12  mag=    32.0000
  in kB      -2.94944    -2.18663    -2.19696     0.21722     0.73498     0.97896
  largest force 5.0 meV/Å
point 8
DAV:  14    -0.600635516783E+03    0.46079E-07   -0.10775E-07  6288   0.181E-03
   1 F= -.60063552E+03 E0= -.60063552E+03  d E =-.171117E-39  mag=    32.0000
  in kB      -2.91492    -2.19517    -2.19860     0.22040     0.74656     1.02013
  largest force 6.0 meV/Å
point 9
DAV:  14    -0.600635617415E+03    0.63548E-07   -0.11836E-07  5744   0.210E-03
   1 F= -.60063562E+03 E0= -.60063562E+03  d E =-.200549E-35  mag=    32.0000
  in kB      -2.90827    -2.20600    -2.23126     0.22040     0.74715     1.02090
  largest force 8.2 meV/Å
point 10
DAV:  14    -0.600635679174E+03    0.84779E-07   -0.11479E-07  5416   0.216E-03
   1 F= -.60063568E+03 E0= -.60063568E+03  d E =-.526033E-34  mag=    32.0000
  in kB      -2.93360    -2.19863    -2.24921     0.22035     0.74494     0.97213
  largest force 3.6 meV/Å
point 11
DAV:  14    -0.600635679063E+03   -0.74942E-09   -0.25516E-08  5376   0.704E-04
   1 F= -.60063568E+03 E0= -.60063568E+03  d E =-.105260E-33  mag=    32.0000
  in kB      -2.93347    -2.19848    -2.24826     0.22046     0.74496     0.97196
  largest force 3.9 meV/Å
```

The last point's cell, positions and forces are:

```
  volume of cell :     1291.39
      direct lattice vectors                 reciprocal lattice vectors
     8.397347000  0.000491200 -0.059803300     0.119173458  0.041463494  0.012729240
    -3.629477800 10.424548300  0.023506600     0.000029711  0.095926578  0.004959869
    -1.311298200 -0.762830400 14.761411400     0.000482763  0.000015225  0.067787872

 POSITION                                       TOTAL-FORCE (eV/Angst)
 -----------------------------------------------------------------------------------
      2.52465      3.46563      0.21726        -0.000570     -0.000530      0.000771
      6.62989      2.73485      1.62216        -0.000685     -0.000424     -0.000489
      1.61296      3.18935     11.68770        -0.001773     -0.000631     -0.000659
     -0.85990      1.94771     12.96273        -0.002162     -0.001072      0.001546
      4.67487      4.41734     14.17693        -0.000850     -0.000562     -0.001997
      3.24289      0.80086      1.87148        -0.000599     -0.000406      0.000712
      2.55634      0.29508     13.50060        -0.002291     -0.001160     -0.000584
      3.95293      4.07890      2.67504         0.000097      0.000787     -0.000842
     -1.89508      2.20171     13.53146         0.002226      0.000972     -0.000663
      2.61451      3.14885     12.36207         0.002147      0.000080      0.000910
      1.59700      3.15082      0.92441         0.000300      0.000193     -0.000279
     -0.89605      2.54008      2.49621        -0.000067      0.000871     -0.000244
      4.40614      4.96819      1.99492        -0.000131     -0.001024      0.001102
      3.52808      0.68941     14.10174         0.001799      0.001088      0.001032
      0.27553      0.34433      0.21145         0.000765     -0.000288      0.003090
      2.34354      0.46588      2.60571         0.000314      0.000404     -0.000648
      6.98965      0.61440      7.76814         0.000140      0.000150     -0.000055
     -0.44201      4.25262      7.69483         0.000217      0.000005     -0.000026
      5.42097      2.99152      7.77727         0.000136      0.000008      0.000097
      4.21694      0.02702      7.65578         0.000340      0.000161      0.000113
      0.70493      8.67729      0.23131        -0.000476     -0.000485      0.000929
      4.82826      7.95214      1.63544         0.001050     -0.001365      0.001746
     -0.19965      8.40049     11.69799        -0.001850     -0.000495     -0.000166
     -2.66961      7.15194     12.97206        -0.001750     -0.000791      0.001215
      2.86359      9.62601     14.18796        -0.000819     -0.000202     -0.001888
      1.42776      6.01325      1.88322        -0.000418     -0.000421      0.000611
      0.75369      5.51112     13.51436        -0.002471     -0.001032     -0.000107
      2.14143      9.28748      2.68529         0.000052      0.001018     -0.001046
     -3.70291      7.41807     13.53864         0.001691      0.000634     -0.000333
      0.79916      8.36250     12.37657         0.002100      0.000046      0.000602
     -0.22018      8.36126      0.94124         0.000350      0.000258     -0.000606
     -2.70783      7.74587      2.51748        -0.001908      0.002086     -0.002737
      2.59380     10.17713      2.00506        -0.000117     -0.000985      0.001130
      1.71955      5.91170     14.12081         0.001385      0.000582      0.000225
     -1.54257      5.55435      0.22675         0.001059     -0.000038      0.002953
      0.52931      5.67692      2.61791         0.000148      0.000462     -0.000593
      5.17482      5.82663      7.77967         0.000142     -0.000015      0.000121
     -2.25677      9.46511      7.70675         0.000314     -0.000004     -0.000057
      3.60630      8.20387      7.78923         0.000119     -0.000090      0.000097
      2.40212      5.23928      7.66746         0.000333      0.000267      0.000163
      2.48350      0.40745      6.19626         0.000029      0.000169      0.000094
     -0.97878      2.42006      6.40339         0.000037      0.000222      0.000065
      1.04210      4.59397      9.36661        -0.000051      0.000253     -0.000499
      3.95606      4.13954      6.36016         0.000042      0.000148      0.000165
      0.66875      5.61960      6.20779         0.000020      0.000110      0.000212
     -2.79330      7.63248      6.41527         0.000023      0.000168      0.000093
     -0.77245      9.80619      9.37845        -0.000038      0.000310     -0.000543
      2.14145      9.35187      6.37207         0.000065      0.000082      0.000130
      5.33853      1.25705      8.40729         0.000066     -0.000102     -0.000783
     -2.07561      4.52009      8.46934         0.000191      0.000031     -0.000135
      3.52373      6.46928      8.41893         0.000302     -0.000034     -0.000829
     -3.89034      9.73238      8.48143         0.000285      0.000326     -0.000281
     -1.62360      4.56555     10.78867        -0.000075     -0.000071     -0.000096
      1.54211      3.09568      4.96016         0.000848     -0.000131     -0.000299
      4.93555      1.52530      4.86251         0.000356      0.000388     -0.000224
     -0.13069     -0.23474      4.90224         0.000190     -0.000180     -0.000123
      4.97558      1.01763     10.73090        -0.000185      0.000349     -0.000474
      1.92193      2.06351      8.57027         0.000070      0.000009     -0.000293
     -3.43811      9.77810     10.80077        -0.000213      0.000205     -0.000243
     -0.27213      8.30822      4.97200         0.000135     -0.000261     -0.000348
      3.12089      6.73789      4.87465         0.000146     -0.000125      0.000017
     -1.94530      4.97730      4.91392        -0.000477     -0.000159     -0.000072
      3.16045      6.23035     10.74255        -0.000231      0.000225     -0.000390
      0.10645      7.27554      8.58148         0.000178      0.000019     -0.000289
 -----------------------------------------------------------------------------------
    total drift:                                0.004867     -0.015112      0.029099
```

Strain 6 is ε₆ = 1.5%.

```
point 1
DAV:  30    -0.600613671341E+03    0.76323E-06   -0.17865E-05 10920   0.117E-02
   1 F= -.60061367E+03 E0= -.60061367E+03  d E =-.120827E-11  mag=    32.0000
  in kB      -4.18793    -3.28359    -3.59912    -4.92912     0.78727     0.00822
  largest force 386.6 meV/Å
point 2
DAV:   9    -0.600629837995E+03    0.28303E-05   -0.24802E-05 12652   0.199E-02
   1 F= -.60062984E+03 E0= -.60062984E+03  d E =-.117280E-41  mag=    32.0000
  in kB      -3.24163    -2.03218    -2.48622    -2.33365     0.60232     0.07751
  largest force 41.1 meV/Å
point 3
DAV:   9    -0.600630256299E+03   -0.72021E-06   -0.15158E-05 10768   0.135E-02
   1 F= -.60063026E+03 E0= -.60063026E+03  d E =-.141516E-38  mag=    32.0000
  in kB      -3.03894    -1.92666    -2.34859    -2.13130     0.54453     0.04874
  largest force 11.9 meV/Å
point 4
DAV:   9    -0.600630431294E+03   -0.23813E-06   -0.18338E-05 10016   0.147E-02
   1 F= -.60063043E+03 E0= -.60063043E+03  d E =-.264786E-37  mag=    32.0000
  in kB      -3.03576    -1.89867    -2.34856    -2.07204     0.54769     0.06234
  largest force 21.3 meV/Å
point 5
DAV:  30    -0.600630257859E+03    0.59167E-06   -0.22337E-05 11576   0.155E-02
   1 F= -.60063026E+03 E0= -.60063026E+03  d E =-.445209E-13  mag=    32.0000
  in kB      -2.99387    -1.88761    -2.30273    -2.13114     0.54484     0.04632
  largest force 12.0 meV/Å
point 6
DAV:  14    -0.600630467808E+03    0.68831E-07   -0.20064E-07  7000   0.239E-03
   1 F= -.60063047E+03 E0= -.60063047E+03  d E =-.200881E-40  mag=    32.0000
  in kB      -3.07136    -1.89823    -2.34293    -2.18526     0.57717     0.08385
  largest force 3.6 meV/Å
point 7
DAV:  14    -0.600630585670E+03    0.14734E-06   -0.17803E-07  6200   0.286E-03
   1 F= -.60063059E+03 E0= -.60063059E+03  d E =-.106014E-37  mag=    32.0000
  in kB      -3.10118    -1.92878    -2.39038    -2.20620     0.58772     0.08514
  largest force 5.4 meV/Å
point 8
DAV:  14    -0.600630653247E+03    0.10139E-05   -0.12060E-06  7520   0.786E-03
   1 F= -.60063065E+03 E0= -.60063065E+03  d E =-.672292E-36  mag=    32.0000
  in kB      -3.16697    -1.93703    -2.48855    -2.18138     0.61442     0.09355
  largest force 17.0 meV/Å
point 9
DAV:  14    -0.600630546752E+03    0.25853E-06   -0.50297E-07  6600   0.445E-03
   1 F= -.60063055E+03 E0= -.60063055E+03  d E =-.315406E-35  mag=    32.0000
  in kB      -3.12655    -1.87721    -2.41613    -2.10787     0.62743     0.07856
  largest force 10.7 meV/Å
point 10
DAV:  30    -0.600630469742E+03    0.10287E-05   -0.21865E-05 11616   0.150E-02
   1 F= -.60063047E+03 E0= -.60063047E+03  d E =-.459275E-13  mag=    32.0000
  in kB      -3.05635    -1.89507    -2.31886    -2.18115     0.57999     0.08400
  largest force 3.6 meV/Å
point 11
DAV:  14    -0.600630541210E+03    0.21296E-06   -0.98540E-08  7040   0.173E-03
   1 F= -.60063054E+03 E0= -.60063054E+03  d E =-.147204E-40  mag=    32.0000
  in kB      -3.06901    -1.90402    -2.33151    -2.18738     0.57584     0.08575
  largest force 3.1 meV/Å
point 12
DAV:  14    -0.600630723075E+03    0.83091E-07   -0.30344E-07  6144   0.282E-03
   1 F= -.60063072E+03 E0= -.60063072E+03  d E =-.156552E-37  mag=    32.0000
  in kB      -3.11412    -1.93008    -2.41490    -2.16926     0.58888     0.09168
  largest force 6.2 meV/Å
point 13
DAV:  14    -0.600630773423E+03    0.36503E-07   -0.11529E-07  5680   0.217E-03
   1 F= -.60063077E+03 E0= -.60063077E+03  d E =-.392929E-36  mag=    32.0000
  in kB      -3.10788    -1.90409    -2.38338    -2.15054     0.59461     0.08575
  largest force 4.0 meV/Å
point 14
DAV:  14    -0.600630773610E+03    0.57698E-08   -0.16015E-08  5488   0.501E-04
   1 F= -.60063077E+03 E0= -.60063077E+03  d E =-.263374E-35  mag=    32.0000
  in kB      -3.10785    -1.90397    -2.38290    -2.15059     0.59456     0.08569
  largest force 4.3 meV/Å
```

The last point's cell, positions and forces are:

```
  volume of cell :     1291.39
      direct lattice vectors                 reciprocal lattice vectors
     8.397374500  0.063471500  0.003177000     0.118773694  0.040572692  0.011835440
    -3.551321600 10.397327000 -0.003714700    -0.000726978  0.095932030  0.004959646
    -1.206376400 -0.771835300 14.752406500    -0.000025762  0.000015418  0.067784251

 POSITION                                       TOTAL-FORCE (eV/Angst)
 -----------------------------------------------------------------------------------
      2.53500      3.53462      0.23149        -0.001672     -0.000173      0.000631
      6.71543      2.74992      1.68676        -0.000109     -0.000884     -0.000596
      1.71965      3.23167     11.71013         0.001546     -0.001178      0.000648
     -0.71811      1.89863     12.94270         0.000070      0.000681      0.000346
      4.86072      4.42462     14.22448         0.001597      0.001204      0.001582
      3.29254      0.86562      1.91085        -0.001196     -0.000307      0.000064
      2.67723      0.36847     13.53963         0.001584      0.001571      0.000512
      4.02207      4.08627      2.69599        -0.000055      0.001616     -0.000885
     -1.77031      2.12464     13.49174         0.000295     -0.000486     -0.000619
      2.72094      3.22003     12.38603        -0.000605      0.001492      0.000388
      1.60843      3.19774      0.92984         0.001180     -0.000352      0.000121
     -0.82279      2.48901      2.51000         0.000043      0.000897      0.000102
      4.47861      4.97783      2.02097        -0.000009     -0.001723      0.000917
      3.65219      0.76139     14.13648        -0.001771     -0.001224     -0.001005
      0.32285      0.30547      0.21599        -0.000454     -0.000672     -0.000714
      2.38998      0.51942      2.63594         0.001607      0.000020     -0.000269
      7.03119      0.66536      7.81247         0.000202      0.000190      0.000345
     -0.36925      4.24774      7.68922        -0.000163      0.000345     -0.000026
      5.48285      3.03641      7.81324        -0.000082      0.000099     -0.000091
      4.25935      0.06009      7.68546        -0.000049      0.000019      0.000139
      0.75382      8.73197      0.23179        -0.001132      0.000108      0.000552
      4.95298      7.95432      1.68725         0.000386     -0.001650      0.000652
     -0.05431      8.42843     11.70706         0.000533     -0.000969      0.000085
     -2.48916      7.08947     12.93848        -0.000101      0.001281      0.000440
      3.08780      9.61953     14.22352         0.001227      0.001203      0.000973
      1.51594      6.06405      1.90907        -0.000636     -0.000283     -0.000033
      0.91358      5.57108     13.54048         0.002127      0.002222      0.001535
      2.24909      9.28075      2.69275        -0.000041      0.001865     -0.000996
     -3.53923      7.32800     13.48630         0.000296     -0.000835     -0.000699
      0.94374      8.42064     12.38778         0.000410      0.001187      0.000803
     -0.16975      8.39418      0.93365         0.000881     -0.000330     -0.000055
     -2.59526      7.68123      2.51783        -0.000833      0.001795     -0.001350
      2.70430     10.17315      2.01793        -0.000005     -0.001938      0.001029
      1.88226      5.97146     14.14260        -0.002566     -0.002470     -0.002399
     -1.45501      5.50101      0.21604        -0.000802     -0.000603     -0.001170
      0.61433      5.71630      2.63458         0.001273     -0.000040     -0.000103
      5.25521      5.86380      7.81088         0.000168      0.000278      0.000344
     -2.14483      9.44691      7.68736        -0.000189      0.000369     -0.000047
      3.70741      8.23533      7.81168        -0.000081      0.000094     -0.000124
      2.48328      5.25922      7.68395        -0.000066      0.000014      0.000155
      2.52954      0.42184      6.21662        -0.000164      0.000266     -0.000101
     -0.90462      2.40966      6.40030        -0.000192      0.000101      0.000010
      1.10882      4.60976      9.37495        -0.000123      0.000324     -0.000954
      4.04658      4.17811      6.37069         0.000104      0.000267     -0.000043
      0.75366      5.62043      6.21488        -0.000170      0.000289     -0.000103
     -2.67993      7.60831      6.39901        -0.000182      0.000064     -0.000049
     -0.66644      9.80841      9.37291        -0.000131      0.000335     -0.000820
      2.27145      9.37682      6.36838         0.000078      0.000271     -0.000031
      5.37432      1.29939      8.43603        -0.001413     -0.000616     -0.000259
     -2.00875      4.49557      8.45598         0.000965     -0.001710      0.000503
      3.59852      6.49830      8.43445        -0.001447     -0.000767     -0.000206
     -3.78424      9.69456      8.45428         0.000865     -0.001750      0.000881
     -1.56674      4.52275     10.77713        -0.000311     -0.000181     -0.000240
      1.62693      3.10327      4.97568        -0.000099      0.000003     -0.000011
      5.00452      1.56339      4.90216         0.000121      0.000330      0.000215
     -0.06941     -0.24025      4.88964         0.000064      0.000316      0.000081
      4.99913      1.06765     10.75829        -0.000276      0.000308     -0.000214
      1.93605      2.06569      8.59204         0.000059     -0.000168      0.000152
     -3.34188      9.72285     10.77544        -0.000302     -0.000343     -0.000281
     -0.14837      8.30199      4.97391        -0.000158     -0.000147      0.000077
      3.22883      6.76222      4.90100         0.000078      0.000147      0.000157
     -1.84534      4.95827      4.88812        -0.000019      0.000229      0.000137
      3.22258      6.26763     10.75667        -0.000249      0.000153     -0.000240
      0.15823      7.26359      8.58999         0.000089     -0.000157      0.000159
 -----------------------------------------------------------------------------------
    total drift:                               -0.009212     -0.004920      0.003416
```

Strain 6 reversed is ε₆ = −1.5%.

```
point 1
DAV:  31    -0.600609287845E+03   -0.15978E-05   -0.14981E-05 10376   0.132E-02
   1 F= -.60060929E+03 E0= -.60060929E+03  d E =-.118518E-33  mag=    32.0000
  in kB      -1.77275    -0.79308    -0.92751     5.29850     0.32226     0.24284
  largest force 389.5 meV/Å
point 2
DAV:   9    -0.600625514350E+03    0.87651E-06   -0.25016E-05 12560   0.197E-02
   1 F= -.60062551E+03 E0= -.60062551E+03  d E =-.145495E-35  mag=    32.0000
  in kB      -2.90463    -2.10229    -2.11043     2.74320     0.50181     0.17822
  largest force 53.5 meV/Å
point 3
DAV:   9    -0.600625908678E+03   -0.19477E-05   -0.23736E-05 11560   0.153E-02
   1 F= -.60062591E+03 E0= -.60062591E+03  d E =-.469827E-35  mag=    32.0000
  in kB      -3.12952    -2.29741    -2.37944     2.44552     0.52876     0.18059
  largest force 13.6 meV/Å
point 4
DAV:  10    -0.600625986896E+03   -0.58838E-06   -0.48739E-06  7904   0.101E-02
   1 F= -.60062599E+03 E0= -.60062599E+03  d E =-.715796E-35  mag=    32.0000
  in kB      -3.21099    -2.39338    -2.47001     2.32229     0.54726     0.14371
  largest force 37.5 meV/Å
point 5
DAV:  14    -0.600626268023E+03    0.16422E-07   -0.18098E-07  5808   0.230E-03
   1 F= -.60062627E+03 E0= -.60062627E+03  d E =-.516558E-34  mag=    32.0000
  in kB      -3.10686    -2.30919    -2.35410     2.44607     0.53333     0.13177
  largest force 16.2 meV/Å
point 6
DAV:  31    -0.600626270053E+03    0.10585E-06   -0.40503E-06  8000   0.997E-03
   1 F= -.60062627E+03 E0= -.60062627E+03  d E =-.826467E-38  mag=    32.0000
  in kB      -3.09108    -2.29887    -2.32619     2.44760     0.53424     0.13161
  largest force 16.2 meV/Å
point 7
DAV:  14    -0.600626364098E+03    0.35412E-07   -0.16421E-07  6968   0.231E-03
   1 F= -.60062636E+03 E0= -.60062636E+03  d E =-.714398E-36  mag=    32.0000
  in kB      -3.04692    -2.27658    -2.29168     2.47473     0.51861     0.11087
  largest force 4.2 meV/Å
point 8
DAV:  14    -0.600626449560E+03    0.13426E-06   -0.11403E-07  6136   0.213E-03
   1 F= -.60062645E+03 E0= -.60062645E+03  d E =-.624744E-35  mag=    32.0000
  in kB      -3.00780    -2.26314    -2.27926     2.50180     0.51250     0.10483
  largest force 7.0 meV/Å
point 9
DAV:  14    -0.600626558985E+03    0.15338E-06   -0.23130E-07  5760   0.286E-03
   1 F= -.60062656E+03 E0= -.60062656E+03  d E =-.100912E-33  mag=    32.0000
  in kB      -3.00041    -2.28389    -2.30753     2.50296     0.50079     0.09042
  largest force 9.9 meV/Å
point 10
DAV:  14    -0.600626650335E+03    0.45475E-07   -0.17300E-07  5400   0.249E-03
   1 F= -.60062665E+03 E0= -.60062665E+03  d E =-.855505E-33  mag=    32.0000
  in kB      -3.03152    -2.30959    -2.33855     2.47300     0.50511     0.08673
  largest force 6.4 meV/Å
point 11
DAV:  14    -0.600626742668E+03   -0.20264E-07   -0.17871E-07  5376   0.237E-03
   1 F= -.60062674E+03 E0= -.60062674E+03  d E =-.524201E-32  mag=    32.0000
  in kB      -3.06063    -2.33654    -2.34901     2.43458     0.51809     0.07763
  largest force 9.6 meV/Å
point 12
DAV:  14    -0.600626813959E+03   -0.74499E-07   -0.18479E-07  5400   0.262E-03
   1 F= -.60062681E+03 E0= -.60062681E+03  d E =-.244114E-31  mag=    32.0000
  in kB      -3.04075    -2.33531    -2.33098     2.41920     0.52176     0.09321
  largest force 6.1 meV/Å
point 13
DAV:  14    -0.600626888651E+03    0.20227E-08   -0.30990E-07  5424   0.316E-03
   1 F= -.60062689E+03 E0= -.60062689E+03  d E =-.545293E-31  mag=    32.0000
  in kB      -3.03170    -2.33931    -2.32702     2.40658     0.52295     0.08481
  largest force 8.2 meV/Å
point 14
DAV:  14    -0.600626889294E+03    0.34343E-08   -0.68764E-08  5208   0.135E-03
   1 F= -.60062689E+03 E0= -.60062689E+03  d E =-.166884E-30  mag=    32.0000
  in kB      -2.99157    -2.33106    -2.31334     2.42165     0.52159     0.10201
  largest force 3.1 meV/Å
point 15
DAV:  30    -0.600626894210E+03    0.20195E-05   -0.17404E-05 10680   0.129E-02
   1 F= -.60062689E+03 E0= -.60062689E+03  d E =-.316043E-38  mag=    32.0000
  in kB      -2.97243    -2.32170    -2.28616     2.42430     0.52414     0.10262
  largest force 3.0 meV/Å
point 16
DAV:  14    -0.600626894744E+03   -0.60107E-07   -0.10012E-07  7072   0.143E-03
   1 F= -.60062689E+03 E0= -.60062689E+03  d E =-.107970E-35  mag=    32.0000
  in kB      -2.99170    -2.33156    -2.31351     2.42175     0.52176     0.10214
  largest force 3.0 meV/Å
```

The last point's cell, positions and forces are:

```
  volume of cell :     1291.39
      direct lattice vectors                 reciprocal lattice vectors
     8.397367100 -0.062489100  0.003177000     0.119395682  0.042358963  0.011835440
    -3.707689800 10.451769600 -0.003714700     0.000712002  0.095931918  0.004959647
    -1.194934000 -0.753825500 14.752406500    -0.000025533  0.000015034  0.067784251

 POSITION                                       TOTAL-FORCE (eV/Angst)
 -----------------------------------------------------------------------------------
      2.52729      3.44422      0.22462         0.000234      0.000297      0.000298
      6.63997      2.68545      1.69243        -0.000316     -0.000305     -0.000174
      1.64062      3.17429     11.69648        -0.001707      0.000078     -0.000343
     -0.79038      1.97767     12.95827         0.000895      0.000666      0.000188
      4.74963      4.35893     14.18899        -0.000039     -0.000006      0.000054
      3.29087      0.77856      1.89518         0.000032     -0.000226      0.000275
      2.63734      0.25835     13.53483        -0.000800      0.000354     -0.000023
      3.97055      4.02270      2.69963        -0.000411      0.000370      0.000896
     -1.82744      2.19305     13.53922        -0.000895     -0.000956     -0.000189
      2.65954      3.11077     12.34251         0.001718     -0.000040      0.000319
      1.60031      3.12515      0.93073         0.000325     -0.000345     -0.000681
     -0.87797      2.55487      2.49507        -0.000031      0.000022     -0.000192
      4.41666      4.92906      2.03750         0.000513     -0.000503     -0.000786
      3.62616      0.66369     14.09973         0.000125     -0.000682     -0.000102
      0.27754      0.32794      0.17548        -0.000201     -0.000704     -0.000937
      2.38268      0.44434      2.61886         0.000124      0.000108     -0.000291
      7.03733      0.57097      7.83024        -0.000081      0.000194     -0.000213
     -0.42396      4.26326      7.69691         0.000039      0.000121     -0.000183
      5.44727      2.95426      7.82288         0.000155      0.000263     -0.000085
      4.26430      0.00074      7.69565         0.000085      0.000128     -0.000215
      0.67220      8.66987      0.22325         0.000334      0.000561      0.000245
      4.79356      7.91285      1.69066        -0.001102     -0.000258     -0.000425
     -0.21194      8.40055     11.69425        -0.002803     -0.000027     -0.001055
     -2.64060      7.19895     12.95448         0.000692      0.000876      0.000222
      2.89697      9.58241     14.18680        -0.000021      0.000079      0.000108
      1.43740      6.00410      1.89372         0.000247      0.000082     -0.000099
      0.78854      5.48562     13.53505        -0.002071     -0.000458     -0.001063
      2.11849      9.24649      2.69714        -0.000403      0.000453      0.000751
     -3.67672      7.42149     13.53441        -0.000913     -0.001095     -0.000102
      0.80639      8.33640     12.34111         0.002723      0.000042      0.001009
     -0.25379      8.35046      0.93052         0.000380     -0.000465     -0.000787
     -2.72990      7.77877      2.49843         0.000567     -0.000033     -0.000187
      2.56403     10.15315      2.03504         0.000540     -0.000564     -0.000565
      1.77637      5.89254     14.10050         0.001091     -0.000012      0.000707
     -1.57680      5.55275      0.17493        -0.000261     -0.000506     -0.000941
      0.52837      5.67107      2.61688        -0.000047     -0.000298      0.000128
      5.18339      5.79676      7.82836        -0.000029      0.000251     -0.000231
     -2.27777      9.48929      7.69517         0.000066      0.000126     -0.000141
      3.59351      8.18023      7.82127         0.000104      0.000221     -0.000086
      2.41032      5.22673      7.69380         0.000064      0.000152     -0.000183
      2.54385      0.39736      6.21941        -0.000017      0.000190      0.000333
     -0.95214      2.43786      6.39095         0.000051      0.000081      0.000429
      1.04464      4.58298      9.38069        -0.000007      0.000174      0.000154
      3.96931      4.10439      6.41500         0.000089      0.000115      0.000418
      0.68989      5.62323      6.21752         0.000037      0.000144      0.000421
     -2.80586      7.66378      6.38932         0.000006      0.000063      0.000394
     -0.80907      9.80893      9.37887        -0.000037      0.000144      0.000244
      2.11567      9.33029      6.41316         0.000058      0.000088      0.000377
      5.38310      1.22273      8.46047        -0.000057     -0.000038      0.000003
     -2.06299      4.55304      8.45306         0.000067     -0.000011      0.000251
      3.52920      6.44862      8.45863        -0.000011     -0.000132      0.000183
     -3.91677      9.77908      8.45138         0.000058      0.000019      0.000255
     -1.62779      4.59535     10.77853        -0.000072      0.000174      0.000259
      1.57698      3.09138      4.97503        -0.000071     -0.000323      0.000232
      4.98604      1.48682      4.89921         0.000236      0.000477     -0.000033
     -0.07395     -0.23048      4.91425         0.000135      0.000250      0.000099
      5.01488      0.98293     10.78067         0.000145     -0.000005      0.000299
      1.98378      2.06488      8.58722         0.000106      0.000139     -0.000083
     -3.48154      9.82188     10.77686        -0.000077      0.000116      0.000281
     -0.27662      8.31724      4.97342        -0.000147     -0.000385      0.000214
      3.13222      6.71291      4.89767         0.000176      0.000365     -0.000004
     -1.92790      4.99528      4.91235         0.000075      0.000283      0.000098
      3.16095      6.20878     10.77883         0.000153     -0.000022      0.000325
      0.12937      7.29054      8.58545         0.000179      0.000133     -0.000071
 -----------------------------------------------------------------------------------
    total drift:                                0.007448      0.014479      0.023252
```

### From the stresses to their changes

With a finite basis, VASP's normal stresses carry an offset, which its energies don't, and which falls as one over the volume. It can be read from any strain that changes the volume, provided that both its cells settled and stayed in the same state. Between the two signs, Simpson's rule gives the work per volume as (σ₊ + 4σ₀ + σ₋)·ε/3, and the excess of that over the rise in energy per volume, divided by the change in relative volume, is the offset.

| strain | work (MPa) | rise in energy (MPa) | change in relative volume | offset (GPa) |
| --- | --- | --- | --- | --- |
| 1 | 6.10 | 1.92 | 0.020 | 0.209 |
| 2 | 4.16 | -0.01 | 0.020 | 0.209 |
| 3 | 4.66 | 0.54 | 0.020 | 0.206 |

Their median, 0.209 GPa, times the unstrained volume over the cell's own, is taken off every normal stress from here on. The values span 0.003 GPa. That leaves the unstrained cell with a stress of 0.102 0.005 0.027 -0.055 -0.012 -0.019 GPa.

Strain 1. Less the offset, the relaxed stress is 0.563 0.174 0.071 -0.048 -0.003 -0.016 GPa, and the opposite strain's -0.394 -0.175 -0.036 -0.062 -0.015 -0.019. Half their difference is 0.479 0.175 0.054 0.007 0.006 0.001 GPa. From the first points, with the atoms clamped, it is 1.449 0.329 0.607 0.010 0.039 0.082 GPa. The atoms relaxed away from where the strain put them. Taking half the difference between the two signs, the root mean square and the largest shift of each element are, in mÅ: O 18.8 and 30.9; Ca 11.7 and 16.8; Ga 16.4 and 19.7; Br 16.2 and 26.2.

Strain 2. Less the offset, the relaxed stress is 0.265 0.495 0.068 -0.064 -0.017 -0.034 GPa, and the opposite strain's -0.080 -0.520 -0.022 -0.046 -0.004 -0.005. Half their difference is 0.173 0.508 0.045 -0.009 -0.007 -0.014 GPa. From the first points, with the atoms clamped, it is 0.331 0.820 0.277 -0.054 -0.016 0.084 GPa. The atoms relaxed away from where the strain put them. Taking half the difference between the two signs, the root mean square and the largest shift of each element are, in mÅ: O 14.2 and 26.0; Ca 12.5 and 18.6; Ga 15.4 and 15.8; Br 14.7 and 25.2.

Strain 3. Less the offset, the relaxed stress is 0.155 0.053 0.110 -0.051 -0.007 -0.015 GPa, and the opposite strain's 0.045 -0.047 -0.072 -0.064 -0.012 -0.021. Half their difference is 0.055 0.050 0.091 0.007 0.002 0.003 GPa. From the first points, with the atoms clamped, it is 0.607 0.275 0.924 -0.038 0.048 0.090 GPa. The atoms relaxed away from where the strain put them. Taking half the difference between the two signs, the root mean square and the largest shift of each element are, in mÅ: O 19.4 and 34.8; Ca 13.4 and 18.6; Ga 10.0 and 10.2; Br 24.9 and 32.7.

Strain 4. Less the offset, the relaxed stress is 0.112 -0.012 0.030 -0.001 0.004 -0.022 GPa, and the opposite strain's 0.095 0.016 0.018 -0.113 -0.028 -0.013. Half their difference is 0.009 -0.014 0.006 0.056 0.016 -0.004 GPa. From the first points, with the atoms clamped, it is 0.014 -0.082 -0.058 0.423 0.139 -0.023 GPa. The atoms relaxed away from where the strain put them. Taking half the difference between the two signs, the root mean square and the largest shift of each element are, in mÅ: O 35.7 and 54.7; Ca 23.0 and 24.6; Ga 8.5 and 8.7; Br 34.6 and 39.6.

Strain 5. Less the offset, the relaxed stress is 0.109 -0.006 0.020 -0.038 0.073 -0.016 GPa, and the opposite strain's 0.085 0.011 0.016 -0.074 -0.097 -0.022. Half their difference is 0.012 -0.009 0.002 0.018 0.085 0.003 GPa. From the first points, with the atoms clamped, it is 0.059 -0.025 0.072 0.139 0.924 0.012 GPa. The atoms relaxed away from where the strain put them. Taking half the difference between the two signs, the root mean square and the largest shift of each element are, in mÅ: O 28.5 and 45.6; Ca 18.6 and 35.6; Ga 22.5 and 23.0; Br 36.1 and 55.2.

Strain 6. Less the offset, the relaxed stress is 0.102 -0.018 0.030 -0.059 -0.009 0.215 GPa, and the opposite strain's 0.090 0.024 0.023 -0.052 -0.010 -0.242. Half their difference is 0.006 -0.021 0.003 -0.004 0.001 0.229 GPa. From the first points, with the atoms clamped, it is 0.121 0.125 0.134 -0.023 0.012 0.511 GPa. The atoms relaxed away from where the strain put them. Taking half the difference between the two signs, the root mean square and the largest shift of each element are, in mÅ: O 27.3 and 42.9; Ca 15.0 and 24.7; Ga 16.9 and 18.5; Br 22.4 and 42.7.

### Checks

The energies give a second estimate of each strain's stiffness, ε·Cε/|ε|², which owes nothing to the stresses. It can be much noisier, since the number of plane waves changes in steps with the cell, and so is only a check against gross errors. The sag is the work done on a cell, by the trapezoid rule, less its rise in energy, as a mean over the two signs. It is near zero if the response is linear, and large if the atoms or electrons fell into another state.

| strain | stiffness from the stresses (GPa) | from the energies (GPa) | mean sag (meV/atom) | largest shift of an atom (mÅ) | largest stress that the fit misses (GPa) |
| --- | --- | --- | --- | --- | --- |
| 1 | 47.9 | 47.5 | 0.002 | 48.6 | 0.002 |
| 2 | 50.8 | 49.4 | 0.009 | 31.2 | 0.003 |
| 3 | 9.1 | 8.5 | 0.004 | 41.9 | 0.003 |
| 4 | 3.8 | 3.1 | 0.009 | 88.3 | 0.001 |
| 5 | 5.7 | 5.2 | 0.006 | 59.8 | 0.001 |
| 6 | 15.2 | 14.3 | 0.013 | 74.8 | 0.001 |

To test the strain's size, strain 6 was repeated at half of it.

For ε₆ = 0.75%, the points were:

```
point 1
DAV:  31    -0.600635089087E+03   -0.10794E-05   -0.71077E-06  8568   0.108E-02
   1 F= -.60063509E+03 E0= -.60063509E+03  d E =-.126922E-38  mag=    32.0000
  in kB      -3.67045    -2.73057    -2.98413    -2.36491     0.66503     0.05942
  largest force 200.2 meV/Å
point 2
DAV:   8    -0.600639146539E+03    0.93642E-08   -0.81168E-06  9712   0.172E-02
   1 F= -.60063915E+03 E0= -.60063915E+03  d E =-.267011E-37  mag=    32.0000
  in kB      -3.19002    -2.10555    -2.43005    -1.06912     0.57399     0.09698
  largest force 24.2 meV/Å
point 3
DAV:   9    -0.600639214912E+03   -0.11717E-05   -0.16597E-05 10552   0.129E-02
   1 F= -.60063921E+03 E0= -.60063921E+03  d E =-.567647E-36  mag=    32.0000
  in kB      -3.06892    -2.01134    -2.33465    -0.91089     0.55131     0.07913
  largest force 13.6 meV/Å
point 4
DAV:   8    -0.600639300962E+03   -0.22341E-05   -0.75572E-06  9080   0.162E-02
   1 F= -.60063930E+03 E0= -.60063930E+03  d E =-.134665E-35  mag=    32.0000
  in kB      -3.08998    -2.02511    -2.35430    -0.92948     0.56645     0.08743
  largest force 14.8 meV/Å
point 5
DAV:  15    -0.600633880731E+03    0.22365E-05   -0.41298E-06  7664   0.110E-02
   1 F= -.60063388E+03 E0= -.60063388E+03  d E =-.294620E-34  mag=    32.0000
  in kB      -3.40956    -2.03714    -2.53830    -1.05348     0.71832     0.08962
  largest force 67.6 meV/Å
point 6
DAV:  14    -0.600639195776E+03    0.26083E-05   -0.41344E-06  8120   0.935E-03
   1 F= -.60063920E+03 E0= -.60063920E+03  d E =-.546172E-34  mag=    32.0000
  in kB      -3.12934    -2.01795    -2.34948    -0.96998     0.61392     0.08783
  largest force 7.8 meV/Å
point 7
DAV:  14    -0.600639357000E+03    0.50626E-06   -0.85038E-07  6768   0.668E-03
   1 F= -.60063936E+03 E0= -.60063936E+03  d E =-.451220E-34  mag=    32.0000
  in kB      -3.15807    -2.01311    -2.35565    -0.98158     0.61417     0.08831
  largest force 8.8 meV/Å
point 8
DAV:  14    -0.600638944234E+03    0.11631E-05   -0.15539E-06  6952   0.646E-03
   1 F= -.60063894E+03 E0= -.60063894E+03  d E =-.157209E-33  mag=    32.0000
  in kB      -3.20180    -2.03057    -2.37596    -0.98747     0.56385     0.10471
  largest force 12.4 meV/Å
point 9
DAV:  14    -0.600639456108E+03    0.58951E-06   -0.86743E-07  6688   0.516E-03
   1 F= -.60063946E+03 E0= -.60063946E+03  d E =-.103842E-33  mag=    32.0000
  in kB      -3.14767    -2.00618    -2.34626    -0.96576     0.60508     0.09782
  largest force 8.2 meV/Å
point 10
DAV:  30    -0.600639460301E+03    0.27326E-05   -0.18013E-05 10880   0.150E-02
   1 F= -.60063946E+03 E0= -.60063946E+03  d E =-.194151E-41  mag=    32.0000
  in kB      -3.11939    -1.98676    -2.30434    -0.96173     0.60614     0.09687
  largest force 7.5 meV/Å
point 11
DAV:  14    -0.600639519413E+03    0.13771E-06   -0.81545E-08  6904   0.149E-03
   1 F= -.60063952E+03 E0= -.60063952E+03  d E =-.204786E-37  mag=    32.0000
  in kB      -3.12008    -1.99911    -2.30634    -0.96925     0.60126     0.10733
  largest force 2.4 meV/Å
point 12
DAV:  14    -0.600639518469E+03    0.10036E-06   -0.61719E-09  6064   0.367E-04
   1 F= -.60063952E+03 E0= -.60063952E+03  d E =-.563760E-36  mag=    32.0000
  in kB      -3.11987    -1.99902    -2.30740    -0.96922     0.60126     0.10737
  largest force 2.5 meV/Å
```

For ε₆ = −0.75%, the points were:

```
point 1
DAV:  30    -0.600633150454E+03    0.23939E-05   -0.21667E-05 11664   0.156E-02
   1 F= -.60063315E+03 E0= -.60063315E+03  d E =-.309098E-39  mag=    32.0001
  in kB      -2.45882    -1.48583    -1.65010     2.75034     0.43560     0.17708
  largest force 193.7 meV/Å
point 2
DAV:   8    -0.600637181803E+03   -0.74397E-06   -0.10473E-05 10136   0.191E-02
   1 F= -.60063718E+03 E0= -.60063718E+03  d E =-.154685E-34  mag=    32.0000
  in kB      -2.96657    -2.07581    -2.15892     1.46627     0.53123     0.15598
  largest force 27.5 meV/Å
point 3
DAV:  10    -0.600637191219E+03   -0.49684E-06   -0.34655E-06  7904   0.930E-03
   1 F= -.60063719E+03 E0= -.60063719E+03  d E =-.310576E-33  mag=    32.0000
  in kB      -3.18046    -2.25404    -2.39589     1.23972     0.56001     0.16762
  largest force 17.1 meV/Å
point 4
DAV:   8    -0.600637339701E+03   -0.76293E-06   -0.24724E-06  7080   0.102E-02
   1 F= -.60063734E+03 E0= -.60063734E+03  d E =-.101698E-32  mag=    32.0000
  in kB      -3.14829    -2.23236    -2.35299     1.32929     0.55543     0.15442
  largest force 8.1 meV/Å
point 5
DAV:  14    -0.600622689614E+03   -0.42344E-06   -0.17095E-06  6528   0.598E-03
   1 F= -.60062269E+03 E0= -.60062269E+03  d E =-.113297E-34  mag=    32.0000
  in kB      -2.89580    -1.76969    -1.90221     2.52605     0.48375    -0.14418
  largest force 169.6 meV/Å
point 6
DAV:  14    -0.600637360362E+03    0.43935E-06   -0.17035E-06  6216   0.622E-03
   1 F= -.60063736E+03 E0= -.60063736E+03  d E =-.235868E-32  mag=    32.0000
  in kB      -3.06987    -2.15532    -2.27245     1.43873     0.55052     0.13594
  largest force 7.5 meV/Å
point 7
DAV:  30    -0.600637359721E+03    0.24199E-05   -0.19528E-05 11080   0.144E-02
   1 F= -.60063736E+03 E0= -.60063736E+03  d E =-.149968E-13  mag=    32.0000
  in kB      -3.05249    -2.15385    -2.24336     1.44117     0.55307     0.13528
  largest force 8.1 meV/Å
point 8
DAV:  14    -0.600637444800E+03    0.11756E-06   -0.24185E-07  7200   0.276E-03
   1 F= -.60063744E+03 E0= -.60063744E+03  d E =-.242222E-39  mag=    32.0000
  in kB      -3.10497    -2.17333    -2.27477     1.35899     0.55439     0.13083
  largest force 2.6 meV/Å
point 9
DAV:  14    -0.600637444320E+03    0.31141E-07   -0.44713E-08  6200   0.827E-04
   1 F= -.60063744E+03 E0= -.60063744E+03  d E =-.193558E-37  mag=    32.0000
  in kB      -3.10501    -2.17366    -2.27517     1.35880     0.55454     0.13089
  largest force 2.6 meV/Å
```

Less the offset, the relaxed stress is 0.103 -0.009 0.022 -0.060 -0.011 0.097 GPa, and the opposite strain's 0.102 0.009 0.019 -0.055 -0.013 -0.136. Half their difference is 0.001 -0.009 0.002 -0.002 0.001 0.116 GPa. Doubled, that is 0.001 -0.017 0.003 -0.005 0.002 0.233 GPa, against the whole strain's 0.006 -0.021 0.003 -0.004 0.001 0.229. The difference has a part of 0.0002 GPa that is common to the three normal stresses, and at most 0.0042 GPa besides. The first is read as noise in the pressure, which any strain would have, and over a normal strain of 1% it is 0.02 GPa in a constant. The second holds noise as well as any curvature, and over the whole strain's smallest component, 1.5%, it is 0.28 GPa.

### The tensor

A least-squares fit of a tensor with the crystal's symmetry to all these stresses has 15 to spare. It leaves at most 0.26 GPa unexplained in a constant, and a standard deviation of 0.14 GPa. With the atoms relaxed it is, in GPa:

```
    47.9     17.4      5.4      0.6      0.7      0.3
    17.4     50.8      4.7     -0.9     -0.6     -1.4
     5.4      4.7      9.1      0.5      0.2      0.3
     0.6     -0.9      0.5      3.8      1.1     -0.3
     0.7     -0.6      0.2      1.1      5.7      0.1
     0.3     -1.4      0.3     -0.3      0.1     15.2
```

With the atoms clamped it is:

```
   144.9     33.0     60.7      0.9      3.9      8.1
    33.0     82.0     27.6     -5.5     -1.6      8.3
    60.7     27.6     92.4     -3.9      4.8      8.9
     0.9     -5.5     -3.9     28.2      9.3     -1.6
     3.9     -1.6      4.8      9.3     61.6      0.8
     8.1      8.3      8.9     -1.6      0.8     34.1
```

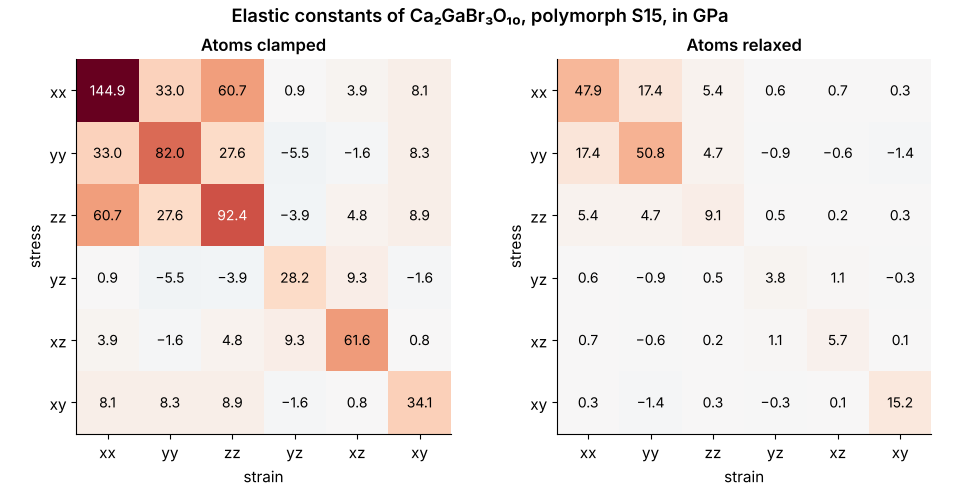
The elastic constants of polymorph S15 in GPa, with the atoms carried along by the strain (left) and after they relax (right). The atoms' own relaxation lowers the six diagonal constants by 38 to 91%.

The error bar of a constant is taken as the root of the summed squares of the fit's scatter and the change with the size of the strain, which is √(0.14² + 0.28²) = 0.31 GPa. A constant with an index of 1, 2 or 3 also has the noise in the pressure, which makes √(0.31² + 0.02²) = 0.31 GPa. It covers those alone, as far as the runs here test them. It leaves out the k-mesh, which wasn't tested, the cutoff, the Fourier grids, the limit on forces, the stress left in the unstrained cell, the functional's error and the effect of temperature.

A crystal is mechanically stable if every strain costs energy, which needs all six eigenvalues to be positive in Kelvin's form, where each shear's row and column is multiplied by √2. They are 6.3, 8.3, 12.3, 29.4, 33.2 and 67.7 GPa. It is mechanically stable, since the tensor's least eigenvalue is 6.3 GPa, for a strain in the proportions ε₃ = −0.22, ε₄ = 1, ε₅ = −0.43. This tests uniform strains only. The atoms relax within each strained cell's own size and symmetry, so an unstable vibration need not show.

In 1 of the 15 cells, the unstrained one among them, the relaxation stopped above the limit on forces, at up to 11 meV/Å.

Less the basis's offset, the unstrained cell keeps a stress of up to 0.10 GPa, so it is a little off its minimum, which the error bars don't cover.

### A polycrystal's moduli

The compliance is the tensor's inverse. In 1/TPa it is:

```
   24.98    -7.68   -10.61    -3.74    -3.00    -1.10
   -7.68    23.30    -8.06     7.46     2.13     2.59
  -10.61    -8.06   121.13   -15.75     0.51    -2.84
   -3.74     7.46   -15.75   287.65   -56.47     6.41
   -3.00     2.13     0.51   -56.47   188.01    -2.22
   -1.10     2.59    -2.84     6.41    -2.22    66.05
```

Voigt's bound gives every grain the same strain. With A = C₁₁ + C₂₂ + C₃₃ = 107.8, B = C₁₂ + C₁₃ + C₂₃ = 27.5 and D = C₄₄ + C₅₅ + C₆₆ = 24.7 GPa, the bulk modulus is (A + 2B)/9 = 18.1 GPa and the shear modulus (A − B + 3D)/15 = 10.3 GPa. Reuss's bound gives every grain the same stress. The same sums of the compliance are A′ = 169.41, B′ = -26.35 and D′ = 541.71 per TPa, so the bulk modulus is 1/(A′ + 2B′) = 8.6 GPa and the shear modulus 15/(4A′ − 4B′ + 3D′) = 6.2 GPa.

Hill's means of the two bounds are K = 13.3 GPa and G = 8.3 GPa. Young's modulus is then 9KG/(3K + G) = 20.5 GPa, and Poisson's ratio (3K − 2G)/(6K + 2G) = 0.243. The universal index of anisotropy comes from the ratios of the bounds, as 5 × 10.286/6.229 + 18.097/8.568 − 6 = 4.37, where an isotropic solid has 0. The bounds are so far apart that the means are only a rough guide.

Pugh's ratio K/G is 1.61. The larger it is, the more easily the crystal shears for its resistance to compression.

### How it depends on direction

Written with four indices, C_ijkl is the entry of Voigt's matrix, and S_ijkl is that of the compliance above, halved for each of its two pairs of indices that is a shear. Along a unit vector n, Young's modulus is 1/(S_ijkl n_i n_j n_k n_l), and the linear compressibility, by which a pressure shortens that direction, is S_ijkk n_i n_j. The shear modulus and Poisson's ratio also depend on a second direction at right angles, so the table has their ranges. The squares of the three sound speeds are the eigenvalues of C_ijkl n_j n_l over the density. The directions are those of the conventional cell.

| direction | Young's modulus (GPa) | linear compressibility (1/TPa) | shear modulus (GPa) | Poisson's ratio | sound speeds (km/s) |
| --- | --- | --- | --- | --- | --- |
| [1 0 0] | 40.0 | 6.69 | 5.3 to 15.1 | 0.27 to 0.46 | 1.42, 2.32, 4.12 |
| [0 1 0] | 44.7 | 7.89 | 3.2 to 14.7 | 0.24 to 0.40 | 1.07, 2.28, 4.28 |
| [0 0 1] | 8.2 | 102.22 | 3.2 to 6.2 | 0.06 to 0.10 | 1.10, 1.49, 1.81 |
| [1 1 0] | 39.4 | 6.90 | 4.4 to 16.4 | 0.31 to 0.42 | 1.32, 2.42, 4.13 |
| [1 −1 0] | 41.0 | 7.73 | 3.5 to 16.0 | 0.31 to 0.37 | 1.15, 2.39, 4.18 |
| [1 0 1] | 9.2 | 84.28 | 4.0 to 6.1 | 0.04 to 0.19 | 1.42, 1.48, 2.45 |
| [1 0 −1] | 10.4 | 74.42 | 4.3 to 6.2 | 0.08 to 0.14 | 1.46, 1.61, 2.64 |
| [0 1 1] | 8.8 | 64.41 | 5.4 to 7.4 | 0.08 to 0.36 | 1.49, 1.74, 2.73 |
| [0 1 −1] | 7.9 | 72.55 | 6.2 to 8.0 | 0.07 to 0.36 | 1.41, 1.84, 2.86 |
| [1 1 1] | 10.1 | 65.83 | 4.8 to 6.4 | 0.08 to 0.26 | 1.48, 1.78, 2.66 |
| [1 1 −1] | 10.2 | 67.15 | 5.7 to 6.2 | 0.00 to 0.32 | 1.38, 1.81, 3.00 |
| [1 −1 1] | 9.1 | 56.81 | 6.1 to 9.6 | 0.07 to 0.41 | 1.35, 2.09, 3.18 |
| [1 −1 −1] | 11.0 | 46.70 | 6.2 to 7.5 | 0.05 to 0.44 | 1.39, 1.94, 3.24 |

Over all directions, given as Cartesian unit vectors, Young's modulus runs from 7.4 GPa along (0.17, -0.41, 0.90) to 44.8 GPa along (-0.30, 0.95, -0.01), and the linear compressibility runs from 6.21 per TPa along (0.82, 0.57, 0.04) to 102.84 per TPa along (0.00, -0.06, 1.00). The shear modulus runs from 3.2 to 16.6 GPa, and Poisson's ratio from -0.07 to 0.64. For some directions of pull it widens sideways, with a negative Poisson's ratio.

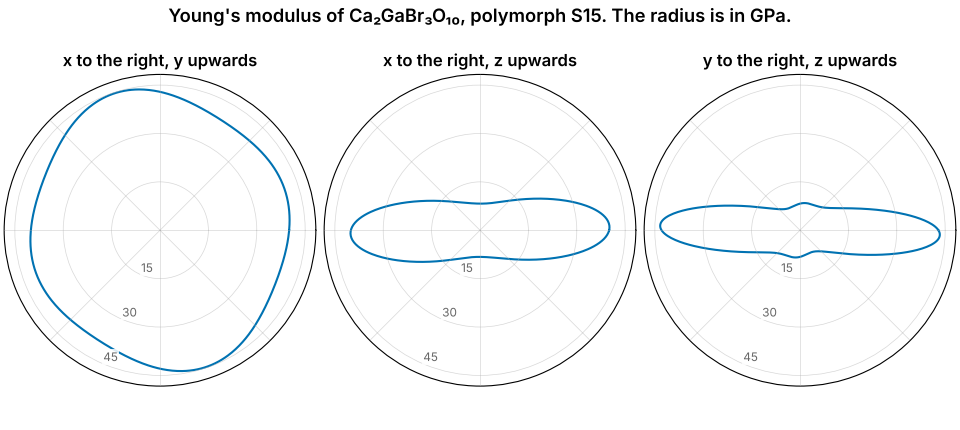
Young's modulus of polymorph S15 along each direction in the three Cartesian planes. An isotropic solid would give three equal circles. Over all directions, in these planes or not, it runs from 7.4 to 44.8 GPa.

### Sound and the Debye temperature

With the standard atomic masses, the cell's 2198.32 u in 1291.46 Å³ make a density ρ of 2.827 g/cm³. In a polycrystal the longitudinal speed is √((K + 4G/3)/ρ) = 2.935 km/s and the transverse √(G/ρ) = 1.709 km/s. With these as v_l and v_t, Debye's mean speed is v = [(2/v_t³ + 1/v_l³)/3]^(−1/3) = 1.896 km/s. Averaging the single crystal's own 1/v³ over directions gives 1.710 km/s instead. With 64 atoms in the cell, Debye's wave number is k_D = (6π² N/V)^(1/3) = 1.4317 per Å, and the Debye temperature is ħ k_D v/k_B = 207 K. It governs the lattice's heat capacity at low temperatures, and ignores the optical branches.

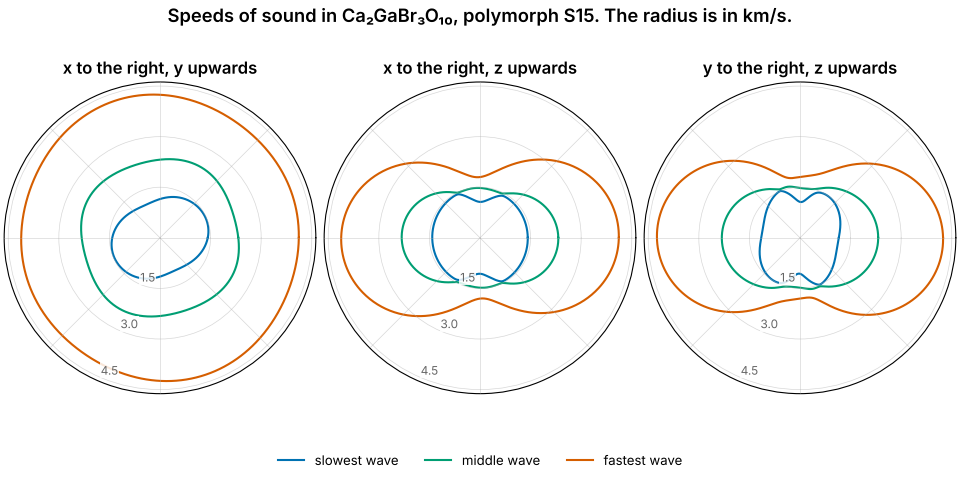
The phase speeds of the three sound waves of polymorph S15 along each direction in the three Cartesian planes. In these planes the slowest falls to 1.06 km/s, and the fastest reaches 4.28 km/s.

For error bars, the working above was repeated on 1,000 tensors. In each, every independent constant was shifted by a Gaussian draw with a standard deviation of 0.31 GPa. The noise in the pressure, 0.02 GPa, was drawn once for all the constants whose indices are both at most 3, and separately for each that has one such index. Half the range that holds the middle 68% of the results gives K = 13.3 ± 0.2 GPa, G = 8.3 ± 0.2 GPa, a Young's modulus of 20.5 ± 0.4 GPa, a Poisson's ratio of 0.243 ± 0.005, a longitudinal speed of 2.93 ± 0.02 km/s, a transverse speed of 1.71 ± 0.02 km/s and a Debye temperature of 207 ± 2 K. These leave out the uncertainty of Hill's mean itself, which the bounds put within ±4.8 GPa for K and ±2.0 GPa for G.

### Films

A film that is held to a substrate has an equal strain e in its plane and no stress on its faces. Its energy per volume is M e², where M is the plane's biaxial modulus, and its strain along the normal is proportional to e. The tensor gives these for the low-index planes:

| plane | biaxial modulus (GPa) | normal strain over e | energy at a misfit of 2% (meV/atom) |
| --- | --- | --- | --- |
| (1 0 0) | 30.0 | -0.45 | 1.5 |
| (0 1 0) | 28.5 | -0.47 | 1.4 |
| (0 0 1) | 60.9 | -1.13 | 3.1 |
| (1 1 0) | 28.0 | -0.51 | 1.4 |
| (1 0 1) | 32.9 | -0.44 | 1.7 |
| (1 0 −1) | 30.5 | -0.53 | 1.5 |
| (1 −1 0) | 27.8 | -0.50 | 1.4 |
| (0 1 1) | 27.3 | -0.88 | 1.4 |
| (0 1 −1) | 30.7 | -0.70 | 1.5 |
| (1 1 1) | 28.5 | -0.59 | 1.4 |
| (1 1 −1) | 29.0 | -0.48 | 1.5 |
| (1 −1 1) | 28.5 | -0.67 | 1.4 |
| (1 −1 −1) | 28.4 | -0.62 | 1.4 |

### How far to trust it

These are the constants of a perfect crystal at 0 K without vibrations. Warming usually softens a crystal, and pores soften a polycrystal much more. No error bar here covers the functional's own error. The cell has no centre of inversion, so a strain may polarise it. These constants are at zero electric field, and the sound speeds leave out the stiffening that such a polarisation would bring.

## Ideal strength of Ca2GaBr3O10, polymorph S15

The ideal strength is the highest stress that a perfect crystal bears before it gives way. A real one fails at its flaws far sooner, but the ideal strength sets the limit, and shows which bonds go first and whether shear or tension is the easier way to fail.

The settings and the unstrained structure are those of the elastic constants: VASP with plane waves up to 600 eV and r²SCAN+rVV10, in a cell of 64 atoms with a 3×2×2 k-mesh. There is no spin–orbit coupling. The spins are parallel, since no other order had been established for this structure in a cell of this size. A load is applied in steps, each to the last one's relaxed cell. One strain is imposed, and the other five and the atoms relax until those stresses match the unstrained cell's, to forces under 10 meV/Å, or 20 after eight points. A relaxation starts from a guess in the open learned potential PET-OMat, where that stays near the start. That guess could break a bond too soon, so where the stress falls by over 3% straight after its highest, the step is done again without it. So only the first peak is found, which may be a slip or a change of structure rather than a fracture. The first pull is across the most widely spaced planes. The shear slides the most widely spaced planes along their shortest repeat, in one sense only. The cell keeps whatever symmetry the load leaves it, so a weaker way of failing that breaks that symmetry, or needs a larger cell, would be missed. The numbers of k-points and of points in the Fourier grids stay as they were, so along a stretch the k-mesh gets finer and the grids coarser.

For each point the listings have VASP's last cycle, its energy in eV and its stress, and then the largest force. The stress is in kbar, in the order xx, yy, zz, xy, yz, zx, and is positive in compression. In the tables it is multiplied by −0.1 and resolved on the load. It is the true stress, and the strain is the engineering one. Normal stresses first have the finite basis's offset taken off, which is 0.209 GPa, with tension positive, times the unstrained volume over the cell's own. The unstrained cell keeps a stress of 0.102 0.005 0.027 -0.055 -0.012 -0.019 GPa, with tension positive and in the order xx, yy, zz, yz, xz, xy. Indices are the conventional cell's, and Cartesian directions refer to the frame that has x along a and y in the plane of a and b. The unstrained cell's last point was:

```
DAV:  14    -0.600641836245E+03   -0.12156E-06   -0.91424E-08  7040   0.137E-03
   1 F= -.60064184E+03 E0= -.60064184E+03  d E =-.222825E-35  mag=    32.0000
  in kB      -3.10927    -2.13942    -2.36077     0.19209     0.54646     0.11525
```

Gaps are followed on the k-mesh alone, whose points are in the calculated cell's reciprocal vectors, so the true one may be smaller.

The levels, in eV, are:

```
on the mesh  k = 0.0000 0.0000 0.0000  spin 1  highest filled -0.3016  lowest empty 4.2987
on the mesh  k = 0.3333 0.5000 0.0000  spin 2  highest filled -0.3933  lowest empty 1.7943
```

The gap is 1.7943 − (-0.3016) = 2.0959 eV.

### The pull across (0 0 1)

In Cartesian axes the pull is along (0.00, 0.00, 1.00). Each step adds a strain of 4% to the last cell.

Step 1:

```
point 1
DAV:  31    -0.600071991374E+03    0.39140E-06   -0.17235E-05 10632   0.132E-02
   1 F= -.60007199E+03 E0= -.60007199E+03  d E =-.361689E-22  mag=    32.0000
  in kB     -24.65255   -11.84473   -35.80820    -3.04642     1.86861    -1.57347
  largest force 1636.1 meV/Å
point 2
DAV:  18    -0.600565564850E+03   -0.17188E-05   -0.18650E-06  7680   0.753E-03
   1 F= -.60056556E+03 E0= -.60056556E+03  d E =-.101747E-38  mag=    32.0000
  in kB      -3.68550    -1.17001    -3.96352     0.16002     0.61429    -0.75226
  largest force 502.4 meV/Å
point 3
DAV:  12    -0.600574031120E+03   -0.22844E-06   -0.13618E-05 10888   0.167E-02
   1 F= -.60057403E+03 E0= -.60057403E+03  d E =-.990735E-35  mag=    32.0000
  in kB      -2.34012    -1.66019    -4.74264     0.45376     0.55647    -0.06068
  largest force 304.8 meV/Å
point 4
DAV:  31    -0.600574029537E+03    0.15894E-06   -0.69332E-06  8696   0.103E-02
   1 F= -.60057403E+03 E0= -.60057403E+03  d E =-.649865E-31  mag=    32.0000
  in kB      -2.30643    -1.63328    -4.66073     0.45473     0.55599    -0.05950
  largest force 302.1 meV/Å
point 5
DAV:  10    -0.600578561631E+03    0.11405E-05   -0.18432E-05 11104   0.152E-02
   1 F= -.60057856E+03 E0= -.60057856E+03  d E =-.127271E-32  mag=    32.0000
  in kB      -3.10216    -2.05491    -5.13917     0.22962     0.53258     0.08244
  largest force 53.0 meV/Å
point 6
DAV:  10    -0.600579985778E+03   -0.17577E-05   -0.23967E-05 11264   0.176E-02
   1 F= -.60057999E+03 E0= -.60057999E+03  d E =-.382062E-32  mag=    32.0000
  in kB      -3.39484    -2.24419    -5.21641     0.14885     0.57034     0.10958
  largest force 57.1 meV/Å
point 7
DAV:  10    -0.600580849371E+03   -0.16411E-05   -0.10338E-05  9240   0.129E-02
   1 F= -.60058085E+03 E0= -.60058085E+03  d E =-.295072E-32  mag=    32.0000
  in kB      -3.45282    -2.25824    -5.16259     0.16029     0.58847     0.09133
  largest force 50.4 meV/Å
point 8
DAV:  10    -0.600581863818E+03   -0.15719E-05   -0.10927E-05  9312   0.129E-02
   1 F= -.60058186E+03 E0= -.60058186E+03  d E =-.189624E-32  mag=    32.0000
  in kB      -3.29618    -2.19834    -5.00737     0.18700     0.62558     0.09145
  largest force 94.6 meV/Å
point 9
DAV:  10    -0.600582149531E+03   -0.10814E-05   -0.40410E-06  7080   0.935E-03
   1 F= -.60058215E+03 E0= -.60058215E+03  d E =-.815856E-32  mag=    32.0000
  in kB      -3.03306    -2.07768    -4.83914     0.21075     0.57251     0.13320
  largest force 41.1 meV/Å
point 10
DAV:  10    -0.600582886325E+03   -0.12462E-05   -0.31995E-06  6872   0.854E-03
   1 F= -.60058289E+03 E0= -.60058289E+03  d E =-.218839E-31  mag=    32.0000
  in kB      -2.90676    -2.00423    -4.80417     0.23311     0.52310     0.08902
  largest force 26.4 meV/Å
point 11
DAV:  10    -0.600582810338E+03   -0.27491E-05   -0.73113E-06  8280   0.118E-02
   1 F= -.60058281E+03 E0= -.60058281E+03  d E =-.401797E-32  mag=    32.0000
  in kB      -3.10970    -2.04265    -4.97882     0.23132     0.54552    -0.02539
  largest force 74.1 meV/Å
point 12
DAV:   8    -0.600583118332E+03   -0.60953E-06   -0.44167E-06  7536   0.145E-02
   1 F= -.60058312E+03 E0= -.60058312E+03  d E =-.221880E-31  mag=    32.0000
  in kB      -3.16608    -2.12467    -4.96653     0.20368     0.53432     0.06376
  largest force 20.9 meV/Å
point 13
DAV:  10    -0.600582816734E+03   -0.11600E-05   -0.93297E-06  8736   0.121E-02
   1 F= -.60058282E+03 E0= -.60058282E+03  d E =-.583085E-31  mag=    32.0000
  in kB      -3.13568    -2.08029    -4.85882     0.16625     0.53864     0.22907
  largest force 87.0 meV/Å
point 14
DAV:  32    -0.600583120235E+03   -0.13970E-05   -0.13596E-05 10408   0.127E-02
   1 F= -.60058312E+03 E0= -.60058312E+03  d E =-.468881E-37  mag=    32.0000
  in kB      -3.12090    -2.07987    -4.91068     0.20838     0.53684     0.06300
  largest force 20.2 meV/Å
point 15
DAV:   8    -0.600583095893E+03   -0.36635E-06   -0.58754E-06  8648   0.157E-02
   1 F= -.60058310E+03 E0= -.60058310E+03  d E =-.140350E-33  mag=    32.0000
  in kB      -3.08927    -2.09243    -4.87730     0.19415     0.53486     0.11109
  largest force 6.6 meV/Å
point 16
DAV:  15    -0.600568706774E+03    0.16749E-05   -0.22549E-05 11984   0.137E-02
   1 F= -.60056871E+03 E0= -.60056871E+03  d E =-.765892E-36  mag=    32.0000
  in kB      -2.58105    -2.11084    -4.47756     0.04420     0.65733     0.57981
  largest force 219.8 meV/Å
point 17
DAV:  31    -0.600583097821E+03    0.14736E-05   -0.76268E-06  8808   0.115E-02
   1 F= -.60058310E+03 E0= -.60058310E+03  d E =-.179407E-32  mag=    32.0000
  in kB      -3.06998    -2.07241    -4.85341     0.19378     0.53476     0.11106
  largest force 5.3 meV/Å
```

The last point's cell, positions and forces are:

```
  volume of cell :     1336.36
      direct lattice vectors                 reciprocal lattice vectors
     8.376176200 -0.004309200 -0.010894800     0.119422879  0.041670451  0.011703678
    -3.626319400 10.400523900 -0.028112100     0.000056050  0.096182194  0.005049665
    -1.223121700 -0.805009300 15.346783400     0.000084882  0.000205768  0.065177793

 POSITION                                       TOTAL-FORCE (eV/Angst)
 -----------------------------------------------------------------------------------
      2.54099      3.53244      0.21900        -0.001112      0.000730      0.000117
      6.72467      2.69977      1.80381         0.002734     -0.002584     -0.002878
      1.63991      3.18451     12.05205         0.001113      0.000298      0.000048
     -0.78349      1.88916     13.44648        -0.000830     -0.000276      0.000031
      4.66602      4.30359     14.86354         0.000390      0.000579      0.000698
      3.27187      0.84159      2.00850        -0.000683      0.000159      0.000492
      2.59068      0.27912     14.02999         0.000686      0.000143      0.001796
      3.93144      3.99409      2.84692         0.001482     -0.000438      0.001301
     -1.84784      2.12745     13.96633         0.000963      0.000216      0.000168
      2.60640      3.14533     12.77561        -0.001431     -0.000177     -0.000528
      1.58612      3.19108      0.87603         0.001395     -0.000514      0.000491
     -0.80796      2.49436      2.65421        -0.002801      0.002592      0.003209
      4.45269      4.89130      2.22835        -0.000762      0.000500     -0.001426
      3.56107      0.68420     14.62618        -0.000913     -0.000315     -0.002161
      0.21289      0.34110      0.24158        -0.000787     -0.001417     -0.000423
      2.38149      0.50101      2.75135         0.001419     -0.000020     -0.001000
      7.02494      0.58622      8.10677         0.000001      0.000085      0.000243
     -0.39246      4.21297      7.97967        -0.000060      0.000046      0.000315
      5.44853      2.95402      8.09698        -0.000322     -0.000075      0.000270
      4.25598     -0.00357      7.98345        -0.000169      0.000006      0.000383
      0.72413      8.73125      0.20800        -0.001063      0.000671      0.000208
      4.91880      7.90451      1.78814         0.003714     -0.003667     -0.000764
     -0.17320      8.38446     12.03711         0.000869      0.000363      0.000358
     -2.59346      7.08105     13.43245        -0.000657     -0.000012     -0.000038
      2.85363      9.50073     14.85040         0.000224      0.000497      0.000348
      1.45887      6.04124      1.99448        -0.000569      0.000239      0.000503
      0.78138      5.48070     14.01421         0.000613      0.000427      0.002274
      2.12002      9.19272      2.83343         0.001709     -0.000340      0.000983
     -3.65581      7.33273     13.95009         0.000751     -0.000034      0.000235
      0.79000      8.34747     12.76514        -0.001128     -0.000272     -0.000962
     -0.22918      8.38943      0.86705         0.001516     -0.000363      0.000284
     -2.62216      7.69101      2.64483        -0.003768      0.003637      0.001036
      2.64017     10.09005      2.21409        -0.000951      0.000386     -0.001155
      1.74808      5.88854     14.61451        -0.000688     -0.000662     -0.002686
     -1.59963      5.53769      0.22899        -0.001013     -0.001367     -0.000639
      0.56957      5.69975      2.73820         0.001252     -0.000083     -0.001043
      5.21161      5.78639      8.09277        -0.000003      0.000044      0.000277
     -2.20559      9.41346      7.96566        -0.000061      0.000069      0.000304
      3.63542      8.15441      8.08306        -0.000317     -0.000149      0.000244
      2.44262      5.19685      7.96954        -0.000156      0.000061      0.000405
      2.53148      0.37693      6.51418         0.000062     -0.000307      0.000371
     -0.93004      2.38525      6.68003         0.000231      0.000281     -0.000268
      1.07886      4.55748      9.66728        -0.000097     -0.000104     -0.000142
      3.99782      4.09734      6.66658        -0.000389      0.000076     -0.000206
      0.71823      5.57714      6.50010         0.000054     -0.000298      0.000423
     -2.74305      7.58553      6.66620         0.000245      0.000240     -0.000172
     -0.73408      9.75773      9.65315        -0.000119     -0.000098     -0.000149
      2.18486      9.29763      6.65230        -0.000373      0.000024     -0.000138
      5.37162      1.22599      8.74195         0.000003      0.000745     -0.002210
     -2.02738      4.48428      8.74686         0.000880      0.000246     -0.001325
      3.55836      6.42636      8.72797        -0.000022      0.000720     -0.002099
     -3.84048      9.68466      8.73294         0.000934      0.000289     -0.001401
     -1.58883      4.51655     11.07167        -0.000221     -0.000062      0.000340
      1.59472      3.05193      5.25693         0.000140     -0.000681      0.000715
      4.97825      1.47649      5.16710        -0.000242      0.000182      0.000611
     -3.69583     10.12465      5.15613        -0.000198      0.000253      0.000579
      5.00931      0.99424     11.06753        -0.000163     -0.000186      0.000313
      1.96413      2.03063      8.89394        -0.000249      0.000062      0.000381
     -3.40168      9.71726     11.05776        -0.000273     -0.000052      0.000432
     -0.21838      8.25223      5.24280         0.000078     -0.000615      0.000705
      3.16508      6.67681      5.15338        -0.000216      0.000138      0.000577
     -1.88280      4.92432      5.17023        -0.000284      0.000216      0.000564
      3.19563      6.19520     11.05357        -0.000193     -0.000161      0.000322
      0.15001      7.23057      8.87960        -0.000176      0.000111      0.000461
 -----------------------------------------------------------------------------------
    total drift:                                0.006741     -0.008445     -0.002944
```

The levels, in eV, are:

```
on the mesh  k = 0.0000 0.0000 0.0000  spin 1  highest filled -0.5416  lowest empty 4.0391
on the mesh  k = 0.3333 0.0000 0.0000  spin 2  highest filled -0.6073  lowest empty 1.5736
```

The gap is 1.5736 − (-0.5416) = 2.1152 eV.

Step 2:

```
point 1
DAV:  31    -0.599937822395E+03    0.27940E-05   -0.30925E-06  7776   0.915E-03
   1 F= -.59993782E+03 E0= -.59993782E+03  d E =-.615487E-13  mag=    32.0001
  in kB     -23.46383   -11.03416   -36.36596    -2.88509     1.60848    -2.06646
  largest force 1688.5 meV/Å
point 2
DAV:  17    -0.600435923173E+03   -0.17075E-05   -0.19204E-05 11624   0.132E-02
   1 F= -.60043592E+03 E0= -.60043592E+03  d E =-.947418E-33  mag=    32.0000
  in kB      -3.38507    -1.31945    -5.47934     0.15371     0.47613    -0.84885
  largest force 457.5 meV/Å
point 3
DAV:  11    -0.600439355671E+03    0.18141E-05   -0.29716E-05 11864   0.185E-02
   1 F= -.60043936E+03 E0= -.60043936E+03  d E =-.422071E-26  mag=    32.0000
  in kB      -2.64049    -1.54831    -6.36480     0.58100     0.67831    -0.25975
  largest force 478.8 meV/Å
point 4
DAV:  11    -0.600431114582E+03    0.82106E-06   -0.20274E-05 10696   0.172E-02
   1 F= -.60043111E+03 E0= -.60043111E+03  d E =-.256977E-15  mag=    32.0000
  in kB      -1.87789    -2.36872    -6.64317    -0.01973     0.33547     1.51274
  largest force 983.4 meV/Å
point 5
DAV:  11    -0.600336236106E+03   -0.15652E-05   -0.95712E-06  9784   0.103E-02
   1 F= -.60033624E+03 E0= -.60033624E+03  d E =-.452720E-30  mag=    32.0000
  in kB      -5.43129    -2.71372   -11.94459     0.03483     0.71716    -2.37741
  largest force 3539.7 meV/Å
point 6
DAV:  16    -0.600436844742E+03    0.95284E-06   -0.39694E-06  7768   0.970E-03
   1 F= -.60043684E+03 E0= -.60043684E+03  d E =-.213293E-22  mag=    32.0000
  in kB      -4.64922    -2.44699    -6.22177    -0.03579     0.61907    -0.40406
  largest force 644.1 meV/Å
point 7
DAV:   9    -0.600447968774E+03   -0.29556E-05   -0.27954E-05 12112   0.192E-02
   1 F= -.60044797E+03 E0= -.60044797E+03  d E =-.352944E-21  mag=    32.0000
  in kB      -3.15012    -2.05519    -6.25039     0.13932     0.52126     0.20185
  largest force 126.7 meV/Å
point 8
DAV:  31    -0.600447964810E+03    0.27321E-05   -0.13015E-05 10256   0.122E-02
   1 F= -.60044796E+03 E0= -.60044796E+03  d E =-.217535E-35  mag=    31.9999
  in kB      -3.09012    -1.99162    -6.15061     0.13629     0.52087     0.20147
  largest force 126.5 meV/Å
point 9
DAV:   9    -0.600448764657E+03    0.40178E-07   -0.25374E-05 10984   0.161E-02
   1 F= -.60044876E+03 E0= -.60044876E+03  d E =-.377333E-28  mag=    32.0000
  in kB      -3.08323    -2.11481    -6.47042     0.19534     0.53151     0.13930
  largest force 21.4 meV/Å
point 10
DAV:  11    -0.600448654290E+03    0.42675E-06   -0.15345E-05 11384   0.160E-02
   1 F= -.60044865E+03 E0= -.60044865E+03  d E =-.509376E-26  mag=    32.0000
  in kB      -2.83571    -1.98693    -6.72212     0.25890     0.54720     0.03763
  largest force 169.5 meV/Å
point 11
DAV:  10    -0.600449586634E+03   -0.27958E-05   -0.52424E-06  8288   0.109E-02
   1 F= -.60044959E+03 E0= -.60044959E+03  d E =-.275900E-25  mag=    32.0000
  in kB      -3.00291    -2.08946    -6.49903     0.22569     0.54430     0.09228
  largest force 65.3 meV/Å
point 12
DAV:  10    -0.600449914798E+03   -0.80004E-06   -0.27074E-06  6624   0.845E-03
   1 F= -.60044991E+03 E0= -.60044991E+03  d E =-.441020E-24  mag=    32.0000
  in kB      -3.05865    -2.05161    -6.38267     0.19018     0.53381     0.11800
  largest force 9.9 meV/Å
```

The last point's cell, positions and forces are:

```
  volume of cell :     1385.21
      direct lattice vectors                 reciprocal lattice vectors
     8.363472600 -0.008694620 -0.032634515     0.119656810  0.041854503  0.011722121
    -3.626271914 10.384087258 -0.060798276     0.000120612  0.096373957  0.005233809
    -1.261436081 -0.865541889 15.966926057     0.000245024  0.000452515  0.062673350

 POSITION                                       TOTAL-FORCE (eV/Angst)
 -----------------------------------------------------------------------------------
      2.53741      3.55248      0.24725        -0.001133      0.000803      0.004121
      6.76667      2.65710      1.90877        -0.003576      0.004461     -0.001606
      1.59246      3.16236     12.38061         0.008112     -0.000275      0.004682
     -0.79640      1.82824     13.94959        -0.003232      0.000553      0.006762
      4.54361      4.20147     15.49245         0.001032     -0.000569      0.001643
      3.24865      0.84006      2.14786        -0.000298      0.000375      0.000537
      2.49682      0.21959     14.50101         0.000419      0.000087      0.006758
      3.90013      3.95725      3.01162        -0.000109      0.002300     -0.002795
     -1.87562      2.07422     14.43441         0.004559     -0.000436     -0.006287
      2.50646      3.10789     13.16836        -0.008409      0.000319     -0.003330
      1.56120      3.20140      0.86700         0.001239     -0.000842     -0.003212
     -0.81117      2.50624      2.84558         0.005245     -0.004896      0.004201
      4.45463      4.83102      2.38812         0.000511     -0.002966      0.003669
      3.45846      0.63256     15.10593        -0.000983     -0.001000     -0.006360
      0.14933      0.32860      0.28020        -0.001370     -0.000217     -0.001676
      2.35961      0.50317      2.89403         0.001478     -0.000539     -0.000280
      7.01265      0.54988      8.39819         0.000471     -0.000374      0.001350
     -0.39882      4.17036      8.27538         0.000581      0.000181      0.001463
      5.43057      2.91105      8.38330         0.000472     -0.000386      0.001316
      4.24557     -0.04064      8.28557        -0.000068     -0.000983      0.000850
      0.72272      8.74312      0.21338        -0.001166      0.001054      0.004892
      4.94975      7.87148      1.94314         0.001462      0.001611     -0.003383
     -0.22006      8.35509     12.35079         0.008428     -0.000097      0.005266
     -2.60833      7.01700     13.91599        -0.003089      0.000724      0.006516
      2.73184      9.39012     15.47469         0.000626      0.000199      0.002566
      1.43854      6.03601      2.11599         0.000369     -0.000020      0.000522
      0.68513      5.41023     14.46711         0.000082      0.000157      0.007059
      2.07993      9.15313      2.98477         0.000131      0.003076     -0.003257
     -3.68554      7.27464     14.39919         0.004051     -0.000348     -0.006142
      0.69249      8.30190     13.14032        -0.008592      0.000213     -0.003881
     -0.25206      8.39195      0.83533         0.001117     -0.000993     -0.003763
     -2.58921      7.66402      2.83231         0.000920     -0.002238      0.005497
      2.63064     10.02823      2.35978        -0.000016     -0.003393      0.004287
      1.64454      5.82383     15.07508        -0.000668     -0.000519     -0.006408
     -1.66838      5.52336      0.24184        -0.002385      0.000791     -0.000996
      0.55012      5.69933      2.86300         0.000951     -0.000005     -0.000266
      5.19939      5.74191      8.36777         0.000368     -0.000182      0.001384
     -2.21204      9.36248      8.24463         0.000787      0.000014      0.001414
      3.61735      8.10309      8.35265         0.000582     -0.000464      0.001274
      2.43222      5.15144      8.25507         0.000057     -0.000565      0.000806
      2.51909      0.33727      6.81961        -0.000977      0.000791     -0.001771
     -0.94162      2.34300      6.97867        -0.001112      0.000289     -0.002161
      1.07465      4.52003      9.96072        -0.001181      0.000003     -0.001233
      3.98178      4.04977      6.94826        -0.000571      0.000155     -0.001530
      0.70602      5.52933      6.78930        -0.001345      0.001292     -0.001410
     -2.75484      7.53482      6.94776        -0.000498      0.000337     -0.001975
     -0.73843      9.71209      9.93011        -0.000712      0.000199     -0.001824
      2.16907      9.24228      6.91773        -0.000939      0.000291     -0.002120
      5.36240      1.18827      9.04204         0.001004      0.001659     -0.004075
     -2.02954      4.44536      9.04942         0.000683     -0.000046     -0.003290
      3.54919      6.38029      9.01136         0.000741      0.001734     -0.002593
     -3.84263      9.63723      9.01893         0.000401      0.000806     -0.003363
     -1.58663      4.48305     11.37360         0.000112     -0.001141      0.000157
      1.57909      3.00174      5.54756        -0.000317      0.000034     -0.000693
      4.95518      1.42415      5.44726        -0.000435      0.000205     -0.000203
     -3.70674     10.06304      5.42527        -0.000372      0.000050     -0.000052
      5.01127      0.96131     11.37095         0.000323     -0.000140      0.000816
      1.96177      1.99526      9.20062        -0.001171     -0.000564      0.000292
     -3.39950      9.67566     11.34303        -0.000001     -0.001153      0.000165
     -0.23297      8.19376      5.51843        -0.000446     -0.000147     -0.000011
      3.14266      6.61546      5.41616        -0.000908      0.000226      0.000717
     -1.89352      4.87123      5.45673        -0.000482      0.000860     -0.000285
      3.19808      6.15353     11.34031         0.000307     -0.000246      0.001412
      0.14780      7.18677      9.17124        -0.001061     -0.000103     -0.000158
 -----------------------------------------------------------------------------------
    total drift:                               -0.010214     -0.018751      0.021017
```

The levels, in eV, are:

```
on the mesh  k = 0.0000 0.0000 0.0000  spin 1  highest filled -0.7779  lowest empty 3.7857
on the mesh  k = 0.3333 0.0000 0.0000  spin 2  highest filled -0.8518  lowest empty 1.3408
```

The gap is 1.3408 − (-0.7779) = 2.1187 eV.

Step 3:

```
point 1
DAV:  32    -0.599734252652E+03    0.45994E-06   -0.17933E-06  7680   0.715E-03
   1 F= -.59973425E+03 E0= -.59973425E+03  d E =-.288276E-40  mag=    32.0002
  in kB     -22.35952   -10.44942   -36.91361    -2.79922     1.54617    -2.68698
  largest force 1908.0 meV/Å
point 2
DAV:  17    -0.600257920962E+03    0.42062E-06   -0.31719E-05 12472   0.172E-02
   1 F= -.60025792E+03 E0= -.60025792E+03  d E =-.118395E-24  mag=    32.0000
  in kB      -3.06570    -1.31288    -5.38962     0.09442     0.40571    -0.37152
  largest force 270.1 meV/Å
point 3
DAV:  14    -0.600265814600E+03    0.23040E-05   -0.23774E-06  7832   0.928E-03
   1 F= -.60026581E+03 E0= -.60026581E+03  d E =-.624080E-18  mag=    32.0000
  in kB      -2.50874    -1.80786    -7.10152     0.15295     0.44117     0.31036
  largest force 177.1 meV/Å
point 4
DAV:  32    -0.600265817684E+03    0.25742E-05   -0.41755E-06  8128   0.113E-02
   1 F= -.60026582E+03 E0= -.60026582E+03  d E =-.626643E-22  mag=    32.0002
  in kB      -2.50644    -1.80496    -7.07937     0.15206     0.44222     0.30966
  largest force 178.8 meV/Å
point 5
DAV:  10    -0.600270509442E+03    0.84455E-06   -0.19683E-05 11544   0.150E-02
   1 F= -.60027051E+03 E0= -.60027051E+03  d E =-.343945E-18  mag=    32.0000
  in kB      -2.96330    -1.88764    -6.92692     0.19410     0.50576     0.10356
  largest force 28.2 meV/Å
point 6
DAV:  15    -0.600265620667E+03    0.48194E-06   -0.42980E-06  8528   0.100E-02
   1 F= -.60026562E+03 E0= -.60026562E+03  d E =-.127070E-16  mag=    32.0000
  in kB      -3.80453    -2.07058    -6.83906     0.23350     0.60147    -0.35651
  largest force 253.8 meV/Å
point 7
DAV:  11    -0.600272472337E+03    0.24979E-05   -0.29851E-05 12672   0.198E-02
   1 F= -.60027247E+03 E0= -.60027247E+03  d E =-.716239E-15  mag=    32.0000
  in kB      -3.09300    -1.97393    -6.92141     0.20751     0.51804     0.03147
  largest force 48.2 meV/Å
point 8
DAV:  12    -0.600274892617E+03   -0.29426E-05   -0.27928E-06  6704   0.102E-02
   1 F= -.60027489E+03 E0= -.60027489E+03  d E =-.197211E-14  mag=    32.0000
  in kB      -3.38863    -2.11718    -6.89657     0.20649     0.52353    -0.12530
  largest force 142.5 meV/Å
point 9
DAV:  33    -0.600274897220E+03   -0.25317E-05   -0.11582E-05 10096   0.972E-03
   1 F= -.60027490E+03 E0= -.60027490E+03  d E =-.234746E-27  mag=    32.0001
  in kB      -3.45164    -2.19319    -6.97861     0.21001     0.52350    -0.12641
  largest force 142.9 meV/Å
point 10
DAV:  13    -0.600276113368E+03   -0.41936E-06   -0.10128E-06  7168   0.564E-03
   1 F= -.60027611E+03 E0= -.60027611E+03  d E =-.124422E-21  mag=    32.0000
  in kB      -2.93698    -1.97052    -6.69421     0.19932     0.50313     0.10186
  largest force 20.5 meV/Å
point 11
DAV:   9    -0.600276997345E+03   -0.24424E-05   -0.19257E-05 10744   0.137E-02
   1 F= -.60027700E+03 E0= -.60027700E+03  d E =-.843428E-19  mag=    32.0000
  in kB      -2.87438    -1.92783    -6.55926     0.19372     0.51475     0.16663
  largest force 29.7 meV/Å
point 12
DAV:  32    -0.600277001750E+03   -0.84068E-06   -0.11924E-05  9944   0.119E-02
   1 F= -.60027700E+03 E0= -.60027700E+03  d E =-.902963E-22  mag=    32.0000
  in kB      -2.87081    -1.93181    -6.55799     0.19094     0.50405     0.16577
  largest force 27.8 meV/Å
point 13
DAV:  10    -0.600277023432E+03   -0.43247E-06   -0.16711E-06  7496   0.679E-03
   1 F= -.60027702E+03 E0= -.60027702E+03  d E =-.121556E-19  mag=    32.0000
  in kB      -2.93877    -1.95554    -6.56208     0.20100     0.51101     0.12582
  largest force 9.3 meV/Å
```

The last point's cell, positions and forces are:

```
  volume of cell :     1437.99
      direct lattice vectors                 reciprocal lattice vectors
     8.359090250 -0.009609757 -0.074513295     0.119787065  0.042016539  0.012173899
    -3.625553566 10.372437618 -0.124817138     0.000162413  0.096535555  0.005769963
    -1.341329636 -0.991048735 16.618700895     0.000538309  0.000913434  0.060271095

 POSITION                                       TOTAL-FORCE (eV/Angst)
 -----------------------------------------------------------------------------------
      2.49879      3.53285      0.30392         0.000784      0.002251      0.003066
      6.78592      2.64365      2.01855        -0.000848      0.002616      0.003380
      1.54752      3.12130     12.68185         0.005670      0.003635     -0.004338
     -0.78489      1.71796     14.39714         0.002641      0.001083      0.005863
      4.40705      4.03732     16.10889        -0.001524     -0.004496      0.005408
      3.17815      0.77867      2.39425        -0.001268      0.002429      0.000334
      2.37201      0.13149     14.92515        -0.003324     -0.001708      0.007162
      3.84733      3.90524      3.14622         0.000459      0.000325     -0.000163
     -1.87370      1.96670     14.85848        -0.001282      0.000485     -0.002538
      2.42742      3.05848     13.50666        -0.006780     -0.003547      0.005341
      1.50893      3.17457      0.89732        -0.000193     -0.002136     -0.001490
     -0.79804      2.45887      2.99951         0.001047     -0.002760     -0.001387
      4.43062      4.77400      2.54233        -0.000511     -0.000238      0.003267
      3.33858      0.55254     15.51631         0.002463      0.001941     -0.006323
      0.12218      0.31282      0.34073         0.001388      0.002641     -0.001777
      2.29345      0.44091      3.14516         0.001247     -0.003819      0.000524
      6.98206      0.48738      8.68709         0.000392     -0.000040      0.000401
     -0.42863      4.10185      8.57092         0.000904      0.000283      0.000631
      5.39761      2.84446      8.66281        -0.000438     -0.000392      0.000166
      4.21515     -0.10472      8.59187        -0.000668     -0.000546      0.000361
      0.68107      8.71834      0.23676         0.000754      0.002672      0.003314
      4.97695      7.84537      2.03283        -0.001076      0.003887      0.003325
     -0.26457      8.30765     12.61832         0.004235      0.003519     -0.004262
     -2.61198      6.92575     14.33407         0.002780      0.001186      0.004821
      2.60978      9.21960     16.10794        -0.002153     -0.003120      0.003537
      1.37362      5.96979      2.33243        -0.001114      0.002147     -0.000124
      0.55374      5.31413     14.86099        -0.003404     -0.001758      0.007401
      2.02298      9.09529      3.08848         0.000357      0.000450     -0.000559
     -3.69804      7.18707     14.79494        -0.001605      0.000033     -0.002377
      0.61045      8.24440     13.44823        -0.005355     -0.003303      0.005453
     -0.30616      8.35637      0.83231        -0.000172     -0.002481     -0.001782
     -2.55966      7.61430      2.95918         0.001997     -0.004327     -0.001733
      2.60463      9.96436      2.48347        -0.000415     -0.000440      0.002565
      1.51739      5.73865     15.45441         0.002576      0.002074     -0.006588
     -1.71074      5.50964      0.21847         0.001067      0.003837     -0.003002
      0.48467      5.63499      3.07963         0.001206     -0.003573      0.000895
      5.16905      5.67351      8.62521         0.000514     -0.000102      0.000226
     -2.24132      9.28822      8.50811         0.000824      0.000270      0.000601
      3.58485      8.03068      8.60037        -0.000463     -0.000591     -0.000055
      2.40214      5.08163      8.52976        -0.000679     -0.000700      0.000399
      2.48195      0.26214      7.13033        -0.000190     -0.000103     -0.000306
     -0.97900      2.26675      7.28897         0.000574      0.000643     -0.001262
      1.05292      4.46364     10.24606         0.000058     -0.000174     -0.001778
      3.94492      3.97142      7.22287        -0.001012      0.000325     -0.002354
      0.66914      5.44846      7.06834        -0.000097     -0.000185     -0.000382
     -2.79158      7.45252      7.22680         0.000670      0.000932     -0.002063
     -0.75961      9.64997     10.18326         0.000147     -0.000239     -0.001891
      2.13262      9.15780      7.16012        -0.000932      0.000338     -0.002082
      5.33519      1.12796      9.33710        -0.000281     -0.001595     -0.003003
     -2.05364      4.38310      9.35493        -0.000017      0.002661     -0.003539
      3.52223      6.31426      9.27499        -0.000172     -0.001698     -0.003625
     -3.86629      9.56938      9.29218         0.000164      0.003061     -0.003212
     -1.59872      4.43768     11.67602         0.000669     -0.000677     -0.000201
      1.53673      2.91343      5.84017        -0.000998      0.002335     -0.000497
      4.90933      1.33674      5.73304         0.000508     -0.001283     -0.000217
     -3.74969      9.96512      5.68616         0.000497     -0.001088     -0.000290
      4.99799      0.91385     11.66986         0.000304     -0.000088     -0.000435
      1.93841      1.93606      9.50458        -0.000405     -0.000251     -0.000251
     -3.41113      9.62432     11.61315         0.000516     -0.000990     -0.000226
     -0.27485      8.09925      5.77948        -0.001187      0.003230     -0.000967
      3.09699      6.52218      5.67049         0.000809     -0.001244     -0.000132
     -1.93692      4.77964      5.74944         0.000368     -0.001303     -0.000281
      3.18473      6.10041     11.60773         0.000303     -0.000018     -0.000466
      0.12493      7.12189      9.44294        -0.000330     -0.000281     -0.000481
 -----------------------------------------------------------------------------------
    total drift:                               -0.004801     -0.024771      0.024083
```

The levels, in eV, are:

```
on the mesh  k = 0.0000 0.0000 0.0000  spin 1  highest filled -1.0115  lowest empty 3.5391
on the mesh  k = 0.3333 0.0000 0.0000  spin 2  highest filled -1.0904  lowest empty 1.0962
```

The gap is 1.0962 − (-1.0115) = 2.1077 eV.

Step 4:

```
point 1
DAV:  32    -0.599552895109E+03    0.63641E-06   -0.19668E-06  7680   0.988E-03
   1 F= -.59955290E+03 E0= -.59955290E+03  d E =-.178178E-38  mag=    32.0000
  in kB     -21.17130    -9.92385   -35.71822    -2.52087     1.53715    -2.75132
  largest force 1919.8 meV/Å
point 2
DAV:  17    -0.600075702392E+03    0.16002E-05   -0.28310E-06  7768   0.849E-03
   1 F= -.60007570E+03 E0= -.60007570E+03  d E =-.229578E-19  mag=    32.0000
  in kB      -2.99841    -1.32702    -5.78702     0.12320     0.42191    -0.36727
  largest force 358.6 meV/Å
point 3
DAV:  12    -0.600083257565E+03    0.56208E-06   -0.13278E-05  9952   0.156E-02
   1 F= -.60008326E+03 E0= -.60008326E+03  d E =-.294532E-12  mag=    32.0000
  in kB      -2.79896    -1.59479    -7.10306     0.21233     0.38706    -0.18408
  largest force 304.4 meV/Å
point 4
DAV:  31    -0.600083286721E+03   -0.15800E-05   -0.12533E-05 10248   0.137E-02
   1 F= -.60008329E+03 E0= -.60008329E+03  d E =-.331290E-13  mag=    31.9998
  in kB      -2.78364    -1.59151    -7.06892     0.21277     0.38599    -0.18646
  largest force 301.9 meV/Å
point 5
DAV:  12    -0.600087379189E+03   -0.11982E-05   -0.24283E-06  7664   0.902E-03
   1 F= -.60008738E+03 E0= -.60008738E+03  d E =-.102756E-40  mag=    32.0000
  in kB      -2.98174    -1.88868    -7.04798     0.20261     0.41812     0.01008
  largest force 69.1 meV/Å
point 6
DAV:  12    -0.600087163076E+03   -0.76891E-06   -0.21249E-06  7184   0.875E-03
   1 F= -.60008716E+03 E0= -.60008716E+03  d E =-.436284E-37  mag=    32.0000
  in kB      -3.13065    -2.03067    -7.07022     0.17233     0.46310     0.04271
  largest force 29.3 meV/Å
point 7
DAV:  13    -0.600083153823E+03    0.20813E-05   -0.52017E-06  8648   0.109E-02
   1 F= -.60008315E+03 E0= -.60008315E+03  d E =-.511596E-38  mag=    32.0000
  in kB      -3.77111    -2.24704    -7.39805     0.14741     0.61631    -0.37483
  largest force 332.5 meV/Å
point 8
DAV:  31    -0.600083155872E+03    0.23985E-05   -0.64770E-06  8880   0.152E-02
   1 F= -.60008316E+03 E0= -.60008316E+03  d E =-.216893E-22  mag=    31.9998
  in kB      -3.75865    -2.23210    -7.36728     0.14539     0.61644    -0.37485
  largest force 331.5 meV/Å
point 9
DAV:  30    -0.600085712274E+03    0.53916E-06   -0.22333E-05 12585   0.170E-02
   1 F= -.60008571E+03 E0= -.60008571E+03  d E =-.930063E-22  mag=    31.9998
  in kB      -2.95145    -1.94243    -6.68152     0.18388     0.50333     0.06846
  largest force 29.0 meV/Å
point 10
DAV:  11    -0.600086108484E+03   -0.15953E-05   -0.19880E-06  7755   0.659E-03
   1 F= -.60008611E+03 E0= -.60008611E+03  d E =-.866922E-14  mag=    32.0000
  in kB      -2.90105    -1.94791    -6.67257     0.20310     0.51197     0.11521
  largest force 14.1 meV/Å
point 11
DAV:   8    -0.600086492544E+03   -0.35056E-06   -0.89483E-06  9810   0.168E-02
   1 F= -.60008649E+03 E0= -.60008649E+03  d E =-.960099E-12  mag=    32.0000
  in kB      -2.93429    -1.95415    -6.70778     0.21890     0.52163     0.16198
  largest force 17.9 meV/Å
point 12
DAV:  11    -0.600087216358E+03   -0.12819E-05   -0.31770E-05 13920   0.224E-02
   1 F= -.60008722E+03 E0= -.60008722E+03  d E =-.524714E-11  mag=    32.0000
  in kB      -3.71701    -1.85313    -6.90778    -0.07877     0.64443     0.39703
  largest force 333.1 meV/Å
point 13
DAV:  13    -0.600089832300E+03   -0.14173E-05   -0.62472E-07  6645   0.417E-03
   1 F= -.60008983E+03 E0= -.60008983E+03  d E =-.423835E-38  mag=    32.0000
  in kB      -3.05262    -1.91618    -6.59115     0.17568     0.52590     0.19276
  largest force 30.5 meV/Å
point 14
DAV:  13    -0.600090485677E+03   -0.25084E-05   -0.19347E-06  7305   0.702E-03
   1 F= -.60009049E+03 E0= -.60009049E+03  d E =-.197974E-38  mag=    32.0000
  in kB      -3.04596    -1.98782    -6.36886     0.18987     0.51603     0.06124
  largest force 43.3 meV/Å
point 15
DAV:  14    -0.600093325154E+03    0.14312E-05   -0.16357E-06  7035   0.656E-03
   1 F= -.60009333E+03 E0= -.60009333E+03  d E =-.256697E-37  mag=    32.0000
  in kB      -3.14223    -2.05868    -6.43675     0.17143     0.54881     0.04131
  largest force 60.3 meV/Å
point 16
DAV:  14    -0.600092402386E+03    0.12903E-05   -0.49264E-06  8445   0.814E-03
   1 F= -.60009240E+03 E0= -.60009240E+03  d E =-.311402E-36  mag=    32.0000
  in kB      -3.42972    -2.19565    -6.75274     0.03459     0.70544     0.13380
  largest force 160.8 meV/Å
point 17
DAV:  10    -0.600100661260E+03   -0.25350E-05   -0.15792E-05 11985   0.150E-02
   1 F= -.60010066E+03 E0= -.60010066E+03  d E =-.345660E-34  mag=    32.0000
  in kB      -3.25019    -1.99018    -6.42295     0.09307     0.60498     0.19043
  largest force 75.9 meV/Å
point 18
DAV:  15    -0.600095713410E+03    0.27160E-05   -0.13803E-06  6825   0.621E-03
   1 F= -.60009571E+03 E0= -.60009571E+03  d E =-.592645E-35  mag=    32.0000
  in kB      -2.51377    -1.50303    -5.54145     0.31294     0.33274     0.23897
  largest force 240.0 meV/Å
point 19
DAV:  13    -0.600105121601E+03   -0.59012E-06   -0.17378E-06  7035   0.644E-03
   1 F= -.60010512E+03 E0= -.60010512E+03  d E =-.386064E-32  mag=    32.0000
  in kB      -3.33161    -1.91590    -6.04419     0.11085     0.58538     0.21929
  largest force 96.6 meV/Å
point 20
DAV:  32    -0.600105138560E+03    0.10232E-05   -0.27586E-06  7800   0.918E-03
   1 F= -.60010514E+03 E0= -.60010514E+03  d E =-.760983E-19  mag=    32.0001
  in kB      -3.35664    -1.94016    -6.06521     0.11218     0.58214     0.21795
  largest force 96.3 meV/Å
point 21
DAV:  13    -0.600108031377E+03   -0.84964E-06   -0.17367E-06  7350   0.698E-03
   1 F= -.60010803E+03 E0= -.60010803E+03  d E =-.138176E-38  mag=    32.0000
  in kB      -2.91757    -1.91181    -6.03193     0.18649     0.55683     0.13418
  largest force 34.1 meV/Å
point 22
DAV:  11    -0.600108796953E+03   -0.95175E-06   -0.25136E-06  7905   0.710E-03
   1 F= -.60010880E+03 E0= -.60010880E+03  d E =-.612096E-36  mag=    32.0000
  in kB      -2.83122    -1.91040    -6.00224     0.20525     0.52856     0.11822
  largest force 21.1 meV/Å
```

The last point's cell, positions and forces are:

```
  volume of cell :     1492.85
      direct lattice vectors                 reciprocal lattice vectors
     8.358040773 -0.012216779 -0.113797844     0.119886727  0.042436969  0.013178703
    -3.630639773 10.364179881 -0.345926317     0.000246574  0.096830040  0.007714741
    -1.416272103 -1.375877711 17.314321630     0.000792878  0.002213503  0.057996407

 POSITION                                       TOTAL-FORCE (eV/Angst)
 -----------------------------------------------------------------------------------
      2.46716      3.63220      0.19885         0.011789      0.009657     -0.006192
      6.87756      2.52208      2.19781        -0.010262      0.003561     -0.008231
      1.45774      3.03467     12.95894        -0.003363      0.003153     -0.000019
     -0.86460      1.32509     14.95652         0.005175      0.003935     -0.004078
      5.86376      4.70486     -0.14808        -0.009731     -0.010677      0.002667
      3.01241      0.63056      2.51598        -0.000062      0.003268     -0.003006
      2.17423     -0.20822     15.58885        -0.003020     -0.000155     -0.000547
      3.70383      3.73381      3.26904         0.002335      0.004933     -0.004756
     -1.97423      1.46765     15.41306        -0.004034     -0.006473      0.003732
      2.27703      2.85395     13.82723         0.003986     -0.003640      0.001585
      1.45742      3.16234      0.66745        -0.011345     -0.008549      0.007215
     -0.61934      2.19583      3.08856         0.011399     -0.005236      0.008076
      4.33573      4.58075      2.68297        -0.002496     -0.004612      0.020476
      3.17543      0.22088     16.11271         0.002652     -0.001403      0.001013
      0.13491      0.20105      0.35789         0.007054      0.007228      0.007190
      2.22336      0.19611      3.32163        -0.000092     -0.004812      0.004430
      6.96510      0.33406      8.94197         0.000641     -0.000999     -0.001574
     -0.45037      3.94207      8.77752         0.001204     -0.001609     -0.001565
      5.37388      2.68821      8.87841        -0.000559     -0.000636     -0.002998
      4.19670     -0.26347      8.87241        -0.000467      0.000229     -0.000446
      0.63438      8.82688      0.02435         0.008802      0.007181     -0.002036
      5.06833      7.71438      2.13840         0.000035      0.001889     -0.000277
     -0.33520      8.22490     12.78765         0.002336      0.002502      0.002183
     -2.60322      6.69111     14.66811         0.005889      0.005980      0.000033
      2.50350      8.63090     16.68999        -0.006200     -0.005426     -0.002721
      1.20977      5.81098      2.35078        -0.003734      0.002144     -0.003610
      0.38362      5.01293     15.39830        -0.002197      0.001023     -0.000253
      1.88854      8.92767      3.11980        -0.004770     -0.005094     -0.000026
     -3.72443      6.87783     15.07791        -0.002390      0.001158     -0.000417
      0.48229      8.05246     13.65942        -0.002403     -0.001697     -0.002423
     -0.36990      8.34310      0.49076        -0.007969     -0.006396      0.003903
     -2.44565      7.37348      3.04146        -0.000460     -0.002045      0.002768
      2.52232      9.76401      2.52108         0.005214      0.004047     -0.001790
      1.37929      5.44995     15.92602         0.001720     -0.000314      0.000991
     -1.57158      5.29618      0.48797         0.009881      0.008450      0.006841
      0.42596      5.38336      3.16522         0.005061     -0.003814      0.005414
      5.14727      5.51516      8.77078         0.000502     -0.000902     -0.003965
     -2.26394      9.12505      8.60512         0.001023     -0.001739     -0.002085
      3.55904      7.87094      8.70560         0.001637      0.000139     -0.000596
      2.37888      4.92001      8.69866         0.000089      0.000037     -0.001240
      2.45574      0.07342      7.41596         0.000671     -0.000060      0.001025
     -1.00718      2.08033      7.53956         0.000093     -0.000622      0.000757
      1.03983      4.33881     10.43845        -0.000186      0.000365      0.000075
      3.91817      3.78172      7.41251         0.000916      0.000161      0.002828
      0.63949      5.25550      7.24179         0.000797      0.000123      0.001738
     -2.82068      7.26127      7.37046        -0.000407     -0.000344      0.000327
      2.85788     -0.84274     10.61246         0.000223     -0.000455     -0.000125
      2.10466      8.96384      7.23835         0.000768     -0.000725      0.004060
      5.31922      0.98582      9.58492        -0.002923      0.002727      0.000486
     -2.07104      4.24264      9.56383        -0.001865     -0.000810     -0.013201
      3.50135      6.16866      9.41239         0.000319      0.000120     -0.004107
     -3.88482      9.42548      9.39017        -0.004757      0.000335     -0.007314
     -1.60425      4.34932     11.88034        -0.000050      0.000323     -0.000932
      1.50365      2.69083      6.07340         0.000780     -0.000144     -0.001795
      4.87342      1.11618      5.98107        -0.000026      0.002119     -0.002084
     -3.78456      9.73533      5.77324        -0.001117      0.000519     -0.001013
      5.00730      0.80372     11.92582        -0.001716      0.001399     -0.001401
      1.93163      1.79839      9.76554        -0.000738     -0.000722     -0.000957
      0.21325     -0.83500     12.05329         0.000562     -0.000507      0.001141
     -0.30985      7.87273      5.90368         0.001771     -0.000171     -0.000937
      3.06037      6.29810      5.80728        -0.000990      0.000532      0.001566
     -1.97019      4.55269      5.94498        -0.002522      0.000274     -0.001453
      3.18611      5.98691     11.75257        -0.002007      0.000713     -0.001111
      0.11033      6.97845      9.59268        -0.000466      0.000560     -0.001239
 -----------------------------------------------------------------------------------
    total drift:                               -0.013596     -0.009137     -0.072702
```

The levels, in eV, are:

```
on the mesh  k = 0.0000 0.0000 0.0000  spin 1  highest filled -1.2433  lowest empty 3.2983
on the mesh  k = 0.3333 0.0000 0.0000  spin 2  highest filled -1.3286  lowest empty 0.9191
```

The gap is 0.9191 − (-1.2433) = 2.1624 eV.

The table follows the longest of each kind of bond that the unstrained crystal has, which are the contacts within 1.2 times an atom's nearest distance and under 1 Å longer than the sum of the covalent radii, or else under 1.1 times that sum, counting only a cation's distances to anions. Together, the steps are:

| strain (%) | stress (GPa) | energy (meV/atom) | volume (Å³/atom) | space group | gap on the mesh (eV) | cell's moment (μB) | largest atom's moment (μB) | longest Ca–O (Å) | longest Ga–O (Å) |
| --- | --- | --- | --- | --- | --- | --- | --- | --- | --- |
| 0.00 | 0.027 | 0.00 | 20.179 | P1 | 2.096 | 32.00 | 0.61 | 2.521 | 1.884 |
| 4.00 | 0.284 | 0.92 | 20.881 | P1 | 2.115 | 32.00 | 0.61 | 2.522 | 1.883 |
| 8.16 | 0.444 | 3.00 | 21.644 | P1 | 2.119 | 32.00 | 0.60 | 2.523 | 1.883 |
| 12.50 | 0.469 | 5.70 | 22.469 | P1 | 2.108 | 32.00 | 0.60 | 2.525 | 1.883 |
| 17.06 | 0.420 | 8.33 | 23.326 | P1 | 2.162 | 32.00 | 0.60 | 2.530 | 1.884 |

In the relaxed steps the other five stresses stay within 0.009 GPa of the unstrained cell's. The first step's rise in stress over its strain is 6.4 GPa, where the elastic tensor, calculated separately, gives 8.3 for a very small one. The work of a step is the mean of stress times volume at its two ends, times its logarithmic strain, summed over the components. Up to step 3 that comes to 5.3 meV per atom, against a rise in energy of 5.7.

The highest stress is 0.47 GPa, at step 3, so the peak lies at a strain between 8.2 and 17.1%. If the curve bends downwards, no step rises by more than the one before it, so the peak is at most 2 × 0.444 − 0.284 = 0.60 GPa. The strength is then 0.47 to 0.60 GPa. At step 4 the bond that has stretched most in proportion, which need not be the longest, is Ca–O, from 2.52 Å at rest to 2.53.

### The shear on (0 0 −1) along [1 0 0]

In Cartesian axes the plane's normal is (0.00, 0.00, -1.00), and the side that it faces slides along (1.00, 0.00, 0.00). Each step adds a strain of 5.3% to the last cell.

Step 1:

```
point 1
DAV:  31    -0.599926558303E+03   -0.25985E-05   -0.58348E-06  8168   0.121E-02
   1 F= -.59992656E+03 E0= -.59992656E+03  d E =-.892105E-23  mag=    31.9999
  in kB       1.02201    -2.16507     3.37226     0.97487     5.49104    33.33503
  largest force 2672.9 meV/Å
point 2
DAV:  17    -0.600549776405E+03    0.95424E-06   -0.61022E-06  8648   0.106E-02
   1 F= -.60054978E+03 E0= -.60054978E+03  d E =-.198398E-31  mag=    32.0000
  in kB      -0.59359    -1.60935     0.16649     0.65504     1.08518     6.38775
  largest force 444.5 meV/Å
point 3
DAV:  11    -0.600571648699E+03    0.31940E-05   -0.23663E-05 13040   0.185E-02
   1 F= -.60057165E+03 E0= -.60057165E+03  d E =-.943024E-34  mag=    32.0000
  in kB      -2.83094    -2.02315    -1.73279     0.15967     0.69144     3.55155
  largest force 55.4 meV/Å
point 4
DAV:  12    -0.600575353248E+03    0.11730E-05   -0.10974E-05  9464   0.155E-02
   1 F= -.60057535E+03 E0= -.60057535E+03  d E =-.805040E-32  mag=    32.0000
  in kB      -4.22814    -2.25540    -2.83614     0.26054     0.53766     2.76397
  largest force 150.2 meV/Å
point 5
DAV:  31    -0.600575344141E+03    0.27179E-06   -0.59426E-06  8464   0.111E-02
   1 F= -.60057534E+03 E0= -.60057534E+03  d E =-.452745E-38  mag=    32.0000
  in kB      -4.21488    -2.24930    -2.89065     0.26405     0.53212     2.76543
  largest force 150.8 meV/Å
point 6
DAV:  10    -0.600578813372E+03    0.26048E-05   -0.73923E-06  8776   0.145E-02
   1 F= -.60057881E+03 E0= -.60057881E+03  d E =-.459580E-35  mag=    32.0000
  in kB      -3.23104    -2.23798    -2.45970     0.14633     0.58022     2.92949
  largest force 23.0 meV/Å
point 7
DAV:  10    -0.600580990743E+03    0.19878E-05   -0.57217E-06  7992   0.112E-02
   1 F= -.60058099E+03 E0= -.60058099E+03  d E =-.416564E-34  mag=    32.0000
  in kB      -2.82365    -2.09756    -2.27614     0.15710     0.59192     2.92540
  largest force 41.9 meV/Å
point 8
DAV:  16    -0.600583500959E+03    0.10794E-05   -0.64750E-06  8496   0.936E-03
   1 F= -.60058350E+03 E0= -.60058350E+03  d E =-.185714E-33  mag=    32.0000
  in kB      -2.67509    -1.87593    -2.07272     0.15493     0.57731     2.73837
  largest force 71.4 meV/Å
point 9
DAV:  31    -0.600583500785E+03   -0.58425E-06   -0.32386E-06  7896   0.103E-02
   1 F= -.60058350E+03 E0= -.60058350E+03  d E =-.714125E-37  mag=    32.0000
  in kB      -2.68281    -1.89401    -2.05914     0.15807     0.57828     2.73617
  largest force 69.9 meV/Å
point 10
DAV:  10    -0.600583971616E+03    0.81749E-06   -0.82003E-06  8680   0.138E-02
   1 F= -.60058397E+03 E0= -.60058397E+03  d E =-.301073E-35  mag=    32.0000
  in kB      -3.01462    -2.06760    -2.15599     0.14146     0.56688     2.74025
  largest force 8.1 meV/Å
point 11
DAV:  12    -0.600583253116E+03    0.10547E-05   -0.14645E-05 10528   0.143E-02
   1 F= -.60058325E+03 E0= -.60058325E+03  d E =-.326048E-34  mag=    32.0000
  in kB      -3.66695    -2.46625    -2.59503     0.20351     0.53821     2.68066
  largest force 63.5 meV/Å
point 12
DAV:  10    -0.600583839780E+03   -0.10655E-06   -0.20108E-06  6160   0.998E-03
   1 F= -.60058384E+03 E0= -.60058384E+03  d E =-.951904E-35  mag=    32.0000
  in kB      -3.34432    -2.27031    -2.52058     0.18820     0.54137     2.67327
  largest force 29.6 meV/Å
point 13
DAV:  15    -0.600584473698E+03    0.19177E-06   -0.65943E-06  8408   0.961E-03
   1 F= -.60058447E+03 E0= -.60058447E+03  d E =-.474790E-35  mag=    32.0000
  in kB      -2.65494    -1.84828    -2.22209     0.16711     0.57998     2.66538
  largest force 51.4 meV/Å
point 14
DAV:  31    -0.600584468103E+03    0.26805E-07   -0.33898E-06  7920   0.102E-02
   1 F= -.60058447E+03 E0= -.60058447E+03  d E =-.730929E-13  mag=    32.0001
  in kB      -2.62506    -1.83015    -2.16013     0.16986     0.58305     2.66591
  largest force 50.5 meV/Å
point 15
DAV:  10    -0.600584454422E+03   -0.37226E-06   -0.71694E-06  8424   0.124E-02
   1 F= -.60058445E+03 E0= -.60058445E+03  d E =-.268678E-41  mag=    32.0000
  in kB      -3.05349    -2.04125    -2.27487     0.19921     0.56297     2.63864
  largest force 11.1 meV/Å
```

The last point's cell, positions and forces are:

```
  volume of cell :     1302.19
      direct lattice vectors                 reciprocal lattice vectors
     8.401862246  0.000243799  0.003178155     0.119013317  0.041385435  0.017752017
    -3.631782087 10.415426308  0.066667332    -0.000004401  0.095982554  0.004271963
    -1.988552215 -0.662160108 14.875378969    -0.000025408 -0.000439009  0.067202240

 POSITION                                       TOTAL-FORCE (eV/Angst)
 -----------------------------------------------------------------------------------
      2.53782      3.39701      0.28387         0.001102     -0.002039      0.000525
      6.45890      2.79913      1.67683        -0.001896     -0.003590      0.000423
      1.14404      3.21473     11.80213         0.000317      0.000996     -0.000291
     -1.49035      2.04398     13.12467         0.003106     -0.003121     -0.000994
      3.94646      4.53921     14.41446         0.002151      0.000385     -0.002094
      3.08528      0.76721      1.92346         0.000235      0.000161      0.000527
      1.89835      0.28671     13.63288        -0.000361     -0.000190     -0.000151
      3.75251      4.16995      2.79290         0.000546     -0.000912      0.000198
     -2.52651      2.38413     13.64436        -0.002865      0.003232      0.000975
      2.11140      3.13466     12.52139        -0.000449     -0.001475     -0.000621
      1.56727      3.13693      0.95478        -0.000439      0.001743      0.000432
     -1.07975      2.62731      2.50178         0.000919      0.003674      0.000009
      4.23909      5.03752      2.10796        -0.000637      0.001047      0.000105
      2.84668      0.67906     14.27177         0.000422     -0.000849     -0.000275
      0.18158      0.39260      0.28427        -0.002665      0.000023      0.003225
      2.17002      0.46322      2.65138        -0.000573      0.000780      0.001185
      6.67629      0.66740      7.87683        -0.000546      0.000095     -0.001284
     -0.75707      4.30274      7.77687         0.000224     -0.000345     -0.000521
      5.10895      3.04138      7.89478        -0.000387      0.000406     -0.000517
      3.90525      0.07880      7.74218         0.000065     -0.000018     -0.000538
      0.71571      8.60506      0.32003         0.000875     -0.002093      0.000470
      4.65580      8.01073      1.71085        -0.001213     -0.004232      0.001229
     -0.67087      8.42294     11.83487         0.000366      0.001388     -0.000039
     -3.29956      7.24017     13.15422         0.004288     -0.002963     -0.001438
      2.13714      9.74312     14.44549         0.002229      0.000681     -0.002189
      1.26802      5.97494      1.95654         0.000401      0.000296      0.000307
      0.09442      5.49649     13.66443        -0.001089      0.000271     -0.000035
      1.94025      9.37513      2.82395         0.000334     -0.000979      0.000390
     -4.33193      7.59541     13.67130        -0.004050      0.003161      0.001442
      0.29351      8.34599     12.55847        -0.000533     -0.001874     -0.000998
     -0.25283      8.34308      0.99311        -0.000283      0.001804      0.000270
     -2.89293      7.82901      2.54409         0.000139      0.004417     -0.000972
      2.42713     10.24199      2.13830        -0.000377      0.001294     -0.000120
      1.03271      5.89739     14.31276         0.000858     -0.001384     -0.000505
     -1.64096      5.59827      0.32297        -0.002455      0.000284      0.002924
      0.35373      5.67040      2.68542        -0.000760      0.000741      0.001277
      4.86025      5.87501      7.90999        -0.000594      0.000100     -0.001056
     -2.57291      9.51064      7.81046         0.000166     -0.000301     -0.000671
      3.29317      8.24915      7.92845        -0.000407      0.000442     -0.000508
      2.08920      5.28662      7.77532         0.000133     -0.000046     -0.000462
      2.18753      0.47118      6.27398        -0.000181      0.000065     -0.000296
     -1.28026      2.48066      6.46759         0.000608     -0.000161     -0.001083
      0.71105      4.63236      9.46115        -0.000062      0.000275      0.001039
      3.65799      4.19971      6.47188        -0.000583     -0.000462     -0.000696
      0.37160      5.67890      6.30712        -0.000018     -0.000030     -0.000303
     -3.09579      7.68848      6.50118         0.000462     -0.000188     -0.001093
     -1.10462      9.84014      9.49462         0.000044      0.000265      0.000935
      1.84233      9.40744      6.50542        -0.000498     -0.000523     -0.000756
      5.02004      1.30281      8.51196        -0.000373     -0.000593      0.003056
     -2.39742      4.56734      8.53818         0.000505      0.001477      0.001924
      3.20408      6.51047      8.54522        -0.000494     -0.000526      0.003146
     -4.21326      9.77510      8.57182         0.000529      0.001858      0.001941
     -1.97468      4.61703     10.86046        -0.000278      0.000079     -0.001487
      1.25955      3.16271      5.04995         0.001881     -0.009876      0.000304
      4.65582      1.59038      4.96193         0.005143      0.009804     -0.000462
     -0.40748     -0.16351      4.95414        -0.003527      0.000191      0.001520
      4.63031      1.03752     10.83126         0.000289     -0.000329     -0.001470
      1.60592      2.11122      8.65900        -0.000009      0.000464     -0.002026
     -3.79044      9.82507     10.89413        -0.000133      0.000213     -0.001806
     -0.55556      8.37086      5.08342         0.000547     -0.010871      0.000374
      2.84030      6.79891      4.99555         0.003811      0.007886      0.000005
     -2.22332      5.04430      4.98743        -0.004292     -0.000426      0.001390
      2.81379      6.24534     10.86450         0.000314     -0.000249     -0.001508
     -0.21084      7.31862      8.69220         0.000021      0.000648     -0.002283
 -----------------------------------------------------------------------------------
    total drift:                               -0.000903     -0.007765      0.024799
```

The levels, in eV, are:

```
on the mesh  k = 0.0000 0.0000 0.0000  spin 1  highest filled -0.3623  lowest empty 4.2333
on the mesh  k = 0.3333 0.0000 0.0000  spin 2  highest filled -0.4104  lowest empty 1.7121
```

The gap is 1.7121 − (-0.3623) = 2.0744 eV.

Step 2:

```
point 1
DAV:  31    -0.599749242644E+03    0.45689E-06   -0.34720E-06  7816   0.982E-03
   1 F= -.59974924E+03 E0= -.59974924E+03  d E =-.493365E-20  mag=    31.9999
  in kB       0.43739    -1.86526     5.68649     1.47928     5.43780    36.04363
  largest force 2704.3 meV/Å
point 2
DAV:  18    -0.600391092565E+03    0.13099E-05   -0.83271E-06  9448   0.944E-03
   1 F= -.60039109E+03 E0= -.60039109E+03  d E =-.255416E-33  mag=    32.0000
  in kB      -0.65277    -1.55802     1.01535     0.70030     1.14775     8.81266
  largest force 453.3 meV/Å
point 3
DAV:  17    -0.600423300340E+03    0.19118E-05   -0.36338E-06  8024   0.100E-02
   1 F= -.60042330E+03 E0= -.60042330E+03  d E =-.201071E-34  mag=    32.0000
  in kB      -2.72765    -1.97028    -1.50474     0.01454     0.74075     4.97481
  largest force 150.8 meV/Å
point 4
DAV:  18    -0.600418125986E+03    0.12918E-05   -0.40527E-06  8208   0.918E-03
   1 F= -.60041813E+03 E0= -.60041813E+03  d E =-.178918E-35  mag=    32.0000
  in kB      -6.81244    -2.43634    -3.35850     0.62350     0.37640     3.70046
  largest force 873.3 meV/Å
point 5
DAV:  32    -0.600423302955E+03    0.78813E-07   -0.32836E-06  7760   0.888E-03
   1 F= -.60042330E+03 E0= -.60042330E+03  d E =-.486784E-33  mag=    32.0001
  in kB      -2.69735    -1.93513    -1.47221     0.01377     0.74078     4.97409
  largest force 150.3 meV/Å
point 6
DAV:  16    -0.600432180873E+03    0.31532E-05   -0.61361E-06  8848   0.116E-02
   1 F= -.60043218E+03 E0= -.60043218E+03  d E =-.155297E-33  mag=    32.0000
  in kB      -3.03532    -2.04553    -2.13990     0.12074     0.60774     4.51730
  largest force 26.1 meV/Å
point 7
DAV:  18    -0.600440029654E+03    0.10777E-05   -0.23183E-06  7728   0.862E-03
   1 F= -.60044003E+03 E0= -.60044003E+03  d E =-.164542E-34  mag=    32.0000
  in kB      -3.49021    -2.11777    -2.98752     0.32769     0.43296     3.45738
  largest force 206.9 meV/Å
point 8
DAV:  12    -0.600446380568E+03   -0.59861E-06   -0.38551E-06  7800   0.114E-02
   1 F= -.60044638E+03 E0= -.60044638E+03  d E =-.934029E-34  mag=    32.0000
  in kB      -3.60138    -2.16879    -3.06128     0.23694     0.44097     3.24015
  largest force 135.9 meV/Å
point 9
DAV:  16    -0.600453538776E+03    0.70983E-06   -0.42272E-06  8160   0.947E-03
   1 F= -.60045354E+03 E0= -.60045354E+03  d E =-.100098E-32  mag=    32.0000
  in kB      -3.46280    -2.29556    -2.77950     0.15275     0.55331     3.16001
  largest force 99.8 meV/Å
point 10
DAV:  16    -0.600457130808E+03    0.23959E-05   -0.14616E-05 10104   0.115E-02
   1 F= -.60045713E+03 E0= -.60045713E+03  d E =-.231968E-34  mag=    32.0000
  in kB      -3.57267    -2.20314    -2.61776     0.07695     0.62716     2.55420
  largest force 146.3 meV/Å
point 11
DAV:  10    -0.600459995736E+03   -0.49932E-06   -0.36234E-06  7628   0.911E-03
   1 F= -.60046000E+03 E0= -.60046000E+03  d E =-.237567E-35  mag=    32.0000
  in kB      -2.96078    -2.12883    -2.26505     0.11089     0.54996     2.52372
  largest force 41.1 meV/Å
point 12
DAV:  10    -0.600461548526E+03    0.26541E-05   -0.26083E-05 12528   0.191E-02
   1 F= -.60046155E+03 E0= -.60046155E+03  d E =-.159188E-30  mag=    32.0000
  in kB      -3.04238    -1.95100    -2.17218     0.21779     0.51181     2.68422
  largest force 43.8 meV/Å
point 13
DAV:  30    -0.600461556935E+03    0.26924E-05   -0.22344E-05 11264   0.161E-02
   1 F= -.60046156E+03 E0= -.60046156E+03  d E =-.706299E-34  mag=    31.9999
  in kB      -3.06496    -1.98901    -2.21925     0.22127     0.51044     2.68864
  largest force 44.4 meV/Å
point 14
DAV:  10    -0.600462135448E+03    0.19603E-05   -0.43922E-06  7888   0.967E-03
   1 F= -.60046214E+03 E0= -.60046214E+03  d E =-.675362E-32  mag=    32.0000
  in kB      -3.08817    -2.08789    -2.30868     0.17354     0.51484     2.71951
  largest force 16.4 meV/Å
```

The last point's cell, positions and forces are:

```
  volume of cell :     1328.80
      direct lattice vectors                 reciprocal lattice vectors
     8.402096550 -0.005318860  0.003199240     0.119035195  0.041313159  0.023297429
    -3.642546681 10.412340157  0.146994219     0.000059458  0.096011702  0.003470067
    -2.781798890 -0.547033809 15.183292273    -0.000025657 -0.000938224  0.065823365

 POSITION                                       TOTAL-FORCE (eV/Angst)
 -----------------------------------------------------------------------------------
      2.49374      3.29258      0.33946         0.000205     -0.001650     -0.000321
      6.19960      2.87425      1.72983        -0.000129     -0.002884      0.000907
      0.74690      3.26980     12.02652         0.003742      0.011171      0.010340
     -2.47121      2.37701     13.54804        -0.003525     -0.000916      0.003325
      2.92060      4.81749     14.86037        -0.001825      0.002690     -0.002673
      2.81663      0.76487      2.05121         0.001748      0.003102      0.000677
      0.86624      0.22937     14.00980        -0.004866      0.002832      0.005726
      3.48693      4.22778      2.93884         0.004195     -0.000660     -0.000569
     -3.54294      2.73761     13.97396         0.002738      0.000414     -0.004005
      1.67836      3.03099     12.75771        -0.001842     -0.012136     -0.010749
      1.47488      3.18434      0.97968        -0.000956      0.002222      0.001519
     -1.33693      2.75298      2.56054        -0.000953      0.001950     -0.000214
      3.96650      5.10679      2.26353        -0.004244      0.000050      0.000509
      1.81403      0.59266     14.66659         0.002375     -0.004462     -0.005156
     -0.10163      0.58656      0.42939         0.002155     -0.003724      0.004870
      1.89436      0.51066      2.78923        -0.000548     -0.002572     -0.000258
      6.40200      0.68979      7.98817        -0.000225     -0.000046     -0.000451
     -1.03534      4.32901      7.92082         0.000191     -0.000716     -0.000861
      4.82981      3.06115      8.02842         0.000395      0.000487     -0.000180
      3.62981      0.10425      7.85411        -0.000329     -0.000821     -0.000778
      0.65989      8.49988      0.42482         0.000036     -0.001608     -0.000234
      4.38778      8.08164      1.80203        -0.000463     -0.002950      0.000805
     -1.07369      8.47564     12.09920         0.003743      0.010958      0.010613
     -4.28507      7.57403     13.62037        -0.003214     -0.000849      0.003168
      4.75034     -0.39124     14.78657        -0.001788      0.002884     -0.002891
      0.98959      5.96837      2.12783         0.001721      0.003155      0.000576
     -0.95441      5.44123     14.08491        -0.004610      0.003120      0.006014
      1.66783      9.43436      3.01159         0.004146     -0.000642     -0.000495
     -5.35531      7.94706     14.03924         0.002391      0.000368     -0.003833
     -0.14489      8.24055     12.83498        -0.001843     -0.011872     -0.011090
     -0.35890      8.38712      1.06437        -0.000665      0.002201      0.001464
     -3.15848      7.95535      2.64195        -0.000720      0.001925     -0.000164
      2.15131     10.31029      2.33506        -0.004302      0.000073      0.000487
     -0.01476      5.80881     14.75094         0.002103     -0.004636     -0.005171
     -1.93052      5.79036      0.50493         0.002223     -0.003676      0.004773
      0.06782      5.71723      2.86752        -0.000642     -0.002615     -0.000360
      4.58052      5.89589      8.06139        -0.000132     -0.000014     -0.000450
     -2.85648      9.53525      7.99455         0.000200     -0.000714     -0.000917
      3.00861      8.26740      8.10190         0.000416      0.000498     -0.000258
      1.80830      5.31040      7.92723        -0.000324     -0.000848     -0.000756
      1.91305      0.51108      6.39369         0.000384      0.000562     -0.001844
     -1.56216      2.51974      6.59368         0.000467     -0.000651     -0.001498
      0.43122      4.64324      9.61100         0.000474     -0.000577      0.002158
      3.37804      4.23338      6.61595         0.000065     -0.001061     -0.000943
      0.09160      5.71717      6.46677         0.000415      0.000626     -0.001698
     -3.38328      7.72602      6.66721         0.000399     -0.000676     -0.001366
     -1.38978      9.84933      9.68473         0.000507     -0.000600      0.002070
      1.55689      9.43966      6.68953         0.000143     -0.001058     -0.001060
      4.74720      1.31872      8.63483        -0.000761     -0.000736      0.001017
     -2.67773      4.58876      8.68020         0.001723      0.008597      0.000773
      2.92571      6.52487      8.70791        -0.000811     -0.000705      0.001014
     -4.49889      9.79488      8.75390         0.001727      0.008830      0.000938
     -2.25949      4.61945     11.00064        -0.000532     -0.000109      0.000544
      0.98135      3.20327      5.19345         0.001031     -0.000780      0.000041
      4.38113      1.63777      5.08225        -0.000253     -0.000899     -0.000889
     -0.68210     -0.11411      5.06503        -0.000925      0.000581     -0.000761
      4.37685      1.01262     10.95284         0.000479      0.000478     -0.000599
      1.34186      2.13168      8.81068        -0.000156      0.000156      0.000464
     -4.08050      9.82513     11.07433        -0.000614     -0.000007      0.000522
     -0.83973      8.40972      5.26698         0.000797     -0.000994      0.000030
      2.55974      6.84440      5.15585        -0.000487     -0.001288     -0.000888
     -2.50392      5.09178      5.13848        -0.001075      0.000474     -0.000812
      2.55501      6.21882     11.02590         0.000510      0.000503     -0.000607
     -0.47982      7.33775      8.88364        -0.000090      0.000242      0.000456
 -----------------------------------------------------------------------------------
    total drift:                               -0.009429      0.005891     -0.023589
```

The levels, in eV, are:

```
on the mesh  k = 0.0000 0.0000 0.0000  spin 1  highest filled -0.5051  lowest empty 4.0944
on the mesh  k = 0.3333 0.0000 0.5000  spin 2  highest filled -0.5497  lowest empty 1.5898
```

The gap is 1.5898 − (-0.5051) = 2.0949 eV.

Step 3:

```
point 1
DAV:  31    -0.599637624993E+03   -0.78457E-07   -0.27212E-06  7824   0.907E-03
   1 F= -.59963762E+03 E0= -.59963762E+03  d E =-.120661E-27  mag=    31.9999
  in kB      -0.51435    -1.33687     6.67309     1.36012     4.60115    34.67588
  largest force 2730.0 meV/Å
point 2
DAV:  17    -0.600281310902E+03    0.14457E-05   -0.97371E-06  9240   0.125E-02
   1 F= -.60028131E+03 E0= -.60028131E+03  d E =-.151902E-32  mag=    32.0000
  in kB      -0.77211    -1.54692     0.99868     0.53973     1.04831     8.03407
  largest force 454.2 meV/Å
point 3
DAV:  17    -0.600324515662E+03    0.26441E-05   -0.11066E-05  9280   0.112E-02
   1 F= -.60032452E+03 E0= -.60032452E+03  d E =-.209078E-35  mag=    32.0000
  in kB      -2.75386    -1.94594    -1.57299     0.12912     0.67392     4.03065
  largest force 44.8 meV/Å
point 4
DAV:  18    -0.600340452951E+03   -0.13984E-06   -0.40792E-06  7808   0.916E-03
   1 F= -.60034045E+03 E0= -.60034045E+03  d E =-.123965E-33  mag=    32.0000
  in kB      -3.70580    -2.13921    -3.01858     0.03146     0.56576     2.39003
  largest force 136.8 meV/Å
point 5
DAV:  31    -0.600340453409E+03    0.28135E-05   -0.48353E-06  8248   0.105E-02
   1 F= -.60034045E+03 E0= -.60034045E+03  d E =-.199135E-36  mag=    31.9999
  in kB      -3.72378    -2.16068    -3.03588     0.03287     0.56466     2.38844
  largest force 137.3 meV/Å
point 6
DAV:  11    -0.600347780742E+03    0.28082E-05   -0.66621E-06  8952   0.120E-02
   1 F= -.60034778E+03 E0= -.60034778E+03  d E =-.503379E-32  mag=    32.0000
  in kB      -3.06060    -1.99149    -2.47250     0.14596     0.53422     2.98025
  largest force 38.7 meV/Å
point 7
DAV:  12    -0.600360113493E+03    0.16983E-05   -0.28493E-05 12440   0.258E-02
   1 F= -.60036011E+03 E0= -.60036011E+03  d E =-.668875E-35  mag=    32.0000
  in kB      -2.58987    -1.96270    -2.05657     0.32925     0.59019     3.20300
  largest force 123.2 meV/Å
point 8
DAV:  16    -0.600371641020E+03    0.55160E-06   -0.10549E-05  9152   0.104E-02
   1 F= -.60037164E+03 E0= -.60037164E+03  d E =-.374091E-31  mag=    32.0000
  in kB      -3.20924    -2.20746    -2.13790     0.60973     0.75891     2.39729
  largest force 354.7 meV/Å
point 9
DAV:  31    -0.600371637072E+03    0.11704E-05   -0.50105E-06  8312   0.103E-02
   1 F= -.60037164E+03 E0= -.60037164E+03  d E =-.692205E-35  mag=    32.0001
  in kB      -3.20939    -2.21369    -2.08956     0.61001     0.75863     2.39445
  largest force 353.5 meV/Å
point 10
DAV:  10    -0.600378001777E+03   -0.27775E-05   -0.13666E-05 10544   0.137E-02
   1 F= -.60037800E+03 E0= -.60037800E+03  d E =-.153167E-34  mag=    32.0000
  in kB      -3.07670    -2.07295    -2.36608     0.22321     0.51327     2.09088
  largest force 38.7 meV/Å
point 11
DAV:  10    -0.600381164032E+03   -0.25829E-05   -0.16189E-05 10696   0.155E-02
   1 F= -.60038116E+03 E0= -.60038116E+03  d E =-.938209E-34  mag=    32.0000
  in kB      -3.13856    -2.03469    -2.53710     0.06499     0.40757     1.98479
  largest force 65.3 meV/Å
point 12
DAV:  12    -0.600382610379E+03    0.74852E-06   -0.25099E-05 12032   0.210E-02
   1 F= -.60038261E+03 E0= -.60038261E+03  d E =-.440257E-34  mag=    32.0000
  in kB      -5.65723    -2.49737    -3.88968     0.66381     0.73909     0.89511
  largest force 646.2 meV/Å
point 13
DAV:  13    -0.600386707830E+03   -0.25278E-05   -0.31920E-06  7088   0.983E-03
   1 F= -.60038671E+03 E0= -.60038671E+03  d E =-.517119E-30  mag=    32.0000
  in kB      -3.07772    -1.95395    -2.46405     0.02355     0.37963     1.98997
  largest force 110.8 meV/Å
point 14
DAV:  10    -0.600390834430E+03   -0.21378E-05   -0.25744E-05 11540   0.167E-02
   1 F= -.60039083E+03 E0= -.60039083E+03  d E =-.184786E-29  mag=    32.0000
  in kB      -4.45972    -2.43211    -2.96037     0.67854     0.76657     1.67898
  largest force 469.8 meV/Å
point 15
DAV:  31    -0.600390834102E+03    0.16396E-05   -0.51277E-06  8360   0.105E-02
   1 F= -.60039083E+03 E0= -.60039083E+03  d E =-.134939E-36  mag=    32.0001
  in kB      -4.45439    -2.43867    -2.93359     0.67931     0.75758     1.67819
  largest force 469.1 meV/Å
point 16
DAV:  10    -0.600395762685E+03   -0.51565E-06   -0.31004E-06  7800   0.866E-03
   1 F= -.60039576E+03 E0= -.60039576E+03  d E =-.547056E-32  mag=    32.0000
  in kB      -3.18750    -2.10112    -2.45812     0.24833     0.51406     1.91463
  largest force 46.2 meV/Å
point 17
DAV:  10    -0.600397864041E+03   -0.39639E-07   -0.40036E-06  7632   0.992E-03
   1 F= -.60039786E+03 E0= -.60039786E+03  d E =-.257189E-34  mag=    32.0000
  in kB      -2.88217    -2.05834    -2.36161     0.14377     0.46552     1.89816
  largest force 53.8 meV/Å
point 18
DAV:  17    -0.600394329361E+03    0.15998E-05   -0.88466E-06  9152   0.132E-02
   1 F= -.60039433E+03 E0= -.60039433E+03  d E =-.266456E-31  mag=    32.0000
  in kB      -4.69072    -3.38228    -2.46690     1.61888     1.24682     0.70070
  largest force 1146.3 meV/Å
point 19
DAV:  17    -0.600402114844E+03    0.27285E-05   -0.10193E-05  9592   0.112E-02
   1 F= -.60040211E+03 E0= -.60040211E+03  d E =-.682865E-30  mag=    32.0000
  in kB      -2.75258    -1.83357    -2.18095    -0.02260     0.40226     1.87607
  largest force 175.7 meV/Å
point 20
DAV:  11    -0.600408771871E+03    0.17421E-05   -0.97028E-06  9944   0.148E-02
   1 F= -.60040877E+03 E0= -.60040877E+03  d E =-.134402E-29  mag=    32.0000
  in kB      -3.79463    -2.08652    -2.53815     0.20045     0.58316     1.55017
  largest force 108.6 meV/Å
point 21
DAV:  32    -0.600408765148E+03   -0.49316E-07   -0.25173E-06  7784   0.831E-03
   1 F= -.60040877E+03 E0= -.60040877E+03  d E =-.116074E-31  mag=    32.0001
  in kB      -3.79596    -2.09642    -2.51536     0.19932     0.58450     1.55027
  largest force 108.3 meV/Å
point 22
DAV:  10    -0.600411220789E+03   -0.17533E-05   -0.99674E-06  9376   0.133E-02
   1 F= -.60041122E+03 E0= -.60041122E+03  d E =-.468794E-33  mag=    32.0000
  in kB      -3.12654    -2.04405    -2.28863     0.19400     0.50959     1.48014
  largest force 25.9 meV/Å
```

The last point's cell, positions and forces are:

```
  volume of cell :     1336.53
      direct lattice vectors                 reciprocal lattice vectors
     8.415052229 -0.009001037  0.003166373     0.118867766  0.041201753  0.029181953
    -3.660831043 10.403256681  0.223507767     0.000101759  0.096100548  0.002746469
    -3.596922543 -0.432363159 15.261907437    -0.000026152 -0.001415923  0.065476334

 POSITION                                       TOTAL-FORCE (eV/Angst)
 -----------------------------------------------------------------------------------
      2.16155      3.36403      0.50748        -0.014751      0.003257      0.007141
      5.93139      2.94352      1.72723         0.004561      0.000043      0.001426
      0.48949      3.31711     12.09520         0.021070      0.004944      0.013664
     -3.49131      2.69528     13.69669        -0.006693      0.001172      0.005114
      1.69985      5.07912     14.84671        -0.000360      0.003320     -0.000440
      2.54775      0.77967      2.13492        -0.001312      0.003527      0.004314
     -0.49216      0.41895     14.25032        -0.000153      0.004686      0.008819
      3.26314      4.28210      3.01339         0.001893      0.000910      0.001130
     -4.52822      3.19923     14.05884         0.003443      0.001776     -0.005124
      1.33288      2.59220     12.56593        -0.017668     -0.007400     -0.014519
      1.14534      3.18633      1.13660         0.009042     -0.002877     -0.000249
      6.77766      2.82035      2.58123        -0.003859     -0.001288      0.000518
      3.71027      5.17482      2.33393        -0.000072     -0.002652     -0.000643
      0.52872      0.70247     14.83258        -0.007301     -0.004246     -0.008009
      7.91294      0.69054      0.32551        -0.003282     -0.002617     -0.003764
      1.59201      0.53510      2.83272         0.004188     -0.003088     -0.003844
     -2.21503      0.71103      8.02011         0.002052     -0.000009      0.000529
     -1.25405      4.34141      7.98226         0.002278      0.000471     -0.000163
      4.62256      3.07053      8.08437         0.002255      0.000092      0.000468
      3.42255      0.12166      7.88686         0.001663      0.000093     -0.000097
      0.28747      8.56683      0.66445        -0.012958      0.003025      0.005790
      4.10786      8.14628      1.84539         0.006248      0.000408      0.001944
     -1.34145      8.51463     12.20638         0.021174      0.005401      0.013883
     -5.30233      7.87428     13.81342        -0.008221      0.001392      0.005956
      3.55640     -0.12346     14.72899        -0.000229      0.003067     -0.000579
      0.70241      5.96940      2.25319        -0.001652      0.004696      0.004644
     -2.33109      5.64965     14.36469        -0.001123      0.003388      0.008068
      1.43637      9.49175      3.12904         0.002380      0.000843      0.001056
     -6.33979      8.39539     14.14871         0.004916      0.001421     -0.006516
     -0.49051      7.80111     12.68093        -0.017961     -0.007812     -0.014881
     -0.72806      8.37936      1.29178         0.008797     -0.002142      0.000005
      4.93601      8.01477      2.71573        -0.005206     -0.001301      0.000099
      5.55486     -0.03096      2.21728        -0.000366     -0.002907     -0.001197
     -1.32440      5.93894     14.96841        -0.005470     -0.003444     -0.007744
      6.05715      5.89074      0.44360        -0.003393     -0.002510     -0.003805
     -0.24799      5.73218      2.96072         0.005080     -0.004072     -0.004184
     -4.04555      5.91273      8.13119         0.001942      0.000130      0.000636
     -3.08426      9.54276      8.09469         0.002243      0.000499     -0.000076
      2.79224      8.27223      8.19562         0.002143      0.000067      0.000272
      1.59202      5.32311      7.99760         0.001565      0.000167     -0.000209
      1.70067      0.53769      6.43021         0.000885     -0.000619     -0.000700
     -1.79127      2.54488      6.63664         0.000755      0.000314     -0.000170
      0.21446      4.64440      9.67584        -0.000257      0.001029     -0.000590
      3.15967      4.24828      6.68418        -0.000393     -0.000734     -0.000513
     -0.13002      5.73912      6.54064         0.001169     -0.000541     -0.000653
     -3.62168      7.74684      6.74805         0.000198      0.000291     -0.000623
     -1.61584      9.84559      9.78848        -0.000330      0.001036     -0.001227
      1.32914      9.45015      6.79620        -0.000396     -0.000801     -0.000595
      4.54605      1.32364      8.67985        -0.000869      0.000786     -0.001913
     -2.89670      4.59936      8.74201        -0.004675     -0.001479     -0.002332
      2.71539      6.52522      8.79062        -0.000268      0.000827     -0.001666
     -4.72704      9.80074      8.85411        -0.004634     -0.001882     -0.002608
     -2.47522      4.60688     11.06338         0.001865     -0.000238      0.001151
      0.75681      3.23343      5.24925         0.002802     -0.000108      0.001056
      4.16146      1.67062      5.12365         0.000641     -0.000815      0.000930
     -0.90713     -0.07678      5.10145        -0.000301      0.000697     -0.000022
      4.20144      0.97518     10.99408         0.001348      0.000935     -0.000582
      1.14457      2.14314      8.86645        -0.000397      0.000422     -0.000243
     -4.30603      9.80657     11.17556         0.001774     -0.000280      0.000913
     -1.07383      8.43581      5.36067         0.002673     -0.000091      0.000921
      2.33052      6.87297      5.23502         0.000426     -0.000975      0.000881
     -2.73928      5.12374      5.21292        -0.000297      0.000473     -0.000377
      2.37077      6.17647     11.10475         0.001423      0.000960     -0.000519
     -0.68499      7.34527      8.97676        -0.000043      0.000363      0.000045
 -----------------------------------------------------------------------------------
    total drift:                               -0.028835      0.019733     -0.014591
```

The levels, in eV, are:

```
on the mesh  k = 0.0000 0.0000 0.0000  spin 1  highest filled -0.5362  lowest empty 4.0644
on the mesh  k = 0.3333 0.0000 0.0000  spin 2  highest filled -0.5907  lowest empty 1.5158
```

The gap is 1.5158 − (-0.5362) = 2.0520 eV.

The table follows the longest of each kind of bond that the unstrained crystal has, which are the contacts within 1.2 times an atom's nearest distance and under 1 Å longer than the sum of the covalent radii, or else under 1.1 times that sum, counting only a cation's distances to anions. Together, the steps are:

| strain (%) | stress (GPa) | energy (meV/atom) | volume (Å³/atom) | space group | gap on the mesh (eV) | cell's moment (μB) | largest atom's moment (μB) | longest Ca–O (Å) | longest Ga–O (Å) |
| --- | --- | --- | --- | --- | --- | --- | --- | --- | --- |
| 0.00 | 0.012 | 0.00 | 20.179 | P1 | 2.096 | 32.00 | 0.61 | 2.521 | 1.884 |
| 5.34 | 0.264 | 0.90 | 20.347 | P1 | 2.074 | 32.00 | 0.61 | 2.529 | 1.884 |
| 10.72 | 0.272 | 2.81 | 20.763 | P1 | 2.095 | 32.00 | 0.61 | 2.528 | 1.885 |
| 16.24 | 0.148 | 3.60 | 20.883 | P1 | 2.052 | 32.00 | 0.61 | 2.525 | 1.885 |

In the relaxed steps the other five stresses stay within 0.009 GPa of the unstrained cell's. The first step's rise in stress over its strain is 4.7 GPa, where the elastic tensor, calculated separately, gives 5.3 for a very small one. The work of a step is the mean of stress times volume at its two ends, times its logarithmic strain, summed over the components. Up to step 2 that comes to 2.6 meV per atom, against a rise in energy of 2.8.

The highest stress is 0.27 GPa, at step 2, so the peak lies at a strain between 5.3 and 16.2%. If the curve bends downwards, no step rises by more than the one before it, so the peak is at most 2 × 0.264 − 0.012 = 0.52 GPa. The strength is then 0.27 to 0.52 GPa. At step 3 the bond that has stretched most in proportion, which need not be the longest, is Ca–O, from 2.27 Å at rest to 2.27.

### All the loads

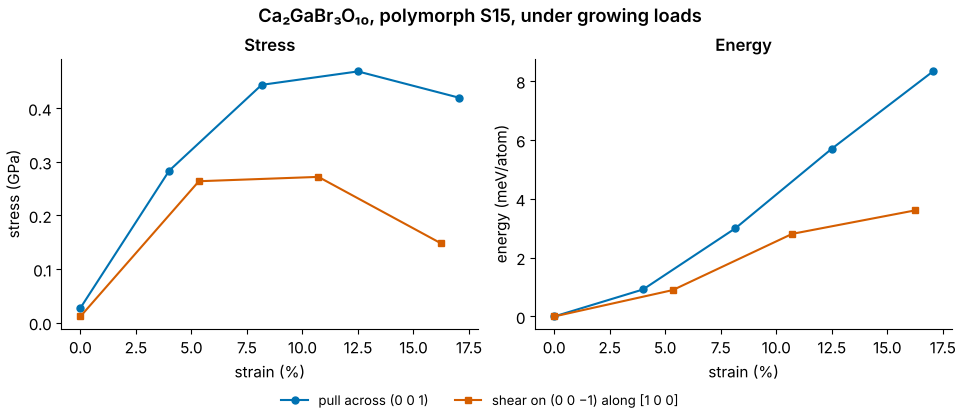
The stress (left) and the energy (right) of polymorph S15 along each load, with the other strains and the atoms relaxed at every step. A curve's peak, which lies near its highest point, is its ideal strength.

In the pull across (0 0 1), step 4 stopped short of the limits, with a force of 21 meV/Å. In the shear on (0 0 −1) along [1 0 0], step 3 stopped short of the limits, with a force of 26 meV/Å. These strengths are for a perfect crystal at 0 K, with its symmetry kept, and along these loads alone. The weakest direction may be another, and vibrations and flaws would lower them all. Their ranges come from the steps' size alone, and leave out the k-mesh and the functional's error.

## Vibrations at the zone centre, in DFT: polymorph S15 of Ca2GaBr3O10

### The relaxed cell

A calculation with spin can converge on a state that isn't the lowest. No Hubbard U was used, and no other start of the spins was tried here. The relaxed cell has a net moment of 16.00 μB, with parallel moments on 16 O. An atom's moment is a sum in a sphere about it, so the atoms' needn't add up to the cell's.

Frequencies are curvatures of the energy at its minimum, and a low one moves a lot with a small error in the structure. So the cell and the atoms were relaxed again with the settings that give the forces: r²SCAN+rVV10 in our DFT code, with projector-augmented waves up to 500 eV and a mesh of 6×4×2 k-points through Γ. All the runs here are without spin–orbit coupling. Our DFT code's steps follow, between which the energy can also shift slightly as the basis follows the cell. The aim was forces under 0.004 eV/Å and stresses under 0.01 GPa.

| Step | Energy above the lowest (meV/atom) | Largest force component (eV/Å) | Pressure (GPa) |
| --- | --- | --- | --- |
| 1 | 0.000 | 0.0022 | 0.003 |
| 2 | 0.000 | 0.0022 | 0.003 |

The volume went from 20.070 to 20.070 Å³ per atom. The total energy at rest is -1342.5506 eV per atom, which compares only with runs of the same build and settings. The space group is P1 and the point group 1. The gap on this mesh is 2.05 eV. The primitive cell that it returned, averaged over that symmetry, has these vectors, as rows in Å. They fix the Cartesian axes x, y and z of every tensor below:

```
 5.5194   0.0000   0.0000
-2.7312   7.9158   0.0000
-0.0988  -1.3097  14.6996
```

| Atom | Fractional coordinates in the primitive cell | Moment (μB) |
| --- | --- | --- |
| O1 | 0.32809 0.54958 0.98394 | 0.57 |
| O2 | 0.45958 0.07844 0.88642 | 0.57 |
| O3 | 0.27628 0.52557 0.20573 | 0.54 |
| O4 | 0.50914 0.85561 0.12183 | 0.57 |
| O5 | 0.02243 0.07150 0.03595 | 0.57 |
| O6 | 0.81863 0.54911 0.87110 | 0.57 |
| O7 | 0.81070 0.51521 0.08336 | 0.57 |
| O8 | 0.18353 0.32366 0.81642 | 0.56 |
| O9 | 0.46099 0.96465 0.08407 | 0.57 |
| O10 | 0.27528 0.39825 0.16097 | 0.60 |
| O11 | 0.37921 0.66596 0.93650 | 0.57 |
| O12 | 0.47997 0.96862 0.83184 | 0.57 |
| O13 | 0.02191 0.23967 0.86356 | 0.57 |
| O14 | 0.73632 0.37420 0.04490 | 0.58 |
| O15 | 0.94614 0.94287 0.98582 | 0.57 |
| O16 | 0.87456 0.66081 0.82057 | 0.57 |
| O17 | 0.80496 0.04522 0.46991 | 0.00 |
| O18 | 0.10641 0.78051 0.47831 | 0.00 |
| O19 | 0.34834 0.13303 0.46997 | 0.00 |
| O20 | 0.91681 0.40070 0.47867 | 0.00 |
| Ca1 | 0.85489 0.60762 0.57900 | 0.00 |
| Ca2 | 0.46759 0.93353 0.56631 | 0.00 |
| Ca3 | 0.02885 0.57149 0.36354 | 0.00 |
| Ca4 | 0.13799 0.27539 0.56722 | 0.00 |
| Ga1 | 0.67625 0.20830 0.42756 | 0.00 |
| Ga2 | 0.05112 0.95647 0.42660 | 0.00 |
| Br1 | 0.02679 0.87655 0.26860 | 0.00 |
| Br2 | 0.34828 0.62138 0.66352 | 0.01 |
| Br3 | 0.65031 0.28273 0.66831 | 0.00 |
| Br4 | 0.98859 0.95971 0.66855 | 0.00 |
| Br5 | 0.70273 0.23551 0.26963 | 0.00 |
| Br6 | 0.52072 0.58177 0.41780 | 0.01 |

The spins are collinear and parallel, with 16.0 μB in the cell: parallel moments on 16 O; the lowest order of the magnetic calculations needs a larger cell.

### Displaced cells and force constants

Each atom that symmetry doesn't relate to an earlier one was moved by 0.015 Å, in as many directions as its site's symmetry needs, and in both senses unless symmetry turns one into the other. That takes 192 cells, where there would be 192 without symmetry. Our DFT code returned these energies in eV (at zero smearing) and forces along x, y and z in eV/Å, with the shifts in Å:

```
at rest; energy -42961.620458
O1 0.00002 -0.00065 0.00048
O2 -0.00093 0.00175 0.00173
O3 -0.00039 0.00106 0.00070
O4 0.00020 -0.00037 0.00026
O5 0.00009 0.00161 0.00127
O6 -0.00001 -0.00072 0.00056
O7 0.00007 0.00217 0.00117
O8 0.00023 0.00029 -0.00028
O9 -0.00028 0.00043 -0.00021
O10 0.00040 -0.00101 -0.00072
O11 -0.00004 0.00069 -0.00047
O12 0.00092 -0.00172 -0.00175
O13 -0.00022 -0.00030 0.00029
O14 -0.00005 -0.00220 -0.00116
O15 -0.00009 -0.00162 -0.00125
O16 -0.00005 0.00069 -0.00054
O17 -0.00012 -0.00028 0.00024
O18 0.00011 -0.00039 0.00009
O19 0.00012 0.00022 -0.00003
O20 0.00020 0.00037 0.00020
Ca1 -0.00009 0.00001 0.00032
Ca2 0.00012 -0.00004 0.00021
Ca3 0.00008 0.00005 -0.00032
Ca4 0.00002 0.00011 0.00022
Ga1 -0.00045 -0.00020 -0.00026
Ga2 -0.00013 0.00015 -0.00016
Br1 -0.00007 -0.00002 -0.00049
Br2 0.00008 0.00003 0.00010
Br3 0.00005 -0.00006 0.00011
Br4 0.00009 0.00006 0.00010
Br5 0.00003 -0.00003 -0.00041
Br6 0.00007 -0.00006 -0.00004

O1 moved by 0.01500 0.00000 0.00000; energy -42961.620404
O1 -0.00755 0.02836 -0.02092
O2 -0.00093 0.00187 0.00173
O3 -0.00039 0.00109 0.00062
O4 -0.00010 -0.00029 0.00019
O5 0.00008 0.00154 0.00127
O6 0.00029 -0.00073 0.00031
O7 0.00318 0.00210 0.00123
O8 0.00026 0.00041 -0.00069
O9 -0.00028 0.00066 -0.00008
O10 0.00045 -0.00110 -0.00065
O11 0.00273 -0.02941 0.02049
O12 0.00082 -0.00183 -0.00169
O13 -0.00019 0.00052 0.00116
O14 0.00054 -0.00225 -0.00104
O15 -0.00013 -0.00164 -0.00125
O16 0.00113 0.00076 -0.00062
O17 -0.00012 -0.00028 0.00024
O18 0.00011 -0.00040 0.00008
O19 0.00012 0.00022 -0.00004
O20 0.00020 0.00037 0.00019
Ca1 -0.00009 0.00001 0.00034
Ca2 0.00013 -0.00004 0.00021
Ca3 0.00007 0.00005 -0.00030
Ca4 0.00002 0.00011 0.00022
Ga1 -0.00045 -0.00020 -0.00025
Ga2 -0.00013 0.00015 -0.00016
Br1 -0.00007 -0.00002 -0.00048
Br2 0.00011 0.00004 0.00010
Br3 0.00005 -0.00006 0.00011
Br4 0.00009 0.00006 0.00010
Br5 0.00003 -0.00003 -0.00042
Br6 0.00007 -0.00006 -0.00005

O1 moved by -0.01500 0.00000 0.00000; energy -42961.620408
O1 0.00654 -0.01818 0.01375
O2 -0.00094 0.00163 0.00173
O3 -0.00040 0.00103 0.00078
O4 0.00049 -0.00045 0.00033
O5 0.00010 0.00168 0.00127
O6 -0.00028 -0.00073 0.00073
O7 -0.00303 0.00219 0.00121
O8 0.00021 0.00017 0.00014
O9 -0.00027 0.00019 -0.00035
O10 0.00036 -0.00093 -0.00079
O11 -0.00172 0.01936 -0.01331
O12 0.00103 -0.00162 -0.00182
O13 -0.00025 -0.00113 -0.00057
O14 -0.00063 -0.00216 -0.00125
O15 -0.00005 -0.00161 -0.00125
O16 -0.00122 0.00065 -0.00049
O17 -0.00012 -0.00028 0.00024
O18 0.00011 -0.00039 0.00009
O19 0.00012 0.00022 -0.00003
O20 0.00020 0.00036 0.00021
Ca1 -0.00009 0.00001 0.00031
Ca2 0.00012 -0.00005 0.00021
Ca3 0.00009 0.00005 -0.00033
Ca4 0.00002 0.00011 0.00021
Ga1 -0.00045 -0.00020 -0.00026
Ga2 -0.00013 0.00015 -0.00015
Br1 -0.00006 -0.00002 -0.00049
Br2 0.00005 0.00003 0.00010
Br3 0.00006 -0.00005 0.00011
Br4 0.00009 0.00006 0.00010
Br5 0.00003 -0.00003 -0.00041
Br6 0.00008 -0.00006 -0.00003

O1 moved by -0.00489 0.01418 0.00000; energy -42961.615100
O1 0.02163 -0.75521 0.53628
O2 -0.00085 0.00134 0.00179
O3 -0.00038 0.00079 0.00075
O4 0.00088 0.00039 0.00110
O5 0.00010 0.00152 0.00128
O6 -0.00020 -0.00022 0.00097
O7 -0.00091 0.00180 0.00118
O8 0.00090 0.00218 0.00153
O9 -0.00091 0.00150 0.00007
O10 0.00021 -0.00005 -0.00183
O11 -0.02056 0.74985 -0.53887
O12 0.00090 -0.00107 -0.00229
O13 -0.00020 0.00021 0.00157
O14 -0.00033 -0.00168 -0.00118
O15 -0.00004 -0.00167 -0.00116
O16 -0.00041 0.00045 -0.00065
O17 -0.00009 -0.00029 0.00022
O18 0.00009 -0.00031 0.00002
O19 0.00011 0.00020 -0.00002
O20 0.00018 0.00030 0.00024
Ca1 -0.00009 0.00005 0.00014
Ca2 0.00013 -0.00016 0.00028
Ca3 0.00019 -0.00005 -0.00048
Ca4 0.00002 0.00019 0.00011
Ga1 -0.00044 -0.00015 -0.00035
Ga2 -0.00014 0.00016 0.00004
Br1 -0.00008 0.00000 -0.00058
Br2 0.00005 -0.00003 -0.00010
Br3 0.00006 0.00000 0.00017
Br4 0.00009 0.00008 0.00008
Br5 0.00002 -0.00007 -0.00035
Br6 0.00012 -0.00004 0.00000

O1 moved by 0.00489 -0.01418 0.00000; energy -42961.615330
O1 -0.02666 0.70754 -0.48775
O2 -0.00102 0.00215 0.00167
O3 -0.00041 0.00132 0.00063
O4 -0.00043 -0.00110 -0.00049
O5 0.00008 0.00171 0.00127
O6 0.00021 -0.00122 0.00016
O7 0.00105 0.00253 0.00118
O8 -0.00042 -0.00159 -0.00213
O9 0.00032 -0.00061 -0.00052
O10 0.00059 -0.00195 0.00042
O11 0.02557 -0.70212 0.49032
O12 0.00095 -0.00239 -0.00121
O13 -0.00029 -0.00088 -0.00101
O14 0.00026 -0.00273 -0.00112
O15 -0.00014 -0.00158 -0.00134
O16 0.00031 0.00094 -0.00045
O17 -0.00015 -0.00027 0.00026
O18 0.00013 -0.00048 0.00015
O19 0.00014 0.00025 -0.00005
O20 0.00023 0.00043 0.00016
Ca1 -0.00009 -0.00003 0.00050
Ca2 0.00012 0.00007 0.00015
Ca3 -0.00002 0.00015 -0.00016
Ca4 0.00001 0.00003 0.00032
Ga1 -0.00046 -0.00025 -0.00017
Ga2 -0.00012 0.00014 -0.00035
Br1 -0.00006 -0.00003 -0.00039
Br2 0.00012 0.00009 0.00030
Br3 0.00005 -0.00012 0.00005
Br4 0.00010 0.00004 0.00012
Br5 0.00004 0.00002 -0.00048
Br6 0.00003 -0.00008 -0.00008

O1 moved by -0.00010 -0.00133 0.01494; energy -42961.616835
O1 -0.01856 0.57972 -0.43131
O2 -0.00094 0.00181 0.00174
O3 -0.00030 0.00080 0.00106
O4 0.00042 0.00186 0.00197
O5 0.00007 0.00163 0.00130
O6 -0.00009 -0.00136 0.00062
O7 0.00005 0.00225 0.00211
O8 0.00108 0.00161 0.00145
O9 -0.00038 0.00053 -0.00003
O10 0.00038 -0.00174 0.00124
O11 0.01810 -0.58141 0.42262
O12 0.00097 -0.00223 -0.00148
O13 -0.00061 0.00016 0.00126
O14 0.00000 -0.00247 -0.00139
O15 -0.00013 -0.00170 -0.00129
O16 -0.00013 0.00060 0.00007
O17 -0.00014 -0.00028 0.00028
O18 0.00012 -0.00043 0.00015
O19 0.00013 0.00024 -0.00003
O20 0.00022 0.00040 0.00020
Ca1 -0.00009 -0.00004 0.00044
Ca2 0.00012 0.00002 0.00011
Ca3 0.00002 0.00012 -0.00025
Ca4 0.00001 0.00008 0.00026
Ga1 -0.00045 -0.00023 -0.00022
Ga2 -0.00012 0.00014 -0.00033
Br1 -0.00006 -0.00004 -0.00045
Br2 0.00010 0.00012 0.00019
Br3 0.00006 -0.00014 0.00005
Br4 0.00010 0.00006 0.00015
Br5 0.00003 0.00000 -0.00046
Br6 0.00004 -0.00007 -0.00006

O1 moved by 0.00010 0.00133 -0.01494; energy -42961.616740
O1 0.02008 -0.62218 0.44452
O2 -0.00092 0.00168 0.00172
O3 -0.00049 0.00130 0.00039
O4 -0.00003 -0.00252 -0.00140
O5 0.00011 0.00160 0.00125
O6 0.00008 -0.00011 0.00053
O7 0.00009 0.00212 0.00025
O8 -0.00068 -0.00118 -0.00217
O9 -0.00016 0.00034 -0.00037
O10 0.00043 -0.00033 -0.00258
O11 -0.01964 0.62402 -0.43584
O12 0.00087 -0.00123 -0.00201
O13 0.00023 -0.00072 -0.00071
O14 -0.00010 -0.00196 -0.00095
O15 -0.00005 -0.00154 -0.00122
O16 0.00004 0.00083 -0.00119
O17 -0.00011 -0.00028 0.00020
O18 0.00010 -0.00036 0.00002
O19 0.00012 0.00021 -0.00004
O20 0.00019 0.00033 0.00021
Ca1 -0.00009 0.00006 0.00020
Ca2 0.00013 -0.00010 0.00032
Ca3 0.00014 -0.00001 -0.00038
Ca4 0.00002 0.00013 0.00018
Ga1 -0.00044 -0.00017 -0.00029
Ga2 -0.00014 0.00016 0.00001
Br1 -0.00008 0.00001 -0.00052
Br2 0.00007 -0.00005 0.00001
Br3 0.00005 0.00003 0.00017
Br4 0.00009 0.00005 0.00005
Br5 0.00003 -0.00006 -0.00037
Br6 0.00010 -0.00005 -0.00001

O2 moved by 0.01500 0.00000 0.00000; energy -42961.619397
O1 0.00003 -0.00056 0.00048
O2 -0.13922 0.26319 0.26641
O3 -0.00039 0.00106 0.00069
O4 0.00024 -0.00048 0.00041
O5 0.00005 0.00166 0.00147
O6 0.00000 -0.00086 0.00061
O7 0.00003 0.00227 0.00120
O8 0.00149 0.00004 -0.00022
O9 -0.00033 0.00037 0.00003
O10 0.00040 -0.00100 -0.00071
O11 -0.00006 0.00063 -0.00045
O12 0.13387 -0.26370 -0.26586
O13 0.00235 0.00004 0.00007
O14 0.00006 -0.00224 -0.00110
O15 0.00125 -0.00079 -0.00237
O16 -0.00009 0.00065 -0.00063
O17 -0.00011 -0.00026 0.00020
O18 0.00005 -0.00036 -0.00002
O19 0.00016 0.00027 -0.00005
O20 0.00013 0.00028 0.00021
Ca1 -0.00005 0.00012 0.00043
Ca2 0.00011 -0.00025 0.00054
Ca3 0.00008 0.00005 -0.00026
Ca4 0.00003 0.00022 0.00018
Ga1 -0.00044 -0.00021 -0.00026
Ga2 -0.00013 0.00013 -0.00004
Br1 -0.00007 -0.00002 -0.00053
Br2 0.00009 -0.00027 -0.00021
Br3 0.00009 -0.00013 0.00026
Br4 0.00031 0.00026 0.00005
Br5 0.00003 -0.00003 -0.00044
Br6 0.00008 -0.00006 -0.00011

O2 moved by -0.01500 0.00000 0.00000; energy -42961.619384
O1 0.00001 -0.00075 0.00048
O2 0.14550 -0.25658 -0.25966
O3 -0.00040 0.00106 0.00070
O4 0.00015 -0.00026 0.00011
O5 0.00011 0.00157 0.00109
O6 -0.00001 -0.00059 0.00052
O7 0.00011 0.00208 0.00115
O8 -0.00100 0.00060 -0.00037
O9 -0.00023 0.00050 -0.00045
O10 0.00040 -0.00101 -0.00072
O11 -0.00002 0.00076 -0.00048
O12 -0.14008 0.25703 0.25908
O13 -0.00274 -0.00056 0.00049
O14 -0.00015 -0.00216 -0.00122
O15 -0.00148 -0.00250 -0.00009
O16 0.00000 0.00073 -0.00045
O17 -0.00014 -0.00030 0.00028
O18 0.00017 -0.00043 0.00019
O19 0.00009 0.00018 -0.00002
O20 0.00028 0.00046 0.00019
Ca1 -0.00013 -0.00011 0.00021
Ca2 0.00014 0.00017 -0.00012
Ca3 0.00008 0.00005 -0.00038
Ca4 0.00000 -0.00001 0.00025
Ga1 -0.00046 -0.00019 -0.00026
Ga2 -0.00013 0.00017 -0.00027
Br1 -0.00007 -0.00002 -0.00044
Br2 0.00008 0.00035 0.00042
Br3 0.00002 0.00002 -0.00004
Br4 -0.00015 -0.00015 0.00014
Br5 0.00003 -0.00003 -0.00038
Br6 0.00006 -0.00006 0.00004

O2 moved by -0.00489 0.01418 0.00000; energy -42961.615889
O1 0.00013 -0.00104 0.00051
O2 0.28238 -0.54351 -0.53273
O3 -0.00040 0.00105 0.00069
O4 0.00006 -0.00010 -0.00016
O5 -0.00017 0.00193 0.00155
O6 0.00000 -0.00073 0.00054
O7 0.00007 0.00203 0.00110
O8 -0.00032 0.00144 -0.00116
O9 -0.00026 0.00063 -0.00083
O10 0.00040 -0.00100 -0.00072
O11 -0.00008 0.00096 -0.00048
O12 -0.28206 0.54066 0.53462
O13 -0.00017 -0.00009 0.00054
O14 0.00001 -0.00185 -0.00088
O15 0.00067 -0.00172 -0.00164
O16 -0.00011 0.00057 -0.00054
O17 -0.00013 -0.00034 0.00031
O18 0.00020 -0.00042 0.00030
O19 0.00005 0.00011 -0.00004
O20 0.00038 0.00056 0.00009
Ca1 -0.00017 -0.00030 0.00019
Ca2 0.00018 0.00038 -0.00043
Ca3 0.00008 0.00002 -0.00041
Ca4 -0.00004 -0.00008 0.00031
Ga1 -0.00046 -0.00015 -0.00019
Ga2 -0.00014 0.00022 -0.00035
Br1 -0.00007 -0.00002 -0.00041
Br2 0.00007 0.00073 0.00073
Br3 0.00009 0.00041 -0.00069
Br4 -0.00027 -0.00023 0.00045
Br5 0.00003 -0.00002 -0.00038
Br6 0.00006 -0.00005 0.00009

O2 moved by 0.00489 -0.01418 0.00000; energy -42961.615668
O1 -0.00009 -0.00024 0.00045
O2 -0.30238 0.57507 0.58426
O3 -0.00039 0.00107 0.00071
O4 0.00035 -0.00065 0.00070
O5 0.00035 0.00128 0.00098
O6 -0.00002 -0.00072 0.00059
O7 0.00007 0.00233 0.00125
O8 0.00076 -0.00080 0.00056
O9 -0.00031 0.00025 0.00044
O10 0.00041 -0.00102 -0.00071
O11 0.00001 0.00041 -0.00046
O12 0.30215 -0.57223 -0.58629
O13 -0.00034 -0.00054 0.00007
O14 -0.00010 -0.00256 -0.00143
O15 -0.00087 -0.00151 -0.00085
O16 0.00002 0.00081 -0.00053
O17 -0.00011 -0.00022 0.00018
O18 0.00002 -0.00037 -0.00012
O19 0.00020 0.00034 -0.00003
O20 0.00003 0.00017 0.00032
Ca1 -0.00001 0.00032 0.00044
Ca2 0.00007 -0.00046 0.00088
Ca3 0.00008 0.00008 -0.00023
Ca4 0.00007 0.00030 0.00012
Ga1 -0.00043 -0.00025 -0.00033
Ga2 -0.00012 0.00008 0.00003
Br1 -0.00006 -0.00001 -0.00056
Br2 0.00009 -0.00064 -0.00051
Br3 0.00001 -0.00050 0.00091
Br4 0.00045 0.00034 -0.00023
Br5 0.00003 -0.00003 -0.00045
Br6 0.00009 -0.00006 -0.00016

O2 moved by -0.00010 -0.00133 0.01494; energy -42961.617342
O1 0.00001 -0.00057 0.00050
O2 0.23156 -0.43776 -0.45452
O3 -0.00040 0.00105 0.00070
O4 0.00038 -0.00071 0.00058
O5 -0.00010 0.00145 0.00117
O6 0.00002 -0.00066 0.00059
O7 0.00004 0.00212 0.00116
O8 0.00121 0.00024 -0.00064
O9 -0.00030 0.00011 0.00100
O10 0.00040 -0.00101 -0.00073
O11 0.00002 0.00063 -0.00055
O12 -0.23112 0.43891 0.45139
O13 -0.00061 -0.00090 0.00092
O14 0.00008 -0.00194 -0.00087
O15 -0.00093 -0.00191 -0.00070
O16 -0.00003 0.00068 -0.00050
O17 -0.00015 -0.00031 0.00036
O18 0.00020 -0.00045 0.00034
O19 0.00007 0.00016 0.00004
O20 0.00033 0.00052 0.00028
Ca1 -0.00015 -0.00016 0.00011
Ca2 0.00011 0.00041 -0.00043
Ca3 0.00008 0.00005 -0.00048
Ca4 -0.00002 -0.00011 0.00019
Ga1 -0.00047 -0.00019 -0.00036
Ga2 -0.00014 0.00019 -0.00045
Br1 -0.00007 -0.00002 -0.00036
Br2 0.00006 0.00067 0.00071
Br3 -0.00001 -0.00015 0.00024
Br4 -0.00014 -0.00023 0.00049
Br5 0.00003 -0.00003 -0.00034
Br6 0.00006 -0.00006 0.00011

O2 moved by 0.00010 0.00133 -0.01494; energy -42961.617247
O1 0.00003 -0.00076 0.00048
O2 -0.24858 0.47196 0.47017
O3 -0.00039 0.00106 0.00069
O4 0.00003 -0.00004 -0.00005
O5 0.00026 0.00179 0.00140
O6 -0.00003 -0.00079 0.00053
O7 0.00010 0.00222 0.00119
O8 -0.00076 0.00036 0.00009
O9 -0.00025 0.00073 -0.00135
O10 0.00040 -0.00100 -0.00070
O11 -0.00009 0.00076 -0.00039
O12 0.24813 -0.47301 -0.46727
O13 0.00018 0.00029 -0.00033
O14 -0.00017 -0.00244 -0.00144
O15 0.00074 -0.00135 -0.00180
O16 -0.00006 0.00070 -0.00058
O17 -0.00009 -0.00026 0.00012
O18 0.00001 -0.00034 -0.00016
O19 0.00017 0.00028 -0.00010
O20 0.00008 0.00022 0.00013
Ca1 -0.00002 0.00017 0.00053
Ca2 0.00014 -0.00050 0.00083
Ca3 0.00009 0.00004 -0.00016
Ca4 0.00005 0.00034 0.00024
Ga1 -0.00043 -0.00020 -0.00016
Ga2 -0.00012 0.00011 0.00013
Br1 -0.00007 -0.00002 -0.00061
Br2 0.00010 -0.00058 -0.00050
Br3 0.00012 0.00001 -0.00004
Br4 0.00035 0.00035 -0.00026
Br5 0.00003 -0.00003 -0.00048
Br6 0.00009 -0.00005 -0.00018

O3 moved by 0.01500 0.00000 0.00000; energy -42961.619701
O1 0.00002 -0.00064 0.00058
O2 -0.00093 0.00174 0.00172
O3 -0.09907 0.25684 0.18107
O4 0.00007 -0.00019 0.00011
O5 0.00010 0.00171 0.00135
O6 -0.00001 -0.00070 0.00055
O7 0.00153 0.00141 0.00279
O8 0.00024 0.00029 -0.00028
O9 -0.00027 0.00061 -0.00023
O10 0.09155 -0.25906 -0.18212
O11 -0.00001 0.00072 -0.00051
O12 0.00092 -0.00172 -0.00175
O13 -0.00023 -0.00031 0.00029
O14 0.00063 -0.00190 -0.00147
O15 -0.00011 -0.00180 -0.00138
O16 -0.00005 0.00067 -0.00053
O17 -0.00015 -0.00019 0.00005
O18 0.00017 -0.00072 -0.00041
O19 0.00025 0.00024 -0.00035
O20 0.00031 0.00055 -0.00021
Ca1 -0.00035 0.00000 0.00041
Ca2 0.00021 -0.00017 0.00042
Ca3 0.00187 0.00103 -0.00131
Ca4 0.00007 0.00023 0.00043
Ga1 -0.00027 -0.00003 0.00038
Ga2 -0.00020 -0.00001 -0.00004
Br1 0.00036 -0.00056 -0.00077
Br2 0.00003 0.00003 0.00016
Br3 0.00006 -0.00008 0.00004
Br4 0.00010 0.00009 0.00002
Br5 0.00232 0.00192 -0.00160
Br6 0.00084 -0.00001 0.00257

O3 moved by -0.01500 0.00000 0.00000; energy -42961.619671
O1 0.00001 -0.00067 0.00039
O2 -0.00094 0.00175 0.00173
O3 0.10676 -0.25528 -0.18026
O4 0.00033 -0.00057 0.00042
O5 0.00008 0.00152 0.00120
O6 -0.00001 -0.00075 0.00057
O7 -0.00148 0.00295 -0.00052
O8 0.00023 0.00029 -0.00028
O9 -0.00029 0.00026 -0.00019
O10 -0.09901 0.25762 0.18109
O11 -0.00006 0.00066 -0.00043
O12 0.00092 -0.00173 -0.00175
O13 -0.00021 -0.00030 0.00030
O14 -0.00070 -0.00252 -0.00085
O15 -0.00007 -0.00144 -0.00112
O16 -0.00005 0.00071 -0.00055
O17 -0.00009 -0.00037 0.00042
O18 0.00004 -0.00007 0.00058
O19 -0.00001 0.00020 0.00028
O20 0.00009 0.00018 0.00060
Ca1 0.00017 0.00002 0.00024
Ca2 0.00004 0.00008 0.00001
Ca3 -0.00179 -0.00092 0.00089
Ca4 -0.00003 -0.00001 0.00001
Ga1 -0.00064 -0.00038 -0.00088
Ga2 -0.00005 0.00031 -0.00027
Br1 -0.00050 0.00054 -0.00020
Br2 0.00014 0.00003 0.00003
Br3 0.00004 -0.00003 0.00018
Br4 0.00008 0.00003 0.00018
Br5 -0.00231 -0.00202 0.00079
Br6 -0.00071 -0.00010 -0.00263

O3 moved by -0.00489 0.01418 0.00000; energy -42961.614675
O1 0.00005 -0.00092 0.00020
O2 -0.00094 0.00173 0.00173
O3 0.26542 -0.71543 -0.48871
O4 0.00054 0.00109 -0.00032
O5 0.00006 0.00145 0.00112
O6 -0.00001 -0.00074 0.00055
O7 -0.00076 0.00242 0.00038
O8 0.00020 0.00027 -0.00027
O9 -0.00041 0.00092 -0.00052
O10 -0.26117 0.71356 0.49148
O11 -0.00003 0.00088 -0.00044
O12 0.00092 -0.00172 -0.00175
O13 -0.00019 -0.00028 0.00028
O14 -0.00036 -0.00222 -0.00080
O15 -0.00003 -0.00121 -0.00092
O16 -0.00005 0.00070 -0.00055
O17 -0.00007 -0.00044 0.00042
O18 -0.00004 -0.00057 0.00022
O19 -0.00001 0.00012 0.00033
O20 0.00004 0.00050 0.00043
Ca1 0.00026 -0.00001 0.00072
Ca2 0.00008 0.00020 0.00025
Ca3 -0.00142 -0.00081 0.00037
Ca4 0.00000 -0.00010 0.00022
Ga1 -0.00070 -0.00046 -0.00113
Ga2 -0.00008 0.00063 -0.00040
Br1 -0.00062 0.00036 -0.00023
Br2 0.00016 0.00004 -0.00014
Br3 0.00005 -0.00002 0.00009
Br4 0.00009 0.00001 0.00007
Br5 -0.00026 0.00030 -0.00056
Br6 -0.00073 -0.00025 -0.00214

O3 moved by 0.00489 -0.01418 0.00000; energy -42961.614350
O1 -0.00001 -0.00040 0.00078
O2 -0.00093 0.00176 0.00173
O3 -0.28655 0.77205 0.54345
O4 -0.00011 -0.00176 0.00082
O5 0.00012 0.00179 0.00144
O6 -0.00001 -0.00071 0.00057
O7 0.00090 0.00192 0.00198
O8 0.00026 0.00031 -0.00029
O9 -0.00016 -0.00003 0.00008
O10 0.28222 -0.77013 -0.54594
O11 -0.00004 0.00053 -0.00051
O12 0.00092 -0.00173 -0.00175
O13 -0.00025 -0.00033 0.00031
O14 0.00026 -0.00219 -0.00153
O15 -0.00015 -0.00205 -0.00159
O16 -0.00005 0.00068 -0.00053
O17 -0.00018 -0.00011 0.00003
O18 0.00026 -0.00018 -0.00003
O19 0.00027 0.00034 -0.00042
O20 0.00035 0.00019 -0.00004
Ca1 -0.00044 0.00003 -0.00006
Ca2 0.00016 -0.00030 0.00019
Ca3 0.00174 0.00084 -0.00125
Ca4 0.00003 0.00032 0.00024
Ga1 -0.00019 0.00005 0.00070
Ga2 -0.00017 -0.00036 0.00011
Br1 0.00046 -0.00036 -0.00076
Br2 0.00000 0.00002 0.00032
Br3 0.00006 -0.00009 0.00013
Br4 0.00010 0.00011 0.00012
Br5 0.00026 -0.00037 -0.00040
Br6 0.00088 0.00016 0.00205

O3 moved by -0.00010 -0.00133 0.01494; energy -42961.618434
O1 -0.00006 -0.00060 0.00082
O2 -0.00094 0.00173 0.00173
O3 0.15457 -0.41019 -0.30755
O4 0.00007 -0.00146 0.00070
O5 0.00007 0.00142 0.00119
O6 -0.00001 -0.00073 0.00055
O7 0.00143 0.00224 0.00175
O8 0.00021 0.00028 -0.00027
O9 -0.00028 0.00001 -0.00010
O10 -0.15266 0.41346 0.29794
O11 0.00001 0.00080 -0.00077
O12 0.00092 -0.00171 -0.00175
O13 -0.00020 -0.00029 0.00028
O14 -0.00021 -0.00189 -0.00059
O15 -0.00004 -0.00125 -0.00103
O16 -0.00005 0.00069 -0.00053
O17 -0.00003 -0.00039 0.00014
O18 0.00010 0.00025 0.00040
O19 0.00000 0.00014 0.00004
O20 0.00009 -0.00010 0.00047
Ca1 -0.00005 0.00002 0.00020
Ca2 0.00010 -0.00007 0.00013
Ca3 -0.00215 -0.00159 0.00269
Ca4 -0.00001 0.00015 0.00010
Ga1 -0.00062 -0.00007 -0.00048
Ga2 -0.00002 0.00014 0.00043
Br1 -0.00019 0.00003 -0.00091
Br2 0.00010 0.00003 0.00008
Br3 0.00005 -0.00008 0.00016
Br4 0.00009 0.00008 0.00015
Br5 -0.00206 -0.00146 -0.00009
Br6 0.00178 0.00043 0.00408

O3 moved by 0.00010 0.00133 -0.01494; energy -42961.618431
O1 0.00011 -0.00072 0.00010
O2 -0.00093 0.00176 0.00173
O3 -0.16141 0.43101 0.30751
O4 0.00034 0.00075 -0.00018
O5 0.00011 0.00181 0.00135
O6 -0.00001 -0.00071 0.00057
O7 -0.00136 0.00213 0.00059
O8 0.00026 0.00031 -0.00029
O9 -0.00029 0.00088 -0.00033
O10 0.15982 -0.43421 -0.29823
O11 -0.00009 0.00058 -0.00016
O12 0.00092 -0.00173 -0.00175
O13 -0.00024 -0.00032 0.00031
O14 0.00014 -0.00254 -0.00174
O15 -0.00014 -0.00199 -0.00147
O16 -0.00005 0.00069 -0.00054
O17 -0.00021 -0.00019 0.00036
O18 0.00011 -0.00105 -0.00019
O19 0.00025 0.00031 -0.00008
O20 0.00031 0.00085 -0.00004
Ca1 -0.00009 -0.00001 0.00048
Ca2 0.00015 0.00001 0.00030
Ca3 0.00203 0.00170 -0.00309
Ca4 0.00003 0.00004 0.00033
Ga1 -0.00028 -0.00035 -0.00011
Ga2 -0.00024 0.00019 -0.00079
Br1 0.00007 -0.00008 -0.00004
Br2 0.00007 0.00003 0.00009
Br3 0.00006 -0.00003 0.00006
Br4 0.00009 0.00004 0.00005
Br5 0.00209 0.00140 -0.00070
Br6 -0.00161 -0.00054 -0.00412

O4 moved by 0.01500 0.00000 0.00000; energy -42961.618580
O1 -0.00027 -0.00006 0.00077
O2 -0.00089 0.00161 0.00189
O3 -0.00052 0.00137 0.00058
O4 -0.25122 0.39199 -0.23716
O5 0.00142 0.00135 0.00088
O6 -0.00001 -0.00067 0.00053
O7 -0.00002 0.00212 0.00114
O8 0.00022 0.00028 -0.00027
O9 0.24689 -0.39315 0.23897
O10 0.00043 -0.00116 -0.00080
O11 0.00006 0.00028 -0.00090
O12 0.00091 -0.00169 -0.00177
O13 -0.00021 -0.00029 0.00028
O14 -0.00006 -0.00213 -0.00110
O15 0.00105 -0.00064 -0.00247
O16 -0.00005 0.00065 -0.00049
O17 -0.00009 -0.00032 0.00020
O18 0.00012 -0.00043 0.00018
O19 0.00009 0.00020 0.00001
O20 0.00024 0.00041 0.00031
Ca1 -0.00006 0.00000 0.00034
Ca2 0.00011 -0.00004 0.00020
Ca3 -0.00005 -0.00011 -0.00013
Ca4 0.00001 0.00012 0.00021
Ga1 -0.00050 -0.00004 -0.00048
Ga2 0.00000 0.00009 -0.00012
Br1 0.00213 0.00007 -0.00096
Br2 0.00009 0.00004 0.00009
Br3 0.00005 -0.00007 0.00012
Br4 0.00009 0.00006 0.00011
Br5 0.00006 0.00024 -0.00007
Br6 0.00003 -0.00002 -0.00009

O4 moved by -0.01500 0.00000 0.00000; energy -42961.618593
O1 0.00031 -0.00124 0.00021
O2 -0.00098 0.00188 0.00157
O3 -0.00026 0.00077 0.00080
O4 0.24783 -0.40809 0.24692
O5 -0.00118 0.00191 0.00164
O6 0.00000 -0.00077 0.00059
O7 0.00016 0.00223 0.00121
O8 0.00025 0.00030 -0.00029
O9 -0.24367 0.40927 -0.24861
O10 0.00037 -0.00085 -0.00064
O11 -0.00013 0.00111 -0.00003
O12 0.00094 -0.00175 -0.00174
O13 -0.00023 -0.00031 0.00031
O14 -0.00003 -0.00227 -0.00122
O15 -0.00118 -0.00258 -0.00009
O16 -0.00005 0.00073 -0.00059
O17 -0.00015 -0.00024 0.00028
O18 0.00010 -0.00035 -0.00002
O19 0.00015 0.00024 -0.00008
O20 0.00017 0.00033 0.00009
Ca1 -0.00012 0.00002 0.00031
Ca2 0.00014 -0.00004 0.00023
Ca3 0.00021 0.00019 -0.00051
Ca4 0.00002 0.00010 0.00023
Ga1 -0.00039 -0.00035 -0.00004
Ga2 -0.00029 0.00022 -0.00017
Br1 -0.00229 -0.00009 0.00007
Br2 0.00008 0.00003 0.00011
Br3 0.00005 -0.00004 0.00010
Br4 0.00009 0.00005 0.00009
Br5 0.00000 -0.00031 -0.00076
Br6 0.00012 -0.00010 0.00002

O4 moved by -0.00489 0.01418 0.00000; energy -42961.613821
O1 0.00018 -0.00012 0.00251
O2 -0.00106 0.00203 0.00138
O3 -0.00018 0.00242 -0.00016
O4 0.48089 -0.78190 0.47774
O5 -0.00094 0.00162 0.00093
O6 0.00000 -0.00080 0.00061
O7 0.00014 0.00232 0.00119
O8 0.00026 0.00032 -0.00029
O9 -0.47993 0.77717 -0.48012
O10 0.00038 -0.00068 -0.00053
O11 -0.00005 0.00238 0.00019
O12 0.00096 -0.00180 -0.00178
O13 -0.00024 -0.00033 0.00032
O14 -0.00003 -0.00235 -0.00123
O15 -0.00043 -0.00160 -0.00079
O16 -0.00005 0.00076 -0.00061
O17 -0.00010 -0.00025 0.00015
O18 0.00006 -0.00041 0.00015
O19 0.00022 0.00035 -0.00007
O20 0.00014 0.00023 0.00000
Ca1 -0.00012 0.00004 0.00027
Ca2 0.00011 -0.00007 0.00023
Ca3 0.00026 0.00044 -0.00053
Ca4 0.00004 0.00011 0.00023
Ga1 -0.00041 -0.00045 0.00022
Ga2 0.00015 0.00012 -0.00033
Br1 -0.00057 -0.00017 -0.00002
Br2 0.00008 0.00002 0.00012
Br3 0.00006 -0.00003 0.00011
Br4 0.00008 0.00006 0.00008
Br5 -0.00002 0.00068 -0.00005
Br6 0.00015 -0.00012 0.00005

O4 moved by 0.00489 -0.01418 0.00000; energy -42961.614168
O1 -0.00016 -0.00127 -0.00161
O2 -0.00081 0.00146 0.00208
O3 -0.00062 -0.00036 0.00160
O4 -0.43950 0.72473 -0.42877
O5 0.00112 0.00161 0.00162
O6 -0.00001 -0.00065 0.00051
O7 0.00000 0.00203 0.00116
O8 0.00021 0.00027 -0.00027
O9 0.43850 -0.71979 0.43136
O10 0.00043 -0.00136 -0.00091
O11 -0.00001 -0.00099 -0.00114
O12 0.00089 -0.00164 -0.00171
O13 -0.00020 -0.00028 0.00027
O14 -0.00007 -0.00206 -0.00109
O15 0.00022 -0.00165 -0.00171
O16 -0.00004 0.00062 -0.00047
O17 -0.00014 -0.00031 0.00032
O18 0.00016 -0.00038 0.00002
O19 0.00003 0.00010 -0.00001
O20 0.00026 0.00049 0.00038
Ca1 -0.00007 -0.00002 0.00038
Ca2 0.00014 -0.00002 0.00020
Ca3 -0.00009 -0.00032 -0.00011
Ca4 0.00000 0.00011 0.00021
Ga1 -0.00049 0.00002 -0.00071
Ga2 -0.00042 0.00018 0.00001
Br1 0.00039 0.00014 -0.00100
Br2 0.00009 0.00005 0.00007
Br3 0.00005 -0.00008 0.00011
Br4 0.00010 0.00006 0.00012
Br5 0.00007 -0.00072 -0.00082
Br6 -0.00001 0.00000 -0.00013

O4 moved by -0.00010 -0.00133 0.01494; energy -42961.618081
O1 -0.00005 0.00011 0.00201
O2 -0.00077 0.00132 0.00204
O3 -0.00056 0.00025 0.00117
O4 -0.26794 0.43856 -0.28108
O5 0.00020 0.00182 0.00149
O6 -0.00001 -0.00067 0.00051
O7 0.00006 0.00204 0.00116
O8 0.00023 0.00029 -0.00027
O9 0.26915 -0.43933 0.27461
O10 0.00046 -0.00123 -0.00081
O11 0.00028 0.00152 0.00000
O12 0.00083 -0.00151 -0.00160
O13 -0.00022 -0.00030 0.00028
O14 -0.00004 -0.00210 -0.00111
O15 -0.00090 -0.00251 -0.00051
O16 -0.00004 0.00064 -0.00050
O17 -0.00020 -0.00023 0.00034
O18 0.00014 -0.00040 0.00008
O19 0.00009 0.00019 -0.00004
O20 0.00024 0.00042 0.00031
Ca1 -0.00006 0.00000 0.00034
Ca2 0.00013 -0.00003 0.00019
Ca3 -0.00006 -0.00016 -0.00015
Ca4 -0.00001 0.00010 0.00020
Ga1 -0.00047 -0.00008 -0.00044
Ga2 -0.00038 0.00010 -0.00025
Br1 -0.00045 0.00002 0.00128
Br2 0.00009 0.00004 0.00008
Br3 0.00005 -0.00007 0.00011
Br4 0.00010 0.00006 0.00011
Br5 0.00015 0.00114 0.00056
Br6 -0.00001 -0.00001 -0.00013

O4 moved by 0.00010 0.00133 -0.01494; energy -42961.618068
O1 0.00010 -0.00136 -0.00109
O2 -0.00109 0.00217 0.00142
O3 -0.00023 0.00184 0.00023
O4 0.28199 -0.46012 0.28064
O5 -0.00002 0.00141 0.00106
O6 -0.00001 -0.00077 0.00060
O7 0.00008 0.00231 0.00119
O8 0.00024 0.00029 -0.00028
O9 -0.28338 0.46103 -0.27393
O10 0.00035 -0.00079 -0.00062
O11 -0.00038 -0.00026 -0.00105
O12 0.00102 -0.00193 -0.00191
O13 -0.00023 -0.00031 0.00031
O14 -0.00006 -0.00230 -0.00121
O15 0.00078 -0.00071 -0.00205
O16 -0.00005 0.00074 -0.00058
O17 -0.00004 -0.00035 0.00014
O18 0.00008 -0.00038 0.00008
O19 0.00015 0.00025 -0.00003
O20 0.00017 0.00032 0.00011
Ca1 -0.00012 0.00002 0.00031
Ca2 0.00012 -0.00006 0.00024
Ca3 0.00022 0.00022 -0.00048
Ca4 0.00004 0.00012 0.00023
Ga1 -0.00042 -0.00030 -0.00010
Ga2 0.00012 0.00021 -0.00003
Br1 0.00030 -0.00005 -0.00225
Br2 0.00008 0.00003 0.00011
Br3 0.00006 -0.00005 0.00011
Br4 0.00009 0.00006 0.00010
Br5 -0.00009 -0.00117 -0.00134
Br6 0.00015 -0.00010 0.00005

O5 moved by 0.01500 0.00000 0.00000; energy -42961.620369
O1 0.00001 -0.00064 0.00046
O2 -0.00096 0.00146 0.00151
O3 -0.00038 0.00103 0.00067
O4 0.00151 -0.00103 0.00034
O5 -0.01239 -0.05175 -0.04091
O6 0.00002 -0.00073 0.00061
O7 0.00014 0.00208 0.00114
O8 0.00028 0.00033 -0.00016
O9 0.00456 0.00069 -0.00017
O10 0.00046 -0.00073 -0.00050
O11 0.00009 0.00074 -0.00041
O12 0.00116 -0.00167 -0.00183
O13 -0.00038 -0.00060 0.00052
O14 0.00000 -0.00236 -0.00118
O15 0.00586 0.05254 0.04061
O16 -0.00006 0.00069 -0.00062
O17 -0.00013 -0.00027 0.00022
O18 0.00011 -0.00040 0.00007
O19 0.00014 0.00024 -0.00006
O20 0.00020 0.00036 0.00015
Ca1 -0.00009 0.00001 0.00035
Ca2 0.00012 -0.00004 0.00025
Ca3 0.00008 0.00008 -0.00028
Ca4 0.00002 0.00010 0.00026
Ga1 -0.00045 -0.00022 -0.00018
Ga2 -0.00012 0.00013 -0.00015
Br1 -0.00004 -0.00001 -0.00047
Br2 0.00008 0.00003 0.00009
Br3 0.00005 -0.00005 0.00010
Br4 0.00010 0.00005 0.00009
Br5 -0.00002 -0.00001 -0.00045
Br6 0.00007 -0.00007 -0.00006

O5 moved by -0.01500 0.00000 0.00000; energy -42961.620378
O1 0.00003 -0.00066 0.00050
O2 -0.00090 0.00204 0.00192
O3 -0.00040 0.00108 0.00072
O4 -0.00109 0.00025 0.00022
O5 0.01027 0.04432 0.03499
O6 -0.00003 -0.00072 0.00052
O7 0.00001 0.00228 0.00121
O8 0.00020 0.00026 -0.00040
O9 -0.00512 0.00004 -0.00015
O10 0.00033 -0.00128 -0.00092
O11 -0.00016 0.00064 -0.00052
O12 0.00070 -0.00179 -0.00169
O13 -0.00007 -0.00002 0.00009
O14 -0.00009 -0.00204 -0.00114
O15 -0.00376 -0.04500 -0.03477
O16 -0.00003 0.00070 -0.00046
O17 -0.00012 -0.00029 0.00026
O18 0.00011 -0.00038 0.00010
O19 0.00011 0.00021 -0.00001
O20 0.00021 0.00037 0.00024
Ca1 -0.00009 0.00001 0.00030
Ca2 0.00013 -0.00004 0.00018
Ca3 0.00008 0.00002 -0.00035
Ca4 0.00001 0.00011 0.00018
Ga1 -0.00045 -0.00018 -0.00033
Ga2 -0.00014 0.00017 -0.00016
Br1 -0.00010 -0.00002 -0.00050
Br2 0.00008 0.00003 0.00011
Br3 0.00005 -0.00006 0.00012
Br4 0.00009 0.00006 0.00011
Br5 0.00008 -0.00005 -0.00038
Br6 0.00008 -0.00005 -0.00002

O5 moved by -0.00489 0.01418 0.00000; energy -42961.615961
O1 -0.00004 -0.00078 0.00049
O2 -0.00088 0.00218 0.00167
O3 -0.00030 0.00093 0.00050
O4 -0.00047 -0.00026 0.00044
O5 -0.03665 -0.64317 -0.48507
O6 -0.00001 -0.00122 0.00086
O7 0.00003 0.00271 0.00138
O8 0.00079 0.00083 -0.00094
O9 -0.00189 0.00096 -0.00037
O10 0.00056 -0.00010 -0.00001
O11 0.00013 0.00076 -0.00034
O12 0.00113 -0.00196 -0.00178
O13 -0.00106 0.00030 -0.00096
O14 -0.00021 -0.00258 -0.00137
O15 0.03890 0.64002 0.48646
O16 -0.00004 0.00121 -0.00071
O17 -0.00021 -0.00020 0.00027
O18 0.00013 -0.00052 0.00018
O19 0.00021 0.00033 -0.00006
O20 0.00019 0.00038 0.00008
Ca1 -0.00007 0.00002 0.00026
Ca2 0.00012 0.00000 0.00028
Ca3 -0.00001 0.00028 -0.00013
Ca4 0.00002 0.00006 0.00034
Ga1 -0.00044 -0.00034 0.00006
Ga2 -0.00011 0.00007 -0.00054
Br1 -0.00012 0.00012 -0.00046
Br2 0.00008 0.00005 0.00012
Br3 0.00006 0.00002 0.00009
Br4 0.00008 -0.00002 0.00011
Br5 0.00006 0.00003 -0.00075
Br6 0.00004 -0.00011 -0.00011

O5 moved by 0.00489 -0.01418 0.00000; energy -42961.615764
O1 0.00008 -0.00053 0.00048
O2 -0.00099 0.00131 0.00179
O3 -0.00049 0.00119 0.00089
O4 0.00091 -0.00051 0.00010
O5 0.04726 0.68233 0.53056
O6 -0.00001 -0.00023 0.00027
O7 0.00011 0.00164 0.00097
O8 -0.00030 -0.00022 0.00037
O9 0.00141 -0.00009 -0.00006
O10 0.00026 -0.00190 -0.00140
O11 -0.00020 0.00062 -0.00060
O12 0.00071 -0.00149 -0.00173
O13 0.00060 -0.00090 0.00152
O14 0.00011 -0.00181 -0.00096
O15 -0.04959 -0.67928 -0.53192
O16 -0.00006 0.00018 -0.00037
O17 -0.00004 -0.00037 0.00021
O18 0.00009 -0.00027 0.00000
O19 0.00004 0.00012 -0.00001
O20 0.00021 0.00035 0.00033
Ca1 -0.00011 0.00000 0.00038
Ca2 0.00013 -0.00009 0.00014
Ca3 0.00017 -0.00017 -0.00049
Ca4 0.00001 0.00015 0.00010
Ga1 -0.00046 -0.00007 -0.00058
Ga2 -0.00015 0.00022 0.00022
Br1 -0.00002 -0.00015 -0.00050
Br2 0.00008 0.00002 0.00008
Br3 0.00005 -0.00013 0.00014
Br4 0.00011 0.00014 0.00009
Br5 0.00000 -0.00009 -0.00009
Br6 0.00010 -0.00001 0.00004

O5 moved by -0.00010 -0.00133 0.01494; energy -42961.617969
O1 0.00002 -0.00063 0.00051
O2 -0.00076 0.00208 0.00166
O3 -0.00033 0.00093 0.00062
O4 -0.00018 -0.00087 0.00042
O5 -0.03249 -0.46889 -0.37595
O6 0.00002 -0.00111 0.00068
O7 0.00010 0.00238 0.00126
O8 0.00035 0.00041 -0.00016
O9 0.00020 -0.00010 0.00026
O10 0.00054 -0.00024 -0.00027
O11 0.00003 0.00079 -0.00042
O12 0.00090 -0.00181 -0.00150
O13 0.00000 -0.00146 0.00227
O14 -0.00004 -0.00247 -0.00123
O15 0.03166 0.46990 0.37236
O16 -0.00009 0.00117 -0.00039
O17 -0.00020 -0.00020 0.00023
O18 0.00015 -0.00052 0.00020
O19 0.00019 0.00032 -0.00007
O20 0.00019 0.00037 0.00010
Ca1 -0.00007 0.00005 0.00026
Ca2 0.00011 -0.00002 0.00029
Ca3 0.00000 0.00027 -0.00012
Ca4 0.00003 0.00005 0.00029
Ga1 -0.00045 -0.00031 0.00002
Ga2 -0.00010 -0.00001 -0.00044
Br1 -0.00009 0.00006 -0.00027
Br2 0.00008 0.00002 0.00011
Br3 0.00005 0.00002 0.00009
Br4 0.00008 0.00000 0.00004
Br5 0.00006 -0.00005 -0.00077
Br6 0.00004 -0.00010 -0.00011

O5 moved by 0.00010 0.00133 -0.01494; energy -42961.617925
O1 0.00001 -0.00067 0.00046
O2 -0.00113 0.00141 0.00180
O3 -0.00046 0.00118 0.00077
O4 0.00054 0.00009 0.00012
O5 0.03449 0.49850 0.38295
O6 -0.00003 -0.00033 0.00045
O7 0.00004 0.00198 0.00110
O8 0.00012 0.00019 -0.00043
O9 -0.00074 0.00099 -0.00070
O10 0.00027 -0.00176 -0.00116
O11 -0.00011 0.00059 -0.00051
O12 0.00097 -0.00165 -0.00202
O13 -0.00046 0.00092 -0.00180
O14 -0.00005 -0.00194 -0.00110
O15 -0.03362 -0.49961 -0.37919
O16 0.00000 0.00021 -0.00069
O17 -0.00005 -0.00037 0.00025
O18 0.00007 -0.00026 -0.00003
O19 0.00006 0.00013 0.00000
O20 0.00021 0.00036 0.00030
Ca1 -0.00011 -0.00004 0.00038
Ca2 0.00014 -0.00007 0.00014
Ca3 0.00016 -0.00016 -0.00052
Ca4 0.00001 0.00017 0.00015
Ga1 -0.00045 -0.00009 -0.00052
Ga2 -0.00016 0.00031 0.00013
Br1 -0.00005 -0.00009 -0.00069
Br2 0.00008 0.00005 0.00008
Br3 0.00005 -0.00013 0.00013
Br4 0.00011 0.00012 0.00016
Br5 0.00000 -0.00001 -0.00007
Br6 0.00011 -0.00001 0.00003

O6 moved by 0.01500 0.00000 0.00000; energy -42961.620407
O1 0.00030 -0.00076 0.00038
O2 -0.00093 0.00176 0.00175
O3 -0.00040 0.00106 0.00070
O4 0.00019 -0.00037 0.00026
O5 0.00011 0.00163 0.00130
O6 -0.00680 -0.00084 0.00133
O7 -0.00003 0.00217 0.00118
O8 0.00072 -0.00044 -0.00009
O9 -0.00028 0.00043 -0.00021
O10 0.00040 -0.00101 -0.00072
O11 0.00444 0.00088 -0.00051
O12 0.00093 -0.00177 -0.00177
O13 0.00057 -0.00029 -0.00008
O14 0.00001 -0.00221 -0.00116
O15 -0.00009 -0.00164 -0.00130
O16 0.00086 0.00139 -0.00107
O17 -0.00013 -0.00028 0.00024
O18 0.00011 -0.00039 0.00008
O19 0.00013 0.00022 -0.00003
O20 0.00020 0.00036 0.00020
Ca1 -0.00009 0.00001 0.00031
Ca2 0.00011 -0.00005 0.00021
Ca3 0.00008 0.00005 -0.00032
Ca4 0.00002 0.00010 0.00021
Ga1 -0.00045 -0.00020 -0.00027
Ga2 -0.00013 0.00014 -0.00016
Br1 -0.00007 -0.00002 -0.00049
Br2 0.00003 0.00003 0.00010
Br3 -0.00002 0.00004 0.00023
Br4 0.00008 0.00007 0.00010
Br5 0.00003 -0.00003 -0.00041
Br6 0.00007 -0.00006 -0.00003

O6 moved by -0.01500 0.00000 0.00000; energy -42961.620407
O1 -0.00027 -0.00053 0.00057
O2 -0.00094 0.00173 0.00170
O3 -0.00039 0.00106 0.00070
O4 0.00020 -0.00037 0.00026
O5 0.00007 0.00161 0.00125
O6 0.00699 0.01036 -0.00899
O7 0.00017 0.00220 0.00116
O8 -0.00021 0.00096 -0.00049
O9 -0.00027 0.00044 -0.00021
O10 0.00040 -0.00101 -0.00072
O11 -0.00452 0.00061 -0.00027
O12 0.00091 -0.00168 -0.00174
O13 -0.00101 -0.00032 0.00066
O14 -0.00011 -0.00222 -0.00117
O15 -0.00009 -0.00161 -0.00121
O16 -0.00123 -0.01104 0.00866
O17 -0.00011 -0.00029 0.00024
O18 0.00011 -0.00040 0.00010
O19 0.00012 0.00022 -0.00004
O20 0.00020 0.00037 0.00021
Ca1 -0.00009 -0.00001 0.00032
Ca2 0.00014 -0.00003 0.00021
Ca3 0.00008 0.00005 -0.00032
Ca4 0.00001 0.00012 0.00022
Ga1 -0.00045 -0.00020 -0.00025
Ga2 -0.00013 0.00015 -0.00016
Br1 -0.00007 -0.00002 -0.00048
Br2 0.00014 0.00005 0.00010
Br3 0.00012 -0.00016 -0.00002
Br4 0.00010 0.00003 0.00013
Br5 0.00003 -0.00003 -0.00041
Br6 0.00008 -0.00006 -0.00004

O6 moved by -0.00489 0.01418 0.00000; energy -42961.615648
O1 -0.00006 -0.00009 -0.00005
O2 -0.00106 0.00170 0.00178
O3 -0.00037 0.00105 0.00069
O4 0.00024 -0.00043 0.00030
O5 0.00008 0.00111 0.00084
O6 -0.00691 -0.68606 0.54293
O7 0.00010 0.00193 0.00119
O8 -0.00019 0.00069 -0.00018
O9 -0.00033 0.00048 -0.00025
O10 0.00040 -0.00100 -0.00070
O11 -0.00154 0.00065 -0.00015
O12 0.00107 -0.00175 -0.00182
O13 -0.00094 0.00030 0.00043
O14 -0.00007 -0.00151 -0.00191
O15 -0.00008 -0.00122 -0.00083
O16 0.00934 0.68189 -0.54282
O17 -0.00027 -0.00013 -0.00003
O18 0.00019 -0.00039 -0.00029
O19 0.00031 0.00037 -0.00002
O20 0.00016 0.00022 0.00005
Ca1 -0.00017 0.00058 0.00112
Ca2 0.00007 -0.00038 0.00045
Ca3 0.00007 0.00005 -0.00012
Ca4 0.00006 -0.00016 0.00021
Ga1 -0.00036 -0.00022 -0.00024
Ga2 -0.00018 0.00007 0.00037
Br1 -0.00007 -0.00001 -0.00063
Br2 0.00022 -0.00019 -0.00045
Br3 0.00012 0.00135 0.00176
Br4 0.00009 0.00122 -0.00098
Br5 0.00002 -0.00002 -0.00052
Br6 0.00005 -0.00007 -0.00016

O6 moved by 0.00489 -0.01418 0.00000; energy -42961.615836
O1 0.00012 -0.00117 0.00098
O2 -0.00081 0.00180 0.00168
O3 -0.00042 0.00106 0.00070
O4 0.00015 -0.00031 0.00022
O5 0.00010 0.00211 0.00169
O6 -0.00043 0.64675 -0.49678
O7 0.00004 0.00242 0.00115
O8 0.00069 -0.00011 -0.00039
O9 -0.00023 0.00038 -0.00017
O10 0.00040 -0.00101 -0.00073
O11 0.00136 0.00072 -0.00075
O12 0.00078 -0.00170 -0.00169
O13 0.00054 -0.00096 0.00016
O14 -0.00003 -0.00290 -0.00040
O15 -0.00010 -0.00202 -0.00167
O16 -0.00213 -0.64250 0.49658
O17 0.00003 -0.00043 0.00051
O18 0.00003 -0.00039 0.00047
O19 -0.00006 0.00008 -0.00004
O20 0.00025 0.00051 0.00037
Ca1 -0.00001 -0.00056 -0.00041
Ca2 0.00018 0.00029 -0.00003
Ca3 0.00010 0.00005 -0.00052
Ca4 -0.00003 0.00039 0.00021
Ga1 -0.00053 -0.00018 -0.00028
Ga2 -0.00008 0.00022 -0.00069
Br1 -0.00007 -0.00002 -0.00034
Br2 -0.00004 0.00026 0.00065
Br3 -0.00002 -0.00149 -0.00153
Br4 0.00010 -0.00114 0.00123
Br5 0.00004 -0.00004 -0.00030
Br6 0.00010 -0.00005 0.00009

O6 moved by -0.00010 -0.00133 0.01494; energy -42961.616480
O1 -0.00020 -0.00035 0.00063
O2 -0.00088 0.00174 0.00175
O3 -0.00041 0.00105 0.00068
O4 0.00016 -0.00033 0.00022
O5 0.00013 0.00199 0.00146
O6 0.00555 0.58871 -0.47708
O7 0.00008 0.00158 0.00264
O8 0.00041 0.00080 -0.00045
O9 -0.00024 0.00037 -0.00020
O10 0.00039 -0.00098 -0.00072
O11 -0.00002 0.00089 0.00039
O12 0.00083 -0.00179 -0.00170
O13 -0.00042 -0.00055 0.00053
O14 -0.00003 -0.00256 0.00018
O15 -0.00018 -0.00185 -0.00133
O16 -0.00531 -0.58756 0.47107
O17 0.00000 -0.00042 0.00058
O18 0.00003 -0.00033 0.00048
O19 0.00000 0.00011 0.00009
O20 0.00024 0.00045 0.00035
Ca1 0.00000 -0.00086 -0.00025
Ca2 0.00017 0.00010 -0.00006
Ca3 0.00010 0.00003 -0.00057
Ca4 -0.00004 0.00051 0.00021
Ga1 -0.00050 -0.00012 -0.00042
Ga2 -0.00009 0.00018 -0.00073
Br1 -0.00007 -0.00001 -0.00032
Br2 -0.00002 0.00040 0.00050
Br3 0.00009 0.00011 0.00099
Br4 0.00012 -0.00117 0.00125
Br5 0.00003 -0.00005 -0.00028
Br6 0.00010 -0.00005 0.00008

O6 moved by 0.00010 0.00133 -0.01494; energy -42961.616352
O1 0.00023 -0.00097 0.00037
O2 -0.00099 0.00175 0.00170
O3 -0.00038 0.00107 0.00071
O4 0.00023 -0.00041 0.00031
O5 0.00005 0.00125 0.00109
O6 -0.00583 -0.63555 0.49596
O7 0.00007 0.00275 -0.00019
O8 0.00007 -0.00023 -0.00010
O9 -0.00031 0.00050 -0.00022
O10 0.00041 -0.00104 -0.00071
O11 -0.00006 0.00050 -0.00135
O12 0.00101 -0.00165 -0.00180
O13 -0.00003 -0.00003 0.00005
O14 -0.00006 -0.00190 -0.00244
O15 -0.00001 -0.00140 -0.00118
O16 0.00552 0.63445 -0.49005
O17 -0.00024 -0.00015 -0.00010
O18 0.00020 -0.00046 -0.00031
O19 0.00025 0.00033 -0.00016
O20 0.00017 0.00029 0.00005
Ca1 -0.00018 0.00088 0.00085
Ca2 0.00007 -0.00017 0.00048
Ca3 0.00006 0.00006 -0.00007
Ca4 0.00007 -0.00030 0.00023
Ga1 -0.00040 -0.00027 -0.00008
Ga2 -0.00017 0.00013 0.00042
Br1 -0.00007 -0.00003 -0.00065
Br2 0.00018 -0.00033 -0.00026
Br3 0.00001 -0.00023 -0.00084
Br4 0.00006 0.00124 -0.00102
Br5 0.00003 -0.00001 -0.00055
Br6 0.00004 -0.00007 -0.00015

O7 moved by 0.01500 0.00000 0.00000; energy -42961.620400
O1 0.00312 -0.00062 0.00044
O2 -0.00097 0.00173 0.00170
O3 0.00114 0.00069 0.00208
O4 0.00010 -0.00032 0.00025
O5 0.00015 0.00160 0.00130
O6 -0.00011 -0.00072 0.00057
O7 -0.00795 -0.02313 -0.01195
O8 0.00024 0.00028 -0.00030
O9 -0.00029 0.00037 -0.00021
O10 0.00203 0.00051 -0.00117
O11 -0.00043 0.00071 -0.00046
O12 0.00093 -0.00169 -0.00171
O13 -0.00022 -0.00026 0.00033
O14 0.00219 0.02191 0.01105
O15 -0.00010 -0.00160 -0.00127
O16 0.00002 0.00070 -0.00055
O17 -0.00011 -0.00029 0.00025
O18 0.00011 -0.00038 0.00008
O19 0.00012 0.00022 -0.00003
O20 0.00020 0.00037 0.00021
Ca1 -0.00009 0.00001 0.00032
Ca2 0.00013 -0.00004 0.00020
Ca3 0.00010 0.00002 -0.00039
Ca4 0.00002 0.00011 0.00020
Ga1 -0.00044 -0.00021 -0.00030
Ga2 -0.00013 0.00016 -0.00013
Br1 -0.00007 -0.00003 -0.00049
Br2 0.00008 0.00003 0.00010
Br3 0.00005 -0.00006 0.00011
Br4 0.00009 0.00006 0.00011
Br5 0.00001 -0.00003 -0.00035
Br6 0.00008 -0.00005 -0.00002

O7 moved by -0.01500 0.00000 0.00000; energy -42961.620402
O1 -0.00309 -0.00069 0.00043
O2 -0.00089 0.00176 0.00176
O3 -0.00187 0.00141 -0.00067
O4 0.00029 -0.00041 0.00027
O5 0.00002 0.00164 0.00125
O6 0.00009 -0.00072 0.00056
O7 0.00736 0.01517 0.00775
O8 0.00022 0.00031 -0.00025
O9 -0.00026 0.00050 -0.00021
O10 -0.00133 -0.00259 -0.00016
O11 0.00036 0.00070 -0.00050
O12 0.00091 -0.00175 -0.00180
O13 -0.00022 -0.00034 0.00026
O14 -0.00154 -0.01395 -0.00680
O15 -0.00008 -0.00164 -0.00124
O16 -0.00012 0.00069 -0.00054
O17 -0.00013 -0.00028 0.00023
O18 0.00011 -0.00040 0.00008
O19 0.00013 0.00023 -0.00004
O20 0.00020 0.00037 0.00019
Ca1 -0.00009 0.00001 0.00032
Ca2 0.00012 -0.00004 0.00022
Ca3 0.00007 0.00006 -0.00025
Ca4 0.00002 0.00011 0.00023
Ga1 -0.00045 -0.00019 -0.00023
Ga2 -0.00013 0.00014 -0.00016
Br1 -0.00007 -0.00001 -0.00050
Br2 0.00008 0.00003 0.00010
Br3 0.00005 -0.00005 0.00011
Br4 0.00009 0.00006 0.00010
Br5 0.00005 -0.00002 -0.00048
Br6 0.00007 -0.00006 -0.00005

O7 moved by -0.00489 0.01418 0.00000; energy -42961.614757
O1 -0.00105 -0.00105 0.00051
O2 -0.00083 0.00163 0.00168
O3 -0.00160 0.00117 0.00029
O4 0.00018 -0.00026 0.00015
O5 -0.00002 0.00212 0.00150
O6 0.00001 -0.00098 -0.00001
O7 -0.01114 -0.80076 -0.41803
O8 0.00009 0.00020 -0.00010
O9 -0.00022 0.00033 -0.00019
O10 0.00061 -0.00142 -0.00049
O11 0.00007 0.00123 -0.00081
O12 0.00085 -0.00150 -0.00155
O13 -0.00017 -0.00018 0.00024
O14 0.01300 0.80052 0.41953
O15 -0.00007 -0.00212 -0.00145
O16 -0.00007 0.00109 -0.00085
O17 0.00012 -0.00052 0.00024
O18 0.00005 -0.00019 -0.00017
O19 -0.00011 -0.00001 -0.00002
O20 0.00024 0.00044 0.00037
Ca1 -0.00012 -0.00006 0.00042
Ca2 0.00016 -0.00007 0.00018
Ca3 0.00038 -0.00048 -0.00040
Ca4 0.00000 0.00019 0.00017
Ga1 -0.00038 -0.00006 -0.00100
Ga2 -0.00021 0.00035 0.00078
Br1 -0.00006 -0.00001 -0.00105
Br2 0.00008 0.00005 0.00007
Br3 0.00005 -0.00014 0.00012
Br4 0.00010 0.00010 0.00014
Br5 -0.00005 0.00040 -0.00034
Br6 0.00013 0.00003 0.00003

O7 moved by 0.00489 -0.01418 0.00000; energy -42961.614420
O1 0.00106 -0.00027 0.00046
O2 -0.00104 0.00187 0.00178
O3 0.00084 0.00093 0.00109
O4 0.00022 -0.00048 0.00037
O5 0.00020 0.00110 0.00104
O6 -0.00003 -0.00048 0.00115
O7 0.02059 0.86665 0.46471
O8 0.00038 0.00038 -0.00046
O9 -0.00033 0.00053 -0.00023
O10 0.00020 -0.00056 -0.00093
O11 -0.00014 0.00017 -0.00014
O12 0.00100 -0.00195 -0.00196
O13 -0.00027 -0.00042 0.00035
O14 -0.02243 -0.86635 -0.46613
O15 -0.00011 -0.00113 -0.00105
O16 -0.00002 0.00031 -0.00024
O17 -0.00036 -0.00004 0.00023
O18 0.00017 -0.00059 0.00034
O19 0.00036 0.00046 -0.00006
O20 0.00016 0.00028 0.00002
Ca1 -0.00006 0.00008 0.00023
Ca2 0.00009 -0.00002 0.00025
Ca3 -0.00022 0.00057 -0.00028
Ca4 0.00004 0.00003 0.00027
Ga1 -0.00051 -0.00034 0.00050
Ga2 -0.00005 -0.00006 -0.00107
Br1 -0.00008 -0.00003 0.00005
Br2 0.00008 0.00001 0.00012
Br3 0.00006 0.00002 0.00010
Br4 0.00008 0.00002 0.00006
Br5 0.00010 -0.00047 -0.00048
Br6 0.00001 -0.00015 -0.00010

O7 moved by -0.00010 -0.00133 0.01494; energy -42961.619132
O1 0.00001 -0.00061 0.00140
O2 -0.00092 0.00168 0.00171
O3 0.00132 0.00079 0.00126
O4 0.00017 -0.00037 0.00026
O5 0.00006 0.00177 0.00135
O6 0.00001 -0.00067 0.00197
O7 -0.00789 -0.38174 -0.21379
O8 0.00011 0.00023 -0.00015
O9 -0.00023 0.00042 -0.00017
O10 -0.00100 -0.00120 0.00008
O11 -0.00004 0.00088 -0.00079
O12 0.00091 -0.00154 -0.00160
O13 -0.00015 -0.00026 0.00023
O14 0.00758 0.38235 0.20986
O15 -0.00010 -0.00171 -0.00131
O16 -0.00005 0.00080 -0.00089
O17 0.00003 -0.00043 0.00037
O18 0.00009 -0.00029 0.00004
O19 -0.00001 0.00012 0.00007
O20 0.00021 0.00039 0.00032
Ca1 -0.00010 -0.00003 0.00025
Ca2 0.00015 -0.00004 0.00007
Ca3 0.00010 -0.00024 -0.00081
Ca4 0.00001 0.00013 0.00008
Ga1 -0.00040 -0.00032 -0.00085
Ga2 -0.00018 0.00031 0.00018
Br1 -0.00006 0.00018 -0.00048
Br2 0.00008 0.00005 0.00011
Br3 0.00005 -0.00010 0.00015
Br4 0.00010 0.00007 0.00017
Br5 0.00002 -0.00057 0.00088
Br6 0.00012 -0.00003 0.00000

O7 moved by 0.00010 0.00133 -0.01494; energy -42961.619137
O1 0.00003 -0.00070 -0.00046
O2 -0.00095 0.00181 0.00175
O3 -0.00209 0.00133 0.00015
O4 0.00022 -0.00036 0.00026
O5 0.00012 0.00147 0.00120
O6 -0.00002 -0.00077 -0.00097
O7 0.00824 0.39570 0.20990
O8 0.00036 0.00035 -0.00041
O9 -0.00032 0.00045 -0.00025
O10 0.00180 -0.00083 -0.00151
O11 -0.00004 0.00050 -0.00014
O12 0.00094 -0.00190 -0.00190
O13 -0.00029 -0.00034 0.00036
O14 -0.00791 -0.39631 -0.20588
O15 -0.00009 -0.00154 -0.00120
O16 -0.00004 0.00058 -0.00019
O17 -0.00026 -0.00014 0.00012
O18 0.00013 -0.00050 0.00012
O19 0.00025 0.00032 -0.00014
O20 0.00020 0.00035 0.00010
Ca1 -0.00008 0.00004 0.00039
Ca2 0.00010 -0.00005 0.00035
Ca3 0.00007 0.00033 0.00019
Ca4 0.00002 0.00009 0.00034
Ga1 -0.00049 -0.00008 0.00030
Ga2 -0.00008 0.00000 -0.00047
Br1 -0.00008 -0.00021 -0.00051
Br2 0.00008 0.00002 0.00008
Br3 0.00005 -0.00002 0.00008
Br4 0.00009 0.00005 0.00004
Br5 0.00004 0.00049 -0.00165
Br6 0.00003 -0.00009 -0.00008

O8 moved by 0.01500 0.00000 0.00000; energy -42961.617839
O1 0.00004 0.00004 0.00142
O2 0.00033 0.00159 0.00274
O3 -0.00039 0.00103 0.00067
O4 0.00019 -0.00035 0.00026
O5 0.00013 0.00221 0.00144
O6 0.00044 -0.00101 0.00072
O7 0.00008 0.00202 0.00104
O8 -0.34883 -0.36719 0.35107
O9 -0.00027 0.00042 -0.00020
O10 0.00039 -0.00097 -0.00070
O11 -0.00019 0.00043 -0.00059
O12 0.00103 -0.00224 -0.00241
O13 0.34547 0.36807 -0.35116
O14 -0.00004 -0.00210 -0.00117
O15 -0.00011 -0.00198 -0.00167
O16 -0.00021 0.00114 -0.00086
O17 -0.00017 -0.00021 0.00020
O18 0.00026 -0.00055 0.00000
O19 0.00011 0.00026 0.00001
O20 0.00030 0.00041 0.00031
Ca1 -0.00016 0.00023 0.00029
Ca2 0.00010 0.00023 0.00024
Ca3 0.00009 0.00008 -0.00042
Ca4 -0.00002 -0.00028 -0.00031
Ga1 -0.00045 -0.00028 -0.00032
Ga2 -0.00015 0.00013 -0.00010
Br1 -0.00007 -0.00002 -0.00045
Br2 -0.00006 -0.00070 0.00081
Br3 0.00214 0.00009 -0.00013
Br4 -0.00004 -0.00040 -0.00044
Br5 0.00002 -0.00002 -0.00037
Br6 0.00006 -0.00006 0.00009

O8 moved by -0.01500 0.00000 0.00000; energy -42961.617813
O1 -0.00001 -0.00137 -0.00047
O2 -0.00216 0.00188 0.00077
O3 -0.00040 0.00109 0.00072
O4 0.00021 -0.00039 0.00027
O5 0.00005 0.00103 0.00110
O6 -0.00049 -0.00040 0.00043
O7 0.00006 0.00233 0.00131
O8 0.35292 0.38870 -0.37146
O9 -0.00029 0.00045 -0.00022
O10 0.00042 -0.00105 -0.00073
O11 0.00012 0.00096 -0.00035
O12 0.00083 -0.00124 -0.00112
O13 -0.34950 -0.38948 0.37155
O14 -0.00005 -0.00230 -0.00115
O15 -0.00007 -0.00127 -0.00084
O16 0.00013 0.00022 -0.00021
O17 -0.00008 -0.00035 0.00029
O18 -0.00004 -0.00024 0.00018
O19 0.00014 0.00019 -0.00007
O20 0.00011 0.00031 0.00011
Ca1 -0.00002 -0.00020 0.00035
Ca2 0.00015 -0.00032 0.00017
Ca3 0.00008 0.00002 -0.00022
Ca4 0.00006 0.00049 0.00076
Ga1 -0.00045 -0.00012 -0.00022
Ga2 -0.00011 0.00017 -0.00022
Br1 -0.00007 -0.00001 -0.00051
Br2 0.00023 0.00072 -0.00058
Br3 -0.00210 -0.00022 0.00030
Br4 0.00022 0.00053 0.00065
Br5 0.00004 -0.00004 -0.00045
Br6 0.00009 -0.00005 -0.00016

O8 moved by -0.00489 0.01418 0.00000; energy -42961.619098
O1 0.00013 0.00105 0.00169
O2 -0.00158 0.00280 0.00147
O3 -0.00039 0.00105 0.00069
O4 0.00019 -0.00035 0.00027
O5 0.00011 0.00197 0.00138
O6 -0.00085 -0.00044 0.00103
O7 0.00005 0.00213 0.00115
O8 -0.23788 -0.27536 0.24973
O9 -0.00027 0.00042 -0.00021
O10 0.00040 -0.00099 -0.00072
O11 0.00014 0.00128 0.00094
O12 0.00118 -0.00198 -0.00195
O13 0.24022 0.26892 -0.25181
O14 0.00000 -0.00214 -0.00119
O15 -0.00013 -0.00173 -0.00159
O16 0.00023 0.00048 -0.00068
O17 -0.00018 -0.00019 0.00025
O18 0.00012 -0.00045 0.00004
O19 0.00010 0.00026 -0.00005
O20 0.00020 0.00030 0.00044
Ca1 -0.00012 0.00020 0.00036
Ca2 0.00010 -0.00015 0.00024
Ca3 0.00009 0.00009 -0.00038
Ca4 0.00020 -0.00004 -0.00014
Ga1 -0.00050 -0.00027 -0.00038
Ga2 -0.00011 0.00012 -0.00014
Br1 -0.00007 -0.00002 -0.00047
Br2 0.00022 0.00156 -0.00139
Br3 -0.00186 0.00002 0.00054
Br4 0.00014 0.00158 0.00127
Br5 0.00003 -0.00003 -0.00038
Br6 0.00008 -0.00008 -0.00002

O8 moved by 0.00489 -0.01418 0.00000; energy -42961.619127
O1 -0.00008 -0.00232 -0.00068
O2 -0.00023 0.00065 0.00205
O3 -0.00039 0.00106 0.00070
O4 0.00021 -0.00038 0.00026
O5 0.00007 0.00128 0.00118
O6 0.00077 -0.00098 0.00013
O7 0.00009 0.00222 0.00119
O8 0.24745 0.27163 -0.25604
O9 -0.00028 0.00045 -0.00021
O10 0.00041 -0.00102 -0.00071
O11 -0.00021 0.00014 -0.00182
O12 0.00067 -0.00147 -0.00157
O13 -0.24979 -0.26523 0.25811
O14 -0.00009 -0.00226 -0.00113
O15 -0.00005 -0.00153 -0.00093
O16 -0.00031 0.00091 -0.00042
O17 -0.00007 -0.00038 0.00022
O18 0.00010 -0.00034 0.00013
O19 0.00014 0.00019 -0.00002
O20 0.00021 0.00044 -0.00003
Ca1 -0.00007 -0.00018 0.00029
Ca2 0.00015 0.00007 0.00018
Ca3 0.00007 0.00001 -0.00026
Ca4 -0.00017 0.00024 0.00057
Ga1 -0.00040 -0.00013 -0.00013
Ga2 -0.00015 0.00018 -0.00017
Br1 -0.00007 -0.00002 -0.00050
Br2 -0.00005 -0.00147 0.00155
Br3 0.00195 -0.00012 -0.00032
Br4 0.00003 -0.00154 -0.00112
Br5 0.00003 -0.00003 -0.00045
Br6 0.00007 -0.00004 -0.00005

O8 moved by -0.00010 -0.00133 0.01494; energy -42961.616972
O1 -0.00042 0.00102 0.00238
O2 -0.00084 0.00077 0.00128
O3 -0.00040 0.00107 0.00071
O4 0.00021 -0.00038 0.00027
O5 0.00020 0.00092 0.00133
O6 0.00025 -0.00056 0.00036
O7 0.00004 0.00237 0.00133
O8 0.40962 0.44489 -0.42618
O9 -0.00028 0.00044 -0.00021
O10 0.00041 -0.00102 -0.00073
O11 0.00024 0.00041 0.00009
O12 0.00057 -0.00126 -0.00109
O13 -0.41042 -0.44657 0.41893
O14 -0.00012 -0.00234 -0.00122
O15 -0.00014 -0.00118 -0.00086
O16 -0.00007 0.00053 -0.00027
O17 -0.00008 -0.00038 0.00033
O18 -0.00002 -0.00027 0.00037
O19 0.00014 0.00021 0.00009
O20 0.00017 0.00040 0.00012
Ca1 0.00000 -0.00034 0.00027
Ca2 0.00015 -0.00015 0.00013
Ca3 0.00007 0.00000 -0.00035
Ca4 0.00001 0.00057 -0.00007
Ga1 -0.00041 -0.00010 -0.00032
Ga2 -0.00015 0.00019 -0.00039
Br1 -0.00006 -0.00001 -0.00043
Br2 0.00001 -0.00134 0.00103
Br3 0.00102 -0.00017 0.00177
Br4 0.00017 0.00238 0.00178
Br5 0.00003 -0.00004 -0.00039
Br6 0.00010 -0.00003 -0.00008

O8 moved by 0.00010 0.00133 -0.01494; energy -42961.617048
O1 0.00043 -0.00218 -0.00125
O2 -0.00102 0.00272 0.00218
O3 -0.00039 0.00105 0.00068
O4 0.00019 -0.00036 0.00026
O5 -0.00002 0.00232 0.00121
O6 -0.00026 -0.00089 0.00076
O7 0.00010 0.00198 0.00102
O8 -0.38206 -0.41640 0.41486
O9 -0.00027 0.00042 -0.00021
O10 0.00040 -0.00099 -0.00070
O11 -0.00031 0.00091 -0.00102
O12 0.00128 -0.00218 -0.00241
O13 0.38291 0.41798 -0.40769
O14 0.00002 -0.00206 -0.00111
O15 -0.00004 -0.00208 -0.00165
O16 -0.00002 0.00085 -0.00081
O17 -0.00017 -0.00018 0.00015
O18 0.00025 -0.00053 -0.00020
O19 0.00011 0.00024 -0.00015
O20 0.00024 0.00033 0.00030
Ca1 -0.00019 0.00037 0.00037
Ca2 0.00010 0.00006 0.00029
Ca3 0.00009 0.00010 -0.00030
Ca4 0.00003 -0.00037 0.00048
Ga1 -0.00049 -0.00030 -0.00021
Ga2 -0.00012 0.00011 0.00007
Br1 -0.00007 -0.00003 -0.00054
Br2 0.00016 0.00143 -0.00083
Br3 -0.00095 0.00007 -0.00155
Br4 0.00003 -0.00229 -0.00161
Br5 0.00003 -0.00002 -0.00043
Br6 0.00005 -0.00008 0.00001

O9 moved by 0.01500 0.00000 0.00000; energy -42961.618566
O1 0.00002 -0.00131 0.00031
O2 -0.00099 0.00175 0.00171
O3 -0.00038 0.00093 0.00069
O4 0.24360 -0.40844 0.24815
O5 0.00496 0.00157 0.00171
O6 -0.00001 -0.00078 0.00059
O7 0.00005 0.00222 0.00122
O8 0.00024 0.00030 -0.00028
O9 -0.25127 0.40857 -0.24850
O10 0.00035 -0.00077 -0.00063
O11 -0.00013 0.00103 -0.00017
O12 0.00096 -0.00170 -0.00166
O13 -0.00023 -0.00032 0.00031
O14 0.00000 -0.00230 -0.00123
O15 0.00185 -0.00177 -0.00113
O16 -0.00005 0.00073 -0.00059
O17 -0.00007 -0.00032 0.00017
O18 0.00005 -0.00037 0.00004
O19 0.00015 0.00026 -0.00001
O20 0.00020 0.00033 0.00016
Ca1 -0.00011 0.00001 0.00030
Ca2 0.00012 -0.00005 0.00023
Ca3 0.00022 0.00019 -0.00051
Ca4 0.00003 0.00011 0.00022
Ga1 -0.00044 -0.00026 -0.00012
Ga2 0.00010 0.00029 -0.00008
Br1 0.00053 0.00009 -0.00103
Br2 0.00008 0.00003 0.00011
Br3 0.00005 -0.00004 0.00011
Br4 0.00009 0.00006 0.00009
Br5 -0.00011 0.00000 -0.00023
Br6 0.00013 -0.00005 0.00000

O9 moved by -0.01500 0.00000 0.00000; energy -42961.618556
O1 0.00002 -0.00001 0.00065
O2 -0.00088 0.00173 0.00176
O3 -0.00041 0.00119 0.00070
O4 -0.24696 0.39249 -0.23842
O5 -0.00472 0.00173 0.00072
O6 0.00000 -0.00067 0.00053
O7 0.00009 0.00212 0.00113
O8 0.00023 0.00028 -0.00028
O9 0.25442 -0.39258 0.23899
O10 0.00045 -0.00124 -0.00080
O11 0.00006 0.00037 -0.00076
O12 0.00088 -0.00175 -0.00185
O13 -0.00021 -0.00029 0.00028
O14 -0.00010 -0.00210 -0.00109
O15 -0.00206 -0.00146 -0.00142
O16 -0.00004 0.00065 -0.00049
O17 -0.00018 -0.00024 0.00031
O18 0.00018 -0.00041 0.00013
O19 0.00010 0.00018 -0.00006
O20 0.00021 0.00040 0.00025
Ca1 -0.00007 0.00001 0.00034
Ca2 0.00013 -0.00004 0.00019
Ca3 -0.00005 -0.00010 -0.00013
Ca4 0.00000 0.00010 0.00021
Ga1 -0.00045 -0.00014 -0.00040
Ga2 -0.00038 0.00002 -0.00023
Br1 -0.00069 -0.00013 0.00008
Br2 0.00009 0.00004 0.00009
Br3 0.00005 -0.00007 0.00012
Br4 0.00010 0.00006 0.00011
Br5 0.00016 -0.00007 -0.00061
Br6 0.00002 -0.00006 -0.00007

O9 moved by -0.00489 0.01418 0.00000; energy -42961.614174
O1 0.00024 0.00067 0.00075
O2 -0.00097 0.00191 0.00145
O3 -0.00023 0.00163 0.00033
O4 -0.43926 0.71963 -0.43045
O5 -0.00121 0.00227 0.00064
O6 -0.00001 -0.00065 0.00049
O7 0.00002 0.00204 0.00113
O8 0.00022 0.00027 -0.00027
O9 0.44105 -0.72337 0.42957
O10 0.00040 -0.00127 -0.00076
O11 -0.00047 0.00077 0.00011
O12 0.00094 -0.00176 -0.00185
O13 -0.00021 -0.00029 0.00029
O14 -0.00004 -0.00188 -0.00114
O15 -0.00004 -0.00165 -0.00146
O16 -0.00004 0.00062 -0.00047
O17 -0.00015 -0.00032 0.00032
O18 0.00016 -0.00034 -0.00001
O19 0.00001 0.00007 -0.00005
O20 0.00031 0.00054 0.00054
Ca1 -0.00005 -0.00005 0.00037
Ca2 0.00015 -0.00002 0.00021
Ca3 -0.00016 -0.00043 -0.00001
Ca4 -0.00003 0.00013 0.00020
Ga1 -0.00042 0.00023 -0.00076
Ga2 -0.00051 0.00017 0.00007
Br1 -0.00033 0.00000 -0.00102
Br2 0.00009 0.00005 0.00007
Br3 0.00005 -0.00009 0.00012
Br4 0.00010 0.00006 0.00012
Br5 0.00042 0.00108 0.00156
Br6 -0.00003 0.00000 -0.00012

O9 moved by 0.00489 -0.01418 0.00000; energy -42961.613825
O1 -0.00022 -0.00202 0.00026
O2 -0.00089 0.00157 0.00200
O3 -0.00055 0.00049 0.00106
O4 0.48059 -0.77685 0.47941
O5 0.00133 0.00096 0.00189
O6 0.00000 -0.00079 0.00063
O7 0.00012 0.00231 0.00122
O8 0.00025 0.00031 -0.00029
O9 -0.48253 0.78077 -0.47833
O10 0.00041 -0.00075 -0.00068
O11 0.00042 0.00062 -0.00112
O12 0.00090 -0.00168 -0.00165
O13 -0.00024 -0.00032 0.00030
O14 -0.00005 -0.00250 -0.00118
O15 -0.00015 -0.00160 -0.00104
O16 -0.00005 0.00076 -0.00061
O17 -0.00010 -0.00024 0.00015
O18 0.00006 -0.00045 0.00018
O19 0.00024 0.00038 -0.00002
O20 0.00010 0.00019 -0.00014
Ca1 -0.00013 0.00007 0.00028
Ca2 0.00010 -0.00007 0.00022
Ca3 0.00033 0.00054 -0.00063
Ca4 0.00006 0.00009 0.00024
Ga1 -0.00048 -0.00064 0.00027
Ga2 0.00025 0.00012 -0.00038
Br1 0.00019 -0.00003 -0.00001
Br2 0.00007 0.00002 0.00012
Br3 0.00006 -0.00002 0.00010
Br4 0.00008 0.00006 0.00008
Br5 -0.00036 -0.00114 -0.00241
Br6 0.00017 -0.00011 0.00005

O9 moved by -0.00010 -0.00133 0.01494; energy -42961.618073
O1 0.00013 -0.00039 0.00066
O2 -0.00069 0.00115 0.00285
O3 -0.00043 0.00069 0.00081
O4 0.28386 -0.46162 0.27390
O5 0.00002 0.00140 0.00179
O6 -0.00001 -0.00076 0.00057
O7 0.00008 0.00221 0.00122
O8 0.00024 0.00030 -0.00028
O9 -0.28382 0.46019 -0.28004
O10 0.00040 -0.00099 -0.00065
O11 -0.00047 0.00219 0.00074
O12 0.00089 -0.00164 -0.00206
O13 -0.00022 -0.00029 0.00029
O14 -0.00006 -0.00230 -0.00113
O15 -0.00028 -0.00186 -0.00094
O16 -0.00005 0.00071 -0.00058
O17 -0.00009 -0.00032 0.00020
O18 0.00009 -0.00039 0.00015
O19 0.00014 0.00025 -0.00003
O20 0.00022 0.00038 0.00032
Ca1 -0.00010 0.00000 0.00024
Ca2 0.00012 -0.00006 0.00017
Ca3 0.00020 0.00015 -0.00044
Ca4 0.00001 0.00013 0.00017
Ga1 -0.00035 -0.00009 -0.00013
Ga2 0.00003 0.00010 -0.00018
Br1 -0.00055 -0.00011 0.00058
Br2 0.00008 0.00003 0.00012
Br3 0.00005 -0.00005 0.00012
Br4 0.00009 0.00006 0.00011
Br5 0.00033 0.00104 0.00141
Br6 0.00012 -0.00007 0.00001

O9 moved by 0.00010 0.00133 -0.01494; energy -42961.618083
O1 -0.00010 -0.00091 0.00028
O2 -0.00118 0.00236 0.00055
O3 -0.00036 0.00143 0.00058
O4 -0.26982 0.44011 -0.27451
O5 0.00016 0.00185 0.00079
O6 -0.00001 -0.00068 0.00055
O7 0.00006 0.00214 0.00113
O8 0.00022 0.00028 -0.00027
O9 0.26955 -0.43851 0.28077
O10 0.00040 -0.00102 -0.00078
O11 0.00041 -0.00089 -0.00172
O12 0.00095 -0.00181 -0.00145
O13 -0.00022 -0.00031 0.00029
O14 -0.00003 -0.00210 -0.00119
O15 0.00014 -0.00140 -0.00160
O16 -0.00004 0.00067 -0.00050
O17 -0.00015 -0.00026 0.00028
O18 0.00013 -0.00040 0.00002
O19 0.00010 0.00018 -0.00004
O20 0.00019 0.00036 0.00011
Ca1 -0.00008 0.00001 0.00040
Ca2 0.00013 -0.00003 0.00025
Ca3 -0.00004 -0.00008 -0.00020
Ca4 0.00002 0.00009 0.00026
Ga1 -0.00054 -0.00028 -0.00042
Ga2 -0.00029 0.00021 -0.00010
Br1 0.00040 0.00007 -0.00156
Br2 0.00008 0.00004 0.00007
Br3 0.00005 -0.00006 0.00010
Br4 0.00010 0.00006 0.00010
Br5 -0.00025 -0.00106 -0.00213
Br6 0.00003 -0.00004 -0.00009

O10 moved by 0.01500 0.00000 0.00000; energy -42961.619690
O1 0.00006 -0.00085 0.00045
O2 -0.00093 0.00174 0.00173
O3 0.09900 -0.25340 -0.17831
O4 0.00023 -0.00038 0.00032
O5 0.00016 0.00180 0.00142
O6 -0.00001 -0.00072 0.00055
O7 0.00180 0.00300 -0.00019
O8 0.00022 0.00028 -0.00028
O9 -0.00033 0.00042 -0.00022
O10 -0.10419 0.25367 0.18059
O11 -0.00013 0.00077 -0.00045
O12 0.00092 -0.00172 -0.00175
O13 -0.00020 -0.00029 0.00027
O14 0.00105 -0.00183 -0.00066
O15 -0.00012 -0.00156 -0.00123
O16 -0.00005 0.00069 -0.00054
O17 -0.00005 -0.00039 0.00028
O18 0.00008 -0.00050 0.00000
O19 0.00008 0.00020 -0.00001
O20 0.00010 0.00060 0.00015
Ca1 0.00003 0.00002 0.00062
Ca2 0.00012 0.00005 0.00034
Ca3 0.00035 -0.00128 -0.00108
Ca4 0.00001 0.00002 0.00033
Ga1 -0.00036 -0.00030 -0.00063
Ga2 -0.00013 0.00034 -0.00006
Br1 0.00009 -0.00030 -0.00066
Br2 0.00011 0.00004 -0.00003
Br3 0.00005 -0.00004 0.00006
Br4 0.00009 0.00004 0.00005
Br5 0.00196 -0.00008 -0.00041
Br6 -0.00007 -0.00002 -0.00068

O10 moved by -0.01500 0.00000 0.00000; energy -42961.619720
O1 -0.00003 -0.00047 0.00053
O2 -0.00093 0.00175 0.00173
O3 -0.09156 0.25491 0.17929
O4 0.00017 -0.00036 0.00021
O5 0.00003 0.00143 0.00112
O6 0.00000 -0.00072 0.00057
O7 -0.00157 0.00140 0.00246
O8 0.00025 0.00030 -0.00028
O9 -0.00023 0.00046 -0.00021
O10 0.09660 -0.25514 -0.18159
O11 0.00006 0.00062 -0.00049
O12 0.00092 -0.00173 -0.00175
O13 -0.00024 -0.00031 0.00031
O14 -0.00113 -0.00255 -0.00168
O15 -0.00007 -0.00168 -0.00128
O16 -0.00005 0.00069 -0.00053
O17 -0.00019 -0.00017 0.00019
O18 0.00014 -0.00029 0.00017
O19 0.00016 0.00025 -0.00006
O20 0.00030 0.00013 0.00024
Ca1 -0.00021 0.00000 0.00004
Ca2 0.00013 -0.00014 0.00009
Ca3 -0.00018 0.00139 0.00048
Ca4 0.00002 0.00019 0.00011
Ga1 -0.00056 -0.00010 0.00014
Ga2 -0.00013 -0.00005 -0.00025
Br1 -0.00023 0.00026 -0.00032
Br2 0.00005 0.00003 0.00022
Br3 0.00005 -0.00007 0.00016
Br4 0.00009 0.00008 0.00015
Br5 -0.00194 -0.00002 -0.00037
Br6 0.00022 -0.00010 0.00060

O10 moved by -0.00489 0.01418 0.00000; energy -42961.614343
O1 -0.00008 0.00033 -0.00009
O2 -0.00093 0.00176 0.00173
O3 -0.28630 0.76873 0.54566
O4 0.00004 -0.00008 0.00006
O5 0.00032 0.00254 0.00203
O6 -0.00001 -0.00072 0.00059
O7 0.00100 0.00197 0.00145
O8 0.00027 0.00032 -0.00029
O9 -0.00004 0.00026 -0.00021
O10 0.28420 -0.77379 -0.54638
O11 -0.00004 0.00071 -0.00098
O12 0.00092 -0.00173 -0.00176
O13 -0.00027 -0.00033 0.00030
O14 -0.00083 -0.00217 -0.00125
O15 -0.00015 -0.00195 -0.00149
O16 -0.00005 0.00069 -0.00054
O17 -0.00027 -0.00007 0.00014
O18 0.00022 -0.00005 0.00024
O19 0.00035 0.00039 -0.00039
O20 0.00037 -0.00008 0.00023
Ca1 -0.00037 0.00000 -0.00026
Ca2 0.00013 -0.00029 0.00004
Ca3 0.00068 0.00206 0.00006
Ca4 0.00000 0.00032 0.00009
Ga1 -0.00013 0.00012 0.00095
Ga2 -0.00024 -0.00041 -0.00025
Br1 -0.00044 0.00043 -0.00011
Br2 0.00001 0.00003 0.00036
Br3 0.00005 -0.00009 0.00019
Br4 0.00009 0.00011 0.00018
Br5 0.00076 0.00122 -0.00203
Br6 0.00073 -0.00023 0.00170

O10 moved by 0.00489 -0.01418 0.00000; energy -42961.614667
O1 0.00011 -0.00164 0.00105
O2 -0.00094 0.00173 0.00173
O3 0.26502 -0.71222 -0.49093
O4 0.00036 -0.00066 0.00047
O5 -0.00015 0.00068 0.00050
O6 -0.00001 -0.00073 0.00053
O7 -0.00084 0.00234 0.00090
O8 0.00019 0.00026 -0.00027
O9 -0.00052 0.00061 -0.00021
O10 -0.26300 0.71733 0.49196
O11 -0.00003 0.00071 -0.00002
O12 0.00092 -0.00171 -0.00175
O13 -0.00017 -0.00027 0.00028
O14 0.00073 -0.00220 -0.00106
O15 -0.00003 -0.00130 -0.00102
O16 -0.00005 0.00068 -0.00054
O17 0.00002 -0.00048 0.00032
O18 0.00000 -0.00071 -0.00005
O19 -0.00009 0.00007 0.00031
O20 0.00002 0.00077 0.00016
Ca1 0.00020 0.00002 0.00093
Ca2 0.00012 0.00020 0.00041
Ca3 -0.00039 -0.00196 -0.00090
Ca4 0.00004 -0.00011 0.00037
Ga1 -0.00077 -0.00053 -0.00138
Ga2 -0.00001 0.00069 -0.00006
Br1 0.00031 -0.00045 -0.00087
Br2 0.00015 0.00004 -0.00019
Br3 0.00005 -0.00002 0.00002
Br4 0.00009 0.00001 0.00002
Br5 -0.00072 -0.00127 0.00108
Br6 -0.00058 0.00011 -0.00181

O10 moved by -0.00010 -0.00133 0.01494; energy -42961.618454
O1 0.00009 -0.00186 0.00228
O2 -0.00093 0.00174 0.00172
O3 -0.16220 0.43357 0.29808
O4 0.00014 -0.00023 0.00020
O5 0.00027 0.00231 0.00171
O6 -0.00001 -0.00071 0.00055
O7 -0.00059 0.00223 0.00199
O8 0.00024 0.00029 -0.00029
O9 -0.00021 0.00044 -0.00015
O10 0.16211 -0.43376 -0.30465
O11 -0.00002 0.00022 0.00025
O12 0.00092 -0.00173 -0.00175
O13 -0.00024 -0.00032 0.00025
O14 -0.00023 -0.00274 -0.00113
O15 -0.00014 -0.00180 -0.00134
O16 -0.00005 0.00068 -0.00054
O17 -0.00024 -0.00014 0.00017
O18 0.00015 -0.00029 0.00015
O19 0.00026 0.00040 -0.00028
O20 0.00029 0.00008 0.00005
Ca1 -0.00020 0.00003 0.00019
Ca2 0.00011 -0.00014 0.00024
Ca3 0.00005 0.00235 0.00051
Ca4 0.00001 0.00017 0.00031
Ga1 -0.00027 -0.00022 0.00058
Ga2 -0.00016 -0.00019 -0.00039
Br1 -0.00035 0.00040 -0.00015
Br2 0.00005 0.00003 0.00017
Br3 0.00005 -0.00007 0.00010
Br4 0.00009 0.00008 0.00009
Br5 0.00060 -0.00049 0.00029
Br6 0.00041 -0.00037 0.00077

O10 moved by 0.00010 0.00133 -0.01494; energy -42961.618457
O1 -0.00006 0.00063 -0.00144
O2 -0.00094 0.00175 0.00174
O3 0.15515 -0.41298 -0.29796
O4 0.00027 -0.00052 0.00033
O5 -0.00009 0.00089 0.00083
O6 -0.00001 -0.00074 0.00057
O7 0.00071 0.00214 0.00036
O8 0.00022 0.00029 -0.00027
O9 -0.00035 0.00043 -0.00027
O10 -0.15497 0.41318 0.30466
O11 -0.00005 0.00118 -0.00121
O12 0.00092 -0.00172 -0.00175
O13 -0.00020 -0.00029 0.00034
O14 0.00015 -0.00167 -0.00120
O15 -0.00004 -0.00144 -0.00117
O16 -0.00005 0.00070 -0.00054
O17 0.00000 -0.00043 0.00033
O18 0.00006 -0.00052 0.00003
O19 -0.00002 0.00004 0.00023
O20 0.00011 0.00067 0.00037
Ca1 0.00004 -0.00002 0.00046
Ca2 0.00014 0.00007 0.00018
Ca3 0.00004 -0.00222 -0.00113
Ca4 0.00002 0.00003 0.00012
Ga1 -0.00063 -0.00019 -0.00117
Ga2 -0.00010 0.00051 0.00005
Br1 0.00022 -0.00046 -0.00081
Br2 0.00012 0.00004 0.00002
Br3 0.00005 -0.00004 0.00013
Br4 0.00010 0.00003 0.00012
Br5 -0.00051 0.00042 -0.00105
Br6 -0.00029 0.00025 -0.00091

O11 moved by 0.01500 0.00000 0.00000; energy -42961.620409
O1 0.00170 -0.01873 0.01324
O2 -0.00096 0.00169 0.00178
O3 -0.00037 0.00108 0.00075
O4 0.00029 -0.00036 0.00060
O5 0.00022 0.00183 0.00136
O6 0.00448 -0.00077 0.00053
O7 -0.00032 0.00215 0.00117
O8 0.00008 0.00042 0.00000
O9 -0.00037 -0.00007 -0.00070
O10 0.00031 -0.00104 -0.00070
O11 -0.00646 0.01896 -0.01358
O12 0.00098 -0.00187 -0.00173
O13 -0.00019 -0.00036 0.00020
O14 0.00020 -0.00221 -0.00114
O15 0.00023 -0.00127 -0.00115
O16 0.00005 0.00067 -0.00054
O17 -0.00012 -0.00028 0.00024
O18 0.00011 -0.00039 0.00009
O19 0.00012 0.00022 -0.00003
O20 0.00020 0.00036 0.00021
Ca1 -0.00009 0.00001 0.00030
Ca2 0.00012 -0.00005 0.00020
Ca3 0.00009 0.00004 -0.00034
Ca4 0.00002 0.00011 0.00021
Ga1 -0.00045 -0.00020 -0.00027
Ga2 -0.00013 0.00015 -0.00016
Br1 -0.00007 -0.00002 -0.00048
Br2 0.00011 0.00003 0.00009
Br3 0.00005 -0.00005 0.00012
Br4 0.00009 0.00006 0.00011
Br5 0.00003 -0.00003 -0.00041
Br6 0.00008 -0.00006 -0.00003

O11 moved by -0.01500 0.00000 0.00000; energy -42961.620404
O1 -0.00275 0.02885 -0.02039
O2 -0.00091 0.00181 0.00168
O3 -0.00042 0.00104 0.00065
O4 0.00010 -0.00038 -0.00006
O5 -0.00003 0.00140 0.00118
O6 -0.00448 -0.00080 0.00043
O7 0.00046 0.00220 0.00118
O8 0.00039 0.00016 -0.00057
O9 -0.00018 0.00093 0.00027
O10 0.00050 -0.00098 -0.00073
O11 0.00748 -0.02887 0.02088
O12 0.00086 -0.00158 -0.00178
O13 -0.00025 -0.00023 0.00039
O14 -0.00030 -0.00220 -0.00119
O15 -0.00040 -0.00196 -0.00136
O16 -0.00015 0.00070 -0.00052
O17 -0.00012 -0.00028 0.00023
O18 0.00011 -0.00040 0.00008
O19 0.00013 0.00023 -0.00004
O20 0.00020 0.00037 0.00019
Ca1 -0.00009 0.00001 0.00034
Ca2 0.00012 -0.00004 0.00022
Ca3 0.00007 0.00006 -0.00030
Ca4 0.00002 0.00011 0.00022
Ga1 -0.00045 -0.00020 -0.00024
Ga2 -0.00013 0.00015 -0.00016
Br1 -0.00007 -0.00002 -0.00049
Br2 0.00006 0.00003 0.00010
Br3 0.00006 -0.00006 0.00010
Br4 0.00010 0.00006 0.00009
Br5 0.00003 -0.00002 -0.00042
Br6 0.00007 -0.00006 -0.00004

O11 moved by -0.00489 0.01418 0.00000; energy -42961.615324
O1 -0.02613 0.70196 -0.48978
O2 -0.00099 0.00203 0.00167
O3 -0.00037 0.00123 0.00080
O4 -0.00022 0.00118 0.00114
O5 0.00010 0.00163 0.00135
O6 -0.00130 -0.00071 0.00071
O7 0.00020 0.00271 0.00141
O8 0.00005 0.00073 -0.00058
O9 0.00006 0.00081 0.00146
O10 0.00050 -0.00096 -0.00118
O11 0.02719 -0.70823 0.48833
O12 0.00075 -0.00011 -0.00261
O13 0.00029 0.00064 0.00091
O14 -0.00020 -0.00248 -0.00163
O15 0.00015 -0.00154 -0.00133
O16 -0.00009 0.00111 -0.00108
O17 -0.00014 -0.00028 0.00025
O18 0.00013 -0.00049 0.00013
O19 0.00013 0.00024 -0.00007
O20 0.00023 0.00045 0.00014
Ca1 -0.00009 -0.00004 0.00052
Ca2 0.00012 0.00010 0.00017
Ca3 -0.00005 0.00015 -0.00012
Ca4 0.00001 0.00002 0.00035
Ga1 -0.00045 -0.00025 -0.00016
Ga2 -0.00012 0.00016 -0.00033
Br1 -0.00005 -0.00004 -0.00042
Br2 0.00010 0.00015 0.00033
Br3 0.00006 -0.00012 0.00001
Br4 0.00009 0.00002 0.00013
Br5 0.00004 0.00002 -0.00047
Br6 0.00002 -0.00008 -0.00009

O11 moved by 0.00489 -0.01418 0.00000; energy -42961.615094
O1 0.02112 -0.74961 0.53830
O2 -0.00088 0.00149 0.00178
O3 -0.00041 0.00087 0.00059
O4 0.00063 -0.00191 -0.00060
O5 0.00008 0.00161 0.00120
O6 0.00138 -0.00072 0.00038
O7 -0.00006 0.00164 0.00095
O8 0.00045 -0.00015 0.00000
O9 -0.00063 0.00011 -0.00182
O10 0.00030 -0.00103 -0.00027
O11 -0.02226 0.75586 -0.53685
O12 0.00109 -0.00328 -0.00093
O13 -0.00078 -0.00130 -0.00030
O14 0.00011 -0.00193 -0.00069
O15 -0.00033 -0.00172 -0.00118
O16 -0.00003 0.00023 0.00003
O17 -0.00010 -0.00029 0.00024
O18 0.00009 -0.00030 0.00004
O19 0.00012 0.00021 0.00000
O20 0.00017 0.00028 0.00026
Ca1 -0.00009 0.00006 0.00013
Ca2 0.00013 -0.00019 0.00024
Ca3 0.00021 -0.00005 -0.00052
Ca4 0.00002 0.00021 0.00008
Ga1 -0.00044 -0.00014 -0.00036
Ga2 -0.00014 0.00014 0.00001
Br1 -0.00008 0.00001 -0.00055
Br2 0.00006 -0.00008 -0.00014
Br3 0.00005 0.00000 0.00022
Br4 0.00009 0.00010 0.00008
Br5 0.00002 -0.00007 -0.00036
Br6 0.00013 -0.00004 0.00002

O11 moved by -0.00010 -0.00133 0.01494; energy -42961.616773
O1 0.01978 -0.62454 0.43580
O2 -0.00091 0.00171 0.00165
O3 -0.00043 0.00107 0.00038
O4 -0.00022 0.00007 0.00079
O5 0.00014 0.00176 0.00132
O6 -0.00017 -0.00045 0.00144
O7 0.00009 0.00179 0.00080
O8 0.00013 0.00162 0.00040
O9 0.00001 0.00115 0.00097
O10 0.00042 -0.00152 0.00001
O11 -0.02005 0.62292 -0.44011
O12 0.00100 -0.00281 -0.00098
O13 0.00001 -0.00014 0.00030
O14 -0.00002 -0.00192 -0.00068
O15 0.00007 -0.00153 -0.00118
O16 -0.00006 0.00095 -0.00043
O17 -0.00009 -0.00029 0.00019
O18 0.00010 -0.00033 0.00001
O19 0.00011 0.00020 -0.00005
O20 0.00019 0.00032 0.00021
Ca1 -0.00010 0.00004 0.00018
Ca2 0.00013 -0.00012 0.00029
Ca3 0.00019 -0.00005 -0.00044
Ca4 0.00002 0.00015 0.00017
Ga1 -0.00044 -0.00015 -0.00031
Ga2 -0.00014 0.00016 0.00006
Br1 -0.00008 -0.00001 -0.00060
Br2 0.00006 -0.00003 -0.00002
Br3 0.00006 -0.00001 0.00013
Br4 0.00009 0.00008 0.00004
Br5 0.00002 -0.00006 -0.00038
Br6 0.00011 -0.00004 0.00000

O11 moved by 0.00010 0.00133 -0.01494; energy -42961.616868
O1 -0.01825 0.58199 -0.42256
O2 -0.00095 0.00176 0.00180
O3 -0.00036 0.00106 0.00101
O4 0.00058 -0.00073 -0.00016
O5 0.00004 0.00147 0.00122
O6 0.00016 -0.00100 -0.00030
O7 0.00005 0.00258 0.00155
O8 0.00032 -0.00110 -0.00099
O9 -0.00052 -0.00032 -0.00135
O10 0.00039 -0.00052 -0.00144
O11 0.01848 -0.58033 0.42682
O12 0.00084 -0.00060 -0.00253
O13 -0.00044 -0.00046 0.00028
O14 -0.00008 -0.00250 -0.00165
O15 -0.00025 -0.00171 -0.00133
O16 -0.00003 0.00044 -0.00068
O17 -0.00015 -0.00027 0.00029
O18 0.00013 -0.00046 0.00017
O19 0.00013 0.00025 -0.00002
O20 0.00022 0.00042 0.00020
Ca1 -0.00008 -0.00003 0.00045
Ca2 0.00012 0.00004 0.00013
Ca3 -0.00003 0.00015 -0.00020
Ca4 0.00001 0.00005 0.00026
Ga1 -0.00045 -0.00025 -0.00022
Ga2 -0.00012 0.00014 -0.00038
Br1 -0.00006 -0.00003 -0.00036
Br2 0.00011 0.00010 0.00026
Br3 0.00005 -0.00010 0.00009
Br4 0.00009 0.00004 0.00016
Br5 0.00004 0.00001 -0.00044
Br6 0.00003 -0.00008 -0.00007

O12 moved by 0.01500 0.00000 0.00000; energy -42961.619403
O1 -0.00009 -0.00072 0.00052
O2 0.14009 -0.25808 -0.25938
O3 -0.00040 0.00106 0.00070
O4 0.00018 -0.00034 0.00017
O5 0.00032 0.00192 0.00127
O6 0.00000 -0.00057 0.00048
O7 0.00008 0.00210 0.00115
O8 0.00035 0.00062 -0.00062
O9 -0.00024 0.00047 -0.00023
O10 0.00040 -0.00101 -0.00072
O11 0.00002 0.00054 -0.00040
O12 -0.14284 0.25696 0.25851
O13 0.00084 0.00038 0.00097
O14 -0.00007 -0.00212 -0.00116
O15 -0.00021 -0.00208 -0.00107
O16 0.00004 0.00079 -0.00043
O17 -0.00012 -0.00033 0.00033
O18 0.00017 -0.00044 0.00015
O19 0.00011 0.00018 -0.00004
O20 0.00028 0.00045 0.00017
Ca1 -0.00012 -0.00012 0.00021
Ca2 0.00004 0.00015 -0.00009
Ca3 0.00008 0.00005 -0.00037
Ca4 0.00001 0.00000 0.00027
Ga1 -0.00047 -0.00018 -0.00024
Ga2 -0.00011 0.00017 -0.00026
Br1 -0.00007 -0.00002 -0.00044
Br2 0.00007 0.00023 0.00030
Br3 0.00005 0.00011 -0.00015
Br4 0.00151 -0.00009 0.00071
Br5 0.00003 -0.00003 -0.00039
Br6 0.00006 -0.00005 0.00003

O12 moved by -0.01500 0.00000 0.00000; energy -42961.619416
O1 0.00012 -0.00059 0.00044
O2 -0.13388 0.26483 0.26614
O3 -0.00039 0.00106 0.00069
O4 0.00021 -0.00040 0.00035
O5 -0.00015 0.00131 0.00128
O6 -0.00002 -0.00088 0.00064
O7 0.00006 0.00225 0.00119
O8 0.00015 0.00001 0.00004
O9 -0.00032 0.00040 -0.00018
O10 0.00040 -0.00101 -0.00071
O11 -0.00010 0.00086 -0.00054
O12 0.13657 -0.26375 -0.26527
O13 -0.00123 -0.00096 -0.00035
O14 -0.00003 -0.00228 -0.00116
O15 0.00006 -0.00117 -0.00144
O16 -0.00014 0.00058 -0.00066
O17 -0.00013 -0.00023 0.00015
O18 0.00005 -0.00035 0.00003
O19 0.00014 0.00026 -0.00002
O20 0.00013 0.00028 0.00023
Ca1 -0.00006 0.00014 0.00042
Ca2 0.00022 -0.00023 0.00051
Ca3 0.00008 0.00005 -0.00027
Ca4 0.00002 0.00021 0.00016
Ga1 -0.00042 -0.00022 -0.00027
Ga2 -0.00016 0.00013 -0.00006
Br1 -0.00007 -0.00002 -0.00053
Br2 0.00009 -0.00014 -0.00009
Br3 0.00005 -0.00023 0.00038
Br4 -0.00137 0.00021 -0.00057
Br5 0.00003 -0.00003 -0.00044
Br6 0.00008 -0.00006 -0.00010

O12 moved by -0.00489 0.01418 0.00000; energy -42961.615659
O1 -0.00005 -0.00001 0.00005
O2 -0.30113 0.57264 0.58495
O3 -0.00039 0.00106 0.00070
O4 0.00023 -0.00046 0.00049
O5 0.00007 0.00130 0.00117
O6 -0.00005 -0.00082 0.00052
O7 0.00010 0.00244 0.00138
O8 -0.00026 -0.00022 0.00022
O9 -0.00027 0.00039 -0.00012
O10 0.00041 -0.00102 -0.00072
O11 -0.00019 0.00223 -0.00137
O12 0.30202 -0.57644 -0.58431
O13 -0.00003 0.00048 -0.00005
O14 -0.00005 -0.00237 -0.00125
O15 -0.00030 -0.00125 -0.00109
O16 0.00009 0.00069 -0.00049
O17 -0.00012 -0.00021 0.00017
O18 0.00004 -0.00037 -0.00011
O19 0.00018 0.00033 0.00000
O20 0.00010 0.00021 0.00030
Ca1 -0.00004 0.00027 0.00042
Ca2 0.00008 -0.00038 0.00085
Ca3 0.00008 0.00007 -0.00026
Ca4 0.00005 0.00018 0.00008
Ga1 -0.00043 -0.00024 -0.00034
Ga2 -0.00013 0.00008 0.00001
Br1 -0.00007 -0.00001 -0.00054
Br2 0.00002 0.00046 0.00057
Br3 0.00005 0.00068 -0.00020
Br4 -0.00014 0.00038 -0.00050
Br5 0.00003 -0.00003 -0.00043
Br6 0.00008 -0.00007 -0.00012

O12 moved by 0.00489 -0.01418 0.00000; energy -42961.615880
O1 0.00008 -0.00131 0.00093
O2 0.28102 -0.54096 -0.53342
O3 -0.00040 0.00105 0.00069
O4 0.00017 -0.00029 0.00004
O5 0.00011 0.00193 0.00136
O6 0.00004 -0.00064 0.00061
O7 0.00004 0.00191 0.00098
O8 0.00074 0.00081 -0.00079
O9 -0.00029 0.00048 -0.00030
O10 0.00040 -0.00100 -0.00071
O11 0.00012 -0.00094 0.00050
O12 -0.28190 0.54490 0.53259
O13 -0.00044 -0.00109 0.00066
O14 -0.00005 -0.00205 -0.00107
O15 0.00011 -0.00200 -0.00140
O16 -0.00019 0.00070 -0.00059
O17 -0.00013 -0.00035 0.00031
O18 0.00018 -0.00042 0.00029
O19 0.00006 0.00011 -0.00006
O20 0.00031 0.00052 0.00012
Ca1 -0.00014 -0.00026 0.00021
Ca2 0.00017 0.00031 -0.00040
Ca3 0.00008 0.00003 -0.00038
Ca4 -0.00001 0.00002 0.00034
Ga1 -0.00047 -0.00016 -0.00018
Ga2 -0.00013 0.00022 -0.00033
Br1 -0.00007 -0.00002 -0.00042
Br2 0.00015 -0.00040 -0.00036
Br3 0.00004 -0.00072 0.00040
Br4 0.00028 -0.00027 0.00071
Br5 0.00003 -0.00003 -0.00039
Br6 0.00006 -0.00004 0.00005

O12 moved by -0.00010 -0.00133 0.01494; energy -42961.617239
O1 0.00010 -0.00129 0.00075
O2 -0.24799 0.47456 0.46740
O3 -0.00039 0.00106 0.00069
O4 0.00018 -0.00040 0.00039
O5 0.00001 0.00159 0.00155
O6 -0.00002 -0.00079 0.00061
O7 0.00011 0.00238 0.00133
O8 -0.00037 -0.00010 0.00030
O9 -0.00018 0.00037 -0.00054
O10 0.00040 -0.00101 -0.00072
O11 0.00000 -0.00034 0.00033
O12 0.24741 -0.47219 -0.47128
O13 -0.00009 0.00019 -0.00030
O14 -0.00008 -0.00232 -0.00124
O15 0.00016 -0.00149 -0.00120
O16 -0.00011 0.00067 -0.00057
O17 -0.00010 -0.00026 0.00023
O18 0.00004 -0.00036 -0.00006
O19 0.00016 0.00029 -0.00003
O20 0.00007 0.00023 0.00033
Ca1 -0.00002 0.00026 0.00046
Ca2 0.00010 -0.00046 0.00045
Ca3 0.00009 0.00006 -0.00031
Ca4 0.00005 0.00024 0.00018
Ga1 -0.00044 -0.00024 -0.00035
Ga2 -0.00012 0.00011 -0.00004
Br1 -0.00007 -0.00001 -0.00055
Br2 0.00004 0.00049 0.00041
Br3 0.00002 -0.00140 0.00130
Br4 0.00092 0.00029 0.00098
Br5 0.00003 -0.00004 -0.00042
Br6 0.00009 -0.00007 -0.00011

O12 moved by 0.00010 0.00133 -0.01494; energy -42961.617336
O1 -0.00006 -0.00008 0.00024
O2 0.23088 -0.44026 -0.45152
O3 -0.00040 0.00106 0.00070
O4 0.00021 -0.00033 0.00012
O5 0.00017 0.00166 0.00102
O6 0.00000 -0.00065 0.00051
O7 0.00003 0.00196 0.00102
O8 0.00083 0.00068 -0.00086
O9 -0.00037 0.00050 0.00010
O10 0.00040 -0.00101 -0.00071
O11 -0.00007 0.00170 -0.00124
O12 -0.23034 0.43801 0.45536
O13 -0.00035 -0.00080 0.00089
O14 -0.00001 -0.00208 -0.00108
O15 -0.00032 -0.00177 -0.00131
O16 0.00001 0.00070 -0.00051
O17 -0.00015 -0.00031 0.00026
O18 0.00019 -0.00042 0.00025
O19 0.00008 0.00015 -0.00003
O20 0.00034 0.00050 0.00007
Ca1 -0.00016 -0.00026 0.00018
Ca2 0.00015 0.00038 -0.00006
Ca3 0.00007 0.00004 -0.00033
Ca4 -0.00002 -0.00001 0.00026
Ga1 -0.00045 -0.00016 -0.00017
Ga2 -0.00014 0.00020 -0.00029
Br1 -0.00007 -0.00002 -0.00042
Br2 0.00012 -0.00042 -0.00021
Br3 0.00009 0.00131 -0.00111
Br4 -0.00075 -0.00017 -0.00077
Br5 0.00003 -0.00002 -0.00041
Br6 0.00005 -0.00005 0.00005

O13 moved by 0.01500 0.00000 0.00000; energy -42961.617795
O1 0.00004 -0.00061 0.00006
O2 0.00161 0.00268 0.00145
O3 -0.00040 0.00109 0.00072
O4 0.00021 -0.00039 0.00027
O5 -0.00007 0.00068 0.00141
O6 0.00077 -0.00121 0.00033
O7 0.00007 0.00223 0.00125
O8 0.34950 0.38995 -0.37221
O9 -0.00029 0.00044 -0.00021
O10 0.00042 -0.00105 -0.00074
O11 -0.00001 0.00128 -0.00019
O12 0.00194 -0.00118 -0.00157
O13 -0.35542 -0.39110 0.37130
O14 0.00000 -0.00225 -0.00126
O15 -0.00004 -0.00129 -0.00069
O16 -0.00001 0.00013 -0.00021
O17 -0.00006 -0.00037 0.00025
O18 -0.00003 -0.00024 0.00018
O19 0.00016 0.00024 0.00002
O20 0.00012 0.00036 0.00005
Ca1 0.00000 -0.00018 0.00033
Ca2 0.00017 -0.00030 0.00016
Ca3 0.00008 0.00002 -0.00023
Ca4 -0.00013 0.00051 0.00063
Ga1 -0.00040 -0.00012 -0.00021
Ga2 -0.00014 0.00014 -0.00022
Br1 -0.00006 -0.00001 -0.00050
Br2 0.00013 0.00078 -0.00063
Br3 0.00158 -0.00045 0.00067
Br4 0.00014 0.00035 0.00035
Br5 0.00003 -0.00004 -0.00045
Br6 0.00009 -0.00006 -0.00014

O13 moved by -0.01500 0.00000 0.00000; energy -42961.617819
O1 -0.00001 -0.00072 0.00089
O2 -0.00348 0.00074 0.00203
O3 -0.00039 0.00103 0.00067
O4 0.00019 -0.00035 0.00026
O5 0.00024 0.00255 0.00112
O6 -0.00082 -0.00020 0.00080
O7 0.00007 0.00212 0.00110
O8 -0.34546 -0.36856 0.35178
O9 -0.00027 0.00042 -0.00021
O10 0.00038 -0.00097 -0.00069
O11 -0.00007 0.00012 -0.00075
O12 -0.00013 -0.00233 -0.00196
O13 0.35155 0.36980 -0.35085
O14 -0.00010 -0.00215 -0.00105
O15 -0.00015 -0.00194 -0.00183
O16 -0.00007 0.00125 -0.00088
O17 -0.00019 -0.00020 0.00023
O18 0.00025 -0.00055 0.00000
O19 0.00009 0.00021 -0.00009
O20 0.00029 0.00037 0.00036
Ca1 -0.00018 0.00020 0.00031
Ca2 0.00007 0.00021 0.00025
Ca3 0.00009 0.00008 -0.00041
Ca4 0.00017 -0.00029 -0.00018
Ga1 -0.00050 -0.00028 -0.00032
Ga2 -0.00012 0.00016 -0.00009
Br1 -0.00007 -0.00003 -0.00047
Br2 0.00004 -0.00074 0.00084
Br3 -0.00154 0.00034 -0.00046
Br4 0.00004 -0.00022 -0.00013
Br5 0.00003 -0.00002 -0.00038
Br6 0.00006 -0.00006 0.00007

O13 moved by -0.00489 0.01418 0.00000; energy -42961.619127
O1 0.00082 0.00017 0.00115
O2 -0.00145 0.00176 0.00131
O3 -0.00040 0.00107 0.00070
O4 0.00021 -0.00039 0.00026
O5 -0.00013 0.00242 0.00016
O6 -0.00029 0.00012 0.00046
O7 0.00011 0.00229 0.00120
O8 0.24934 0.26506 -0.25788
O9 -0.00029 0.00044 -0.00020
O10 0.00041 -0.00102 -0.00072
O11 -0.00012 0.00145 -0.00034
O12 0.00122 -0.00091 -0.00127
O13 -0.24897 -0.27209 0.25823
O14 -0.00019 -0.00229 -0.00105
O15 -0.00020 -0.00095 -0.00206
O16 -0.00048 0.00135 -0.00073
O17 -0.00006 -0.00038 0.00023
O18 -0.00002 -0.00028 0.00023
O19 0.00012 0.00017 -0.00007
O20 0.00018 0.00043 0.00002
Ca1 -0.00004 -0.00029 0.00031
Ca2 0.00016 -0.00005 0.00022
Ca3 0.00008 0.00000 -0.00026
Ca4 -0.00004 0.00031 0.00055
Ga1 -0.00043 -0.00014 -0.00014
Ga2 -0.00014 0.00022 -0.00021
Br1 -0.00006 -0.00002 -0.00051
Br2 0.00003 0.00054 -0.00028
Br3 0.00056 -0.00004 -0.00045
Br4 -0.00005 0.00116 0.00162
Br5 0.00003 -0.00003 -0.00044
Br6 0.00008 -0.00005 -0.00008

O13 moved by 0.00489 -0.01418 0.00000; energy -42961.619099
O1 -0.00073 -0.00143 -0.00011
O2 -0.00035 0.00175 0.00219
O3 -0.00039 0.00104 0.00069
O4 0.00019 -0.00035 0.00026
O5 0.00032 0.00080 0.00243
O6 0.00020 -0.00149 0.00068
O7 0.00003 0.00206 0.00115
O8 -0.23975 -0.26877 0.25159
O9 -0.00027 0.00043 -0.00022
O10 0.00040 -0.00099 -0.00071
O11 0.00003 -0.00007 -0.00062
O12 0.00063 -0.00255 -0.00226
O13 0.23939 0.27571 -0.25204
O14 0.00009 -0.00211 -0.00127
O15 0.00002 -0.00233 -0.00042
O16 0.00037 0.00008 -0.00038
O17 -0.00019 -0.00018 0.00024
O18 0.00024 -0.00051 -0.00007
O19 0.00013 0.00028 0.00000
O20 0.00023 0.00031 0.00038
Ca1 -0.00015 0.00032 0.00034
Ca2 0.00009 -0.00004 0.00021
Ca3 0.00009 0.00010 -0.00037
Ca4 0.00007 -0.00010 -0.00011
Ga1 -0.00046 -0.00026 -0.00037
Ga2 -0.00012 0.00007 -0.00009
Br1 -0.00007 -0.00001 -0.00047
Br2 0.00013 -0.00050 0.00050
Br3 -0.00047 -0.00006 0.00068
Br4 0.00022 -0.00108 -0.00146
Br5 0.00003 -0.00003 -0.00038
Br6 0.00007 -0.00007 0.00001

O13 moved by -0.00010 -0.00133 0.01494; energy -42961.617055
O1 0.00081 0.00096 0.00159
O2 -0.00118 0.00190 0.00242
O3 -0.00040 0.00104 0.00068
O4 0.00018 -0.00034 0.00025
O5 0.00034 0.00032 0.00334
O6 -0.00038 -0.00077 0.00082
O7 0.00010 0.00212 0.00110
O8 -0.38228 -0.41807 0.40773
O9 -0.00026 0.00043 -0.00021
O10 0.00038 -0.00100 -0.00076
O11 -0.00012 0.00121 -0.00042
O12 0.00153 -0.00197 -0.00241
O13 0.38216 0.41885 -0.41373
O14 -0.00018 -0.00218 -0.00104
O15 0.00013 -0.00242 -0.00087
O16 0.00009 0.00068 -0.00070
O17 -0.00020 -0.00018 0.00026
O18 0.00025 -0.00054 0.00009
O19 0.00011 0.00026 0.00002
O20 0.00026 0.00035 0.00046
Ca1 -0.00017 0.00025 0.00031
Ca2 0.00008 0.00018 0.00022
Ca3 0.00009 0.00008 -0.00049
Ca4 -0.00005 -0.00046 -0.00010
Ga1 -0.00047 -0.00029 -0.00047
Ga2 -0.00014 0.00013 -0.00020
Br1 -0.00007 -0.00002 -0.00041
Br2 0.00009 -0.00090 0.00090
Br3 -0.00061 0.00003 0.00112
Br4 -0.00017 0.00045 0.00074
Br5 0.00003 -0.00002 -0.00034
Br6 0.00006 -0.00006 0.00009

O13 moved by 0.00010 0.00133 -0.01494; energy -42961.616980
O1 -0.00076 -0.00220 -0.00059
O2 -0.00068 0.00161 0.00104
O3 -0.00039 0.00108 0.00071
O4 0.00021 -0.00039 0.00027
O5 -0.00015 0.00286 -0.00071
O6 0.00037 -0.00069 0.00030
O7 0.00004 0.00223 0.00125
O8 0.40967 0.44650 -0.41889
O9 -0.00029 0.00044 -0.00021
O10 0.00042 -0.00102 -0.00067
O11 0.00005 0.00018 -0.00051
O12 0.00034 -0.00148 -0.00110
O13 -0.40961 -0.44731 0.42485
O14 0.00008 -0.00222 -0.00127
O15 -0.00030 -0.00088 -0.00163
O16 -0.00018 0.00071 -0.00039
O17 -0.00004 -0.00038 0.00022
O18 -0.00003 -0.00025 0.00008
O19 0.00013 0.00019 -0.00008
O20 0.00015 0.00038 -0.00005
Ca1 -0.00001 -0.00023 0.00033
Ca2 0.00016 -0.00026 0.00020
Ca3 0.00007 0.00002 -0.00015
Ca4 0.00009 0.00068 0.00049
Ga1 -0.00042 -0.00011 -0.00005
Ga2 -0.00012 0.00016 -0.00011
Br1 -0.00006 -0.00002 -0.00056
Br2 0.00008 0.00094 -0.00069
Br3 0.00070 -0.00012 -0.00090
Br4 0.00038 -0.00031 -0.00057
Br5 0.00003 -0.00003 -0.00049
Br6 0.00009 -0.00005 -0.00017

O14 moved by 0.01500 0.00000 0.00000; energy -42961.620424
O1 0.00060 -0.00074 0.00052
O2 -0.00083 0.00184 0.00187
O3 0.00025 0.00097 0.00052
O4 0.00018 -0.00035 0.00027
O5 0.00014 0.00146 0.00126
O6 0.00005 -0.00073 0.00057
O7 0.00154 0.01508 0.00737
O8 0.00024 0.00034 -0.00034
O9 -0.00023 0.00046 -0.00023
O10 0.00148 -0.00146 -0.00089
O11 0.00021 0.00063 -0.00046
O12 0.00090 -0.00173 -0.00179
O13 -0.00017 -0.00043 0.00015
O14 -0.00438 -0.01420 -0.00698
O15 -0.00003 -0.00173 -0.00130
O16 -0.00012 0.00068 -0.00053
O17 -0.00013 -0.00028 0.00023
O18 0.00011 -0.00040 0.00007
O19 0.00012 0.00022 -0.00004
O20 0.00021 0.00037 0.00019
Ca1 -0.00009 0.00001 0.00033
Ca2 0.00012 -0.00004 0.00022
Ca3 0.00007 0.00007 -0.00025
Ca4 0.00002 0.00011 0.00023
Ga1 -0.00046 -0.00020 -0.00024
Ga2 -0.00013 0.00015 -0.00015
Br1 -0.00004 -0.00003 -0.00049
Br2 0.00008 0.00003 0.00009
Br3 0.00005 -0.00005 0.00010
Br4 0.00009 0.00006 0.00010
Br5 0.00008 -0.00003 -0.00040
Br6 0.00007 -0.00006 -0.00004

O14 moved by -0.01500 0.00000 0.00000; energy -42961.620421
O1 -0.00057 -0.00052 0.00043
O2 -0.00104 0.00165 0.00159
O3 -0.00108 0.00116 0.00088
O4 0.00021 -0.00039 0.00025
O5 0.00005 0.00177 0.00128
O6 -0.00007 -0.00072 0.00055
O7 -0.00219 -0.02314 -0.01161
O8 0.00023 0.00024 -0.00021
O9 -0.00032 0.00041 -0.00019
O10 -0.00070 -0.00057 -0.00045
O11 -0.00029 0.00078 -0.00051
O12 0.00094 -0.00172 -0.00172
O13 -0.00027 -0.00017 0.00043
O14 0.00514 0.02215 0.01120
O15 -0.00015 -0.00152 -0.00121
O16 0.00002 0.00070 -0.00055
O17 -0.00011 -0.00029 0.00025
O18 0.00011 -0.00038 0.00009
O19 0.00012 0.00022 -0.00003
O20 0.00020 0.00036 0.00022
Ca1 -0.00009 0.00001 0.00031
Ca2 0.00013 -0.00005 0.00020
Ca3 0.00010 0.00002 -0.00039
Ca4 0.00001 0.00011 0.00020
Ga1 -0.00043 -0.00020 -0.00029
Ga2 -0.00013 0.00015 -0.00014
Br1 -0.00009 -0.00001 -0.00049
Br2 0.00008 0.00003 0.00010
Br3 0.00005 -0.00006 0.00012
Br4 0.00009 0.00006 0.00011
Br5 -0.00002 -0.00002 -0.00042
Br6 0.00008 -0.00006 -0.00003

O14 moved by -0.00489 0.01418 0.00000; energy -42961.614406
O1 -0.00022 -0.00011 0.00028
O2 -0.00101 0.00206 0.00196
O3 -0.00031 0.00118 0.00108
O4 0.00027 -0.00050 0.00034
O5 -0.00007 0.00122 0.00098
O6 -0.00002 -0.00002 0.00032
O7 0.02131 0.86594 0.46532
O8 0.00033 0.00037 -0.00038
O9 -0.00039 0.00069 -0.00027
O10 0.00040 -0.00073 -0.00115
O11 -0.00013 0.00045 -0.00024
O12 0.00100 -0.00185 -0.00187
O13 -0.00028 -0.00037 0.00035
O14 -0.02059 -0.86849 -0.46486
O15 -0.00012 -0.00109 -0.00097
O16 -0.00002 0.00054 -0.00051
O17 -0.00043 0.00001 0.00023
O18 0.00018 -0.00062 0.00038
O19 0.00043 0.00051 -0.00004
O20 0.00016 0.00026 0.00001
Ca1 -0.00006 0.00009 0.00021
Ca2 0.00008 -0.00002 0.00024
Ca3 -0.00022 0.00064 -0.00021
Ca4 0.00004 0.00003 0.00027
Ga1 -0.00055 -0.00029 0.00069
Ga2 -0.00001 -0.00004 -0.00128
Br1 -0.00009 0.00012 0.00042
Br2 0.00008 0.00001 0.00013
Br3 0.00006 0.00003 0.00010
Br4 0.00008 0.00002 0.00005
Br5 0.00010 0.00007 -0.00149
Br6 0.00001 -0.00014 -0.00011

O14 moved by 0.00489 -0.01418 0.00000; energy -42961.614744
O1 0.00025 -0.00120 0.00071
O2 -0.00086 0.00143 0.00150
O3 -0.00047 0.00094 0.00034
O4 0.00013 -0.00024 0.00018
O5 0.00026 0.00199 0.00156
O6 0.00001 -0.00142 0.00082
O7 -0.01189 -0.80017 -0.41868
O8 0.00014 0.00021 -0.00017
O9 -0.00017 0.00015 -0.00015
O10 0.00043 -0.00128 -0.00030
O11 0.00005 0.00096 -0.00072
O12 0.00084 -0.00160 -0.00164
O13 -0.00016 -0.00024 0.00024
O14 0.01119 0.80256 0.41829
O15 -0.00006 -0.00216 -0.00154
O16 -0.00007 0.00086 -0.00061
O17 0.00019 -0.00057 0.00025
O18 0.00004 -0.00016 -0.00020
O19 -0.00018 -0.00006 -0.00003
O20 0.00025 0.00047 0.00039
Ca1 -0.00012 -0.00007 0.00043
Ca2 0.00017 -0.00007 0.00019
Ca3 0.00038 -0.00054 -0.00045
Ca4 -0.00001 0.00019 0.00017
Ga1 -0.00035 -0.00012 -0.00119
Ga2 -0.00025 0.00034 0.00098
Br1 -0.00005 -0.00016 -0.00141
Br2 0.00008 0.00005 0.00006
Br3 0.00005 -0.00014 0.00012
Br4 0.00011 0.00010 0.00015
Br5 -0.00005 -0.00012 0.00065
Br6 0.00014 0.00003 0.00004

O14 moved by -0.00010 -0.00133 0.01494; energy -42961.619136
O1 0.00012 -0.00069 0.00028
O2 -0.00088 0.00201 0.00201
O3 -0.00076 0.00133 0.00127
O4 0.00025 -0.00041 0.00030
O5 0.00008 0.00144 0.00121
O6 0.00000 -0.00155 0.00177
O7 0.00748 0.39696 0.20594
O8 0.00022 0.00025 -0.00032
O9 -0.00034 0.00040 -0.00018
O10 0.00087 -0.00095 -0.00062
O11 -0.00001 0.00024 -0.00005
O12 0.00092 -0.00180 -0.00182
O13 -0.00032 -0.00021 0.00041
O14 -0.00755 -0.39555 -0.21006
O15 -0.00007 -0.00150 -0.00115
O16 -0.00005 0.00020 -0.00001
O17 -0.00022 -0.00021 0.00027
O18 0.00014 -0.00054 0.00016
O19 0.00021 0.00032 0.00000
O20 0.00022 0.00042 0.00016
Ca1 -0.00006 0.00004 0.00032
Ca2 0.00011 -0.00001 0.00024
Ca3 -0.00003 0.00038 0.00002
Ca4 0.00002 0.00005 0.00024
Ga1 -0.00045 -0.00025 0.00000
Ga2 -0.00009 0.00013 -0.00058
Br1 -0.00007 0.00001 -0.00011
Br2 0.00009 0.00002 0.00008
Br3 0.00005 -0.00002 0.00008
Br4 0.00009 0.00004 0.00007
Br5 0.00004 -0.00043 0.00016
Br6 0.00003 -0.00010 -0.00015

O14 moved by 0.00010 0.00133 -0.01494; energy -42961.619129
O1 -0.00009 -0.00061 0.00068
O2 -0.00099 0.00146 0.00144
O3 -0.00007 0.00080 0.00013
O4 0.00015 -0.00032 0.00022
O5 0.00010 0.00180 0.00133
O6 -0.00001 0.00018 -0.00076
O7 -0.00711 -0.38304 -0.20991
O8 0.00025 0.00033 -0.00023
O9 -0.00021 0.00046 -0.00024
O10 -0.00006 -0.00108 -0.00081
O11 -0.00006 0.00115 -0.00089
O12 0.00093 -0.00164 -0.00168
O13 -0.00011 -0.00040 0.00016
O14 0.00728 0.38152 0.21409
O15 -0.00011 -0.00176 -0.00136
O16 -0.00004 0.00120 -0.00110
O17 -0.00001 -0.00036 0.00022
O18 0.00008 -0.00025 0.00001
O19 0.00003 0.00012 -0.00006
O20 0.00019 0.00032 0.00026
Ca1 -0.00012 -0.00002 0.00032
Ca2 0.00014 -0.00008 0.00017
Ca3 0.00020 -0.00029 -0.00064
Ca4 0.00001 0.00016 0.00018
Ga1 -0.00044 -0.00014 -0.00055
Ga2 -0.00017 0.00017 0.00028
Br1 -0.00007 -0.00005 -0.00088
Br2 0.00008 0.00004 0.00011
Br3 0.00005 -0.00010 0.00015
Br4 0.00010 0.00008 0.00014
Br5 0.00002 0.00036 -0.00092
Br6 0.00011 -0.00001 0.00007

O15 moved by 0.01500 0.00000 0.00000; energy -42961.620392
O1 -0.00002 -0.00061 0.00044
O2 0.00047 0.00307 0.00098
O3 -0.00041 0.00111 0.00075
O4 0.00130 -0.00034 -0.00056
O5 0.00377 0.04441 0.03416
O6 -0.00001 -0.00072 0.00048
O7 0.00006 0.00219 0.00117
O8 0.00022 0.00024 -0.00034
O9 0.00169 0.00117 -0.00028
O10 0.00038 -0.00108 -0.00077
O11 0.00027 0.00104 -0.00027
O12 0.00079 -0.00199 -0.00154
O13 -0.00017 -0.00041 0.00050
O14 0.00001 -0.00222 -0.00114
O15 -0.00845 -0.04632 -0.03294
O16 -0.00003 0.00057 -0.00053
O17 -0.00011 -0.00029 0.00024
O18 0.00010 -0.00038 0.00007
O19 0.00012 0.00021 -0.00003
O20 0.00021 0.00037 0.00022
Ca1 -0.00009 0.00001 0.00032
Ca2 0.00013 -0.00005 0.00021
Ca3 0.00009 0.00002 -0.00034
Ca4 0.00002 0.00011 0.00020
Ga1 -0.00045 -0.00018 -0.00030
Ga2 -0.00012 0.00017 -0.00011
Br1 -0.00006 -0.00004 -0.00052
Br2 0.00008 0.00003 0.00009
Br3 0.00005 -0.00006 0.00011
Br4 0.00010 0.00007 0.00010
Br5 0.00002 -0.00004 -0.00038
Br6 0.00008 -0.00005 -0.00003

O15 moved by -0.01500 0.00000 0.00000; energy -42961.620383
O1 0.00005 -0.00069 0.00052
O2 -0.00227 0.00049 0.00241
O3 -0.00037 0.00100 0.00064
O4 -0.00094 -0.00042 0.00111
O5 -0.00585 -0.05201 -0.03998
O6 -0.00001 -0.00073 0.00065
O7 0.00008 0.00216 0.00118
O8 0.00026 0.00035 -0.00022
O9 -0.00223 -0.00029 -0.00001
O10 0.00042 -0.00093 -0.00066
O11 -0.00036 0.00032 -0.00067
O12 0.00106 -0.00146 -0.00197
O13 -0.00028 -0.00021 0.00009
O14 -0.00010 -0.00219 -0.00118
O15 0.01048 0.05388 0.03871
O16 -0.00006 0.00082 -0.00055
O17 -0.00013 -0.00027 0.00024
O18 0.00012 -0.00041 0.00010
O19 0.00013 0.00024 -0.00004
O20 0.00020 0.00037 0.00018
Ca1 -0.00009 0.00001 0.00032
Ca2 0.00012 -0.00004 0.00022
Ca3 0.00007 0.00008 -0.00029
Ca4 0.00002 0.00010 0.00023
Ga1 -0.00045 -0.00022 -0.00021
Ga2 -0.00014 0.00013 -0.00021
Br1 -0.00008 0.00000 -0.00045
Br2 0.00008 0.00004 0.00010
Br3 0.00005 -0.00005 0.00011
Br4 0.00008 0.00005 0.00010
Br5 0.00004 -0.00002 -0.00045
Br6 0.00007 -0.00007 -0.00004

O15 moved by -0.00489 0.01418 0.00000; energy -42961.615782
O1 0.00002 -0.00072 0.00042
O2 -0.00057 0.00149 0.00171
O3 -0.00056 0.00140 0.00106
O4 0.00076 -0.00005 -0.00029
O5 0.05012 0.67944 0.53157
O6 -0.00002 -0.00034 0.00041
O7 0.00009 0.00168 0.00105
O8 -0.00010 0.00010 0.00015
O9 -0.00106 0.00013 -0.00039
O10 0.00047 -0.00130 -0.00090
O11 0.00018 0.00078 -0.00043
O12 0.00053 -0.00140 -0.00166
O13 0.00007 0.00054 -0.00044
O14 -0.00016 -0.00170 -0.00100
O15 -0.04989 -0.68068 -0.53134
O16 -0.00014 0.00088 0.00015
O17 -0.00005 -0.00037 0.00025
O18 0.00009 -0.00027 0.00003
O19 0.00004 0.00012 0.00004
O20 0.00022 0.00036 0.00038
Ca1 -0.00011 0.00000 0.00031
Ca2 0.00013 -0.00008 0.00010
Ca3 0.00019 -0.00019 -0.00057
Ca4 0.00001 0.00014 0.00004
Ga1 -0.00046 -0.00006 -0.00065
Ga2 -0.00016 0.00026 0.00016
Br1 -0.00003 -0.00010 -0.00048
Br2 0.00008 0.00002 0.00010
Br3 0.00005 -0.00012 0.00017
Br4 0.00010 0.00015 0.00011
Br5 0.00004 -0.00008 -0.00015
Br6 0.00011 -0.00001 0.00007

O15 moved by 0.00489 -0.01418 0.00000; energy -42961.615980
O1 0.00002 -0.00059 0.00055
O2 -0.00130 0.00198 0.00173
O3 -0.00023 0.00071 0.00033
O4 -0.00035 -0.00071 0.00081
O5 -0.03944 -0.64022 -0.48613
O6 0.00000 -0.00113 0.00071
O7 0.00005 0.00266 0.00130
O8 0.00056 0.00050 -0.00070
O9 0.00051 0.00076 -0.00003
O10 0.00034 -0.00073 -0.00054
O11 -0.00026 0.00061 -0.00052
O12 0.00130 -0.00203 -0.00183
O13 -0.00051 -0.00112 0.00101
O14 0.00007 -0.00270 -0.00132
O15 0.03915 0.64144 0.48599
O16 0.00005 0.00050 -0.00126
O17 -0.00020 -0.00020 0.00023
O18 0.00013 -0.00052 0.00015
O19 0.00021 0.00033 -0.00010
O20 0.00019 0.00038 0.00003
Ca1 -0.00007 0.00002 0.00033
Ca2 0.00012 -0.00001 0.00032
Ca3 -0.00002 0.00029 -0.00006
Ca4 0.00003 0.00007 0.00039
Ga1 -0.00043 -0.00034 0.00013
Ga2 -0.00010 0.00004 -0.00048
Br1 -0.00010 0.00007 -0.00049
Br2 0.00008 0.00005 0.00010
Br3 0.00006 0.00001 0.00006
Br4 0.00008 -0.00003 0.00009
Br5 0.00002 0.00002 -0.00069
Br6 0.00004 -0.00011 -0.00014

O15 moved by -0.00010 -0.00133 0.01494; energy -42961.617933
O1 0.00002 -0.00055 0.00046
O2 -0.00215 0.00093 0.00223
O3 -0.00050 0.00133 0.00090
O4 -0.00112 -0.00033 0.00114
O5 0.03420 0.50016 0.37925
O6 -0.00005 -0.00034 0.00054
O7 0.00006 0.00201 0.00112
O8 -0.00014 -0.00017 0.00002
O9 -0.00012 0.00027 0.00013
O10 0.00042 -0.00122 -0.00080
O11 0.00004 0.00063 -0.00040
O12 0.00115 -0.00152 -0.00170
O13 0.00030 -0.00102 0.00066
O14 -0.00008 -0.00197 -0.00105
O15 -0.03217 -0.49882 -0.38188
O16 -0.00007 0.00086 -0.00014
O17 -0.00004 -0.00037 0.00021
O18 0.00007 -0.00026 -0.00005
O19 0.00005 0.00012 -0.00002
O20 0.00021 0.00036 0.00030
Ca1 -0.00011 -0.00002 0.00037
Ca2 0.00014 -0.00007 0.00015
Ca3 0.00018 -0.00018 -0.00054
Ca4 0.00001 0.00016 0.00014
Ga1 -0.00045 -0.00008 -0.00053
Ga2 -0.00016 0.00030 0.00022
Br1 -0.00005 -0.00013 -0.00068
Br2 0.00008 0.00003 0.00006
Br3 0.00005 -0.00011 0.00012
Br4 0.00011 0.00013 -0.00003
Br5 0.00004 -0.00009 -0.00024
Br6 0.00011 -0.00001 0.00003

O15 moved by 0.00010 0.00133 -0.01494; energy -42961.617975
O1 0.00002 -0.00075 0.00050
O2 0.00030 0.00259 0.00123
O3 -0.00028 0.00078 0.00049
O4 0.00144 -0.00042 -0.00057
O5 -0.03222 -0.47049 -0.37241
O6 0.00004 -0.00111 0.00058
O7 0.00009 0.00234 0.00124
O8 0.00063 0.00077 -0.00060
O9 -0.00042 0.00061 -0.00055
O10 0.00038 -0.00080 -0.00063
O11 -0.00011 0.00075 -0.00053
O12 0.00070 -0.00194 -0.00183
O13 -0.00077 0.00046 -0.00011
O14 -0.00001 -0.00244 -0.00127
O15 0.03023 0.46907 0.37514
O16 -0.00002 0.00051 -0.00095
O17 -0.00020 -0.00020 0.00027
O18 0.00014 -0.00052 0.00022
O19 0.00020 0.00032 -0.00005
O20 0.00019 0.00037 0.00010
Ca1 -0.00007 0.00003 0.00028
Ca2 0.00011 -0.00001 0.00027
Ca3 -0.00002 0.00028 -0.00010
Ca4 0.00002 0.00006 0.00029
Ga1 -0.00044 -0.00032 0.00002
Ga2 -0.00010 0.00001 -0.00052
Br1 -0.00009 0.00009 -0.00030
Br2 0.00009 0.00004 0.00013
Br3 0.00006 0.00000 0.00010
Br4 0.00007 -0.00001 0.00024
Br5 0.00002 0.00003 -0.00059
Br6 0.00004 -0.00010 -0.00010

O16 moved by 0.01500 0.00000 0.00000; energy -42961.620425
O1 0.00119 -0.00064 0.00042
O2 -0.00098 0.00167 0.00173
O3 -0.00040 0.00106 0.00069
O4 0.00020 -0.00037 0.00026
O5 0.00007 0.00162 0.00123
O6 0.00118 0.01102 -0.00862
O7 0.00014 0.00218 0.00117
O8 0.00007 0.00052 -0.00029
O9 -0.00028 0.00043 -0.00022
O10 0.00040 -0.00101 -0.00072
O11 0.00007 0.00070 -0.00044
O12 0.00101 -0.00154 -0.00180
O13 -0.00019 -0.00074 0.00039
O14 -0.00012 -0.00221 -0.00117
O15 -0.00007 -0.00172 -0.00129
O16 -0.00448 -0.01074 0.00867
O17 -0.00011 -0.00029 0.00026
O18 0.00013 -0.00040 0.00013
O19 0.00012 0.00022 -0.00002
O20 0.00023 0.00038 0.00024
Ca1 -0.00016 -0.00001 0.00032
Ca2 0.00016 -0.00005 0.00019
Ca3 0.00008 0.00005 -0.00034
Ca4 0.00003 0.00014 0.00020
Ga1 -0.00045 -0.00020 -0.00028
Ga2 -0.00013 0.00015 -0.00019
Br1 -0.00007 -0.00002 -0.00047
Br2 0.00228 0.00004 -0.00010
Br3 0.00002 0.00000 0.00017
Br4 -0.00002 -0.00014 0.00029
Br5 0.00003 -0.00003 -0.00040
Br6 0.00009 -0.00006 -0.00008

O16 moved by -0.01500 0.00000 0.00000; energy -42961.620428
O1 -0.00115 -0.00069 0.00057
O2 -0.00089 0.00182 0.00172
O3 -0.00039 0.00106 0.00070
O4 0.00020 -0.00037 0.00026
O5 0.00011 0.00161 0.00132
O6 -0.00091 -0.00144 0.00112
O7 0.00000 0.00218 0.00118
O8 0.00041 0.00007 -0.00027
O9 -0.00027 0.00043 -0.00021
O10 0.00040 -0.00101 -0.00072
O11 -0.00014 0.00070 -0.00041
O12 0.00083 -0.00190 -0.00171
O13 -0.00025 0.00014 0.00020
O14 0.00002 -0.00221 -0.00116
O15 -0.00011 -0.00153 -0.00122
O16 0.00409 0.00114 -0.00115
O17 -0.00013 -0.00028 0.00023
O18 0.00009 -0.00038 0.00005
O19 0.00013 0.00023 -0.00004
O20 0.00018 0.00035 0.00017
Ca1 -0.00002 0.00002 0.00029
Ca2 0.00009 -0.00004 0.00022
Ca3 0.00008 0.00005 -0.00030
Ca4 0.00000 0.00009 0.00022
Ga1 -0.00044 -0.00020 -0.00025
Ga2 -0.00013 0.00015 -0.00013
Br1 -0.00007 -0.00002 -0.00049
Br2 -0.00211 0.00003 0.00022
Br3 0.00009 -0.00012 0.00005
Br4 0.00021 0.00022 -0.00005
Br5 0.00003 -0.00003 -0.00042
Br6 0.00006 -0.00006 0.00001

O16 moved by -0.00489 0.01418 0.00000; energy -42961.615845
O1 -0.00031 -0.00089 0.00039
O2 -0.00096 0.00164 0.00171
O3 -0.00041 0.00106 0.00070
O4 0.00016 -0.00031 0.00021
O5 0.00009 0.00213 0.00179
O6 0.00206 0.64245 -0.49616
O7 0.00005 0.00256 0.00132
O8 0.00072 0.00016 -0.00043
O9 -0.00023 0.00037 -0.00019
O10 0.00040 -0.00100 -0.00072
O11 -0.00010 0.00113 -0.00019
O12 0.00100 -0.00175 -0.00175
O13 -0.00076 0.00027 0.00029
O14 -0.00004 -0.00236 -0.00165
O15 -0.00021 -0.00143 -0.00105
O16 -0.00080 -0.64574 0.49639
O17 -0.00006 -0.00038 0.00041
O18 0.00005 -0.00043 0.00044
O19 0.00003 0.00013 -0.00002
O20 0.00022 0.00053 0.00034
Ca1 0.00001 -0.00040 -0.00060
Ca2 0.00016 0.00024 -0.00002
Ca3 0.00010 0.00005 -0.00050
Ca4 -0.00002 0.00018 0.00029
Ga1 -0.00050 -0.00021 -0.00031
Ga2 -0.00012 0.00023 -0.00055
Br1 -0.00007 -0.00002 -0.00035
Br2 -0.00073 0.00032 0.00085
Br3 0.00011 0.00045 0.00052
Br4 0.00005 0.00115 -0.00094
Br5 0.00003 -0.00003 -0.00032
Br6 0.00010 -0.00005 0.00011

O16 moved by 0.00489 -0.01418 0.00000; energy -42961.615657
O1 0.00035 -0.00042 0.00059
O2 -0.00092 0.00185 0.00175
O3 -0.00038 0.00106 0.00069
O4 0.00024 -0.00043 0.00031
O5 0.00009 0.00111 0.00076
O6 -0.00939 -0.68194 0.54232
O7 0.00009 0.00178 0.00104
O8 -0.00025 0.00045 -0.00014
O9 -0.00032 0.00049 -0.00023
O10 0.00040 -0.00101 -0.00071
O11 -0.00001 0.00025 -0.00076
O12 0.00086 -0.00170 -0.00176
O13 0.00032 -0.00091 0.00031
O14 -0.00006 -0.00203 -0.00068
O15 0.00003 -0.00180 -0.00143
O16 0.00801 0.68523 -0.54260
O17 -0.00018 -0.00018 0.00009
O18 0.00017 -0.00034 -0.00025
O19 0.00021 0.00032 -0.00003
O20 0.00018 0.00019 0.00008
Ca1 -0.00019 0.00040 0.00132
Ca2 0.00009 -0.00035 0.00043
Ca3 0.00007 0.00005 -0.00015
Ca4 0.00005 0.00007 0.00013
Ga1 -0.00039 -0.00018 -0.00023
Ga2 -0.00014 0.00006 0.00021
Br1 -0.00007 -0.00001 -0.00061
Br2 0.00094 -0.00024 -0.00067
Br3 -0.00001 -0.00061 -0.00028
Br4 0.00013 -0.00104 0.00116
Br5 0.00002 -0.00003 -0.00050
Br6 0.00005 -0.00007 -0.00018

O16 moved by -0.00010 -0.00133 0.01494; energy -42961.616366
O1 -0.00006 -0.00079 0.00114
O2 -0.00101 0.00172 0.00176
O3 -0.00038 0.00105 0.00070
O4 0.00025 -0.00044 0.00030
O5 0.00001 0.00137 0.00136
O6 -0.00556 -0.63506 0.49004
O7 0.00006 0.00183 0.00078
O8 -0.00013 0.00005 -0.00002
O9 -0.00033 0.00050 -0.00025
O10 0.00040 -0.00101 -0.00071
O11 -0.00005 0.00008 -0.00043
O12 0.00102 -0.00163 -0.00177
O13 0.00016 -0.00040 0.00013
O14 -0.00004 -0.00214 -0.00057
O15 -0.00007 -0.00089 -0.00079
O16 0.00555 0.63515 -0.49418
O17 -0.00023 -0.00016 0.00019
O18 0.00022 -0.00045 -0.00010
O19 0.00023 0.00032 0.00011
O20 0.00022 0.00030 0.00022
Ca1 -0.00012 0.00074 -0.00007
Ca2 0.00007 -0.00033 0.00032
Ca3 0.00008 0.00005 -0.00033
Ca4 0.00004 -0.00006 0.00010
Ga1 -0.00038 -0.00018 -0.00045
Ga2 -0.00016 0.00006 0.00004
Br1 -0.00007 0.00000 -0.00051
Br2 -0.00007 -0.00023 0.00105
Br3 0.00012 0.00197 0.00145
Br4 0.00016 -0.00127 0.00088
Br5 0.00002 -0.00003 -0.00040
Br6 0.00007 -0.00006 -0.00005

O16 moved by 0.00010 0.00133 -0.01494; energy -42961.616494
O1 0.00010 -0.00057 -0.00012
O2 -0.00085 0.00176 0.00169
O3 -0.00041 0.00106 0.00069
O4 0.00015 -0.00030 0.00022
O5 0.00017 0.00188 0.00120
O6 0.00526 0.58793 -0.47100
O7 0.00008 0.00254 0.00156
O8 0.00060 0.00053 -0.00054
O9 -0.00022 0.00037 -0.00017
O10 0.00041 -0.00101 -0.00072
O11 -0.00003 0.00133 -0.00054
O12 0.00082 -0.00181 -0.00173
O13 -0.00061 -0.00020 0.00046
O14 -0.00006 -0.00228 -0.00176
O15 -0.00011 -0.00234 -0.00171
O16 -0.00535 -0.58803 0.47514
O17 -0.00001 -0.00041 0.00029
O18 0.00000 -0.00034 0.00029
O19 0.00001 0.00012 -0.00019
O20 0.00019 0.00044 0.00019
Ca1 -0.00006 -0.00074 0.00068
Ca2 0.00018 0.00027 0.00010
Ca3 0.00009 0.00005 -0.00031
Ca4 -0.00001 0.00027 0.00033
Ga1 -0.00052 -0.00022 -0.00006
Ga2 -0.00010 0.00025 -0.00036
Br1 -0.00007 -0.00003 -0.00046
Br2 0.00023 0.00031 -0.00084
Br3 -0.00002 -0.00211 -0.00126
Br4 0.00003 0.00139 -0.00066
Br5 0.00004 -0.00002 -0.00043
Br6 0.00007 -0.00005 -0.00002

O17 moved by 0.01500 0.00000 0.00000; energy -42961.618143
O1 0.00002 -0.00062 0.00047
O2 -0.00092 0.00174 0.00170
O3 -0.00042 0.00110 0.00079
O4 0.00023 -0.00034 0.00018
O5 0.00009 0.00152 0.00119
O6 -0.00001 -0.00088 0.00067
O7 0.00008 0.00243 0.00134
O8 0.00019 0.00022 -0.00024
O9 -0.00022 0.00042 -0.00018
O10 0.00047 -0.00113 -0.00085
O11 -0.00004 0.00067 -0.00044
O12 0.00093 -0.00172 -0.00173
O13 -0.00015 -0.00021 0.00022
O14 -0.00005 -0.00253 -0.00130
O15 -0.00008 -0.00154 -0.00116
O16 -0.00004 0.00075 -0.00064
O17 -0.31006 0.13154 0.04497
O18 0.01649 -0.01004 0.00436
O19 0.08069 0.00761 -0.00293
O20 -0.00419 -0.01246 -0.00061
Ca1 0.00024 0.00393 -0.00062
Ca2 0.01274 0.00363 -0.01292
Ca3 0.00005 0.00573 -0.00055
Ca4 0.00672 -0.00235 -0.00092
Ga1 0.05272 -0.05334 0.02920
Ga2 0.13533 -0.06323 -0.06072
Br1 0.00466 -0.00421 -0.00729
Br2 0.00000 0.00215 0.00016
Br3 0.00150 -0.00232 -0.00181
Br4 0.00228 -0.00223 0.00557
Br5 0.00068 -0.00430 0.00382
Br6 0.00009 0.00001 0.00025

O17 moved by -0.01500 0.00000 0.00000; energy -42961.618192
O1 0.00002 -0.00068 0.00049
O2 -0.00095 0.00175 0.00176
O3 -0.00037 0.00101 0.00060
O4 0.00017 -0.00040 0.00034
O5 0.00010 0.00170 0.00135
O6 0.00000 -0.00056 0.00045
O7 0.00006 0.00192 0.00101
O8 0.00028 0.00036 -0.00032
O9 -0.00033 0.00044 -0.00024
O10 0.00033 -0.00088 -0.00058
O11 -0.00004 0.00071 -0.00049
O12 0.00092 -0.00173 -0.00178
O13 -0.00029 -0.00040 0.00037
O14 -0.00004 -0.00187 -0.00103
O15 -0.00010 -0.00171 -0.00134
O16 -0.00005 0.00063 -0.00043
O17 0.30088 -0.13036 -0.03803
O18 -0.01609 0.00893 -0.00420
O19 -0.08043 -0.00667 0.00292
O20 0.00475 0.01294 0.00094
Ca1 -0.00041 -0.00387 0.00130
Ca2 -0.01344 -0.00440 0.01437
Ca3 0.00011 -0.00556 -0.00009
Ca4 -0.00641 0.00276 0.00160
Ga1 -0.05641 0.05772 -0.03172
Ga2 -0.12357 0.05749 0.05476
Br1 -0.00480 0.00411 0.00620
Br2 0.00018 -0.00212 0.00004
Br3 -0.00139 0.00223 0.00205
Br4 -0.00216 0.00235 -0.00535
Br5 -0.00056 0.00422 -0.00463
Br6 0.00006 -0.00008 -0.00032

O17 moved by -0.00489 0.01418 0.00000; energy -42961.618281
O1 0.00002 -0.00067 0.00049
O2 -0.00092 0.00169 0.00171
O3 -0.00030 0.00090 0.00056
O4 0.00015 -0.00036 0.00035
O5 0.00010 0.00173 0.00139
O6 0.00000 -0.00052 0.00041
O7 0.00006 0.00185 0.00096
O8 0.00032 0.00043 -0.00038
O9 -0.00033 0.00039 -0.00025
O10 0.00027 -0.00080 -0.00052
O11 -0.00004 0.00070 -0.00049
O12 0.00088 -0.00167 -0.00173
O13 -0.00032 -0.00046 0.00040
O14 -0.00004 -0.00180 -0.00102
O15 -0.00011 -0.00174 -0.00137
O16 -0.00005 0.00057 -0.00040
O17 0.22439 -0.23097 0.01495
O18 -0.01378 0.01464 -0.00160
O19 -0.03311 -0.01337 0.00126
O20 -0.00564 0.04765 0.00380
Ca1 0.00207 -0.01133 -0.00026
Ca2 0.00208 0.01271 -0.00095
Ca3 -0.00093 -0.01283 0.00128
Ca4 -0.00568 0.00749 -0.00496
Ga1 -0.07405 0.10509 -0.04523
Ga2 -0.08309 0.06243 0.03610
Br1 -0.00504 0.00195 0.00627
Br2 0.00026 0.00287 0.00010
Br3 -0.00167 0.00012 0.00333
Br4 -0.00237 -0.00001 -0.00719
Br5 -0.00277 0.00522 -0.00804
Br6 -0.00035 0.00811 0.00102

O17 moved by 0.00489 -0.01418 0.00000; energy -42961.618332
O1 0.00002 -0.00063 0.00048
O2 -0.00095 0.00180 0.00175
O3 -0.00049 0.00122 0.00083
O4 0.00025 -0.00038 0.00018
O5 0.00008 0.00150 0.00115
O6 -0.00001 -0.00093 0.00071
O7 0.00008 0.00250 0.00139
O8 0.00015 0.00015 -0.00018
O9 -0.00022 0.00048 -0.00017
O10 0.00053 -0.00122 -0.00091
O11 -0.00004 0.00068 -0.00045
O12 0.00097 -0.00178 -0.00177
O13 -0.00012 -0.00015 0.00019
O14 -0.00005 -0.00260 -0.00130
O15 -0.00007 -0.00150 -0.00113
O16 -0.00004 0.00081 -0.00068
O17 -0.22244 0.22194 -0.00721
O18 0.01439 -0.01564 0.00186
O19 0.03274 0.01364 -0.00132
O20 0.00601 -0.04584 -0.00329
Ca1 -0.00225 0.01136 0.00082
Ca2 -0.00179 -0.01268 0.00124
Ca3 0.00110 0.01291 -0.00184
Ca4 0.00585 -0.00693 0.00561
Ga1 0.06491 -0.09704 0.03992
Ga2 0.08899 -0.06325 -0.03903
Br1 0.00491 -0.00194 -0.00731
Br2 -0.00009 -0.00280 0.00010
Br3 0.00176 -0.00025 -0.00308
Br4 0.00255 0.00020 0.00742
Br5 0.00281 -0.00528 0.00714
Br6 0.00048 -0.00832 -0.00113

O17 moved by -0.00010 -0.00133 0.01494; energy -42961.619510
O1 0.00001 -0.00068 0.00052
O2 -0.00098 0.00180 0.00186
O3 -0.00059 0.00121 0.00061
O4 0.00016 -0.00047 0.00035
O5 0.00007 0.00163 0.00126
O6 -0.00001 -0.00102 0.00089
O7 0.00008 0.00220 0.00131
O8 0.00018 0.00028 -0.00018
O9 -0.00034 0.00051 -0.00024
O10 0.00046 -0.00110 -0.00081
O11 -0.00003 0.00070 -0.00052
O12 0.00102 -0.00177 -0.00178
O13 -0.00020 -0.00029 0.00031
O14 -0.00006 -0.00224 -0.00115
O15 -0.00009 -0.00160 -0.00127
O16 -0.00003 0.00087 -0.00059
O17 0.03222 0.04184 -0.12367
O18 -0.00074 -0.00340 -0.01282
O19 -0.00301 0.00075 -0.01683
O20 -0.00106 -0.00266 -0.01437
Ca1 -0.00080 0.00297 0.00811
Ca2 -0.01029 -0.00742 0.02797
Ca3 0.00099 0.00107 0.00717
Ca4 -0.00108 -0.00468 0.01421
Ga1 0.02773 -0.03710 0.04626
Ga2 -0.04359 0.01351 0.04732
Br1 -0.00696 0.00617 0.00517
Br2 -0.00006 -0.00085 -0.00089
Br3 -0.00213 0.00392 0.00146
Br4 0.00588 -0.00539 0.01037
Br5 0.00367 -0.00854 0.00454
Br6 -0.00039 -0.00020 -0.00457

O17 moved by 0.00010 0.00133 -0.01494; energy -42961.619513
O1 0.00002 -0.00063 0.00044
O2 -0.00089 0.00169 0.00160
O3 -0.00020 0.00091 0.00079
O4 0.00024 -0.00027 0.00018
O5 0.00011 0.00160 0.00129
O6 -0.00001 -0.00043 0.00024
O7 0.00006 0.00215 0.00104
O8 0.00028 0.00030 -0.00037
O9 -0.00021 0.00036 -0.00018
O10 0.00035 -0.00092 -0.00062
O11 -0.00004 0.00068 -0.00042
O12 0.00083 -0.00168 -0.00173
O13 -0.00024 -0.00031 0.00028
O14 -0.00004 -0.00216 -0.00117
O15 -0.00009 -0.00164 -0.00124
O16 -0.00006 0.00051 -0.00049
O17 -0.03119 -0.04266 0.12192
O18 0.00088 0.00268 0.01290
O19 0.00317 -0.00038 0.01675
O20 0.00150 0.00317 0.01475
Ca1 0.00059 -0.00293 -0.00736
Ca2 0.00941 0.00664 -0.02669
Ca3 -0.00082 -0.00097 -0.00792
Ca4 0.00135 0.00524 -0.01341
Ga1 -0.02972 0.03794 -0.04635
Ga2 0.04412 -0.01365 -0.04693
Br1 0.00692 -0.00630 -0.00626
Br2 0.00022 0.00090 0.00107
Br3 0.00219 -0.00397 -0.00121
Br4 -0.00556 0.00540 -0.00992
Br5 -0.00369 0.00862 -0.00551
Br6 0.00054 0.00012 0.00452

O18 moved by 0.01500 0.00000 0.00000; energy -42961.619545
O1 0.00002 -0.00068 0.00049
O2 -0.00099 0.00182 0.00183
O3 -0.00033 0.00093 0.00068
O4 0.00021 -0.00042 0.00029
O5 0.00009 0.00164 0.00132
O6 -0.00001 -0.00064 0.00048
O7 0.00007 0.00211 0.00114
O8 0.00038 0.00035 -0.00041
O9 -0.00034 0.00047 -0.00022
O10 0.00037 -0.00090 -0.00066
O11 -0.00004 0.00071 -0.00048
O12 0.00098 -0.00178 -0.00183
O13 -0.00036 -0.00049 0.00042
O14 -0.00005 -0.00213 -0.00113
O15 -0.00010 -0.00165 -0.00129
O16 -0.00003 0.00064 -0.00044
O17 0.01611 -0.00942 -0.00132
O18 -0.12208 0.05475 -0.04476
O19 -0.00421 0.00813 -0.00204
O20 -0.00031 -0.00192 0.00024
Ca1 0.01302 0.00626 -0.00749
Ca2 0.01518 0.00710 0.01379
Ca3 0.00595 0.00065 -0.00070
Ca4 0.00116 0.00140 0.00169
Ga1 -0.00524 0.00017 -0.00034
Ga2 0.05543 -0.06476 0.03799
Br1 -0.00242 -0.00169 0.00447
Br2 0.00173 -0.00303 0.00244
Br3 0.00031 0.00358 0.00014
Br4 0.00111 -0.00312 -0.00592
Br5 0.00033 -0.00104 -0.00097
Br6 0.02406 0.00298 0.00258

O18 moved by -0.01500 0.00000 0.00000; energy -42961.619546
O1 0.00002 -0.00063 0.00048
O2 -0.00088 0.00167 0.00163
O3 -0.00046 0.00119 0.00072
O4 0.00019 -0.00032 0.00024
O5 0.00009 0.00159 0.00123
O6 -0.00001 -0.00081 0.00064
O7 0.00007 0.00224 0.00120
O8 0.00009 0.00023 -0.00015
O9 -0.00021 0.00040 -0.00020
O10 0.00043 -0.00112 -0.00077
O11 -0.00004 0.00067 -0.00046
O12 0.00086 -0.00167 -0.00167
O13 -0.00008 -0.00012 0.00017
O14 -0.00005 -0.00227 -0.00119
O15 -0.00008 -0.00160 -0.00122
O16 -0.00006 0.00074 -0.00064
O17 -0.01646 0.00913 0.00175
O18 0.12129 -0.05872 0.04474
O19 0.00431 -0.00788 0.00195
O20 0.00071 0.00276 0.00014
Ca1 -0.01321 -0.00660 0.00852
Ca2 -0.01380 -0.00626 -0.01217
Ca3 -0.00583 -0.00048 0.00024
Ca4 -0.00115 -0.00118 -0.00123
Ga1 0.00442 -0.00063 -0.00015
Ga2 -0.05562 0.06780 -0.03965
Br1 0.00236 0.00162 -0.00540
Br2 -0.00156 0.00306 -0.00221
Br3 -0.00021 -0.00364 0.00008
Br4 -0.00084 0.00323 0.00611
Br5 -0.00025 0.00101 0.00013
Br6 -0.02401 -0.00342 -0.00286

O18 moved by -0.00489 0.01418 0.00000; energy -42961.618177
O1 0.00001 -0.00056 0.00045
O2 -0.00089 0.00170 0.00164
O3 -0.00072 0.00080 0.00129
O4 0.00015 -0.00038 0.00024
O5 0.00008 0.00148 0.00112
O6 0.00000 -0.00075 0.00065
O7 0.00008 0.00240 0.00130
O8 0.00004 0.00017 -0.00012
O9 -0.00024 0.00048 -0.00020
O10 0.00031 -0.00075 -0.00060
O11 -0.00003 0.00059 -0.00041
O12 0.00086 -0.00169 -0.00170
O13 -0.00003 -0.00008 0.00013
O14 -0.00006 -0.00246 -0.00133
O15 -0.00007 -0.00149 -0.00110
O16 -0.00006 0.00066 -0.00063
O17 -0.01456 0.01487 -0.00113
O18 0.09750 -0.29030 0.07096
O19 0.01394 0.04043 -0.00007
O20 0.00272 0.02806 0.00067
Ca1 0.00240 0.01447 -0.00459
Ca2 0.00344 0.01811 0.00031
Ca3 -0.00423 0.02250 0.01413
Ca4 0.00432 -0.00999 -0.00311
Ga1 -0.01048 -0.01843 0.00479
Ga2 -0.08726 0.16962 -0.07841
Br1 -0.00097 -0.00236 -0.01221
Br2 -0.00217 0.00113 -0.00387
Br3 0.00042 0.00397 0.00042
Br4 -0.00224 -0.00081 0.00877
Br5 0.00175 0.00518 -0.00071
Br6 -0.00400 0.00344 0.00327

O18 moved by 0.00489 -0.01418 0.00000; energy -42961.618260
O1 0.00002 -0.00074 0.00051
O2 -0.00098 0.00179 0.00182
O3 -0.00006 0.00132 0.00010
O4 0.00024 -0.00036 0.00029
O5 0.00010 0.00175 0.00142
O6 -0.00001 -0.00069 0.00048
O7 0.00006 0.00195 0.00105
O8 0.00043 0.00041 -0.00044
O9 -0.00032 0.00039 -0.00022
O10 0.00049 -0.00127 -0.00084
O11 -0.00004 0.00079 -0.00053
O12 0.00098 -0.00175 -0.00181
O13 -0.00041 -0.00053 0.00046
O14 -0.00004 -0.00194 -0.00099
O15 -0.00011 -0.00176 -0.00140
O16 -0.00003 0.00072 -0.00045
O17 0.01399 -0.01528 0.00162
O18 -0.08934 0.27728 -0.06114
O19 -0.01337 -0.03914 0.00003
O20 -0.00233 -0.02762 -0.00024
Ca1 -0.00300 -0.01497 0.00579
Ca2 -0.00312 -0.01824 0.00007
Ca3 0.00436 -0.02347 -0.01636
Ca4 -0.00429 0.01022 0.00346
Ga1 0.00955 0.01807 -0.00526
Ga2 0.07924 -0.15613 0.06959
Br1 0.00084 0.00228 0.01112
Br2 0.00235 -0.00104 0.00411
Br3 -0.00031 -0.00411 -0.00019
Br4 0.00244 0.00085 -0.00856
Br5 -0.00168 -0.00525 -0.00014
Br6 0.00434 -0.00348 -0.00335

O18 moved by -0.00010 -0.00133 0.01494; energy -42961.619107
O1 0.00002 -0.00073 0.00055
O2 -0.00104 0.00194 0.00200
O3 -0.00086 0.00105 0.00093
O4 0.00030 -0.00027 0.00028
O5 0.00008 0.00171 0.00140
O6 -0.00002 -0.00113 0.00092
O7 0.00007 0.00189 0.00110
O8 0.00015 0.00022 -0.00001
O9 -0.00032 0.00031 -0.00016
O10 0.00033 -0.00091 -0.00066
O11 -0.00003 0.00075 -0.00055
O12 0.00099 -0.00192 -0.00193
O13 -0.00014 -0.00013 0.00033
O14 -0.00006 -0.00188 -0.00105
O15 -0.00011 -0.00170 -0.00140
O16 0.00000 0.00108 -0.00070
O17 0.00495 -0.00177 -0.01244
O18 -0.04759 0.07763 -0.17435
O19 -0.00184 -0.00729 -0.01419
O20 0.00000 -0.00285 -0.01658
Ca1 -0.00926 -0.00818 0.03360
Ca2 0.00916 0.00264 0.03003
Ca3 -0.00197 0.01117 0.03932
Ca4 -0.00048 -0.00032 0.01224
Ga1 0.00235 0.00120 0.00899
Ga2 0.04153 -0.07436 0.07251
Br1 0.00571 -0.00769 0.01894
Br2 0.00301 -0.00438 0.00171
Br3 0.00004 -0.00113 -0.00169
Br4 -0.00652 0.00907 0.01219
Br5 0.00099 0.00211 -0.00337
Br6 0.00057 0.00388 -0.00799

O18 moved by 0.00010 0.00133 -0.01494; energy -42961.619102
O1 0.00002 -0.00058 0.00042
O2 -0.00083 0.00156 0.00146
O3 0.00007 0.00107 0.00046
O4 0.00010 -0.00047 0.00025
O5 0.00010 0.00152 0.00114
O6 0.00000 -0.00032 0.00021
O7 0.00007 0.00246 0.00125
O8 0.00032 0.00036 -0.00055
O9 -0.00023 0.00056 -0.00027
O10 0.00047 -0.00111 -0.00077
O11 -0.00004 0.00064 -0.00039
O12 0.00086 -0.00153 -0.00158
O13 -0.00030 -0.00048 0.00026
O14 -0.00004 -0.00253 -0.00128
O15 -0.00008 -0.00154 -0.00110
O16 -0.00009 0.00031 -0.00038
O17 -0.00504 0.00107 0.01292
O18 0.04997 -0.07962 0.17468
O19 0.00201 0.00748 0.01418
O20 0.00040 0.00358 0.01695
Ca1 0.00818 0.00672 -0.03170
Ca2 -0.00810 -0.00220 -0.02905
Ca3 0.00232 -0.01280 -0.04149
Ca4 0.00050 0.00058 -0.01167
Ga1 -0.00318 -0.00151 -0.00962
Ga2 -0.04395 0.07848 -0.07320
Br1 -0.00599 0.00783 -0.02040
Br2 -0.00280 0.00440 -0.00148
Br3 0.00007 0.00097 0.00189
Br4 0.00655 -0.00876 -0.01177
Br5 -0.00095 -0.00220 0.00258
Br6 -0.00036 -0.00392 0.00804

O19 moved by 0.01500 0.00000 0.00000; energy -42961.618150
O1 0.00002 -0.00067 0.00048
O2 -0.00090 0.00168 0.00167
O3 -0.00027 0.00095 0.00056
O4 0.00017 -0.00028 0.00024
O5 0.00010 0.00171 0.00135
O6 0.00000 -0.00053 0.00045
O7 0.00006 0.00192 0.00102
O8 0.00022 0.00027 -0.00027
O9 -0.00025 0.00032 -0.00020
O10 0.00036 -0.00079 -0.00056
O11 -0.00004 0.00070 -0.00048
O12 0.00091 -0.00167 -0.00171
O13 -0.00018 -0.00029 0.00029
O14 -0.00005 -0.00188 -0.00104
O15 -0.00010 -0.00172 -0.00134
O16 -0.00005 0.00059 -0.00044
O17 0.08045 -0.00757 -0.00292
O18 -0.00408 0.01269 -0.00076
O19 -0.30951 -0.13036 0.04363
O20 0.01644 0.00948 0.00431
Ca1 0.00016 -0.00389 -0.00056
Ca2 0.00702 0.00225 -0.00079
Ca3 0.00008 -0.00559 -0.00074
Ca4 0.01282 -0.00369 -0.01310
Ga1 0.13530 0.06376 -0.05931
Ga2 0.05198 0.05174 0.02941
Br1 0.00054 0.00420 0.00376
Br2 -0.00004 -0.00207 0.00018
Br3 0.00236 0.00228 0.00571
Br4 0.00155 0.00229 -0.00176
Br5 0.00483 0.00421 -0.00741
Br6 0.00011 -0.00005 0.00027

O19 moved by -0.01500 0.00000 0.00000; energy -42961.618191
O1 0.00002 -0.00064 0.00048
O2 -0.00097 0.00181 0.00179
O3 -0.00052 0.00116 0.00083
O4 0.00023 -0.00046 0.00028
O5 0.00008 0.00152 0.00119
O6 -0.00001 -0.00092 0.00067
O7 0.00008 0.00243 0.00133
O8 0.00025 0.00032 -0.00029
O9 -0.00030 0.00054 -0.00022
O10 0.00044 -0.00123 -0.00087
O11 -0.00004 0.00068 -0.00046
O12 0.00094 -0.00178 -0.00180
O13 -0.00026 -0.00031 0.00030
O14 -0.00005 -0.00252 -0.00128
O15 -0.00008 -0.00153 -0.00117
O16 -0.00004 0.00079 -0.00064
O17 -0.08068 0.00651 0.00346
O18 0.00445 -0.01324 0.00086
O19 0.30075 0.12894 -0.03734
O20 -0.01586 -0.00843 -0.00393
Ca1 -0.00033 0.00386 0.00123
Ca2 -0.00649 -0.00254 0.00145
Ca3 0.00009 0.00562 0.00010
Ca4 -0.01372 0.00458 0.01456
Ga1 -0.12411 -0.05806 0.05327
Ga2 -0.05504 -0.05615 -0.03176
Br1 -0.00062 -0.00421 -0.00471
Br2 0.00021 0.00217 0.00002
Br3 -0.00231 -0.00239 -0.00547
Br4 -0.00135 -0.00219 0.00197
Br5 -0.00477 -0.00420 0.00645
Br6 0.00004 -0.00010 -0.00034

O19 moved by -0.00489 0.01418 0.00000; energy -42961.619532
O1 0.00002 -0.00067 0.00049
O2 -0.00090 0.00167 0.00168
O3 -0.00042 0.00098 0.00065
O4 0.00019 -0.00028 0.00025
O5 0.00010 0.00169 0.00134
O6 -0.00001 -0.00064 0.00051
O7 0.00007 0.00202 0.00111
O8 0.00027 0.00035 -0.00029
O9 -0.00025 0.00033 -0.00019
O10 0.00039 -0.00093 -0.00058
O11 -0.00004 0.00070 -0.00049
O12 0.00089 -0.00164 -0.00169
O13 -0.00022 -0.00036 0.00033
O14 -0.00005 -0.00202 -0.00107
O15 -0.00010 -0.00170 -0.00133
O16 -0.00005 0.00062 -0.00049
O17 -0.01960 -0.00908 0.00084
O18 0.00895 0.03744 -0.00281
O19 -0.02075 -0.13773 -0.03859
O20 0.00340 0.00919 -0.00087
Ca1 -0.00247 -0.00873 0.00150
Ca2 0.00170 0.00523 0.00646
Ca3 0.00115 -0.00918 -0.00182
Ca4 -0.01091 0.01570 0.01086
Ga1 0.00087 0.02331 0.00011
Ga2 0.03121 0.06280 0.02182
Br1 0.00223 0.00238 0.00434
Br2 0.00001 0.00428 0.00003
Br3 0.00098 -0.00175 0.00379
Br4 0.00086 -0.00123 -0.00183
Br5 0.00198 -0.00078 -0.00287
Br6 0.00052 0.00804 -0.00121

O19 moved by 0.00489 -0.01418 0.00000; energy -42961.619522
O1 0.00002 -0.00064 0.00047
O2 -0.00097 0.00182 0.00178
O3 -0.00037 0.00113 0.00074
O4 0.00020 -0.00046 0.00027
O5 0.00008 0.00154 0.00120
O6 -0.00001 -0.00081 0.00062
O7 0.00007 0.00233 0.00124
O8 0.00020 0.00024 -0.00027
O9 -0.00031 0.00054 -0.00023
O10 0.00041 -0.00109 -0.00085
O11 -0.00004 0.00068 -0.00045
O12 0.00095 -0.00180 -0.00182
O13 -0.00022 -0.00025 0.00026
O14 -0.00005 -0.00238 -0.00125
O15 -0.00008 -0.00155 -0.00118
O16 -0.00004 0.00076 -0.00059
O17 0.01945 0.00869 -0.00042
O18 -0.00898 -0.03889 0.00302
O19 0.02522 0.14082 0.03741
O20 -0.00300 -0.00847 0.00122
Ca1 0.00228 0.00874 -0.00087
Ca2 -0.00094 -0.00612 -0.00537
Ca3 -0.00097 0.00930 0.00125
Ca4 0.01010 -0.01513 -0.00948
Ga1 -0.00281 -0.02413 -0.00006
Ga2 -0.03406 -0.06383 -0.02314
Br1 -0.00238 -0.00235 -0.00531
Br2 0.00015 -0.00423 0.00017
Br3 -0.00091 0.00158 -0.00360
Br4 -0.00066 0.00137 0.00202
Br5 -0.00197 0.00066 0.00208
Br6 -0.00038 -0.00805 0.00109

O19 moved by -0.00010 -0.00133 0.01494; energy -42961.619568
O1 0.00001 -0.00064 0.00049
O2 -0.00095 0.00174 0.00180
O3 -0.00071 0.00135 0.00079
O4 0.00025 -0.00040 0.00026
O5 0.00006 0.00157 0.00122
O6 0.00000 -0.00072 0.00070
O7 0.00008 0.00222 0.00129
O8 0.00027 0.00029 -0.00016
O9 -0.00026 0.00044 -0.00021
O10 0.00043 -0.00138 -0.00102
O11 -0.00003 0.00065 -0.00049
O12 0.00092 -0.00170 -0.00176
O13 -0.00016 -0.00032 0.00034
O14 -0.00005 -0.00224 -0.00114
O15 -0.00009 -0.00154 -0.00122
O16 -0.00003 0.00071 -0.00040
O17 -0.00423 0.00121 -0.01650
O18 -0.00254 -0.00509 -0.01391
O19 0.05345 -0.00831 -0.11982
O20 -0.00216 0.00125 -0.01275
Ca1 -0.00038 -0.00111 0.00800
Ca2 -0.00137 0.00331 0.01349
Ca3 0.00079 0.00104 0.00752
Ca4 -0.00933 0.00504 0.02722
Ga1 -0.05085 -0.02132 0.04985
Ga2 0.01883 0.02185 0.04082
Br1 0.00300 0.00780 0.00339
Br2 -0.00004 0.00025 -0.00089
Br3 0.00554 0.00557 0.00934
Br4 -0.00230 -0.00377 0.00185
Br5 -0.00763 -0.00632 0.00626
Br6 -0.00048 -0.00143 -0.00438

O19 moved by 0.00010 0.00133 -0.01494; energy -42961.619580
O1 0.00002 -0.00067 0.00048
O2 -0.00092 0.00175 0.00166
O3 -0.00008 0.00076 0.00060
O4 0.00015 -0.00034 0.00027
O5 0.00012 0.00166 0.00132
O6 -0.00001 -0.00072 0.00043
O7 0.00006 0.00213 0.00105
O8 0.00020 0.00029 -0.00040
O9 -0.00030 0.00043 -0.00022
O10 0.00038 -0.00063 -0.00041
O11 -0.00004 0.00073 -0.00045
O12 0.00093 -0.00174 -0.00175
O13 -0.00028 -0.00029 0.00025
O14 -0.00005 -0.00216 -0.00118
O15 -0.00010 -0.00171 -0.00129
O16 -0.00006 0.00068 -0.00068
O17 0.00395 -0.00169 0.01694
O18 0.00279 0.00452 0.01400
O19 -0.05415 0.00817 0.11757
O20 0.00251 -0.00059 0.01310
Ca1 0.00017 0.00112 -0.00724
Ca2 0.00198 -0.00391 -0.01258
Ca3 -0.00063 -0.00096 -0.00826
Ca4 0.00848 -0.00423 -0.02611
Ga1 0.05155 0.02150 -0.04979
Ga2 -0.01923 -0.02185 -0.04048
Br1 -0.00320 -0.00794 -0.00445
Br2 0.00020 -0.00018 0.00107
Br3 -0.00532 -0.00556 -0.00891
Br4 0.00244 0.00383 -0.00161
Br5 0.00781 0.00636 -0.00726
Br6 0.00063 0.00129 0.00433

O20 moved by 0.01500 0.00000 0.00000; energy -42961.619541
O1 0.00002 -0.00068 0.00050
O2 -0.00101 0.00190 0.00187
O3 -0.00029 0.00093 0.00058
O4 0.00023 -0.00042 0.00029
O5 0.00008 0.00160 0.00126
O6 -0.00001 -0.00077 0.00059
O7 0.00007 0.00221 0.00118
O8 0.00033 0.00032 -0.00031
O9 -0.00028 0.00054 -0.00018
O10 0.00031 -0.00086 -0.00061
O11 -0.00004 0.00072 -0.00049
O12 0.00100 -0.00180 -0.00189
O13 -0.00031 -0.00036 0.00034
O14 -0.00004 -0.00225 -0.00115
O15 -0.00009 -0.00160 -0.00124
O16 -0.00002 0.00072 -0.00053
O17 -0.00466 -0.00789 -0.00177
O18 -0.00041 0.00205 0.00009
O19 0.01622 0.00904 -0.00149
O20 -0.12267 -0.05586 -0.04471
Ca1 0.01317 -0.00657 -0.00774
Ca2 0.00119 -0.00134 0.00171
Ca3 0.00600 -0.00061 -0.00062
Ca4 0.01476 -0.00676 0.01346
Ga1 0.05670 0.06592 0.03808
Ga2 -0.00475 -0.00013 -0.00024
Br1 0.00021 0.00100 -0.00105
Br2 0.00178 0.00311 0.00246
Br3 0.00111 0.00321 -0.00601
Br4 0.00031 -0.00365 0.00013
Br5 -0.00231 0.00160 0.00471
Br6 0.02342 -0.00333 0.00275

O20 moved by -0.01500 0.00000 0.00000; energy -42961.619539
O1 0.00002 -0.00063 0.00047
O2 -0.00086 0.00159 0.00159
O3 -0.00051 0.00119 0.00082
O4 0.00016 -0.00032 0.00023
O5 0.00010 0.00163 0.00128
O6 -0.00001 -0.00067 0.00053
O7 0.00007 0.00213 0.00116
O8 0.00014 0.00026 -0.00024
O9 -0.00027 0.00033 -0.00024
O10 0.00050 -0.00116 -0.00082
O11 -0.00004 0.00066 -0.00045
O12 0.00085 -0.00164 -0.00161
O13 -0.00013 -0.00025 0.00024
O14 -0.00005 -0.00216 -0.00117
O15 -0.00009 -0.00164 -0.00127
O16 -0.00007 0.00066 -0.00055
O17 0.00427 0.00752 0.00223
O18 0.00061 -0.00294 0.00005
O19 -0.01608 -0.00887 0.00138
O20 0.12219 0.05993 0.04503
Ca1 -0.01334 0.00694 0.00876
Ca2 -0.00096 0.00125 -0.00127
Ca3 -0.00587 0.00063 0.00015
Ca4 -0.01364 0.00606 -0.01186
Ga1 -0.05762 -0.06921 -0.04002
Ga2 0.00457 0.00049 -0.00005
Br1 -0.00034 -0.00106 0.00007
Br2 -0.00161 -0.00301 -0.00224
Br3 -0.00092 -0.00332 0.00622
Br4 -0.00013 0.00372 0.00007
Br5 0.00245 -0.00164 -0.00550
Br6 -0.02338 0.00354 -0.00302

O20 moved by -0.00489 0.01418 0.00000; energy -42961.618762
O1 0.00002 -0.00071 0.00051
O2 -0.00100 0.00186 0.00184
O3 -0.00026 0.00132 0.00030
O4 0.00023 -0.00047 0.00029
O5 0.00009 0.00163 0.00128
O6 -0.00001 -0.00085 0.00062
O7 0.00007 0.00225 0.00120
O8 0.00025 0.00023 -0.00024
O9 -0.00031 0.00057 -0.00020
O10 0.00066 -0.00141 -0.00106
O11 -0.00004 0.00076 -0.00050
O12 0.00098 -0.00182 -0.00185
O13 -0.00020 -0.00023 0.00027
O14 -0.00004 -0.00229 -0.00112
O15 -0.00009 -0.00164 -0.00126
O16 -0.00004 0.00086 -0.00060
O17 -0.01061 0.04435 0.00182
O18 -0.00192 0.02603 -0.00061
O19 0.00340 0.00913 0.00238
O20 -0.01261 -0.24356 -0.03540
Ca1 -0.01214 0.02010 0.01219
Ca2 -0.00492 -0.00939 0.00246
Ca3 0.00070 0.02340 -0.01529
Ca4 -0.01192 0.02215 -0.00777
Ga1 0.04509 0.11583 0.04535
Ga2 0.01294 -0.01783 -0.00504
Br1 -0.00196 0.00463 -0.00001
Br2 0.00124 -0.00088 0.00256
Br3 0.00175 -0.00284 -0.00471
Br4 -0.00036 0.00661 -0.00018
Br5 0.00260 -0.00340 0.00801
Br6 -0.01158 0.00564 -0.00525

O20 moved by 0.00489 -0.01418 0.00000; energy -42961.618742
O1 0.00002 -0.00060 0.00046
O2 -0.00087 0.00163 0.00162
O3 -0.00053 0.00081 0.00109
O4 0.00017 -0.00027 0.00023
O5 0.00009 0.00160 0.00126
O6 0.00000 -0.00059 0.00051
O7 0.00007 0.00210 0.00115
O8 0.00022 0.00036 -0.00032
O9 -0.00025 0.00030 -0.00022
O10 0.00015 -0.00062 -0.00038
O11 -0.00003 0.00062 -0.00043
O12 0.00087 -0.00162 -0.00166
O13 -0.00024 -0.00038 0.00032
O14 -0.00005 -0.00211 -0.00120
O15 -0.00009 -0.00161 -0.00124
O16 -0.00005 0.00053 -0.00048
O17 0.01049 -0.04588 -0.00139
O18 0.00218 -0.02649 0.00072
O19 -0.00300 -0.00853 -0.00251
O20 0.01704 0.24799 0.03810
Ca1 0.01109 -0.01865 -0.00985
Ca2 0.00518 0.00926 -0.00205
Ca3 -0.00029 -0.02232 0.01335
Ca4 0.01313 -0.02257 0.00936
Ga1 -0.05060 -0.12124 -0.04943
Ga2 -0.01330 0.01805 0.00479
Br1 0.00183 -0.00466 -0.00099
Br2 -0.00109 0.00093 -0.00236
Br3 -0.00159 0.00281 0.00483
Br4 0.00055 -0.00645 0.00039
Br5 -0.00255 0.00341 -0.00877
Br6 0.01147 -0.00579 0.00508

O20 moved by -0.00010 -0.00133 0.01494; energy -42961.619258
O1 0.00001 -0.00061 0.00048
O2 -0.00092 0.00161 0.00178
O3 -0.00082 0.00115 0.00100
O4 0.00031 -0.00053 0.00034
O5 0.00005 0.00147 0.00116
O6 -0.00001 -0.00088 0.00069
O7 0.00008 0.00236 0.00130
O8 0.00033 0.00058 -0.00035
O9 -0.00032 0.00076 -0.00008
O10 0.00034 -0.00096 -0.00085
O11 -0.00003 0.00062 -0.00046
O12 0.00088 -0.00163 -0.00160
O13 -0.00038 -0.00055 0.00052
O14 -0.00006 -0.00240 -0.00123
O15 -0.00007 -0.00143 -0.00114
O16 -0.00001 0.00082 -0.00051
O17 0.00022 -0.00060 -0.01409
O18 0.00036 -0.00245 -0.01656
O19 0.00341 -0.00055 -0.01308
O20 -0.03847 -0.02911 -0.16360
Ca1 -0.00809 0.00537 0.03232
Ca2 0.00050 0.00222 0.01189
Ca3 -0.00252 -0.01451 0.04141
Ca4 0.01051 -0.00652 0.03101
Ga1 0.02996 0.04809 0.06055
Ga2 0.00051 0.00212 0.00992
Br1 0.00123 -0.00311 -0.00343
Br2 0.00271 0.00443 0.00103
Br3 -0.00694 -0.00895 0.01336
Br4 0.00019 0.00019 -0.00160
Br5 0.00575 0.00785 0.01698
Br6 0.00131 -0.00485 -0.00718

O20 moved by 0.00010 0.00133 -0.01494; energy -42961.619252
O1 0.00002 -0.00070 0.00049
O2 -0.00095 0.00188 0.00168
O3 0.00003 0.00097 0.00040
O4 0.00009 -0.00022 0.00018
O5 0.00013 0.00176 0.00139
O6 -0.00001 -0.00057 0.00044
O7 0.00006 0.00199 0.00105
O8 0.00014 0.00001 -0.00022
O9 -0.00023 0.00011 -0.00034
O10 0.00046 -0.00106 -0.00059
O11 -0.00005 0.00076 -0.00047
O12 0.00096 -0.00182 -0.00191
O13 -0.00007 -0.00006 0.00007
O14 -0.00003 -0.00201 -0.00109
O15 -0.00011 -0.00182 -0.00137
O16 -0.00008 0.00056 -0.00057
O17 -0.00055 0.00037 0.01457
O18 -0.00016 0.00167 0.01676
O19 -0.00299 0.00115 0.01301
O20 0.03897 0.02861 0.16410
Ca1 0.00730 -0.00424 -0.03086
Ca2 -0.00027 -0.00235 -0.01134
Ca3 0.00296 0.01689 -0.04430
Ca4 -0.00935 0.00603 -0.02979
Ga1 -0.03159 -0.04996 -0.06063
Ga2 -0.00070 -0.00193 -0.01037
Br1 -0.00140 0.00313 0.00249
Br2 -0.00251 -0.00433 -0.00081
Br3 0.00686 0.00865 -0.01285
Br4 -0.00001 -0.00006 0.00178
Br5 -0.00581 -0.00809 -0.01818
Br6 -0.00111 0.00468 0.00724

Ca1 moved by 0.01500 0.00000 0.00000; energy -42961.619874
O1 0.00001 -0.00065 0.00048
O2 -0.00090 0.00167 0.00165
O3 -0.00066 0.00134 0.00074
O4 0.00022 -0.00039 0.00029
O5 0.00009 0.00163 0.00129
O6 -0.00001 -0.00081 0.00064
O7 0.00007 0.00214 0.00116
O8 0.00016 0.00024 -0.00018
O9 -0.00030 0.00047 -0.00022
O10 0.00052 -0.00127 -0.00086
O11 -0.00004 0.00069 -0.00047
O12 0.00089 -0.00168 -0.00168
O13 -0.00013 -0.00021 0.00022
O14 -0.00005 -0.00217 -0.00113
O15 -0.00009 -0.00164 -0.00127
O16 -0.00012 0.00078 -0.00056
O17 0.00021 0.00210 -0.00023
O18 0.01327 0.00719 -0.00810
O19 0.00037 -0.00219 -0.00051
O20 0.01349 -0.00754 -0.00830
Ca1 -0.07792 0.00065 0.01575
Ca2 0.01227 0.00510 0.00177
Ca3 0.00120 -0.00002 -0.01176
Ca4 0.01182 -0.00530 0.00180
Ga1 -0.00344 -0.00288 -0.00247
Ga2 -0.00311 0.00297 -0.00240
Br1 0.00040 0.00004 0.00139
Br2 0.02155 -0.00006 0.00562
Br3 0.00183 -0.00047 -0.00085
Br4 0.00185 0.00050 -0.00086
Br5 0.00052 -0.00010 0.00145
Br6 0.00602 -0.00012 0.00758

Ca1 moved by -0.01500 0.00000 0.00000; energy -42961.619878
O1 0.00002 -0.00065 0.00048
O2 -0.00097 0.00181 0.00180
O3 -0.00013 0.00078 0.00065
O4 0.00017 -0.00035 0.00024
O5 0.00009 0.00160 0.00125
O6 0.00000 -0.00064 0.00048
O7 0.00007 0.00221 0.00119
O8 0.00030 0.00034 -0.00037
O9 -0.00026 0.00040 -0.00021
O10 0.00029 -0.00075 -0.00058
O11 -0.00004 0.00069 -0.00046
O12 0.00095 -0.00177 -0.00182
O13 -0.00031 -0.00039 0.00036
O14 -0.00005 -0.00224 -0.00119
O15 -0.00009 -0.00160 -0.00123
O16 0.00003 0.00061 -0.00051
O17 -0.00045 -0.00270 0.00073
O18 -0.01296 -0.00757 0.00791
O19 -0.00012 0.00267 0.00046
O20 -0.01302 0.00787 0.00834
Ca1 0.07738 -0.00064 -0.01470
Ca2 -0.01203 -0.00485 -0.00141
Ca3 -0.00113 0.00012 0.01114
Ca4 -0.01180 0.00519 -0.00143
Ga1 0.00259 0.00254 0.00199
Ga2 0.00289 -0.00273 0.00212
Br1 -0.00055 -0.00007 -0.00238
Br2 -0.02075 0.00012 -0.00448
Br3 -0.00175 0.00045 0.00102
Br4 -0.00168 -0.00048 0.00100
Br5 -0.00047 0.00005 -0.00230
Br6 -0.00620 0.00001 -0.00810

Ca1 moved by -0.00489 0.01418 0.00000; energy -42961.619741
O1 0.00002 -0.00061 0.00044
O2 -0.00084 0.00150 0.00157
O3 -0.00032 0.00094 0.00070
O4 0.00018 -0.00033 0.00025
O5 0.00009 0.00162 0.00131
O6 0.00001 -0.00012 -0.00024
O7 0.00007 0.00211 0.00114
O8 0.00046 0.00057 -0.00062
O9 -0.00027 0.00037 -0.00022
O10 0.00037 -0.00093 -0.00065
O11 -0.00003 0.00064 -0.00044
O12 0.00081 -0.00152 -0.00151
O13 -0.00043 -0.00070 0.00051
O14 -0.00005 -0.00213 -0.00114
O15 -0.00009 -0.00163 -0.00127
O16 -0.00004 0.00026 0.00013
O17 0.00346 -0.01114 0.00236
O18 0.00210 0.01433 -0.00312
O19 -0.00361 -0.00895 -0.00182
O20 -0.01007 0.01930 0.00822
Ca1 0.02519 -0.09229 -0.00506
Ca2 0.00262 0.01375 0.00053
Ca3 -0.00035 -0.01255 0.00351
Ca4 -0.01046 0.01736 -0.00132
Ga1 0.00295 0.01702 0.00990
Ga2 -0.00142 0.01547 -0.00883
Br1 0.00016 -0.00052 0.00149
Br2 -0.00681 0.00731 -0.00161
Br3 0.00001 0.00767 -0.00612
Br4 -0.00120 0.00993 0.00813
Br5 -0.00054 -0.00044 -0.00363
Br6 -0.00196 0.00373 -0.00262

Ca1 moved by 0.00489 -0.01418 0.00000; energy -42961.619734
O1 0.00002 -0.00069 0.00052
O2 -0.00103 0.00200 0.00189
O3 -0.00047 0.00118 0.00070
O4 0.00021 -0.00041 0.00028
O5 0.00009 0.00161 0.00124
O6 -0.00002 -0.00133 0.00137
O7 0.00007 0.00223 0.00121
O8 0.00001 0.00002 0.00006
O9 -0.00028 0.00050 -0.00020
O10 0.00043 -0.00109 -0.00079
O11 -0.00004 0.00074 -0.00050
O12 0.00104 -0.00193 -0.00200
O13 -0.00001 0.00009 0.00008
O14 -0.00005 -0.00227 -0.00118
O15 -0.00009 -0.00162 -0.00123
O16 -0.00005 0.00113 -0.00121
O17 -0.00371 0.01057 -0.00181
O18 -0.00151 -0.01450 0.00271
O19 0.00388 0.00946 0.00181
O20 0.01136 -0.02007 -0.00933
Ca1 -0.02668 0.09316 0.00700
Ca2 -0.00248 -0.01387 -0.00013
Ca3 0.00047 0.01272 -0.00404
Ca4 0.01078 -0.01729 0.00173
Ga1 -0.00387 -0.01752 -0.01061
Ga2 0.00123 -0.01519 0.00837
Br1 -0.00030 0.00050 -0.00247
Br2 0.00691 -0.00722 0.00179
Br3 0.00002 -0.00869 0.00675
Br4 0.00133 -0.00869 -0.00741
Br5 0.00060 0.00038 0.00281
Br6 0.00214 -0.00388 0.00258

Ca1 moved by -0.00010 -0.00133 0.01494; energy -42961.619652
O1 0.00004 -0.00084 0.00060
O2 -0.00083 0.00168 0.00153
O3 -0.00031 0.00150 0.00060
O4 0.00022 -0.00042 0.00027
O5 0.00012 0.00156 0.00120
O6 -0.00002 0.00003 0.00016
O7 0.00007 0.00228 0.00112
O8 0.00019 0.00030 -0.00030
O9 -0.00030 0.00048 -0.00029
O10 0.00069 -0.00154 -0.00090
O11 -0.00006 0.00090 -0.00059
O12 0.00083 -0.00167 -0.00163
O13 -0.00020 -0.00028 0.00026
O14 -0.00004 -0.00232 -0.00117
O15 -0.00009 -0.00163 -0.00121
O16 -0.00003 -0.00028 -0.00108
O17 -0.00142 -0.00027 0.00769
O18 -0.00807 -0.00954 0.03187
O19 -0.00043 0.00212 0.00784
O20 -0.00720 0.00707 0.03158
Ca1 0.01495 0.00747 -0.10690
Ca2 -0.00345 -0.00403 -0.02319
Ca3 -0.00688 0.00131 0.02504
Ca4 -0.00229 0.00111 -0.02294
Ga1 0.00097 0.01084 -0.00040
Ga2 0.00163 -0.01384 0.00174
Br1 -0.00030 0.00175 -0.00259
Br2 0.00492 -0.00067 0.01541
Br3 -0.00065 -0.00404 0.01119
Br4 -0.00063 0.00310 0.00997
Br5 -0.00013 -0.00162 -0.00187
Br6 0.00868 -0.00048 0.01696

Ca1 moved by 0.00010 0.00133 -0.01494; energy -42961.619625
O1 0.00000 -0.00047 0.00038
O2 -0.00104 0.00181 0.00193
O3 -0.00049 0.00062 0.00080
O4 0.00018 -0.00032 0.00025
O5 0.00007 0.00167 0.00134
O6 0.00000 -0.00148 0.00097
O7 0.00007 0.00207 0.00123
O8 0.00028 0.00029 -0.00026
O9 -0.00026 0.00039 -0.00013
O10 0.00012 -0.00049 -0.00054
O11 -0.00002 0.00049 -0.00035
O12 0.00102 -0.00177 -0.00187
O13 -0.00025 -0.00032 0.00033
O14 -0.00006 -0.00209 -0.00115
O15 -0.00009 -0.00161 -0.00130
O16 -0.00006 0.00165 -0.00003
O17 0.00119 -0.00033 -0.00725
O18 0.00920 0.01018 -0.03301
O19 0.00068 -0.00166 -0.00794
O20 0.00822 -0.00735 -0.03203
Ca1 -0.01633 -0.00769 0.11103
Ca2 0.00368 0.00385 0.02370
Ca3 0.00730 -0.00125 -0.02628
Ca4 0.00229 -0.00078 0.02342
Ga1 -0.00185 -0.01130 -0.00007
Ga2 -0.00188 0.01428 -0.00204
Br1 0.00016 -0.00181 0.00160
Br2 -0.00466 0.00075 -0.01522
Br3 0.00073 0.00359 -0.01090
Br4 0.00081 -0.00284 -0.00980
Br5 0.00018 0.00159 0.00102
Br6 -0.00918 0.00036 -0.01787

Ca2 moved by 0.01500 0.00000 0.00000; energy -42961.619834
O1 0.00002 -0.00065 0.00048
O2 -0.00095 0.00180 0.00173
O3 -0.00031 0.00104 0.00067
O4 0.00018 -0.00040 0.00027
O5 0.00009 0.00161 0.00126
O6 -0.00002 -0.00078 0.00060
O7 0.00007 0.00221 0.00120
O8 0.00022 0.00026 -0.00026
O9 -0.00028 0.00046 -0.00022
O10 0.00040 -0.00100 -0.00073
O11 -0.00004 0.00069 -0.00046
O12 0.00083 -0.00180 -0.00178
O13 -0.00017 -0.00025 0.00026
O14 -0.00005 -0.00225 -0.00118
O15 -0.00009 -0.00162 -0.00124
O16 -0.00002 0.00073 -0.00059
O17 0.01350 0.00662 -0.00947
O18 0.01398 0.00766 0.00909
O19 0.00672 0.00407 -0.00148
O20 0.00128 -0.00461 0.00014
Ca1 0.01205 0.00672 -0.00253
Ca2 -0.08321 -0.02262 -0.00899
Ca3 -0.00014 0.00492 0.00317
Ca4 0.01042 0.00085 0.00051
Ga1 -0.01538 0.00766 -0.00360
Ga2 0.03419 -0.00960 0.01329
Br1 -0.00164 0.00081 -0.00221
Br2 0.00249 -0.00137 0.00133
Br3 0.00205 -0.00212 -0.00039
Br4 0.00321 -0.00003 -0.00048
Br5 0.00074 -0.00083 0.00003
Br6 -0.00013 0.00183 0.00155

Ca2 moved by -0.01500 0.00000 0.00000; energy -42961.619827
O1 0.00002 -0.00066 0.00048
O2 -0.00092 0.00169 0.00174
O3 -0.00048 0.00107 0.00072
O4 0.00021 -0.00034 0.00025
O5 0.00009 0.00162 0.00129
O6 0.00001 -0.00065 0.00051
O7 0.00007 0.00213 0.00115
O8 0.00026 0.00033 -0.00031
O9 -0.00027 0.00041 -0.00020
O10 0.00040 -0.00101 -0.00070
O11 -0.00004 0.00069 -0.00047
O12 0.00101 -0.00165 -0.00172
O13 -0.00027 -0.00037 0.00033
O14 -0.00005 -0.00215 -0.00114
O15 -0.00009 -0.00163 -0.00126
O16 -0.00008 0.00064 -0.00048
O17 -0.01268 -0.00652 0.00897
O18 -0.01500 -0.00930 -0.00996
O19 -0.00679 -0.00339 0.00114
O20 -0.00087 0.00533 0.00024
Ca1 -0.01225 -0.00706 0.00323
Ca2 0.08422 0.02245 0.01173
Ca3 0.00031 -0.00485 -0.00384
Ca4 -0.01037 -0.00034 -0.00008
Ga1 0.01436 -0.00814 0.00321
Ga2 -0.03451 0.01009 -0.01416
Br1 0.00151 -0.00086 0.00126
Br2 -0.00232 0.00146 -0.00120
Br3 -0.00192 0.00201 0.00056
Br4 -0.00317 0.00017 0.00118
Br5 -0.00067 0.00077 -0.00085
Br6 0.00030 -0.00194 -0.00163

Ca2 moved by -0.00489 0.01418 0.00000; energy -42961.619875
O1 0.00002 -0.00077 0.00053
O2 -0.00113 0.00208 0.00219
O3 -0.00054 0.00127 0.00068
O4 0.00021 -0.00039 0.00027
O5 0.00009 0.00166 0.00130
O6 -0.00001 -0.00104 0.00064
O7 0.00007 0.00213 0.00117
O8 0.00050 0.00028 -0.00039
O9 -0.00028 0.00045 -0.00022
O10 0.00049 -0.00122 -0.00083
O11 -0.00004 0.00083 -0.00053
O12 0.00113 -0.00198 -0.00217
O13 -0.00048 -0.00041 0.00050
O14 -0.00004 -0.00216 -0.00112
O15 -0.00009 -0.00166 -0.00129
O16 -0.00006 0.00097 -0.00078
O17 -0.00059 0.01158 -0.00214
O18 0.00163 0.01719 0.00111
O19 -0.00006 0.00591 0.00412
O20 -0.00137 -0.00774 0.00153
Ca1 0.00068 0.01321 -0.00108
Ca2 0.00639 -0.08016 0.02346
Ca3 0.00112 0.00326 0.00284
Ca4 -0.00422 0.01445 0.00266
Ga1 0.01084 0.01960 -0.01981
Ga2 -0.01020 -0.02033 -0.00819
Br1 -0.00027 0.00267 0.00010
Br2 -0.00088 0.01168 -0.00936
Br3 -0.00033 0.00715 0.00659
Br4 -0.00316 0.00795 0.00065
Br5 -0.00052 -0.00224 0.00141
Br6 0.00112 -0.00419 -0.00391

Ca2 moved by 0.00489 -0.01418 0.00000; energy -42961.619881
O1 0.00002 -0.00054 0.00043
O2 -0.00074 0.00141 0.00127
O3 -0.00025 0.00085 0.00071
O4 0.00019 -0.00035 0.00025
O5 0.00009 0.00157 0.00124
O6 0.00000 -0.00040 0.00048
O7 0.00007 0.00222 0.00118
O8 -0.00003 0.00030 -0.00017
O9 -0.00027 0.00042 -0.00020
O10 0.00031 -0.00079 -0.00060
O11 -0.00003 0.00055 -0.00040
O12 0.00072 -0.00147 -0.00134
O13 0.00004 -0.00019 0.00008
O14 -0.00005 -0.00225 -0.00120
O15 -0.00009 -0.00158 -0.00122
O16 -0.00003 0.00041 -0.00030
O17 0.00037 -0.01215 0.00264
O18 -0.00153 -0.01798 -0.00098
O19 -0.00017 -0.00457 -0.00476
O20 0.00177 0.00850 -0.00108
Ca1 -0.00080 -0.01316 0.00171
Ca2 -0.00563 0.07948 -0.02337
Ca3 -0.00097 -0.00310 -0.00348
Ca4 0.00411 -0.01420 -0.00227
Ga1 -0.01154 -0.01999 0.01899
Ga2 0.00988 0.02048 0.00793
Br1 0.00014 -0.00270 -0.00110
Br2 0.00108 -0.01271 0.01020
Br3 0.00045 -0.00643 -0.00591
Br4 0.00335 -0.00783 -0.00042
Br5 0.00057 0.00219 -0.00223
Br6 -0.00099 0.00404 0.00388

Ca2 moved by -0.00010 -0.00133 0.01494; energy -42961.619765
O1 0.00002 -0.00057 0.00038
O2 -0.00059 0.00113 0.00100
O3 -0.00018 0.00114 0.00063
O4 0.00018 -0.00036 0.00023
O5 0.00013 0.00169 0.00135
O6 -0.00001 -0.00043 0.00030
O7 0.00006 0.00214 0.00103
O8 0.00025 0.00034 -0.00034
O9 -0.00026 0.00044 -0.00025
O10 0.00052 -0.00114 -0.00069
O11 -0.00004 0.00064 -0.00038
O12 0.00061 -0.00113 -0.00142
O13 -0.00025 -0.00030 0.00029
O14 -0.00003 -0.00217 -0.00112
O15 -0.00009 -0.00174 -0.00132
O16 -0.00006 0.00042 -0.00042
O17 -0.01355 -0.00711 0.02706
O18 0.01191 0.00196 0.02940
O19 -0.00138 0.00567 0.01292
O20 0.00179 0.00420 0.01195
Ca1 0.00099 -0.00054 -0.02281
Ca2 -0.00756 0.02901 -0.09017
Ca3 0.00074 0.00479 0.00231
Ca4 0.00032 -0.00386 -0.02326
Ga1 -0.00604 -0.02680 0.00887
Ga2 0.01094 0.00084 0.01108
Br1 -0.00002 -0.00118 -0.00332
Br2 0.00121 -0.00749 0.01226
Br3 -0.00037 0.00285 0.01013
Br4 -0.00118 -0.00074 0.01329
Br5 0.00054 0.00131 -0.00186
Br6 0.00142 -0.00299 0.00287

Ca2 moved by 0.00010 0.00133 -0.01494; energy -42961.619749
O1 0.00001 -0.00073 0.00059
O2 -0.00128 0.00235 0.00245
O3 -0.00061 0.00097 0.00077
O4 0.00022 -0.00038 0.00029
O5 0.00006 0.00154 0.00119
O6 -0.00001 -0.00101 0.00082
O7 0.00008 0.00221 0.00132
O8 0.00022 0.00024 -0.00021
O9 -0.00030 0.00043 -0.00017
O10 0.00029 -0.00088 -0.00074
O11 -0.00003 0.00074 -0.00056
O12 0.00123 -0.00230 -0.00210
O13 -0.00020 -0.00030 0.00031
O14 -0.00006 -0.00223 -0.00120
O15 -0.00009 -0.00151 -0.00119
O16 -0.00003 0.00096 -0.00065
O17 0.01452 0.00730 -0.02751
O18 -0.01255 -0.00329 -0.02977
O19 0.00136 -0.00478 -0.01345
O20 -0.00140 -0.00347 -0.01157
Ca1 -0.00114 0.00066 0.02342
Ca2 0.00796 -0.02987 0.09242
Ca3 -0.00060 -0.00471 -0.00293
Ca4 -0.00028 0.00401 0.02371
Ga1 0.00523 0.02675 -0.00944
Ga2 -0.01147 -0.00052 -0.01139
Br1 -0.00011 0.00114 0.00233
Br2 -0.00101 0.00711 -0.01193
Br3 0.00048 -0.00278 -0.00988
Br4 0.00130 0.00087 -0.01298
Br5 -0.00049 -0.00137 0.00102
Br6 -0.00130 0.00288 -0.00299

Ca3 moved by 0.01500 0.00000 0.00000; energy -42961.619882
O1 0.00001 -0.00054 0.00043
O2 -0.00093 0.00175 0.00172
O3 0.00148 0.00001 -0.00154
O4 0.00007 -0.00023 0.00013
O5 0.00009 0.00152 0.00118
O6 -0.00001 -0.00074 0.00058
O7 0.00009 0.00250 0.00122
O8 0.00024 0.00030 -0.00029
O9 -0.00014 0.00022 -0.00010
O10 0.00067 -0.00036 -0.00067
O11 -0.00003 0.00055 -0.00037
O12 0.00092 -0.00172 -0.00174
O13 -0.00023 -0.00031 0.00030
O14 -0.00006 -0.00253 -0.00131
O15 -0.00008 -0.00151 -0.00114
O16 -0.00005 0.00071 -0.00054
O17 -0.00016 -0.00140 0.00105
O18 0.00605 -0.00298 -0.00234
O19 0.00011 0.00138 0.00078
O20 0.00618 0.00301 -0.00237
Ca1 0.00117 -0.00003 -0.00681
Ca2 -0.00014 0.00101 0.00098
Ca3 -0.07719 0.00016 0.00622
Ca4 -0.00026 -0.00092 0.00097
Ga1 -0.00080 0.00564 -0.00432
Ga2 -0.00061 -0.00573 -0.00446
Br1 0.00251 -0.00465 0.00286
Br2 0.00020 0.00003 0.00014
Br3 0.00006 0.00005 0.00011
Br4 0.00010 -0.00005 0.00009
Br5 0.00276 0.00489 0.00281
Br6 0.05799 -0.00003 0.00641

Ca3 moved by -0.01500 0.00000 0.00000; energy -42961.619888
O1 0.00002 -0.00076 0.00053
O2 -0.00094 0.00174 0.00173
O3 -0.00219 0.00210 0.00281
O4 0.00033 -0.00051 0.00039
O5 0.00009 0.00171 0.00136
O6 -0.00001 -0.00071 0.00055
O7 0.00005 0.00185 0.00113
O8 0.00023 0.00028 -0.00027
O9 -0.00041 0.00064 -0.00032
O10 0.00015 -0.00167 -0.00079
O11 -0.00004 0.00083 -0.00056
O12 0.00092 -0.00172 -0.00176
O13 -0.00022 -0.00029 0.00028
O14 -0.00003 -0.00188 -0.00102
O15 -0.00010 -0.00174 -0.00136
O16 -0.00005 0.00067 -0.00053
O17 -0.00010 0.00077 -0.00057
O18 -0.00574 0.00204 0.00232
O19 0.00012 -0.00086 -0.00084
O20 -0.00569 -0.00213 0.00258
Ca1 -0.00116 0.00004 0.00742
Ca2 0.00031 -0.00105 -0.00055
Ca3 0.07564 -0.00003 -0.00764
Ca4 0.00022 0.00110 -0.00053
Ga1 0.00005 -0.00600 0.00381
Ga2 0.00050 0.00598 0.00415
Br1 -0.00262 0.00465 -0.00385
Br2 -0.00001 0.00003 0.00002
Br3 0.00004 -0.00016 0.00012
Br4 0.00007 0.00017 0.00012
Br5 -0.00268 -0.00500 -0.00366
Br6 -0.05677 -0.00007 -0.00511

Ca3 moved by -0.00489 0.01418 0.00000; energy -42961.619664
O1 0.00002 -0.00079 0.00055
O2 -0.00093 0.00172 0.00173
O3 -0.00006 0.00091 -0.00020
O4 0.00010 -0.00009 0.00015
O5 0.00012 0.00188 0.00153
O6 -0.00001 -0.00072 0.00054
O7 0.00005 0.00154 0.00084
O8 0.00026 0.00034 -0.00032
O9 -0.00018 0.00007 -0.00017
O10 -0.00093 0.00033 0.00154
O11 -0.00004 0.00084 -0.00059
O12 0.00092 -0.00170 -0.00175
O13 -0.00025 -0.00036 0.00032
O14 -0.00002 -0.00150 -0.00074
O15 -0.00012 -0.00191 -0.00153
O16 -0.00005 0.00068 -0.00054
O17 0.00524 -0.01096 -0.00002
O18 -0.00130 0.02419 0.01503
O19 -0.00518 -0.01123 -0.00039
O20 -0.00240 0.02167 -0.01122
Ca1 -0.00052 -0.01266 0.00265
Ca2 0.00483 0.00438 0.00495
Ca3 0.02555 -0.10347 -0.00524
Ca4 -0.00442 0.00523 -0.00491
Ga1 0.01092 0.02765 -0.01090
Ga2 -0.01129 0.03272 0.01343
Br1 -0.00350 0.01150 -0.00932
Br2 0.00005 0.00156 0.00006
Br3 -0.00043 -0.00111 0.00121
Br4 0.00057 -0.00088 -0.00101
Br5 0.00151 0.00771 0.00595
Br6 -0.01847 0.00248 -0.00167

Ca3 moved by 0.00489 -0.01418 0.00000; energy -42961.619669
O1 0.00001 -0.00052 0.00041
O2 -0.00094 0.00177 0.00173
O3 -0.00071 0.00124 0.00159
O4 0.00030 -0.00066 0.00037
O5 0.00006 0.00135 0.00102
O6 -0.00001 -0.00073 0.00058
O7 0.00010 0.00281 0.00151
O8 0.00021 0.00024 -0.00024
O9 -0.00037 0.00080 -0.00025
O10 0.00176 -0.00239 -0.00302
O11 -0.00003 0.00055 -0.00035
O12 0.00092 -0.00174 -0.00176
O13 -0.00019 -0.00025 0.00027
O14 -0.00008 -0.00290 -0.00157
O15 -0.00006 -0.00133 -0.00098
O16 -0.00005 0.00070 -0.00054
O17 -0.00545 0.01039 0.00047
O18 0.00148 -0.02379 -0.01338
O19 0.00541 0.01164 0.00028
O20 0.00264 -0.02197 0.01292
Ca1 0.00036 0.01264 -0.00216
Ca2 -0.00456 -0.00449 -0.00448
Ca3 -0.02443 0.10273 0.00229
Ca4 0.00445 -0.00500 0.00542
Ga1 -0.01199 -0.02824 0.01049
Ga2 0.01086 -0.03191 -0.01348
Br1 0.00306 -0.01056 0.00785
Br2 0.00011 -0.00149 0.00013
Br3 0.00053 0.00099 -0.00098
Br4 -0.00039 0.00101 0.00121
Br5 -0.00168 -0.00837 -0.00704
Br6 0.01868 -0.00251 0.00166

Ca3 moved by -0.00010 -0.00133 0.01494; energy -42961.619512
O1 0.00003 -0.00081 0.00053
O2 -0.00088 0.00167 0.00157
O3 -0.00149 0.00159 0.00366
O4 0.00040 -0.00056 0.00042
O5 0.00012 0.00179 0.00147
O6 -0.00001 -0.00052 0.00034
O7 0.00000 0.00213 0.00070
O8 0.00013 0.00019 -0.00031
O9 -0.00048 0.00074 -0.00032
O10 -0.00023 -0.00095 -0.00013
O11 -0.00006 0.00089 -0.00056
O12 0.00088 -0.00168 -0.00174
O13 -0.00013 -0.00021 0.00013
O14 0.00002 -0.00211 -0.00085
O15 -0.00011 -0.00188 -0.00148
O16 -0.00007 0.00050 -0.00057
O17 -0.00085 0.00234 0.00792
O18 -0.00054 0.01425 0.04152
O19 0.00021 -0.00050 0.00771
O20 -0.00030 -0.01819 0.04414
Ca1 -0.01165 0.00126 0.02622
Ca2 0.00319 0.00405 0.00277
Ca3 0.00779 0.00838 -0.12627
Ca4 0.00387 -0.00490 0.00375
Ga1 -0.00659 -0.01665 -0.02498
Ga2 -0.00405 0.01117 -0.02674
Br1 0.00125 -0.00557 0.01650
Br2 -0.00073 -0.00009 -0.00106
Br3 0.00034 0.00104 -0.00138
Br4 0.00026 -0.00085 -0.00120
Br5 0.00105 0.00355 0.01546
Br6 0.00861 -0.00007 0.01276

Ca3 moved by 0.00010 0.00133 -0.01494; energy -42961.619541
O1 0.00000 -0.00049 0.00044
O2 -0.00099 0.00182 0.00189
O3 0.00090 0.00052 -0.00253
O4 0.00000 -0.00018 0.00010
O5 0.00006 0.00144 0.00107
O6 -0.00001 -0.00093 0.00079
O7 0.00014 0.00222 0.00166
O8 0.00034 0.00040 -0.00025
O9 -0.00008 0.00013 -0.00010
O10 0.00109 -0.00112 -0.00137
O11 -0.00002 0.00049 -0.00038
O12 0.00097 -0.00177 -0.00177
O13 -0.00031 -0.00040 0.00046
O14 -0.00011 -0.00230 -0.00147
O15 -0.00007 -0.00137 -0.00103
O16 -0.00003 0.00088 -0.00051
O17 0.00061 -0.00288 -0.00743
O18 0.00058 -0.01325 -0.03963
O19 0.00005 0.00096 -0.00775
O20 0.00045 0.01657 -0.04131
Ca1 0.01116 -0.00120 -0.02503
Ca2 -0.00293 -0.00411 -0.00239
Ca3 -0.00704 -0.00782 0.12179
Ca4 -0.00380 0.00506 -0.00333
Ga1 0.00567 0.01624 0.02437
Ga2 0.00381 -0.01099 0.02637
Br1 -0.00150 0.00588 -0.01761
Br2 0.00088 0.00016 0.00126
Br3 -0.00024 -0.00114 0.00161
Br4 -0.00008 0.00096 0.00142
Br5 -0.00103 -0.00373 -0.01631
Br6 -0.00845 -0.00003 -0.01307

Ca4 moved by 0.01500 0.00000 0.00000; energy -42961.619829
O1 0.00002 -0.00065 0.00048
O2 -0.00092 0.00170 0.00169
O3 -0.00035 0.00106 0.00068
O4 0.00019 -0.00035 0.00024
O5 0.00009 0.00162 0.00128
O6 0.00000 -0.00068 0.00052
O7 0.00007 0.00215 0.00116
O8 0.00020 0.00048 -0.00027
O9 -0.00026 0.00039 -0.00022
O10 0.00040 -0.00103 -0.00072
O11 -0.00004 0.00069 -0.00047
O12 0.00092 -0.00169 -0.00172
O13 -0.00038 -0.00042 0.00022
O14 -0.00005 -0.00217 -0.00115
O15 -0.00009 -0.00163 -0.00126
O16 -0.00003 0.00066 -0.00052
O17 0.00629 -0.00423 -0.00142
O18 0.00127 0.00456 0.00004
O19 0.01393 -0.00664 -0.00997
O20 0.01380 -0.00756 0.00901
Ca1 0.01171 -0.00698 -0.00252
Ca2 0.01053 -0.00100 0.00051
Ca3 -0.00016 -0.00471 0.00309
Ca4 -0.08377 0.02306 -0.00805
Ga1 0.03401 0.00929 0.01312
Ga2 -0.01511 -0.00758 -0.00347
Br1 0.00063 0.00079 -0.00002
Br2 0.00253 0.00154 0.00137
Br3 0.00418 -0.00013 -0.00068
Br4 0.00216 0.00220 -0.00044
Br5 -0.00157 -0.00080 -0.00208
Br6 -0.00019 -0.00192 0.00152

Ca4 moved by -0.01500 0.00000 0.00000; energy -42961.619825
O1 0.00002 -0.00066 0.00049
O2 -0.00095 0.00180 0.00177
O3 -0.00044 0.00106 0.00072
O4 0.00020 -0.00039 0.00028
O5 0.00009 0.00160 0.00126
O6 -0.00001 -0.00078 0.00061
O7 0.00007 0.00220 0.00118
O8 0.00028 0.00011 -0.00028
O9 -0.00029 0.00048 -0.00020
O10 0.00041 -0.00099 -0.00071
O11 -0.00004 0.00070 -0.00047
O12 0.00093 -0.00176 -0.00179
O13 -0.00007 -0.00019 0.00037
O14 -0.00005 -0.00223 -0.00117
O15 -0.00009 -0.00161 -0.00124
O16 -0.00006 0.00072 -0.00057
O17 -0.00685 0.00344 0.00163
O18 -0.00104 -0.00534 0.00012
O19 -0.01262 0.00643 0.00891
O20 -0.01460 0.00914 -0.00963
Ca1 -0.01190 0.00734 0.00320
Ca2 -0.01026 0.00063 -0.00009
Ca3 0.00032 0.00484 -0.00375
Ca4 0.08456 -0.02276 0.01076
Ga1 -0.03497 -0.00987 -0.01420
Ga2 0.01472 0.00795 0.00328
Br1 -0.00076 -0.00082 -0.00094
Br2 -0.00236 -0.00149 -0.00124
Br3 -0.00424 -0.00001 0.00142
Br4 -0.00195 -0.00208 0.00059
Br5 0.00164 0.00075 0.00126
Br6 0.00036 0.00181 -0.00160

Ca4 moved by -0.00489 0.01418 0.00000; energy -42961.619674
O1 0.00002 -0.00057 0.00047
O2 -0.00083 0.00161 0.00151
O3 -0.00030 0.00089 0.00074
O4 0.00021 -0.00038 0.00026
O5 0.00009 0.00157 0.00121
O6 -0.00002 -0.00102 0.00093
O7 0.00007 0.00226 0.00120
O8 -0.00011 -0.00003 0.00014
O9 -0.00028 0.00047 -0.00019
O10 0.00032 -0.00082 -0.00063
O11 -0.00003 0.00060 -0.00043
O12 0.00083 -0.00168 -0.00164
O13 0.00020 0.00007 -0.00019
O14 -0.00005 -0.00230 -0.00122
O15 -0.00009 -0.00158 -0.00120
O16 -0.00003 0.00076 -0.00070
O17 -0.00475 0.00714 -0.00355
O18 0.00095 -0.01170 -0.00116
O19 -0.00766 0.01619 0.00824
O20 -0.01109 0.02374 -0.00756
Ca1 -0.00905 0.01804 0.00354
Ca2 -0.00261 0.01472 -0.00232
Ca3 -0.00080 0.00640 -0.00577
Ca4 0.04932 -0.09367 -0.01509
Ga1 -0.01294 -0.02694 -0.00138
Ga2 -0.00149 0.02434 0.02109
Br1 0.00004 -0.00274 -0.00253
Br2 -0.00050 0.01124 0.00890
Br3 0.00104 0.00787 0.00016
Br4 -0.00088 0.00541 -0.00575
Br5 0.00127 0.00308 0.00010
Br6 -0.00084 -0.00297 0.00280

Ca4 moved by 0.00489 -0.01418 0.00000; energy -42961.619672
O1 0.00002 -0.00073 0.00049
O2 -0.00104 0.00188 0.00195
O3 -0.00049 0.00122 0.00065
O4 0.00019 -0.00036 0.00026
O5 0.00010 0.00166 0.00134
O6 0.00000 -0.00043 0.00019
O7 0.00007 0.00209 0.00114
O8 0.00058 0.00062 -0.00070
O9 -0.00028 0.00040 -0.00023
O10 0.00048 -0.00120 -0.00080
O11 -0.00004 0.00078 -0.00051
O12 0.00102 -0.00176 -0.00187
O13 -0.00065 -0.00068 0.00078
O14 -0.00004 -0.00211 -0.00110
O15 -0.00010 -0.00166 -0.00130
O16 -0.00007 0.00062 -0.00038
O17 0.00436 -0.00812 0.00377
O18 -0.00073 0.01090 0.00138
O19 0.00881 -0.01620 -0.00917
O20 0.01029 -0.02224 0.00690
Ca1 0.00857 -0.01787 -0.00284
Ca2 0.00304 -0.01485 0.00274
Ca3 0.00095 -0.00629 0.00507
Ca4 -0.04888 0.09395 0.01700
Ga1 0.01219 0.02647 0.00096
Ga2 0.00115 -0.02418 -0.02181
Br1 -0.00017 0.00270 0.00158
Br2 0.00074 -0.01020 -0.00817
Br3 -0.00088 -0.00797 0.00004
Br4 0.00108 -0.00616 0.00641
Br5 -0.00121 -0.00313 -0.00093
Br6 0.00095 0.00288 -0.00286

Ca4 moved by -0.00010 -0.00133 0.01494; energy -42961.619818
O1 0.00002 -0.00077 0.00051
O2 -0.00098 0.00185 0.00174
O3 -0.00020 0.00114 0.00059
O4 0.00019 -0.00036 0.00025
O5 0.00013 0.00176 0.00136
O6 -0.00001 -0.00070 0.00052
O7 0.00006 0.00212 0.00104
O8 -0.00027 -0.00025 -0.00067
O9 -0.00027 0.00041 -0.00026
O10 0.00052 -0.00114 -0.00064
O11 -0.00004 0.00084 -0.00051
O12 0.00099 -0.00185 -0.00182
O13 0.00015 0.00015 0.00010
O14 -0.00003 -0.00214 -0.00112
O15 -0.00010 -0.00181 -0.00135
O16 -0.00006 0.00077 -0.00064
O17 -0.00128 -0.00699 0.01375
O18 0.00143 -0.00249 0.01189
O19 -0.01288 0.00460 0.02624
O20 0.01270 -0.00578 0.03020
Ca1 0.00192 -0.00252 -0.02313
Ca2 0.00030 0.00134 -0.02281
Ca3 0.00090 -0.00553 0.00315
Ca4 -0.01049 -0.01174 -0.08681
Ga1 0.01075 0.00327 0.01016
Ga2 -0.00444 0.02273 0.00586
Br1 0.00038 -0.00092 -0.00172
Br2 0.00112 0.00490 0.01018
Br3 -0.00176 -0.00074 0.01355
Br4 -0.00025 -0.00433 0.01138
Br5 -0.00006 0.00067 -0.00318
Br6 0.00159 0.00353 0.00216

Ca4 moved by 0.00010 0.00133 -0.01494; energy -42961.619804
O1 0.00001 -0.00054 0.00046
O2 -0.00089 0.00165 0.00173
O3 -0.00059 0.00098 0.00081
O4 0.00021 -0.00038 0.00028
O5 0.00005 0.00147 0.00118
O6 0.00000 -0.00075 0.00061
O7 0.00008 0.00223 0.00131
O8 0.00073 0.00082 0.00007
O9 -0.00029 0.00046 -0.00016
O10 0.00029 -0.00088 -0.00080
O11 -0.00003 0.00054 -0.00043
O12 0.00086 -0.00160 -0.00169
O13 -0.00059 -0.00076 0.00050
O14 -0.00006 -0.00227 -0.00120
O15 -0.00008 -0.00143 -0.00116
O16 -0.00004 0.00062 -0.00044
O17 0.00087 0.00616 -0.01359
O18 -0.00123 0.00168 -0.01175
O19 0.01410 -0.00478 -0.02704
O20 -0.01346 0.00726 -0.03059
Ca1 -0.00207 0.00242 0.02378
Ca2 -0.00005 -0.00135 0.02322
Ca3 -0.00077 0.00568 -0.00379
Ca4 0.01118 0.01263 0.08889
Ga1 -0.01190 -0.00377 -0.01064
Ga2 0.00423 -0.02263 -0.00612
Br1 -0.00052 0.00088 0.00073
Br2 -0.00093 -0.00465 -0.00998
Br3 0.00181 0.00062 -0.01322
Br4 0.00045 0.00407 -0.01104
Br5 0.00012 -0.00072 0.00233
Br6 -0.00148 -0.00366 -0.00228

Ga1 moved by 0.01500 0.00000 0.00000; energy -42961.618140
O1 0.00002 -0.00064 0.00048
O2 -0.00093 0.00173 0.00171
O3 -0.00021 0.00085 0.00051
O4 0.00014 -0.00035 0.00023
O5 0.00009 0.00163 0.00127
O6 -0.00001 -0.00063 0.00052
O7 0.00008 0.00224 0.00122
O8 0.00024 0.00024 -0.00024
O9 -0.00027 0.00047 -0.00011
O10 0.00050 -0.00064 -0.00050
O11 -0.00004 0.00068 -0.00046
O12 0.00090 -0.00171 -0.00175
O13 -0.00017 -0.00027 0.00027
O14 -0.00006 -0.00231 -0.00118
O15 -0.00009 -0.00164 -0.00126
O16 -0.00005 0.00063 -0.00048
O17 0.05574 -0.05710 0.02558
O18 -0.00469 -0.01267 0.00172
O19 0.12373 0.04401 -0.04377
O20 0.05736 0.07194 0.03839
Ca1 -0.00309 0.00256 0.00195
Ca2 -0.01471 0.00672 -0.00498
Ca3 -0.00039 0.01200 -0.00540
Ca4 0.03455 -0.00129 0.01195
Ga1 -0.30711 -0.08142 -0.02440
Ga2 0.05390 0.01295 0.00218
Br1 -0.00306 -0.00196 -0.00150
Br2 -0.00033 -0.00045 0.00008
Br3 0.00263 0.00108 0.00038
Br4 -0.00166 -0.00075 -0.00039
Br5 0.00664 0.00090 -0.00249
Br6 0.00037 0.00321 0.00044

Ga1 moved by -0.01500 0.00000 0.00000; energy -42961.618105
O1 0.00002 -0.00066 0.00049
O2 -0.00094 0.00176 0.00175
O3 -0.00058 0.00127 0.00088
O4 0.00026 -0.00039 0.00029
O5 0.00009 0.00160 0.00127
O6 -0.00001 -0.00082 0.00060
O7 0.00007 0.00210 0.00112
O8 0.00023 0.00034 -0.00031
O9 -0.00028 0.00040 -0.00031
O10 0.00030 -0.00138 -0.00093
O11 -0.00004 0.00070 -0.00047
O12 0.00095 -0.00174 -0.00176
O13 -0.00027 -0.00034 0.00032
O14 -0.00003 -0.00209 -0.00114
O15 -0.00009 -0.00161 -0.00125
O16 -0.00004 0.00075 -0.00060
O17 -0.05339 0.05210 -0.02314
O18 0.00498 0.01185 -0.00159
O19 -0.13568 -0.04946 0.04913
O20 -0.05696 -0.06867 -0.03671
Ca1 0.00294 -0.00257 -0.00130
Ca2 0.01503 -0.00669 0.00534
Ca3 0.00045 -0.01194 0.00478
Ca4 -0.03443 0.00150 -0.01101
Ga1 0.31585 0.08944 0.01369
Ga2 -0.05432 -0.01309 -0.00219
Br1 0.00293 0.00195 0.00052
Br2 0.00050 0.00052 0.00011
Br3 -0.00254 -0.00119 -0.00019
Br4 0.00185 0.00087 0.00061
Br5 -0.00661 -0.00109 0.00250
Br6 -0.00022 -0.00343 -0.00052

Ga1 moved by -0.00489 0.01418 0.00000; energy -42961.618356
O1 0.00002 -0.00060 0.00046
O2 -0.00094 0.00179 0.00175
O3 -0.00029 0.00093 0.00088
O4 0.00036 -0.00056 0.00036
O5 0.00007 0.00147 0.00116
O6 0.00000 -0.00077 0.00065
O7 0.00006 0.00228 0.00105
O8 0.00016 0.00021 -0.00020
O9 -0.00033 0.00084 -0.00012
O10 0.00028 -0.00083 -0.00077
O11 -0.00003 0.00064 -0.00043
O12 0.00095 -0.00176 -0.00179
O13 -0.00016 -0.00022 0.00022
O14 -0.00004 -0.00225 -0.00121
O15 -0.00007 -0.00147 -0.00113
O16 -0.00004 0.00070 -0.00054
O17 -0.06640 0.09621 -0.03409
O18 0.00212 -0.01457 -0.00081
O19 0.01602 0.02896 -0.00125
O20 0.04761 0.12037 0.04916
Ca1 -0.00162 0.01558 0.01181
Ca2 0.01238 0.02011 -0.02131
Ca3 0.00581 0.02609 -0.01162
Ca4 -0.00224 -0.02302 -0.00228
Ga1 0.01332 -0.29050 0.02249
Ga2 -0.03020 0.02108 0.00679
Br1 0.00234 -0.00484 -0.00477
Br2 -0.00034 -0.00198 -0.00128
Br3 -0.00018 0.00466 -0.00071
Br4 0.00138 -0.00194 0.00297
Br5 -0.00113 0.01107 -0.01528
Br6 0.00116 -0.00764 -0.00017

Ga1 moved by 0.00489 -0.01418 0.00000; energy -42961.618319
O1 0.00002 -0.00070 0.00050
O2 -0.00092 0.00170 0.00171
O3 -0.00050 0.00118 0.00052
O4 0.00003 -0.00018 0.00016
O5 0.00011 0.00176 0.00139
O6 -0.00001 -0.00068 0.00048
O7 0.00008 0.00206 0.00129
O8 0.00031 0.00037 -0.00035
O9 -0.00022 0.00003 -0.00030
O10 0.00053 -0.00118 -0.00066
O11 -0.00004 0.00074 -0.00051
O12 0.00089 -0.00169 -0.00171
O13 -0.00028 -0.00038 0.00036
O14 -0.00005 -0.00215 -0.00111
O15 -0.00011 -0.00177 -0.00138
O16 -0.00005 0.00068 -0.00054
O17 0.07431 -0.10531 0.03908
O18 -0.00178 0.01366 0.00092
O19 -0.01445 -0.02773 0.00060
O20 -0.04290 -0.11491 -0.04537
Ca1 0.00154 -0.01552 -0.01103
Ca2 -0.01225 -0.02026 0.02206
Ca3 -0.00548 -0.02579 0.01088
Ca4 0.00214 0.02322 0.00260
Ga1 -0.02849 0.29342 -0.03121
Ga2 0.03019 -0.02078 -0.00690
Br1 -0.00251 0.00477 0.00379
Br2 0.00052 0.00207 0.00146
Br3 0.00028 -0.00476 0.00092
Br4 -0.00120 0.00205 -0.00276
Br5 0.00122 -0.01140 0.01500
Br6 -0.00092 0.00747 0.00008

Ga1 moved by -0.00010 -0.00133 0.01494; energy -42961.618515
O1 0.00003 -0.00075 0.00051
O2 -0.00094 0.00182 0.00164
O3 0.00020 0.00035 0.00046
O4 -0.00003 0.00005 0.00012
O5 0.00017 0.00199 0.00159
O6 -0.00002 -0.00071 0.00039
O7 0.00004 0.00136 0.00054
O8 0.00019 0.00015 -0.00036
O9 -0.00013 -0.00009 -0.00013
O10 0.00004 0.00003 0.00025
O11 -0.00005 0.00080 -0.00051
O12 0.00094 -0.00180 -0.00185
O13 -0.00018 -0.00017 0.00011
O14 -0.00003 -0.00119 -0.00079
O15 -0.00014 -0.00206 -0.00158
O16 -0.00006 0.00064 -0.00075
O17 0.03521 -0.04257 0.04601
O18 0.00003 0.00662 0.00991
O19 -0.06273 -0.02360 0.04919
O20 0.03296 0.05045 0.06047
Ca1 -0.00204 0.00854 -0.00017
Ca2 -0.00391 -0.02401 0.00963
Ca3 -0.00448 -0.01550 -0.02484
Ca4 0.01267 0.00582 0.01075
Ga1 -0.01021 0.05175 -0.25364
Ga2 0.00274 -0.00998 -0.02604
Br1 -0.00104 0.00055 0.01110
Br2 -0.00007 -0.00085 0.00059
Br3 0.00071 -0.00200 -0.00382
Br4 0.00009 0.00171 0.00012
Br5 -0.00056 -0.00839 0.10214
Br6 0.00060 0.00105 0.00893

Ga1 moved by 0.00010 0.00133 -0.01494; energy -42961.618472
O1 0.00001 -0.00056 0.00046
O2 -0.00093 0.00168 0.00183
O3 -0.00101 0.00181 0.00097
O4 0.00044 -0.00080 0.00041
O5 0.00001 0.00124 0.00096
O6 0.00000 -0.00075 0.00074
O7 0.00011 0.00299 0.00181
O8 0.00028 0.00043 -0.00020
O9 -0.00043 0.00097 -0.00030
O10 0.00079 -0.00210 -0.00170
O11 -0.00002 0.00058 -0.00043
O12 0.00091 -0.00165 -0.00166
O13 -0.00027 -0.00044 0.00048
O14 -0.00007 -0.00321 -0.00153
O15 -0.00005 -0.00119 -0.00093
O16 -0.00003 0.00074 -0.00034
O17 -0.03455 0.04092 -0.04593
O18 0.00022 -0.00747 -0.00967
O19 0.06177 0.02365 -0.04991
O20 -0.03207 -0.04886 -0.06085
Ca1 0.00188 -0.00843 0.00067
Ca2 0.00408 0.02351 -0.00924
Ca3 0.00465 0.01559 0.02432
Ca4 -0.01238 -0.00554 -0.01045
Ga1 0.00851 -0.05285 0.26322
Ga2 -0.00300 0.01038 0.02580
Br1 0.00089 -0.00056 -0.01211
Br2 0.00024 0.00090 -0.00037
Br3 -0.00059 0.00183 0.00398
Br4 0.00009 -0.00157 0.00012
Br5 0.00096 0.00995 -0.11114
Br6 -0.00043 -0.00119 -0.00902

Ga2 moved by 0.01500 0.00000 0.00000; energy -42961.618168
O1 0.00002 -0.00066 0.00049
O2 -0.00093 0.00174 0.00172
O3 -0.00047 0.00108 0.00081
O4 0.00034 -0.00002 0.00004
O5 0.00010 0.00164 0.00131
O6 -0.00001 -0.00077 0.00060
O7 0.00007 0.00209 0.00112
O8 0.00021 0.00030 -0.00029
O9 -0.00004 0.00011 -0.00007
O10 0.00040 -0.00113 -0.00075
O11 -0.00004 0.00070 -0.00048
O12 0.00095 -0.00171 -0.00174
O13 -0.00024 -0.00031 0.00028
O14 -0.00005 -0.00208 -0.00111
O15 -0.00009 -0.00165 -0.00129
O16 -0.00005 0.00070 -0.00057
O17 0.12327 -0.04379 -0.04437
O18 0.05559 -0.07039 0.03784
O19 0.05492 0.05540 0.02516
O20 -0.00443 0.01265 0.00185
Ca1 -0.00307 -0.00241 0.00185
Ca2 0.03452 0.00119 0.01206
Ca3 -0.00052 -0.01183 -0.00532
Ca4 -0.01487 -0.00648 -0.00486
Ga1 0.05358 -0.01325 0.00196
Ga2 -0.30371 0.08132 -0.02248
Br1 0.00657 -0.00123 -0.00294
Br2 -0.00031 0.00051 0.00008
Br3 -0.00170 0.00075 -0.00036
Br4 0.00265 -0.00104 0.00041
Br5 -0.00300 0.00191 -0.00139
Br6 0.00032 -0.00329 0.00041

Ga2 moved by -0.01500 0.00000 0.00000; energy -42961.618123
O1 0.00002 -0.00064 0.00048
O2 -0.00094 0.00175 0.00174
O3 -0.00032 0.00103 0.00058
O4 0.00005 -0.00072 0.00048
O5 0.00008 0.00159 0.00123
O6 -0.00001 -0.00067 0.00052
O7 0.00007 0.00226 0.00123
O8 0.00026 0.00028 -0.00026
O9 -0.00052 0.00076 -0.00035
O10 0.00041 -0.00089 -0.00068
O11 -0.00003 0.00068 -0.00046
O12 0.00090 -0.00173 -0.00177
O13 -0.00021 -0.00029 0.00030
O14 -0.00005 -0.00233 -0.00121
O15 -0.00010 -0.00159 -0.00122
O16 -0.00004 0.00068 -0.00051
O17 -0.13563 0.04906 0.05037
O18 -0.05546 0.06723 -0.03645
O19 -0.05209 -0.05060 -0.02325
O20 0.00490 -0.01189 -0.00149
Ca1 0.00293 0.00246 -0.00120
Ca2 -0.03418 -0.00127 -0.01112
Ca3 0.00058 0.01198 0.00470
Ca4 0.01496 0.00659 0.00522
Ga1 -0.05464 0.01329 -0.00216
Ga2 0.31312 -0.08947 0.01192
Br1 -0.00675 0.00132 0.00279
Br2 0.00048 -0.00044 0.00011
Br3 0.00180 -0.00086 0.00060
Br4 -0.00249 0.00116 -0.00023
Br5 0.00307 -0.00200 0.00056
Br6 -0.00017 0.00327 -0.00049

Ga2 moved by -0.00489 0.01418 0.00000; energy -42961.617591
O1 0.00002 -0.00064 0.00048
O2 -0.00096 0.00181 0.00177
O3 -0.00053 0.00149 0.00068
O4 0.00009 -0.00054 0.00028
O5 0.00007 0.00152 0.00110
O6 -0.00001 -0.00078 0.00056
O7 0.00008 0.00241 0.00136
O8 0.00023 0.00025 -0.00024
O9 -0.00023 0.00061 -0.00030
O10 0.00059 -0.00146 -0.00108
O11 -0.00004 0.00070 -0.00046
O12 0.00093 -0.00179 -0.00180
O13 -0.00022 -0.00023 0.00029
O14 -0.00005 -0.00243 -0.00122
O15 -0.00007 -0.00149 -0.00109
O16 -0.00004 0.00078 -0.00061
O17 -0.10231 0.05854 0.03331
O18 -0.07697 0.15671 -0.06834
O19 0.03474 0.06453 0.02088
O20 0.00149 -0.02166 -0.00008
Ca1 0.00360 0.01704 -0.01199
Ca2 -0.02040 -0.02401 -0.00511
Ca3 -0.00520 0.03408 0.01442
Ca4 -0.00245 0.02405 0.02548
Ga1 -0.00599 0.02928 -0.00819
Ga2 0.17938 -0.34077 -0.02047
Br1 -0.00358 0.01288 0.01644
Br2 0.00077 -0.00230 0.00147
Br3 -0.00011 -0.00254 -0.00246
Br4 -0.00135 0.00540 0.00073
Br5 -0.00036 -0.00605 0.00448
Br6 -0.00112 -0.00537 -0.00029

Ga2 moved by 0.00489 -0.01418 0.00000; energy -42961.617528
O1 0.00002 -0.00066 0.00049
O2 -0.00091 0.00168 0.00168
O3 -0.00027 0.00063 0.00072
O4 0.00031 -0.00020 0.00025
O5 0.00011 0.00171 0.00144
O6 0.00000 -0.00066 0.00056
O7 0.00006 0.00194 0.00099
O8 0.00024 0.00033 -0.00032
O9 -0.00033 0.00026 -0.00012
O10 0.00022 -0.00056 -0.00036
O11 -0.00004 0.00069 -0.00048
O12 0.00091 -0.00166 -0.00170
O13 -0.00022 -0.00038 0.00030
O14 -0.00005 -0.00198 -0.00111
O15 -0.00011 -0.00175 -0.00141
O16 -0.00005 0.00060 -0.00046
O17 0.09610 -0.05805 -0.03030
O18 0.08474 -0.17069 0.07685
O19 -0.03230 -0.06271 -0.01993
O20 -0.00097 0.02243 0.00040
Ca1 -0.00374 -0.01707 0.01276
Ca2 0.02061 0.02403 0.00549
Ca3 0.00552 -0.03450 -0.01523
Ca4 0.00250 -0.02366 -0.02463
Ga1 0.00470 -0.02973 0.00783
Ga2 -0.18333 0.35185 0.00741
Br1 0.00335 -0.01261 -0.01690
Br2 -0.00060 0.00234 -0.00128
Br3 0.00022 0.00245 0.00269
Br4 0.00154 -0.00529 -0.00056
Br5 0.00045 0.00601 -0.00531
Br6 0.00132 0.00524 0.00020

Ga2 moved by -0.00010 -0.00133 0.01494; energy -42961.618558
O1 0.00001 -0.00045 0.00033
O2 -0.00082 0.00158 0.00142
O3 -0.00027 0.00080 0.00130
O4 0.00023 -0.00054 0.00015
O5 0.00010 0.00122 0.00097
O6 0.00000 -0.00016 0.00003
O7 0.00008 0.00314 0.00157
O8 0.00029 0.00033 -0.00051
O9 -0.00022 0.00070 -0.00023
O10 0.00049 -0.00104 -0.00092
O11 -0.00004 0.00051 -0.00026
O12 0.00082 -0.00157 -0.00162
O13 -0.00029 -0.00040 0.00025
O14 -0.00005 -0.00338 -0.00170
O15 -0.00005 -0.00128 -0.00087
O16 -0.00008 0.00027 -0.00037
O17 -0.05324 0.01584 0.04711
O18 0.04523 -0.07932 0.07292
O19 0.02539 0.02651 0.04072
O20 0.00018 -0.00320 0.00987
Ca1 -0.00256 -0.01142 0.00237
Ca2 0.01458 -0.00162 0.01121
Ca3 -0.00369 0.01002 -0.02692
Ca4 -0.00258 0.01969 0.00586
Ga1 0.00021 0.00544 -0.02473
Ga2 -0.02389 0.01093 -0.25190
Br1 -0.00081 0.00587 0.09804
Br2 -0.00017 0.00132 0.00025
Br3 0.00021 -0.00127 0.00059
Br4 0.00087 0.00109 -0.00405
Br5 -0.00063 0.00027 0.01032
Br6 0.00071 0.00013 0.00875

Ga2 moved by 0.00010 0.00133 -0.01494; energy -42961.618521
O1 0.00002 -0.00085 0.00063
O2 -0.00105 0.00191 0.00204
O3 -0.00053 0.00134 0.00012
O4 0.00017 -0.00021 0.00038
O5 0.00008 0.00201 0.00158
O6 -0.00001 -0.00128 0.00109
O7 0.00006 0.00122 0.00078
O8 0.00018 0.00026 -0.00005
O9 -0.00034 0.00018 -0.00020
O10 0.00032 -0.00100 -0.00053
O11 -0.00004 0.00087 -0.00067
O12 0.00103 -0.00188 -0.00190
O13 -0.00016 -0.00021 0.00035
O14 -0.00004 -0.00103 -0.00063
O15 -0.00013 -0.00196 -0.00164
O16 -0.00002 0.00111 -0.00071
O17 0.05264 -0.01616 -0.04744
O18 -0.04313 0.07529 -0.07265
O19 -0.02520 -0.02595 -0.04144
O20 0.00025 0.00400 -0.00940
Ca1 0.00241 0.01128 -0.00184
Ca2 -0.01405 0.00152 -0.01090
Ca3 0.00383 -0.00982 0.02640
Ca4 0.00257 -0.01920 -0.00557
Ga1 -0.00111 -0.00594 0.02432
Ga2 0.02151 -0.00626 0.26060
Br1 0.00103 -0.00760 -0.10654
Br2 0.00034 -0.00124 -0.00003
Br3 -0.00011 0.00113 -0.00033
Br4 -0.00066 -0.00094 0.00418
Br5 0.00069 -0.00035 -0.01120
Br6 -0.00053 -0.00022 -0.00883

Br1 moved by 0.01500 0.00000 0.00000; energy -42961.620326
O1 0.00001 -0.00067 0.00049
O2 -0.00093 0.00174 0.00173
O3 0.00004 0.00063 0.00053
O4 0.00241 -0.00012 -0.00012
O5 0.00012 0.00157 0.00124
O6 -0.00001 -0.00072 0.00056
O7 0.00007 0.00218 0.00119
O8 0.00023 0.00029 -0.00027
O9 0.00034 0.00038 -0.00071
O10 0.00056 -0.00135 -0.00104
O11 -0.00004 0.00071 -0.00048
O12 0.00092 -0.00172 -0.00175
O13 -0.00022 -0.00030 0.00029
O14 -0.00002 -0.00222 -0.00116
O15 -0.00008 -0.00158 -0.00123
O16 -0.00005 0.00069 -0.00054
O17 0.00462 -0.00390 -0.00700
O18 -0.00230 -0.00215 0.00574
O19 0.00069 0.00285 0.00331
O20 0.00048 -0.00154 0.00136
Ca1 0.00038 0.00041 0.00013
Ca2 -0.00144 -0.00080 0.00018
Ca3 0.00263 -0.00256 0.00083
Ca4 0.00071 0.00047 0.00071
Ga1 -0.00343 0.00134 -0.00114
Ga2 0.00656 -0.00127 -0.00144
Br1 -0.01758 0.00520 0.00073
Br2 0.00018 -0.00003 0.00001
Br3 0.00019 -0.00023 0.00015
Br4 -0.00009 0.00026 0.00013
Br5 0.00334 -0.00021 -0.00021
Br6 0.00173 0.00266 -0.00225

Br1 moved by -0.01500 0.00000 0.00000; energy -42961.620328
O1 0.00002 -0.00064 0.00047
O2 -0.00094 0.00175 0.00173
O3 -0.00082 0.00148 0.00086
O4 -0.00201 -0.00063 0.00055
O5 0.00006 0.00165 0.00130
O6 -0.00001 -0.00072 0.00056
O7 0.00007 0.00217 0.00116
O8 0.00024 0.00029 -0.00028
O9 -0.00088 0.00051 0.00025
O10 0.00024 -0.00067 -0.00040
O11 -0.00004 0.00068 -0.00046
O12 0.00093 -0.00172 -0.00175
O13 -0.00023 -0.00031 0.00030
O14 -0.00007 -0.00219 -0.00116
O15 -0.00010 -0.00166 -0.00127
O16 -0.00005 0.00069 -0.00054
O17 -0.00485 0.00335 0.00752
O18 0.00247 0.00141 -0.00565
O19 -0.00048 -0.00243 -0.00339
O20 -0.00007 0.00227 -0.00094
Ca1 -0.00058 -0.00041 0.00052
Ca2 0.00171 0.00071 0.00025
Ca3 -0.00251 0.00261 -0.00151
Ca4 -0.00068 -0.00023 -0.00027
Ga1 0.00256 -0.00172 0.00057
Ga2 -0.00677 0.00146 0.00055
Br1 0.01748 -0.00521 -0.00094
Br2 -0.00002 0.00010 0.00018
Br3 -0.00008 0.00011 0.00007
Br4 0.00028 -0.00014 0.00007
Br5 -0.00329 0.00028 -0.00060
Br6 -0.00159 -0.00282 0.00223

Br1 moved by -0.00489 0.01418 0.00000; energy -42961.620196
O1 0.00002 -0.00063 0.00046
O2 -0.00093 0.00174 0.00173
O3 -0.00104 0.00136 0.00081
O4 -0.00045 -0.00058 0.00039
O5 0.00009 0.00176 0.00136
O6 -0.00001 -0.00072 0.00057
O7 0.00006 0.00218 0.00135
O8 0.00023 0.00029 -0.00027
O9 -0.00037 0.00051 -0.00013
O10 0.00009 -0.00056 -0.00018
O11 -0.00003 0.00066 -0.00045
O12 0.00092 -0.00172 -0.00175
O13 -0.00021 -0.00031 0.00029
O14 -0.00006 -0.00206 -0.00112
O15 -0.00011 -0.00172 -0.00137
O16 -0.00004 0.00068 -0.00053
O17 -0.00559 0.00146 0.00856
O18 -0.00070 -0.00261 -0.00944
O19 0.00391 0.00308 0.00670
O20 0.00108 0.00594 -0.00265
Ca1 -0.00020 -0.00063 0.00203
Ca2 0.00144 0.00316 -0.00060
Ca3 -0.00499 0.00991 -0.00505
Ca4 0.00054 -0.00245 -0.00101
Ga1 -0.00131 -0.00611 0.00002
Ga2 -0.00347 0.01281 0.00755
Br1 0.01041 -0.03328 -0.00465
Br2 0.00008 0.00009 -0.00025
Br3 0.00018 0.00060 0.00057
Br4 0.00026 -0.00052 0.00019
Br5 -0.00076 0.00572 -0.00034
Br6 0.00098 0.00195 -0.00283

Br1 moved by 0.00489 -0.01418 0.00000; energy -42961.620189
O1 0.00002 -0.00067 0.00051
O2 -0.00094 0.00175 0.00173
O3 0.00028 0.00072 0.00057
O4 0.00084 -0.00016 0.00013
O5 0.00009 0.00146 0.00118
O6 -0.00001 -0.00073 0.00055
O7 0.00008 0.00217 0.00099
O8 0.00024 0.00029 -0.00029
O9 -0.00019 0.00036 -0.00028
O10 0.00072 -0.00147 -0.00126
O11 -0.00004 0.00072 -0.00048
O12 0.00092 -0.00173 -0.00176
O13 -0.00023 -0.00030 0.00029
O14 -0.00003 -0.00234 -0.00120
O15 -0.00007 -0.00152 -0.00113
O16 -0.00005 0.00070 -0.00055
O17 0.00536 -0.00208 -0.00807
O18 0.00088 0.00195 0.00954
O19 -0.00366 -0.00268 -0.00677
O20 -0.00069 -0.00526 0.00313
Ca1 0.00001 0.00062 -0.00139
Ca2 -0.00117 -0.00325 0.00105
Ca3 0.00548 -0.01080 0.00496
Ca4 -0.00052 0.00269 0.00145
Ga1 0.00044 0.00578 -0.00059
Ga2 0.00328 -0.01273 -0.00802
Br1 -0.01086 0.03437 0.00328
Br2 0.00008 -0.00002 0.00044
Br3 -0.00008 -0.00072 -0.00035
Br4 -0.00007 0.00064 0.00000
Br5 0.00074 -0.00567 -0.00047
Br6 -0.00083 -0.00206 0.00279

Br1 moved by -0.00010 -0.00133 0.01494; energy -42961.619301
O1 0.00002 -0.00075 0.00051
O2 -0.00098 0.00181 0.00186
O3 -0.00064 0.00123 0.00028
O4 -0.00033 -0.00003 0.00203
O5 0.00010 0.00163 0.00147
O6 -0.00001 -0.00088 0.00071
O7 0.00007 0.00160 0.00112
O8 0.00026 0.00032 -0.00022
O9 -0.00082 -0.00028 0.00077
O10 0.00026 -0.00070 -0.00040
O11 -0.00003 0.00076 -0.00058
O12 0.00097 -0.00177 -0.00182
O13 -0.00024 -0.00033 0.00036
O14 -0.00005 -0.00126 -0.00070
O15 -0.00013 -0.00163 -0.00144
O16 -0.00004 0.00083 -0.00055
O17 -0.00653 0.00455 0.00589
O18 0.00526 -0.01081 0.01974
O19 0.00397 0.00642 0.00378
O20 -0.00045 0.00025 -0.00252
Ca1 0.00179 0.00279 -0.00165
Ca2 -0.00167 -0.00028 -0.00252
Ca3 0.00389 -0.00893 0.01654
Ca4 0.00040 -0.00167 -0.00107
Ga1 -0.00126 -0.00454 0.01091
Ga2 -0.00311 0.01648 0.10657
Br1 0.00048 -0.00157 -0.15593
Br2 0.00047 -0.00044 0.00078
Br3 0.00013 0.00036 0.00123
Br4 -0.00013 0.00021 0.00112
Br5 0.00014 -0.00052 -0.00541
Br6 -0.00178 -0.00282 -0.00088

Br1 moved by 0.00010 0.00133 -0.01494; energy -42961.619355
O1 0.00001 -0.00055 0.00045
O2 -0.00089 0.00168 0.00160
O3 -0.00016 0.00090 0.00113
O4 0.00074 -0.00072 -0.00156
O5 0.00008 0.00161 0.00106
O6 -0.00001 -0.00057 0.00041
O7 0.00007 0.00275 0.00123
O8 0.00020 0.00026 -0.00034
O9 0.00031 0.00118 -0.00125
O10 0.00055 -0.00132 -0.00104
O11 -0.00004 0.00062 -0.00035
O12 0.00088 -0.00167 -0.00168
O13 -0.00020 -0.00028 0.00023
O14 -0.00005 -0.00317 -0.00163
O15 -0.00006 -0.00162 -0.00107
O16 -0.00006 0.00055 -0.00053
O17 0.00623 -0.00507 -0.00530
O18 -0.00489 0.00982 -0.01914
O19 -0.00371 -0.00593 -0.00377
O20 0.00086 0.00051 0.00290
Ca1 -0.00196 -0.00277 0.00233
Ca2 0.00192 0.00019 0.00299
Ca3 -0.00360 0.00860 -0.01706
Ca4 -0.00037 0.00189 0.00154
Ga1 0.00037 0.00417 -0.01143
Ga2 0.00247 -0.01443 -0.09954
Br1 -0.00049 0.00032 0.14695
Br2 -0.00030 0.00051 -0.00059
Br3 -0.00002 -0.00048 -0.00102
Br4 0.00031 -0.00009 -0.00093
Br5 -0.00009 0.00044 0.00460
Br6 0.00190 0.00268 0.00080

Br2 moved by 0.01500 0.00000 0.00000; energy -42961.620091
O1 0.00005 -0.00068 0.00050
O2 -0.00093 0.00174 0.00171
O3 -0.00045 0.00112 0.00072
O4 0.00020 -0.00037 0.00027
O5 0.00009 0.00162 0.00127
O6 -0.00006 -0.00062 0.00048
O7 0.00007 0.00217 0.00117
O8 0.00009 0.00039 -0.00034
O9 -0.00028 0.00044 -0.00021
O10 0.00043 -0.00107 -0.00075
O11 -0.00001 0.00072 -0.00049
O12 0.00091 -0.00180 -0.00180
O13 -0.00017 -0.00033 0.00029
O14 -0.00005 -0.00220 -0.00116
O15 -0.00009 -0.00163 -0.00126
O16 0.00214 0.00058 -0.00065
O17 -0.00021 -0.00013 0.00011
O18 0.00178 -0.00219 0.00283
O19 0.00000 0.00010 -0.00016
O20 0.00192 0.00215 0.00297
Ca1 0.02078 0.00005 0.00479
Ca2 0.00254 -0.00027 0.00133
Ca3 0.00018 0.00005 -0.00112
Ca4 0.00247 0.00031 0.00129
Ga1 -0.00086 -0.00079 -0.00047
Ga2 -0.00052 0.00073 -0.00036
Br1 0.00003 0.00002 -0.00010
Br2 -0.04906 0.00022 -0.00783
Br3 0.00867 -0.00276 0.00022
Br4 0.00895 0.00257 0.00019
Br5 0.00013 -0.00007 -0.00002
Br6 0.00127 -0.00007 -0.00346

Br2 moved by -0.01500 0.00000 0.00000; energy -42961.620086
O1 -0.00001 -0.00062 0.00047
O2 -0.00094 0.00175 0.00175
O3 -0.00034 0.00099 0.00067
O4 0.00019 -0.00036 0.00026
O5 0.00009 0.00161 0.00127
O6 0.00005 -0.00086 0.00066
O7 0.00007 0.00217 0.00118
O8 0.00038 0.00020 -0.00022
O9 -0.00027 0.00043 -0.00021
O10 0.00037 -0.00094 -0.00068
O11 -0.00006 0.00066 -0.00045
O12 0.00093 -0.00165 -0.00171
O13 -0.00027 -0.00027 0.00029
O14 -0.00005 -0.00220 -0.00117
O15 -0.00009 -0.00162 -0.00125
O16 -0.00224 0.00083 -0.00036
O17 -0.00003 -0.00044 0.00038
O18 -0.00151 0.00147 -0.00270
O19 0.00024 0.00034 0.00011
O20 -0.00147 -0.00149 -0.00261
Ca1 -0.02152 -0.00003 -0.00513
Ca2 -0.00228 0.00015 -0.00089
Ca3 -0.00002 0.00005 0.00049
Ca4 -0.00242 -0.00006 -0.00084
Ga1 -0.00003 0.00041 -0.00004
Ga2 0.00027 -0.00045 0.00005
Br1 -0.00017 -0.00005 -0.00088
Br2 0.04966 -0.00016 0.00895
Br3 -0.00854 0.00245 0.00000
Br4 -0.00874 -0.00225 0.00001
Br5 -0.00007 0.00001 -0.00081
Br6 -0.00118 -0.00005 0.00338

Br2 moved by -0.00489 0.01418 0.00000; energy -42961.620034
O1 0.00001 -0.00070 0.00055
O2 -0.00123 0.00234 0.00238
O3 -0.00037 0.00105 0.00069
O4 0.00020 -0.00038 0.00026
O5 0.00009 0.00163 0.00126
O6 0.00000 -0.00099 0.00092
O7 0.00007 0.00220 0.00119
O8 -0.00039 0.00151 -0.00143
O9 -0.00028 0.00045 -0.00021
O10 0.00040 -0.00099 -0.00071
O11 -0.00004 0.00079 -0.00051
O12 0.00110 -0.00119 -0.00124
O13 0.00047 0.00047 -0.00050
O14 -0.00005 -0.00222 -0.00117
O15 -0.00009 -0.00164 -0.00126
O16 -0.00075 0.00101 -0.00072
O17 0.00193 0.00319 -0.00024
O18 -0.00332 0.00027 -0.00501
O19 -0.00184 0.00383 0.00050
O20 0.00254 -0.00010 0.00349
Ca1 -0.00707 0.00722 -0.00137
Ca2 -0.00201 0.01229 -0.00637
Ca3 0.00005 0.00158 -0.00004
Ca4 0.00059 0.01078 0.00513
Ga1 -0.00077 -0.00222 -0.00120
Ga2 0.00044 -0.00219 0.00095
Br1 -0.00016 0.00000 -0.00106
Br2 0.01639 -0.05425 0.00461
Br3 -0.00509 0.00978 0.00093
Br4 -0.00053 0.00838 -0.00079
Br5 0.00006 0.00001 -0.00011
Br6 -0.00033 -0.00188 0.00106

Br2 moved by 0.00489 -0.01418 0.00000; energy -42961.620034
O1 0.00003 -0.00060 0.00041
O2 -0.00064 0.00116 0.00108
O3 -0.00041 0.00107 0.00070
O4 0.00020 -0.00036 0.00026
O5 0.00009 0.00160 0.00128
O6 -0.00001 -0.00046 0.00021
O7 0.00007 0.00215 0.00116
O8 0.00086 -0.00098 0.00094
O9 -0.00027 0.00042 -0.00021
O10 0.00041 -0.00102 -0.00072
O11 -0.00003 0.00059 -0.00042
O12 0.00075 -0.00222 -0.00222
O13 -0.00093 -0.00109 0.00110
O14 -0.00005 -0.00218 -0.00115
O15 -0.00009 -0.00161 -0.00125
O16 0.00066 0.00037 -0.00036
O17 -0.00216 -0.00377 0.00067
O18 0.00351 -0.00110 0.00515
O19 0.00209 -0.00337 -0.00061
O20 -0.00213 0.00091 -0.00305
Ca1 0.00688 -0.00723 0.00193
Ca2 0.00223 -0.01131 0.00615
Ca3 0.00011 -0.00147 -0.00060
Ca4 -0.00068 -0.01153 -0.00527
Ga1 -0.00013 0.00176 0.00071
Ga2 -0.00071 0.00253 -0.00123
Br1 0.00002 -0.00004 0.00008
Br2 -0.01616 0.05433 -0.00326
Br3 0.00540 -0.01005 -0.00070
Br4 0.00063 -0.00820 0.00099
Br5 0.00000 -0.00006 -0.00072
Br6 0.00046 0.00178 -0.00108

Br2 moved by -0.00010 -0.00133 0.01494; energy -42961.620110
O1 0.00001 -0.00087 0.00055
O2 -0.00122 0.00224 0.00233
O3 -0.00033 0.00084 0.00067
O4 0.00019 -0.00035 0.00025
O5 0.00008 0.00163 0.00129
O6 -0.00001 -0.00129 0.00087
O7 0.00007 0.00214 0.00119
O8 0.00100 -0.00117 0.00067
O9 -0.00027 0.00041 -0.00019
O10 0.00027 -0.00076 -0.00062
O11 -0.00004 0.00093 -0.00056
O12 0.00110 -0.00120 -0.00143
O13 -0.00104 -0.00105 0.00111
O14 -0.00005 -0.00216 -0.00117
O15 -0.00009 -0.00162 -0.00129
O16 -0.00022 0.00142 0.00051
O17 -0.00025 -0.00059 -0.00069
O18 0.00267 -0.00378 0.00176
O19 0.00039 -0.00016 -0.00106
O20 0.00225 0.00374 0.00103
Ca1 0.00476 -0.00073 0.01566
Ca2 0.00148 -0.01076 0.01194
Ca3 0.00014 -0.00011 -0.00150
Ca4 0.00116 0.00838 0.01063
Ga1 -0.00042 -0.00144 0.00018
Ga2 -0.00019 0.00179 0.00000
Br1 -0.00015 -0.00042 0.00021
Br2 -0.00788 0.00628 -0.04616
Br3 0.00006 -0.00238 -0.00280
Br4 -0.00032 0.00061 -0.00261
Br5 -0.00006 0.00033 0.00014
Br6 -0.00308 0.00009 0.00910

Br2 moved by 0.00010 0.00133 -0.01494; energy -42961.620106
O1 0.00002 -0.00045 0.00043
O2 -0.00066 0.00126 0.00115
O3 -0.00046 0.00128 0.00073
O4 0.00021 -0.00039 0.00028
O5 0.00010 0.00160 0.00125
O6 -0.00001 -0.00017 0.00027
O7 0.00007 0.00220 0.00116
O8 -0.00051 0.00169 -0.00119
O9 -0.00029 0.00046 -0.00023
O10 0.00053 -0.00125 -0.00081
O11 -0.00003 0.00046 -0.00033
O12 0.00075 -0.00222 -0.00206
O13 0.00056 0.00042 -0.00050
O14 -0.00004 -0.00224 -0.00115
O15 -0.00009 -0.00162 -0.00122
O16 0.00013 -0.00002 -0.00156
O17 0.00000 0.00003 0.00118
O18 -0.00249 0.00302 -0.00161
O19 -0.00015 0.00061 0.00100
O20 -0.00187 -0.00302 -0.00063
Ca1 -0.00503 0.00074 -0.01496
Ca2 -0.00127 0.01116 -0.01159
Ca3 0.00002 0.00021 0.00081
Ca4 -0.00114 -0.00839 -0.01016
Ga1 -0.00048 0.00103 -0.00072
Ga2 -0.00008 -0.00149 -0.00034
Br1 0.00001 0.00038 -0.00117
Br2 0.00820 -0.00642 0.04660
Br3 0.00003 0.00231 0.00299
Br4 0.00050 -0.00054 0.00280
Br5 0.00012 -0.00039 -0.00096
Br6 0.00334 -0.00022 -0.00943

Br3 moved by 0.01500 0.00000 0.00000; energy -42961.620185
O1 0.00001 -0.00065 0.00049
O2 -0.00090 0.00180 0.00167
O3 -0.00039 0.00106 0.00069
O4 0.00020 -0.00037 0.00026
O5 0.00009 0.00162 0.00127
O6 -0.00008 -0.00068 0.00060
O7 0.00007 0.00217 0.00117
O8 0.00235 -0.00098 0.00066
O9 -0.00027 0.00043 -0.00021
O10 0.00040 -0.00101 -0.00071
O11 -0.00004 0.00069 -0.00046
O12 0.00092 -0.00172 -0.00179
O13 0.00134 0.00076 -0.00024
O14 -0.00005 -0.00220 -0.00116
O15 -0.00009 -0.00163 -0.00126
O16 -0.00008 0.00074 -0.00047
O17 0.00131 -0.00161 -0.00204
O18 0.00037 0.00008 0.00012
O19 0.00251 0.00202 0.00558
O20 0.00116 0.00250 -0.00653
Ca1 0.00170 0.00061 -0.00030
Ca2 0.00211 0.00023 -0.00017
Ca3 0.00009 -0.00046 -0.00007
Ca4 0.00430 0.00260 -0.00166
Ga1 0.00214 0.00044 0.00045
Ga2 -0.00188 -0.00062 -0.00007
Br1 0.00007 0.00017 -0.00039
Br2 0.00867 -0.00245 -0.00007
Br3 -0.03645 -0.00289 0.00469
Br4 0.01047 -0.00035 0.00039
Br5 -0.00016 -0.00013 -0.00063
Br6 0.00011 -0.00017 0.00016

Br3 moved by -0.01500 0.00000 0.00000; energy -42961.620184
O1 0.00002 -0.00066 0.00048
O2 -0.00097 0.00170 0.00179
O3 -0.00040 0.00106 0.00070
O4 0.00020 -0.00037 0.00026
O5 0.00009 0.00161 0.00127
O6 0.00006 -0.00078 0.00052
O7 0.00007 0.00218 0.00118
O8 -0.00189 0.00159 -0.00111
O9 -0.00028 0.00044 -0.00021
O10 0.00040 -0.00101 -0.00072
O11 -0.00003 0.00069 -0.00047
O12 0.00093 -0.00173 -0.00173
O13 -0.00178 -0.00140 0.00087
O14 -0.00005 -0.00221 -0.00116
O15 -0.00009 -0.00162 -0.00125
O16 -0.00001 0.00064 -0.00062
O17 -0.00158 0.00102 0.00250
O18 -0.00015 -0.00087 0.00007
O19 -0.00217 -0.00160 -0.00567
O20 -0.00087 -0.00174 0.00694
Ca1 -0.00189 -0.00061 0.00096
Ca2 -0.00187 -0.00031 0.00061
Ca3 0.00007 0.00055 -0.00057
Ca4 -0.00412 -0.00233 0.00143
Ga1 -0.00303 -0.00085 -0.00101
Ga2 0.00162 0.00093 -0.00023
Br1 -0.00020 -0.00021 -0.00058
Br2 -0.00853 0.00271 0.00025
Br3 0.03648 0.00283 -0.00390
Br4 -0.01029 0.00021 -0.00020
Br5 0.00022 0.00008 -0.00020
Br6 0.00004 0.00006 -0.00023

Br3 moved by -0.00489 0.01418 0.00000; energy -42961.620097
O1 0.00001 -0.00060 0.00041
O2 -0.00102 0.00216 0.00172
O3 -0.00042 0.00108 0.00067
O4 0.00018 -0.00035 0.00025
O5 0.00010 0.00169 0.00135
O6 0.00011 0.00072 0.00085
O7 0.00007 0.00209 0.00113
O8 -0.00031 0.00083 -0.00067
O9 -0.00026 0.00041 -0.00021
O10 0.00041 -0.00104 -0.00073
O11 -0.00003 0.00063 -0.00043
O12 0.00108 -0.00099 -0.00295
O13 -0.00111 -0.00077 0.00054
O14 -0.00004 -0.00211 -0.00112
O15 -0.00010 -0.00169 -0.00131
O16 0.00003 0.00124 0.00145
O17 -0.00273 -0.00040 0.00464
O18 0.00343 0.00469 -0.00048
O19 0.00159 -0.00123 0.00339
O20 0.00295 -0.00213 -0.00603
Ca1 -0.00105 0.00831 -0.00261
Ca2 -0.00249 0.00558 0.00331
Ca3 0.00018 -0.00078 0.00055
Ca4 -0.00141 0.00721 0.00074
Ga1 -0.00021 0.00466 -0.00188
Ga2 0.00119 -0.00186 -0.00150
Br1 -0.00027 0.00053 -0.00007
Br2 -0.00529 0.01002 -0.00129
Br3 0.00921 -0.04778 0.00031
Br4 -0.00336 0.00986 0.00132
Br5 -0.00011 -0.00049 -0.00044
Br6 -0.00031 0.00052 -0.00095

Br3 moved by 0.00489 -0.01418 0.00000; energy -42961.620099
O1 0.00002 -0.00071 0.00056
O2 -0.00085 0.00133 0.00176
O3 -0.00037 0.00103 0.00072
O4 0.00021 -0.00039 0.00027
O5 0.00008 0.00154 0.00119
O6 -0.00012 -0.00215 0.00029
O7 0.00007 0.00225 0.00122
O8 0.00078 -0.00025 0.00012
O9 -0.00029 0.00046 -0.00021
O10 0.00039 -0.00098 -0.00070
O11 -0.00004 0.00075 -0.00050
O12 0.00076 -0.00250 -0.00053
O13 0.00066 0.00017 0.00006
O14 -0.00005 -0.00229 -0.00120
O15 -0.00009 -0.00156 -0.00119
O16 -0.00011 0.00018 -0.00248
O17 0.00251 -0.00013 -0.00420
O18 -0.00323 -0.00544 0.00056
O19 -0.00130 0.00176 -0.00336
O20 -0.00256 0.00277 0.00655
Ca1 0.00098 -0.00735 0.00279
Ca2 0.00271 -0.00648 -0.00336
Ca3 -0.00002 0.00091 -0.00118
Ca4 0.00143 -0.00699 -0.00038
Ga1 -0.00067 -0.00509 0.00131
Ga2 -0.00146 0.00210 0.00121
Br1 0.00014 -0.00056 -0.00091
Br2 0.00525 -0.00980 0.00148
Br3 -0.00917 0.04750 0.00075
Br4 0.00373 -0.00987 -0.00112
Br5 0.00016 0.00044 -0.00039
Br6 0.00045 -0.00064 0.00086

Br3 moved by -0.00010 -0.00133 0.01494; energy -42961.620056
O1 0.00002 -0.00060 0.00044
O2 -0.00078 0.00089 0.00181
O3 -0.00046 0.00101 0.00074
O4 0.00021 -0.00037 0.00026
O5 0.00008 0.00158 0.00124
O6 0.00011 0.00094 0.00163
O7 0.00007 0.00219 0.00121
O8 -0.00001 0.00068 0.00144
O9 -0.00028 0.00044 -0.00020
O10 0.00035 -0.00093 -0.00072
O11 -0.00003 0.00059 -0.00046
O12 0.00064 -0.00221 -0.00045
O13 0.00038 -0.00071 0.00130
O14 -0.00005 -0.00222 -0.00120
O15 -0.00009 -0.00156 -0.00123
O16 0.00001 0.00110 0.00068
O17 -0.00184 0.00248 0.00146
O18 -0.00017 -0.00055 -0.00161
O19 0.00540 0.00606 0.00902
O20 -0.00609 -0.00653 0.01333
Ca1 -0.00098 -0.00767 0.01099
Ca2 -0.00018 0.00570 0.01048
Ca3 0.00007 0.00130 -0.00181
Ca4 -0.00102 -0.00095 0.01354
Ga1 -0.00027 -0.00145 -0.00417
Ga2 -0.00067 -0.00252 0.00015
Br1 -0.00001 0.00043 0.00064
Br2 0.00037 0.00006 -0.00259
Br3 0.00472 0.00567 -0.05336
Br4 0.00037 -0.00215 -0.00287
Br5 0.00009 -0.00011 0.00057
Br6 0.00008 -0.00058 -0.00028

Br3 moved by 0.00010 0.00133 -0.01494; energy -42961.620050
O1 0.00002 -0.00071 0.00053
O2 -0.00109 0.00256 0.00167
O3 -0.00032 0.00111 0.00065
O4 0.00019 -0.00037 0.00026
O5 0.00010 0.00165 0.00130
O6 -0.00012 -0.00233 -0.00046
O7 0.00007 0.00216 0.00114
O8 0.00047 -0.00007 -0.00196
O9 -0.00027 0.00043 -0.00022
O10 0.00046 -0.00108 -0.00071
O11 -0.00004 0.00079 -0.00048
O12 0.00120 -0.00126 -0.00301
O13 -0.00079 0.00008 -0.00066
O14 -0.00004 -0.00218 -0.00112
O15 -0.00009 -0.00169 -0.00127
O16 -0.00010 0.00031 -0.00173
O17 0.00162 -0.00307 -0.00100
O18 0.00040 -0.00024 0.00180
O19 -0.00529 -0.00572 -0.00928
O20 0.00669 0.00742 -0.01321
Ca1 0.00083 0.00805 -0.01038
Ca2 0.00042 -0.00599 -0.01006
Ca3 0.00010 -0.00120 0.00116
Ca4 0.00112 0.00116 -0.01318
Ga1 -0.00060 0.00104 0.00352
Ga2 0.00040 0.00281 -0.00050
Br1 -0.00012 -0.00046 -0.00161
Br2 -0.00019 -0.00005 0.00277
Br3 -0.00483 -0.00597 0.05414
Br4 -0.00020 0.00232 0.00304
Br5 -0.00003 0.00005 -0.00138
Br6 0.00008 0.00047 0.00022

Br4 moved by 0.01500 0.00000 0.00000; energy -42961.620209
O1 0.00002 -0.00066 0.00049
O2 -0.00070 0.00146 0.00147
O3 -0.00038 0.00106 0.00069
O4 0.00020 -0.00038 0.00026
O5 0.00010 0.00160 0.00126
O6 -0.00002 -0.00073 0.00059
O7 0.00007 0.00219 0.00118
O8 0.00011 0.00030 -0.00022
O9 -0.00028 0.00044 -0.00021
O10 0.00040 -0.00101 -0.00072
O11 -0.00004 0.00069 -0.00047
O12 0.00237 -0.00146 -0.00086
O13 -0.00017 -0.00044 0.00001
O14 -0.00005 -0.00222 -0.00117
O15 -0.00008 -0.00161 -0.00123
O16 -0.00017 0.00061 -0.00048
O17 0.00215 -0.00211 0.00582
O18 0.00103 -0.00254 -0.00665
O19 0.00156 0.00154 -0.00230
O20 0.00043 -0.00004 0.00027
Ca1 0.00167 -0.00071 -0.00044
Ca2 0.00338 -0.00241 -0.00154
Ca3 0.00010 0.00056 -0.00010
Ca4 0.00207 -0.00022 -0.00014
Ga1 -0.00221 0.00055 -0.00020
Ga2 0.00245 -0.00049 0.00055
Br1 -0.00025 0.00009 -0.00070
Br2 0.00891 0.00237 -0.00005
Br3 0.01043 -0.00009 0.00044
Br4 -0.03335 0.00381 0.00452
Br5 0.00017 -0.00021 -0.00031
Br6 0.00012 0.00007 0.00018

Br4 moved by -0.01500 0.00000 0.00000; energy -42961.620206
O1 0.00002 -0.00065 0.00048
O2 -0.00117 0.00206 0.00202
O3 -0.00041 0.00106 0.00070
O4 0.00020 -0.00036 0.00026
O5 0.00009 0.00163 0.00128
O6 0.00000 -0.00071 0.00053
O7 0.00007 0.00216 0.00117
O8 0.00037 0.00028 -0.00036
O9 -0.00027 0.00043 -0.00021
O10 0.00040 -0.00101 -0.00071
O11 -0.00003 0.00069 -0.00047
O12 -0.00051 -0.00201 -0.00260
O13 -0.00027 -0.00019 0.00058
O14 -0.00005 -0.00219 -0.00115
O15 -0.00010 -0.00164 -0.00127
O16 0.00007 0.00078 -0.00060
O17 -0.00229 0.00157 -0.00536
O18 -0.00093 0.00173 0.00683
O19 -0.00134 -0.00106 0.00221
O20 -0.00002 0.00078 0.00015
Ca1 -0.00186 0.00075 0.00111
Ca2 -0.00300 0.00228 0.00133
Ca3 0.00007 -0.00046 -0.00054
Ca4 -0.00205 0.00043 0.00059
Ga1 0.00130 -0.00096 -0.00031
Ga2 -0.00270 0.00080 -0.00090
Br1 0.00012 -0.00013 -0.00028
Br2 -0.00877 -0.00251 0.00022
Br3 -0.01033 0.00024 -0.00024
Br4 0.03348 -0.00374 -0.00369
Br5 -0.00011 0.00016 -0.00052
Br6 0.00003 -0.00019 -0.00026

Br4 moved by -0.00489 0.01418 0.00000; energy -42961.620047
O1 0.00002 -0.00063 0.00049
O2 -0.00082 0.00162 0.00152
O3 -0.00037 0.00102 0.00071
O4 0.00020 -0.00037 0.00026
O5 0.00008 0.00154 0.00121
O6 0.00001 0.00045 -0.00048
O7 0.00007 0.00221 0.00118
O8 -0.00016 0.00173 0.00207
O9 -0.00028 0.00043 -0.00021
O10 0.00039 -0.00097 -0.00069
O11 -0.00004 0.00065 -0.00045
O12 0.00031 -0.00153 -0.00180
O13 0.00003 0.00096 0.00088
O14 -0.00005 -0.00224 -0.00118
O15 -0.00009 -0.00154 -0.00118
O16 -0.00018 0.00173 -0.00169
O17 -0.00300 -0.00057 -0.00679
O18 -0.00321 -0.00152 0.01056
O19 0.00177 -0.00080 -0.00293
O20 -0.00336 0.00581 0.00071
Ca1 -0.00019 0.00916 0.00396
Ca2 -0.00100 0.00858 0.00057
Ca3 -0.00003 -0.00111 -0.00133
Ca4 0.00139 0.00712 -0.00331
Ga1 -0.00063 -0.00268 0.00108
Ga2 -0.00201 0.00535 0.00097
Br1 0.00018 -0.00057 -0.00032
Br2 -0.00048 0.00829 0.00151
Br3 -0.00369 0.00983 -0.00126
Br4 0.01456 -0.05302 -0.00393
Br5 0.00014 0.00063 -0.00090
Br6 0.00043 0.00043 0.00075

Br4 moved by 0.00489 -0.01418 0.00000; energy -42961.620045
O1 0.00001 -0.00067 0.00048
O2 -0.00105 0.00187 0.00194
O3 -0.00042 0.00110 0.00068
O4 0.00019 -0.00037 0.00026
O5 0.00010 0.00169 0.00133
O6 -0.00003 -0.00192 0.00162
O7 0.00007 0.00214 0.00116
O8 0.00063 -0.00109 -0.00256
O9 -0.00028 0.00043 -0.00021
O10 0.00042 -0.00105 -0.00074
O11 -0.00003 0.00073 -0.00049
O12 0.00153 -0.00191 -0.00171
O13 -0.00048 -0.00155 -0.00025
O14 -0.00004 -0.00216 -0.00114
O15 -0.00009 -0.00171 -0.00132
O16 0.00008 -0.00040 0.00069
O17 0.00278 -0.00007 0.00728
O18 0.00342 0.00082 -0.01039
O19 -0.00153 0.00119 0.00288
O20 0.00376 -0.00511 -0.00039
Ca1 0.00004 -0.01024 -0.00388
Ca2 0.00126 -0.00866 -0.00023
Ca3 0.00019 0.00119 0.00070
Ca4 -0.00132 -0.00606 0.00325
Ga1 -0.00025 0.00233 -0.00158
Ga2 0.00175 -0.00504 -0.00135
Br1 -0.00032 0.00053 -0.00065
Br2 0.00073 -0.00828 -0.00133
Br3 0.00361 -0.00982 0.00147
Br4 -0.01437 0.05335 0.00522
Br5 -0.00008 -0.00069 0.00007
Br6 -0.00029 -0.00053 -0.00083

Br4 moved by -0.00010 -0.00133 0.01494; energy -42961.620067
O1 0.00002 -0.00067 0.00053
O2 -0.00099 0.00212 0.00218
O3 -0.00047 0.00101 0.00074
O4 0.00021 -0.00038 0.00027
O5 0.00008 0.00163 0.00122
O6 -0.00003 -0.00203 0.00171
O7 0.00008 0.00222 0.00124
O8 -0.00027 0.00125 0.00130
O9 -0.00029 0.00045 -0.00021
O10 0.00035 -0.00094 -0.00073
O11 -0.00003 0.00072 -0.00053
O12 0.00157 -0.00217 -0.00093
O13 -0.00001 0.00132 0.00108
O14 -0.00005 -0.00225 -0.00120
O15 -0.00009 -0.00162 -0.00139
O16 0.00014 -0.00048 0.00027
O17 0.00542 -0.00595 0.01024
O18 -0.00553 0.00679 0.01181
O19 -0.00193 -0.00239 0.00178
O20 0.00056 -0.00041 -0.00155
Ca1 -0.00107 0.00690 0.01058
Ca2 -0.00069 -0.00049 0.01334
Ca3 0.00008 -0.00104 -0.00166
Ca4 -0.00070 -0.00688 0.01111
Ga1 -0.00087 0.00285 -0.00016
Ga2 0.00028 0.00048 -0.00440
Br1 -0.00005 0.00014 0.00055
Br2 -0.00009 -0.00171 -0.00283
Br3 0.00030 0.00038 -0.00262
Br4 0.00400 0.00139 -0.05214
Br5 0.00007 -0.00059 0.00077
Br6 0.00001 0.00038 -0.00041

Br4 moved by 0.00010 0.00133 -0.01494; energy -42961.620062
O1 0.00002 -0.00063 0.00044
O2 -0.00087 0.00138 0.00131
O3 -0.00032 0.00111 0.00065
O4 0.00019 -0.00036 0.00026
O5 0.00010 0.00160 0.00132
O6 0.00001 0.00054 -0.00055
O7 0.00007 0.00213 0.00111
O8 0.00073 -0.00063 -0.00183
O9 -0.00027 0.00042 -0.00022
O10 0.00045 -0.00107 -0.00070
O11 -0.00004 0.00066 -0.00041
O12 0.00029 -0.00129 -0.00255
O13 -0.00044 -0.00187 -0.00045
O14 -0.00004 -0.00215 -0.00112
O15 -0.00009 -0.00162 -0.00111
O16 -0.00023 0.00180 -0.00131
O17 -0.00583 0.00550 -0.00999
O18 0.00591 -0.00773 -0.01186
O19 0.00221 0.00286 -0.00189
O20 -0.00015 0.00116 0.00198
Ca1 0.00090 -0.00706 -0.00990
Ca2 0.00099 0.00040 -0.01299
Ca3 0.00009 0.00113 0.00100
Ca4 0.00073 0.00749 -0.01078
Ga1 -0.00003 -0.00325 -0.00040
Ga2 -0.00052 -0.00016 0.00396
Br1 -0.00009 -0.00018 -0.00151
Br2 0.00027 0.00183 0.00300
Br3 -0.00020 -0.00056 0.00282
Br4 -0.00395 -0.00150 0.05296
Br5 -0.00001 0.00053 -0.00160
Br6 0.00014 -0.00050 0.00035

Br5 moved by 0.01500 0.00000 0.00000; energy -42961.620321
O1 0.00002 -0.00067 0.00048
O2 -0.00093 0.00174 0.00173
O3 0.00193 0.00162 -0.00134
O4 0.00023 -0.00040 0.00038
O5 0.00004 0.00163 0.00130
O6 -0.00001 -0.00073 0.00056
O7 0.00005 0.00208 0.00115
O8 0.00023 0.00029 -0.00028
O9 -0.00041 0.00080 0.00012
O10 0.00236 0.00048 -0.00005
O11 -0.00004 0.00070 -0.00047
O12 0.00092 -0.00173 -0.00176
O13 -0.00022 -0.00030 0.00029
O14 0.00000 -0.00210 -0.00114
O15 -0.00010 -0.00162 -0.00125
O16 -0.00005 0.00070 -0.00055
O17 0.00048 -0.00300 0.00369
O18 0.00040 0.00152 0.00124
O19 0.00493 0.00396 -0.00740
O20 -0.00220 0.00224 0.00611
Ca1 0.00039 -0.00041 0.00014
Ca2 0.00083 -0.00038 0.00071
Ca3 0.00278 0.00271 0.00095
Ca4 -0.00158 0.00086 0.00019
Ga1 0.00619 0.00088 -0.00117
Ga2 -0.00316 -0.00133 -0.00100
Br1 0.00325 0.00027 -0.00030
Br2 0.00018 0.00010 0.00001
Br3 -0.00013 -0.00026 0.00015
Br4 0.00023 0.00023 0.00015
Br5 -0.01835 -0.00696 -0.00038
Br6 0.00175 -0.00289 -0.00230

Br5 moved by -0.01500 0.00000 0.00000; energy -42961.620320
O1 0.00002 -0.00064 0.00048
O2 -0.00093 0.00175 0.00173
O3 -0.00270 0.00056 0.00270
O4 0.00017 -0.00033 0.00015
O5 0.00014 0.00160 0.00124
O6 -0.00001 -0.00071 0.00056
O7 0.00009 0.00226 0.00119
O8 0.00024 0.00029 -0.00028
O9 -0.00014 0.00007 -0.00053
O10 -0.00155 -0.00243 -0.00145
O11 -0.00003 0.00068 -0.00046
O12 0.00092 -0.00172 -0.00175
O13 -0.00022 -0.00031 0.00030
O14 -0.00009 -0.00229 -0.00118
O15 -0.00008 -0.00162 -0.00126
O16 -0.00005 0.00068 -0.00053
O17 -0.00076 0.00247 -0.00322
O18 -0.00018 -0.00231 -0.00106
O19 -0.00467 -0.00353 0.00738
O20 0.00255 -0.00156 -0.00580
Ca1 -0.00059 0.00045 0.00052
Ca2 -0.00058 0.00028 -0.00028
Ca3 -0.00266 -0.00254 -0.00163
Ca4 0.00163 -0.00065 0.00026
Ga1 -0.00705 -0.00120 0.00007
Ga2 0.00291 0.00161 0.00063
Br1 -0.00339 -0.00044 -0.00064
Br2 -0.00002 -0.00004 0.00018
Br3 0.00024 0.00015 0.00007
Br4 -0.00005 -0.00010 0.00004
Br5 0.01845 0.00676 0.00029
Br6 -0.00161 0.00282 0.00227

Br5 moved by -0.00489 0.01418 0.00000; energy -42961.620220
O1 0.00002 -0.00069 0.00051
O2 -0.00094 0.00175 0.00173
O3 0.00072 0.00187 0.00010
O4 0.00045 0.00041 0.00138
O5 0.00012 0.00168 0.00125
O6 -0.00001 -0.00071 0.00054
O7 0.00007 0.00264 0.00071
O8 0.00024 0.00030 -0.00029
O9 -0.00020 0.00143 0.00077
O10 -0.00028 -0.00025 -0.00128
O11 -0.00004 0.00073 -0.00049
O12 0.00092 -0.00172 -0.00176
O13 -0.00023 -0.00031 0.00030
O14 -0.00007 -0.00213 -0.00154
O15 -0.00010 -0.00168 -0.00132
O16 -0.00005 0.00069 -0.00054
O17 -0.00434 0.00447 -0.00868
O18 -0.00096 0.00388 0.00221
O19 0.00256 -0.00031 -0.00359
O20 0.00250 -0.00318 0.00552
Ca1 -0.00033 -0.00027 -0.00118
Ca2 -0.00086 -0.00243 0.00110
Ca3 0.00401 0.00913 0.00376
Ca4 -0.00019 0.00271 0.00114
Ga1 -0.00169 0.01113 -0.00786
Ga2 0.00270 -0.00479 -0.00009
Br1 -0.00135 0.00543 -0.00049
Br2 0.00001 0.00003 0.00047
Br3 0.00001 -0.00049 -0.00003
Br4 -0.00013 0.00060 -0.00040
Br5 -0.00057 -0.03381 0.00368
Br6 -0.00201 0.00391 0.00436

Br5 moved by 0.00489 -0.01418 0.00000; energy -42961.620224
O1 0.00002 -0.00061 0.00046
O2 -0.00093 0.00174 0.00173
O3 -0.00150 0.00026 0.00129
O4 -0.00005 -0.00119 -0.00089
O5 0.00006 0.00155 0.00130
O6 -0.00001 -0.00074 0.00058
O7 0.00007 0.00172 0.00162
O8 0.00022 0.00029 -0.00027
O9 -0.00036 -0.00057 -0.00122
O10 0.00106 -0.00177 -0.00018
O11 -0.00003 0.00065 -0.00044
O12 0.00092 -0.00172 -0.00175
O13 -0.00021 -0.00030 0.00029
O14 -0.00003 -0.00226 -0.00079
O15 -0.00008 -0.00157 -0.00119
O16 -0.00004 0.00069 -0.00054
O17 0.00412 -0.00503 0.00923
O18 0.00117 -0.00464 -0.00199
O19 -0.00226 0.00082 0.00346
O20 -0.00212 0.00381 -0.00523
Ca1 0.00013 0.00032 0.00183
Ca2 0.00112 0.00232 -0.00067
Ca3 -0.00357 -0.00847 -0.00409
Ca4 0.00023 -0.00250 -0.00069
Ga1 0.00075 -0.01130 0.00703
Ga2 -0.00298 0.00503 -0.00027
Br1 0.00128 -0.00557 -0.00046
Br2 0.00015 0.00003 -0.00028
Br3 0.00009 0.00038 0.00025
Br4 0.00031 -0.00048 0.00060
Br5 0.00039 0.03307 -0.00442
Br6 0.00210 -0.00395 -0.00432

Br5 moved by -0.00010 -0.00133 0.01494; energy -42961.619261
O1 0.00001 -0.00058 0.00045
O2 -0.00096 0.00177 0.00180
O3 -0.00178 0.00049 0.00111
O4 0.00051 0.00006 0.00114
O5 0.00006 0.00125 0.00089
O6 -0.00001 -0.00084 0.00069
O7 0.00013 0.00224 0.00247
O8 0.00027 0.00034 -0.00025
O9 -0.00010 0.00245 0.00161
O10 0.00039 -0.00279 -0.00018
O11 -0.00003 0.00063 -0.00044
O12 0.00095 -0.00174 -0.00176
O13 -0.00025 -0.00034 0.00036
O14 -0.00004 -0.00331 -0.00071
O15 -0.00006 -0.00132 -0.00104
O16 -0.00004 0.00078 -0.00052
O17 0.00449 -0.00722 0.00549
O18 -0.00035 -0.00138 -0.00319
O19 -0.00723 -0.00488 0.00692
O20 0.00523 0.01132 0.01821
Ca1 0.00179 -0.00269 -0.00119
Ca2 0.00063 0.00227 -0.00113
Ca3 0.00287 0.00718 0.01588
Ca4 -0.00157 -0.00020 -0.00262
Ga1 -0.00324 -0.01893 0.10958
Ga2 -0.00126 0.00548 0.01106
Br1 0.00013 -0.00040 -0.00547
Br2 0.00048 0.00049 0.00065
Br3 -0.00015 -0.00011 0.00108
Br4 0.00021 -0.00048 0.00128
Br5 0.00055 0.00822 -0.16058
Br6 -0.00162 0.00224 -0.00160

Br5 moved by 0.00010 0.00133 -0.01494; energy -42961.619316
O1 0.00002 -0.00072 0.00052
O2 -0.00090 0.00172 0.00166
O3 0.00098 0.00168 0.00033
O4 -0.00012 -0.00084 -0.00064
O5 0.00013 0.00198 0.00165
O6 -0.00001 -0.00061 0.00043
O7 0.00000 0.00213 -0.00017
O8 0.00020 0.00024 -0.00031
O9 -0.00047 -0.00165 -0.00211
O10 0.00044 0.00075 -0.00129
O11 -0.00004 0.00075 -0.00049
O12 0.00090 -0.00171 -0.00175
O13 -0.00019 -0.00026 0.00023
O14 -0.00006 -0.00104 -0.00167
O15 -0.00013 -0.00193 -0.00147
O16 -0.00006 0.00060 -0.00057
O17 -0.00469 0.00657 -0.00488
O18 0.00057 0.00055 0.00333
O19 0.00738 0.00527 -0.00684
O20 -0.00469 -0.01039 -0.01745
Ca1 -0.00196 0.00271 0.00186
Ca2 -0.00038 -0.00235 0.00158
Ca3 -0.00265 -0.00687 -0.01652
Ca4 0.00160 0.00041 0.00309
Ga1 0.00200 0.01691 -0.10212
Ga2 0.00099 -0.00519 -0.01135
Br1 -0.00027 0.00039 0.00452
Br2 -0.00031 -0.00042 -0.00047
Br3 0.00026 0.00000 -0.00087
Br4 -0.00002 0.00060 -0.00109
Br5 -0.00026 -0.00693 0.15128
Br6 0.00175 -0.00235 0.00151

Br6 moved by 0.01500 0.00000 0.00000; energy -42961.619588
O1 0.00001 -0.00060 0.00046
O2 -0.00093 0.00173 0.00171
O3 0.00038 0.00048 0.00235
O4 0.00015 -0.00030 0.00019
O5 0.00009 0.00158 0.00124
O6 -0.00001 -0.00075 0.00059
O7 0.00007 0.00224 0.00123
O8 0.00022 0.00029 -0.00025
O9 -0.00022 0.00035 -0.00017
O10 0.00026 -0.00037 -0.00031
O11 -0.00003 0.00063 -0.00043
O12 0.00091 -0.00172 -0.00173
O13 -0.00020 -0.00029 0.00028
O14 -0.00005 -0.00227 -0.00121
O15 -0.00009 -0.00158 -0.00121
O16 -0.00003 0.00072 -0.00054
O17 -0.00012 -0.00074 -0.00025
O18 0.02420 0.00368 0.00120
O19 0.00015 0.00074 -0.00054
O20 0.02365 -0.00394 0.00134
Ca1 0.00618 -0.00005 0.00956
Ca2 -0.00011 0.00103 0.00167
Ca3 0.05696 0.00017 0.00795
Ca4 -0.00029 -0.00096 0.00167
Ga1 -0.00013 0.00100 0.00034
Ga2 0.00014 -0.00106 0.00034
Br1 0.00159 0.00154 -0.00219
Br2 0.00134 0.00004 -0.00315
Br3 0.00009 -0.00044 0.00008
Br4 0.00014 0.00046 0.00007
Br5 0.00171 -0.00165 -0.00224
Br6 -0.11600 0.00007 -0.01806

Br6 moved by -0.01500 0.00000 0.00000; energy -42961.619584
O1 0.00002 -0.00070 0.00051
O2 -0.00094 0.00176 0.00174
O3 -0.00117 0.00165 -0.00097
O4 0.00025 -0.00044 0.00033
O5 0.00009 0.00165 0.00131
O6 -0.00001 -0.00069 0.00053
O7 0.00007 0.00211 0.00112
O8 0.00025 0.00029 -0.00030
O9 -0.00033 0.00052 -0.00025
O10 0.00055 -0.00166 -0.00113
O11 -0.00004 0.00075 -0.00050
O12 0.00093 -0.00173 -0.00177
O13 -0.00024 -0.00031 0.00031
O14 -0.00004 -0.00213 -0.00111
O15 -0.00009 -0.00166 -0.00129
O16 -0.00006 0.00066 -0.00054
O17 -0.00015 0.00013 0.00076
O18 -0.02388 -0.00408 -0.00075
O19 0.00008 -0.00024 0.00049
O20 -0.02315 0.00430 -0.00067
Ca1 -0.00604 0.00007 -0.00844
Ca2 0.00031 -0.00105 -0.00124
Ca3 -0.05779 -0.00009 -0.00997
Ca4 0.00027 0.00112 -0.00123
Ga1 -0.00072 -0.00140 -0.00091
Ga2 -0.00035 0.00136 -0.00069
Br1 -0.00173 -0.00152 0.00121
Br2 -0.00111 0.00003 0.00328
Br3 0.00001 0.00033 0.00015
Br4 0.00004 -0.00034 0.00013
Br5 -0.00165 0.00154 0.00141
Br6 0.11664 -0.00018 0.01846

Br6 moved by -0.00489 0.01418 0.00000; energy -42961.620247
O1 0.00002 -0.00065 0.00048
O2 -0.00094 0.00176 0.00173
O3 -0.00060 0.00105 0.00061
O4 0.00025 -0.00044 0.00033
O5 0.00008 0.00157 0.00124
O6 -0.00001 -0.00072 0.00056
O7 0.00007 0.00224 0.00119
O8 0.00024 0.00027 -0.00027
O9 -0.00029 0.00052 -0.00023
O10 0.00049 -0.00137 -0.00116
O11 -0.00004 0.00069 -0.00046
O12 0.00093 -0.00174 -0.00177
O13 -0.00023 -0.00030 0.00029
O14 -0.00005 -0.00226 -0.00119
O15 -0.00008 -0.00158 -0.00122
O16 -0.00005 0.00069 -0.00054
O17 -0.00007 0.00816 0.00100
O18 -0.00483 0.00282 0.00391
O19 0.00014 0.00805 -0.00043
O20 -0.01051 0.00630 -0.00421
Ca1 -0.00215 0.00384 -0.00268
Ca2 0.00197 -0.00386 -0.00334
Ca3 -0.01858 0.00247 -0.00305
Ca4 -0.00166 -0.00311 0.00283
Ga1 0.00260 -0.00710 0.00005
Ga2 -0.00331 -0.00580 -0.00074
Br1 0.00199 0.00238 -0.00228
Br2 -0.00032 -0.00181 0.00111
Br3 -0.00007 0.00062 -0.00032
Br4 0.00020 0.00045 0.00058
Br5 -0.00317 0.00344 0.00255
Br6 0.03798 -0.01657 0.00540

Br6 moved by 0.00489 -0.01418 0.00000; energy -42961.620248
O1 0.00002 -0.00066 0.00048
O2 -0.00093 0.00173 0.00173
O3 -0.00018 0.00106 0.00081
O4 0.00015 -0.00030 0.00020
O5 0.00010 0.00165 0.00131
O6 -0.00001 -0.00072 0.00056
O7 0.00007 0.00210 0.00115
O8 0.00023 0.00031 -0.00029
O9 -0.00026 0.00035 -0.00019
O10 0.00032 -0.00065 -0.00028
O11 -0.00004 0.00069 -0.00048
O12 0.00091 -0.00171 -0.00173
O13 -0.00021 -0.00031 0.00029
O14 -0.00005 -0.00214 -0.00113
O15 -0.00010 -0.00166 -0.00129
O16 -0.00004 0.00069 -0.00054
O17 -0.00015 -0.00859 -0.00049
O18 0.00480 -0.00366 -0.00370
O19 0.00011 -0.00775 0.00038
O20 0.01125 -0.00558 0.00472
Ca1 0.00195 -0.00377 0.00331
Ca2 -0.00173 0.00383 0.00378
Ca3 0.01878 -0.00244 0.00238
Ca4 0.00169 0.00328 -0.00239
Ga1 -0.00348 0.00662 -0.00057
Ga2 0.00305 0.00616 0.00044
Br1 -0.00210 -0.00242 0.00128
Br2 0.00050 0.00186 -0.00096
Br3 0.00017 -0.00072 0.00055
Br4 -0.00001 -0.00034 -0.00037
Br5 0.00332 -0.00359 -0.00349
Br6 -0.03811 0.01666 -0.00551

Br6 moved by -0.00010 -0.00133 0.01494; energy -42961.620153
O1 0.00001 -0.00062 0.00046
O2 -0.00101 0.00185 0.00189
O3 0.00213 -0.00021 0.00457
O4 0.00014 -0.00029 0.00017
O5 0.00007 0.00154 0.00120
O6 0.00000 -0.00085 0.00066
O7 0.00009 0.00224 0.00122
O8 0.00036 0.00035 -0.00032
O9 -0.00024 0.00035 -0.00017
O10 -0.00023 0.00059 0.00026
O11 -0.00003 0.00064 -0.00045
O12 0.00099 -0.00179 -0.00184
O13 -0.00032 -0.00039 0.00042
O14 -0.00005 -0.00227 -0.00127
O15 -0.00008 -0.00152 -0.00119
O16 -0.00009 0.00083 -0.00054
O17 0.00016 0.00016 -0.00426
O18 0.00237 0.00356 -0.00797
O19 0.00042 -0.00163 -0.00444
O20 0.00322 -0.00448 -0.00706
Ca1 0.00804 -0.00039 0.01816
Ca2 0.00154 -0.00327 0.00315
Ca3 0.00544 0.00002 0.01268
Ca4 0.00174 0.00395 0.00250
Ga1 -0.00026 0.00041 0.00867
Ga2 0.00061 0.00067 0.00866
Br1 -0.00253 -0.00400 -0.00145
Br2 -0.00338 0.00016 0.00950
Br3 0.00026 -0.00100 -0.00018
Br4 0.00030 0.00092 -0.00025
Br5 -0.00199 0.00347 -0.00186
Br6 -0.01765 0.00099 -0.04095

Br6 moved by 0.00010 0.00133 -0.01494; energy -42961.620159
O1 0.00003 -0.00069 0.00050
O2 -0.00086 0.00164 0.00157
O3 -0.00303 0.00237 -0.00334
O4 0.00026 -0.00045 0.00035
O5 0.00011 0.00169 0.00135
O6 -0.00001 -0.00060 0.00046
O7 0.00005 0.00211 0.00113
O8 0.00011 0.00024 -0.00024
O9 -0.00031 0.00052 -0.00025
O10 0.00105 -0.00268 -0.00176
O11 -0.00004 0.00075 -0.00049
O12 0.00085 -0.00166 -0.00167
O13 -0.00012 -0.00022 0.00017
O14 -0.00004 -0.00213 -0.00105
O15 -0.00010 -0.00173 -0.00132
O16 -0.00001 0.00055 -0.00054
O17 -0.00041 -0.00076 0.00471
O18 -0.00216 -0.00439 0.00802
O19 -0.00018 0.00209 0.00435
O20 -0.00282 0.00523 0.00734
Ca1 -0.00751 0.00042 -0.01666
Ca2 -0.00130 0.00320 -0.00265
Ca3 -0.00525 0.00005 -0.01311
Ca4 -0.00170 -0.00375 -0.00199
Ga1 -0.00062 -0.00085 -0.00919
Ga2 -0.00086 -0.00033 -0.00898
Br1 0.00244 0.00402 0.00047
Br2 0.00345 -0.00009 -0.00902
Br3 -0.00015 0.00088 0.00039
Br4 -0.00011 -0.00079 0.00044
Br5 0.00208 -0.00356 0.00103
Br6 0.01719 -0.00107 0.03993
```

The force constants are Φ(iα, jβ) = −ΔF(jβ)/Δu(iα), with the forces at rest taken off. In the first cell the force on O1 changes by -0.00756 eV/Å along its shift, so its spring that way is 0.00756/0.015 = 0.504 eV/Å² from this one sense. The two senses are averaged, and symmetry supplies the other atoms.

An exact Φ is symmetric, and each row sums to zero over the atoms, since moving the whole crystal costs nothing. The raw one is asymmetric by 0.0037 eV/Å² in root mean square and 0.057 at most, and its sums miss zero by up to 0.00044. Both faults were taken out. That repair, weighted by the masses and applied to a mode's eigenvector, measures the mode's noise, which is taken as no less than the root-mean-square asymmetry divided by the mode's mean mass, weighted by the squared displacements. For the lowest mode its size is 0.00101 eV/Å²/amu, which is worth 521.47 × √0.00101 = 16.5 cm⁻¹. A mode whose frequency is under its own noise can't be told from zero.

Each site's own block of Φ gives the springs that hold it when all other atoms stand still, and the frequencies at which it would rattle alone:

| Site | Atoms | Principal springs (eV/Å²) | Lone frequencies (cm⁻¹) |
| --- | --- | --- | --- |
| O1 | 1 | 0.41 0.79 76.45 | 84 116 1140 |
| O2 | 1 | 0.25 0.42 76.09 | 65 84 1137 |
| O3 | 1 | 0.50 0.74 75.56 | 92 112 1133 |
| O4 | 1 | 0.30 0.55 76.26 | 72 97 1139 |
| O5 | 1 | 0.35 0.54 76.39 | 77 96 1139 |
| O6 | 1 | 0.35 0.47 76.05 | 77 89 1137 |
| O7 | 1 | 0.32 0.49 75.92 | 73 91 1136 |
| O8 | 1 | 0.33 0.64 76.06 | 75 104 1137 |
| O9 | 1 | 0.40 0.47 76.33 | 83 90 1139 |
| O10 | 1 | 0.30 0.59 75.74 | 71 100 1135 |
| O11 | 1 | 0.41 0.56 76.41 | 84 97 1140 |
| O12 | 1 | 0.23 0.36 76.14 | 63 79 1138 |
| O13 | 1 | 0.36 0.51 76.32 | 78 93 1139 |
| O14 | 1 | 0.28 0.37 76.00 | 68 80 1137 |
| O15 | 1 | 0.18 0.51 76.33 | 55 93 1139 |
| O16 | 1 | 0.28 0.30 75.94 | 69 71 1136 |
| O17 | 1 | 4.57 10.55 26.25 | 279 423 668 |
| O18 | 1 | 6.12 10.29 21.79 | 323 418 609 |
| O19 | 1 | 4.60 10.53 26.10 | 280 423 666 |
| O20 | 1 | 6.12 10.22 21.79 | 323 417 609 |
| Ca1 | 1 | 4.77 6.52 7.71 | 180 210 229 |
| Ca2 | 1 | 3.48 6.48 7.75 | 154 210 229 |
| Ca3 | 1 | 5.03 7.26 8.38 | 185 222 238 |
| Ca4 | 1 | 3.53 6.45 7.72 | 155 209 229 |
| Ga1 | 1 | 14.52 18.55 27.43 | 238 269 327 |
| Ga2 | 1 | 14.58 18.43 27.29 | 238 268 326 |
| Br1 | 1 | 1.07 2.36 10.17 | 60 90 186 |
| Br2 | 1 | 2.63 3.72 3.87 | 95 113 115 |
| Br3 | 1 | 2.34 3.39 3.71 | 89 107 112 |
| Br4 | 1 | 2.15 3.37 3.92 | 85 107 115 |
| Br5 | 1 | 1.08 2.65 10.42 | 61 95 188 |
| Br6 | 1 | 1.17 2.44 8.03 | 63 91 165 |

### The modes

Dividing Φ by the square roots of the two masses gives the dynamical matrix, whose eigenvalues are the squared frequencies. Three are the crystal's rigid translations, which leaves 93 optical modes. The matrix was first split by the point group's representations, so that each mode has a label however close two frequencies lie. By symmetry the optical modes are 93A, allowed in both Raman and infrared spectra.

For the highest mode the eigenvalue is 9.5407 eV/Å²/amu, and 521.47 × √9.5407 = 1610.7 cm⁻¹. These are transverse frequencies, without the field of a long polar wave. The number of atoms that take part is the inverse of the sum of the squares of their shares of the kinetic energy.

| Mode | cm⁻¹ | THz | Symmetry | Allowed in | Atoms taking part | Kinetic energy and motion |
| --- | --- | --- | --- | --- | --- | --- |
| 1 | 22.1 | 0.66 | A | Raman and infrared | 6.1 | O 94%; shifts O₂ groups |
| 2 | 24.0 | 0.72 | A | Raman and infrared | 8.1 | O 94%; shifts O₂ groups |
| 3 | 27.8 | 0.83 | A | Raman and infrared | 11.3 | O 94%; shifts O₂ groups |
| 4 | 30.0 | 0.90 | A | Raman and infrared | 12.1 | O 92%; shifts O₂ groups |
| 5 | 33.9 | 1.02 | A | Raman and infrared | 10.8 | O 91%; shifts O₂ groups |
| 6 | 34.7 | 1.04 | A | Raman and infrared | 11.3 | O 89%; shifts O₂ groups |
| 7 | 36.2 | 1.08 | A | Raman and infrared | 16.2 | O 89%; shifts O₂ groups |
| 8 | 40.4 | 1.21 | A | Raman and infrared | 9.7 | O 85%; shifts O₂ groups |
| 9 | 41.1 | 1.23 | A | Raman and infrared | 12.1 | O 73%, Br 26%; shifts O₂ groups |
| 10 | 45.1 | 1.35 | A | Raman and infrared | 12.9 | O 58%, Br 37% |
| 11 | 47.4 | 1.42 | A | Raman and infrared | 11.0 | O 67%, Br 30% |
| 12 | 49.3 | 1.48 | A | Raman and infrared | 11.1 | Br 49%, O 47% |
| 13 | 51.4 | 1.54 | A | Raman and infrared | 14.3 | O 73%, Br 20%; shifts O₂ groups |
| 14 | 55.1 | 1.65 | A | Raman and infrared | 14.9 | O 78%, Br 18%; shifts O₂ groups |
| 15 | 56.6 | 1.70 | A | Raman and infrared | 13.3 | O 94%; shifts O₂ groups |
| 16 | 57.5 | 1.72 | A | Raman and infrared | 12.7 | O 88% |
| 17 | 61.5 | 1.84 | A | Raman and infrared | 13.5 | O 48%, Br 48% |
| 18 | 64.2 | 1.92 | A | Raman and infrared | 9.9 | Br 50%, O 48% |
| 19 | 64.4 | 1.93 | A | Raman and infrared | 15.8 | O 79%, Br 19%; shifts O₂ groups |
| 20 | 66.6 | 2.00 | A | Raman and infrared | 6.8 | O 84%, Br 15% |
| 21 | 68.3 | 2.05 | A | Raman and infrared | 6.5 | O 75%, Br 24% |
| 22 | 70.2 | 2.10 | A | Raman and infrared | 11.6 | O 93% |
| 23 | 70.4 | 2.11 | A | Raman and infrared | 11.3 | O 85% |
| 24 | 72.1 | 2.16 | A | Raman and infrared | 13.5 | O 51%, Br 42% |
| 25 | 73.8 | 2.21 | A | Raman and infrared | 15.0 | O 65%, Br 28% |
| 26 | 75.7 | 2.27 | A | Raman and infrared | 13.8 | O 57%, Br 38% |
| 27 | 77.1 | 2.31 | A | Raman and infrared | 11.9 | O 80%, Br 18% |
| 28 | 78.5 | 2.35 | A | Raman and infrared | 15.4 | O 75%, Br 21% |
| 29 | 81.6 | 2.45 | A | Raman and infrared | 9.8 | O 89%; turns O₂ groups |
| 30 | 82.1 | 2.46 | A | Raman and infrared | 12.4 | O 85% |
| 31 | 84.6 | 2.53 | A | Raman and infrared | 13.2 | O 53%, Br 37% |
| 32 | 86.9 | 2.61 | A | Raman and infrared | 9.5 | O 77%, Br 16% |
| 33 | 89.2 | 2.67 | A | Raman and infrared | 15.1 | O 86% |
| 34 | 90.4 | 2.71 | A | Raman and infrared | 11.3 | O 93% |
| 35 | 91.0 | 2.73 | A | Raman and infrared | 8.3 | O 85% |
| 36 | 92.6 | 2.78 | A | Raman and infrared | 16.6 | O 44%, Br 29%, Ga 19% |
| 37 | 95.7 | 2.87 | A | Raman and infrared | 11.4 | O 57%, Br 40% |
| 38 | 96.9 | 2.91 | A | Raman and infrared | 10.0 | O 77%, Br 17% |
| 39 | 97.9 | 2.94 | A | Raman and infrared | 18.6 | O 67%, Br 25% |
| 40 | 99.5 | 2.98 | A | Raman and infrared | 10.7 | O 48%, Br 44% |
| 41 | 101.5 | 3.04 | A | Raman and infrared | 7.0 | Br 60%, O 30% |
| 42 | 102.3 | 3.07 | A | Raman and infrared | 8.6 | Br 56%, O 41% |
| 43 | 103.7 | 3.11 | A | Raman and infrared | 8.8 | Br 58%, O 36% |
| 44 | 104.3 | 3.13 | A | Raman and infrared | 10.7 | O 58%, Br 28% |
| 45 | 105.8 | 3.17 | A | Raman and infrared | 11.0 | Br 42%, O 41% |
| 46 | 108.7 | 3.26 | A | Raman and infrared | 8.7 | O 90% |
| 47 | 110.4 | 3.31 | A | Raman and infrared | 8.6 | O 88% |
| 48 | 112.6 | 3.38 | A | Raman and infrared | 9.6 | O 53%, Br 34% |
| 49 | 113.8 | 3.41 | A | Raman and infrared | 10.5 | Br 52%, O 38% |
| 50 | 115.5 | 3.46 | A | Raman and infrared | 16.4 | O 52%, Br 32% |
| 51 | 116.3 | 3.49 | A | Raman and infrared | 6.1 | O 95%; turns O₂ groups |
| 52 | 117.6 | 3.53 | A | Raman and infrared | 11.9 | O 46%, Br 37% |
| 53 | 119.4 | 3.58 | A | Raman and infrared | 5.4 | O 73%, Br 25% |
| 54 | 120.3 | 3.61 | A | Raman and infrared | 7.7 | Br 61%, O 33% |
| 55 | 122.6 | 3.68 | A | Raman and infrared | 3.3 | Br 77%, O 16% |
| 56 | 125.2 | 3.75 | A | Raman and infrared | 3.9 | O 85%; turns O₂ groups |
| 57 | 134.7 | 4.04 | A | Raman and infrared | 2.7 | O 93%; shifts O₂ groups |
| 58 | 137.1 | 4.11 | A | Raman and infrared | 4.5 | Ca 66%, Br 25% |
| 59 | 148.4 | 4.45 | A | Raman and infrared | 6.8 | Ca 63%, Br 17% |
| 60 | 159.4 | 4.78 | A | Raman and infrared | 6.5 | Ca 62%, Br 19% |
| 61 | 166.8 | 5.00 | A | Raman and infrared | 4.9 | Ca 64%, Ga 20% |
| 62 | 180.1 | 5.40 | A | Raman and infrared | 4.8 | Ca 82% |
| 63 | 183.8 | 5.51 | A | Raman and infrared | 4.7 | Ca 82% |
| 64 | 186.2 | 5.58 | A | Raman and infrared | 8.4 | Ca 52%, Ga 27%, O 18% |
| 65 | 201.4 | 6.04 | A | Raman and infrared | 5.4 | Ca 76% |
| 66 | 213.8 | 6.41 | A | Raman and infrared | 5.3 | Ca 72% |
| 67 | 218.0 | 6.53 | A | Raman and infrared | 4.3 | Ca 53%, Br 40% |
| 68 | 230.6 | 6.91 | A | Raman and infrared | 9.1 | Ca 53%, Br 32% |
| 69 | 231.8 | 6.95 | A | Raman and infrared | 4.2 | Ca 70%, Ga 22% |
| 70 | 255.0 | 7.65 | A | Raman and infrared | 4.3 | O 69%, Ca 17% |
| 71 | 257.7 | 7.73 | A | Raman and infrared | 6.5 | O 42%, Ga 29%, Ca 19% |
| 72 | 272.2 | 8.16 | A | Raman and infrared | 6.6 | Ga 48%, Ca 20%, Br 18% |
| 73 | 285.5 | 8.56 | A | Raman and infrared | 7.0 | Ca 63%, Ga 26% |
| 74 | 294.2 | 8.82 | A | Raman and infrared | 7.4 | O 62%, Ca 23% |
| 75 | 304.7 | 9.13 | A | Raman and infrared | 7.9 | Ca 39%, Ga 36% |
| 76 | 343.7 | 10.30 | A | Raman and infrared | 4.7 | O 74%, Ga 21% |
| 77 | 350.7 | 10.51 | A | Raman and infrared | 3.5 | O 79% |
| 78 | 403.8 | 12.11 | A | Raman and infrared | 3.6 | O 86% |
| 79 | 436.6 | 13.09 | A | Raman and infrared | 5.2 | O 87% |
| 80 | 462.2 | 13.86 | A | Raman and infrared | 3.5 | O 88% |
| 81 | 499.8 | 14.98 | A | Raman and infrared | 5.8 | O 81% |
| 82 | 619.7 | 18.58 | A | Raman and infrared | 2.9 | O 86%; stretches Ga–O |
| 83 | 631.9 | 18.94 | A | Raman and infrared | 3.5 | O 92%; stretches Ga–O |
| 84 | 680.6 | 20.40 | A | Raman and infrared | 3.8 | O 87%; stretches Ga–O |
| 85 | 748.4 | 22.44 | A | Raman and infrared | 2.4 | O 96%; stretches Ga–O |
| 86 | 1602.1 | 48.03 | A | Raman and infrared | 2.0 | O 100%; stretches O–O |
| 87 | 1605.5 | 48.13 | A | Raman and infrared | 2.5 | O 100%; stretches O–O |
| 88 | 1606.3 | 48.16 | A | Raman and infrared | 3.7 | O 100%; stretches O–O |
| 89 | 1607.0 | 48.18 | A | Raman and infrared | 6.1 | O 100%; stretches O–O |
| 90 | 1608.4 | 48.22 | A | Raman and infrared | 4.0 | O 100%; stretches O–O |
| 91 | 1609.1 | 48.24 | A | Raman and infrared | 2.5 | O 100%; stretches O–O |
| 92 | 1610.5 | 48.28 | A | Raman and infrared | 2.5 | O 100%; stretches O–O |
| 93 | 1610.7 | 48.29 | A | Raman and infrared | 2.3 | O 100%; stretches O–O |

The eigenvectors of the lowest and highest modes follow, weighted by mass and of unit length, with one partner of any degenerate set:

| Atom | 22 cm⁻¹ (A) | 24 cm⁻¹ (A) | 28 cm⁻¹ (A) | 1611 cm⁻¹ (A) | 1611 cm⁻¹ (A) |
| --- | --- | --- | --- | --- | --- |
| O1 | 0.010 -0.019 0.003 | -0.059 0.153 -0.020 | 0.343 -0.120 0.008 | -0.017 0.546 -0.388 | 0.002 -0.062 0.044 |
| O2 | -0.006 -0.055 -0.156 | 0.019 -0.269 -0.040 | -0.106 -0.022 -0.098 | -0.004 0.007 0.007 | -0.006 0.011 0.011 |
| O3 | -0.010 0.003 0.000 | 0.031 -0.033 -0.004 | 0.066 0.085 0.058 | -0.001 0.003 0.002 | 0.012 -0.033 -0.023 |
| O4 | 0.059 -0.059 0.016 | 0.039 0.032 0.052 | -0.231 0.012 -0.051 | -0.088 0.145 -0.087 | 0.036 -0.060 0.036 |
| O5 | 0.392 -0.084 0.032 | -0.194 -0.097 -0.066 | -0.071 0.265 0.133 | -0.005 -0.071 -0.055 | -0.037 -0.540 -0.417 |
| O6 | 0.011 -0.006 0.012 | -0.023 0.066 0.006 | 0.268 0.073 0.021 | 0.000 -0.013 0.010 | 0.000 -0.037 0.029 |
| O7 | 0.027 -0.313 -0.030 | -0.001 -0.454 -0.013 | 0.295 -0.230 -0.046 | 0.001 0.067 0.036 | 0.001 0.055 0.029 |
| O8 | -0.068 -0.025 0.028 | 0.079 -0.013 0.059 | -0.039 -0.006 -0.033 | -0.004 -0.005 0.004 | 0.064 0.070 -0.067 |
| O9 | 0.432 0.138 -0.037 | -0.249 -0.120 0.093 | -0.078 0.073 -0.105 | 0.089 -0.144 0.088 | -0.036 0.060 -0.036 |
| O10 | -0.091 -0.012 -0.020 | -0.192 -0.024 -0.133 | 0.128 0.083 0.092 | 0.001 -0.003 -0.002 | -0.012 0.034 0.023 |
| O11 | 0.014 0.001 0.032 | -0.043 0.090 -0.109 | 0.311 -0.091 0.052 | 0.017 -0.547 0.387 | -0.002 0.062 -0.044 |
| O12 | 0.146 -0.069 -0.062 | 0.138 -0.011 -0.235 | 0.020 -0.083 0.028 | 0.004 -0.007 -0.007 | 0.006 -0.011 -0.011 |
| O13 | 0.045 -0.073 0.086 | -0.024 0.065 0.043 | -0.064 0.015 -0.037 | 0.004 0.005 -0.005 | -0.064 -0.070 0.066 |
| O14 | -0.091 -0.256 -0.134 | -0.221 -0.327 -0.243 | 0.125 -0.196 -0.104 | -0.001 -0.067 -0.036 | -0.001 -0.055 -0.029 |
| O15 | 0.418 -0.228 0.217 | -0.260 -0.011 -0.172 | -0.125 0.239 0.173 | 0.005 0.071 0.055 | 0.037 0.540 0.417 |
| O16 | 0.012 -0.019 -0.005 | 0.000 0.034 -0.034 | 0.188 0.126 0.087 | 0.000 0.013 -0.010 | 0.000 0.036 -0.029 |
| O17 | -0.026 0.019 -0.003 | 0.021 0.018 0.015 | -0.020 -0.002 -0.001 | 0.000 0.000 0.000 | 0.000 0.000 0.000 |
| O18 | -0.028 0.020 -0.001 | 0.025 0.014 0.016 | -0.016 0.000 -0.008 | 0.000 0.000 0.000 | 0.000 0.000 0.000 |
| O19 | -0.028 0.020 0.006 | 0.021 0.013 0.020 | -0.019 -0.002 -0.015 | 0.000 0.000 0.000 | 0.000 0.000 0.000 |
| O20 | -0.027 0.020 0.002 | 0.021 0.016 0.009 | -0.018 -0.002 -0.004 | 0.000 0.000 0.000 | 0.000 0.000 0.000 |
| Ca1 | -0.044 0.026 0.000 | 0.041 0.026 0.023 | -0.021 0.003 -0.002 | 0.000 0.000 0.000 | 0.000 0.000 0.000 |
| Ca2 | -0.040 0.020 -0.005 | 0.039 0.025 0.026 | -0.034 0.008 -0.002 | 0.000 0.000 0.000 | 0.000 0.000 0.000 |
| Ca3 | -0.043 0.031 -0.001 | 0.030 0.023 0.018 | -0.027 -0.003 -0.005 | 0.000 0.000 0.000 | 0.000 0.000 0.000 |
| Ca4 | -0.050 0.018 0.011 | 0.037 0.030 0.017 | -0.020 0.012 -0.017 | 0.000 0.000 0.000 | 0.000 0.000 0.000 |
| Ga1 | -0.061 0.042 0.010 | 0.039 0.032 0.031 | -0.034 -0.003 -0.016 | 0.000 0.000 0.000 | 0.000 0.000 0.000 |
| Ga2 | -0.052 0.044 -0.006 | 0.044 0.028 0.041 | -0.049 -0.006 -0.013 | 0.000 0.000 0.000 | 0.000 0.000 0.000 |
| Br1 | 0.022 0.072 -0.015 | 0.014 0.028 0.044 | -0.169 -0.050 -0.015 | 0.000 0.000 0.000 | 0.000 0.000 0.000 |
| Br2 | -0.054 0.017 -0.008 | 0.062 0.020 0.029 | -0.024 0.015 0.000 | 0.000 0.000 0.000 | 0.000 0.000 0.000 |
| Br3 | -0.059 0.026 0.008 | 0.078 0.048 0.033 | -0.050 0.023 0.000 | 0.000 0.000 0.000 | 0.000 0.000 0.000 |
| Br4 | -0.048 0.025 0.005 | 0.067 0.051 0.024 | -0.035 0.014 -0.023 | 0.000 0.000 0.000 | 0.000 0.000 0.000 |
| Br5 | -0.104 0.060 0.017 | -0.053 0.045 0.034 | 0.044 -0.024 -0.022 | 0.000 0.000 0.000 | 0.000 0.000 0.000 |
| Br6 | -0.059 0.099 -0.007 | 0.042 0.062 0.046 | -0.043 -0.081 0.038 | 0.000 0.000 0.000 | 0.000 0.000 0.000 |

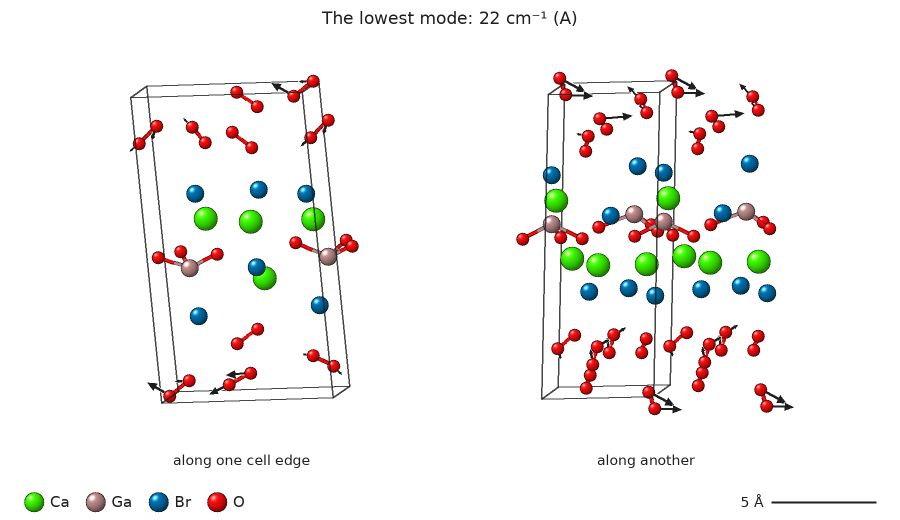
The lowest mode of polymorph S15 of Ca2GaBr3O10, at 22 cm⁻¹ (A). Its kinetic energy and motion: O 94%; shifts O₂ groups. The arrows give the atoms' displacements, much enlarged and seen along two edges of the cell. Those under 15% of the largest are left out.

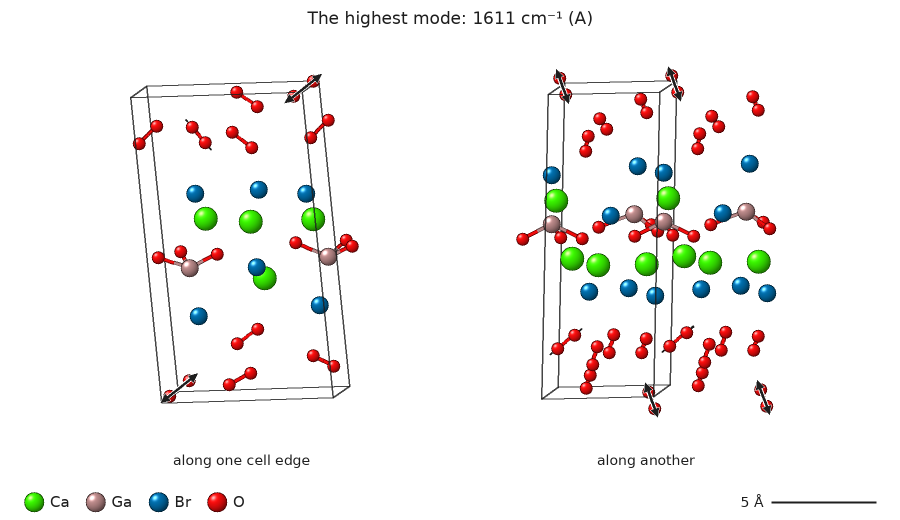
The highest mode of polymorph S15 of Ca2GaBr3O10, at 1611 cm⁻¹ (A). Its kinetic energy and motion: O 100%; stretches O–O. The arrows give the atoms' displacements, much enlarged and seen along two edges of the cell. Those under 15% of the largest are left out.

### Convergence and error bars

To test the settings, a mode was frozen in, by 0.03 Å for the atom that moves most, in both senses. The table has its normal coordinate Q in Å √amu, and the returned forces projected on it, in eV/(Å √amu). The frequency is 521.47 times the root of (F₋ − F₊)/2Q.

| Mode | k-mesh | Cutoff (eV) | Q | F₊ | F₋ | cm⁻¹ |
| --- | --- | --- | --- | --- | --- | --- |
| 137 cm⁻¹ (A) | 6×4×2 | 500 | 0.32032 | -0.022205 | 0.022113 | 137.16 |
| 137 cm⁻¹ (A) | 7×5×3 | 500 | 0.32032 | -0.022205 | 0.022113 | 137.16 |
| 137 cm⁻¹ (A) | 6×4×2 | 650 | 0.32032 | -0.022228 | 0.022115 | 137.19 |
| 1611 cm⁻¹ (A) | 6×4×2 | 500 | 0.17566 | -2.038259 | 1.397014 | 1630.64 |
| 1611 cm⁻¹ (A) | 7×5×3 | 500 | 0.17566 | -2.038250 | 1.397010 | 1630.64 |
| 1611 cm⁻¹ (A) | 6×4×2 | 650 | 0.17566 | -2.025199 | 1.395152 | 1627.10 |

So the mode at 137 cm⁻¹ (A) moves by 0.00 for the finer mesh, 0.04 for the higher cutoff, 0.09 for freezing the mode in place of single atoms and 0.26 for the noise in the force constants, which add in quadrature to ±0.3 cm⁻¹.

So the mode at 1611 cm⁻¹ (A) moves by 0.00 for the finer mesh, 3.55 for the higher cutoff, 19.92 for freezing the mode in place of single atoms and 0.17 for the noise in the force constants, which add in quadrature to ±20.3 cm⁻¹.

A frozen mode moves its atoms further than the force constants' step does, so in a stiff bond the change from freezing it is largely that longer step's anharmonicity, and overstates the error.

The error bars are numerical, and rounded up. They leave out the functional's own error, which is usually the larger, and all effects of temperature.

### Against the learned potential

The search kept no frequencies for this cell, so they can't be compared.


```
Our DFT code, r²SCAN+rVV10 with spin, a relaxation of the cell and the atoms: 32 atoms (P1 at rest), 6×4×2 k-points, 500 eV, 21 s on one NVIDIA H100 GPU
Our DFT code, r²SCAN+rVV10 with spin, the forces and stress at rest: 32 atoms (P1 at rest), 6×4×2 k-points, 500 eV, 14 s on one NVIDIA H100 GPU
Our DFT code, r²SCAN+rVV10 with spin, the forces of a displaced cell: 32 atoms (P1 at rest), 6×4×2 k-points, 500 eV, 13 s (median of 192 runs) on one NVIDIA H100 GPU
Our DFT code, r²SCAN+rVV10 with spin, the forces of a frozen mode: 32 atoms (P1 at rest), 6×4×2 k-points, 500 eV, 13 s (median of 4 runs) on one NVIDIA H100 GPU
Our DFT code, r²SCAN+rVV10 with spin, the forces of a frozen mode: 32 atoms (P1 at rest), 7×5×3 k-points, 500 eV, 20 s (median of 4 runs) on one NVIDIA H100 GPU
Our DFT code, r²SCAN+rVV10 with spin, the forces of a frozen mode: 32 atoms (P1 at rest), 6×4×2 k-points, 650 eV, 17 s (median of 4 runs) on one NVIDIA H100 GPU
```

### Limits

Only Γ was calculated, so these modes say nothing of distortions that enlarge the cell. They are harmonic, at 0 K.

## The vibrations under pressure: polymorph S15 of Ca2GaBr3O10

The modes are from r²SCAN+rVV10, in our DFT code. The log of the vibrations tells of the spins.

Pressure shortens bonds and usually raises their frequencies, and a mode that falls instead may point to a coming distortion. The elastic constants and the atoms' shifts under strain, from strained cells, gave the cell and the atoms for a small pressure of each sign. Each of those cells then had its force constants calculated as the relaxed one had, by displacements of 0.015 Å in r²SCAN+rVV10, in our DFT code.

### The squeezed cell

Its vectors, as rows in Å, are:

```
 5.5153   0.0003   0.0039
-2.7287   7.9098  -0.0001
-0.0885  -1.3053  14.5447
```

It returned this stress in GPa, positive in tension:

```
-0.1122  -0.0094  -0.0064
-0.0094  -0.0930   0.0121
-0.0064   0.0121  -0.1040
```

So its pressure is +0.1000 GPa from the relaxed cell's 0.0031, at a volume -1.20% from it. The largest force left on an atom is 86.6 meV/Å. Its displaced cells returned these forces in eV/Å, with the shifts in Å:

```
at rest
O1 0.00015 -0.00015 -0.00070
O2 0.03080 -0.06052 -0.05354
O3 0.00644 -0.01838 -0.01134
O4 -0.01299 0.02294 -0.01469
O5 -0.00023 -0.00335 -0.00308
O6 0.00008 0.00056 -0.00061
O7 -0.00022 -0.00837 -0.00394
O8 -0.00475 -0.00499 0.00524
O9 0.01294 -0.02266 0.01441
O10 -0.00675 0.01839 0.01188
O11 -0.00006 -0.00001 0.00025
O12 -0.03080 0.06034 0.05400
O13 0.00474 0.00481 -0.00533
O14 0.00008 0.00872 0.00442
O15 0.00043 0.00348 0.00270
O16 -0.00009 -0.00049 0.00023
O17 -0.00010 -0.00031 0.00025
O18 0.00011 -0.00046 0.00009
O19 0.00011 0.00021 -0.00006
O20 0.00021 0.00041 0.00017
Ca1 -0.00009 0.00000 0.00036
Ca2 0.00012 -0.00001 0.00009
Ca3 0.00001 0.00003 -0.00023
Ca4 -0.00004 0.00004 0.00025
Ga1 -0.00043 -0.00016 -0.00047
Ga2 -0.00009 0.00012 -0.00033
Br1 -0.00017 0.00002 0.00085
Br2 0.00039 0.00020 -0.00046
Br3 -0.00011 0.00003 -0.00093
Br4 -0.00002 0.00004 -0.00051
Br5 0.00031 -0.00043 0.00111
Br6 0.00006 -0.00002 0.00003

O1 moved by 0.01500 0.00000 0.00001
O1 -0.00807 0.03150 -0.02429
O2 0.03080 -0.06040 -0.05355
O3 0.00642 -0.01834 -0.01145
O4 -0.01332 0.02303 -0.01476
O5 -0.00024 -0.00342 -0.00308
O6 0.00050 0.00056 -0.00093
O7 0.00308 -0.00844 -0.00379
O8 -0.00474 -0.00481 0.00484
O9 0.01294 -0.02243 0.01454
O10 -0.00670 0.01828 0.01196
O11 0.00297 -0.03291 0.02332
O12 -0.03091 0.06023 0.05410
O13 0.00477 0.00573 -0.00436
O14 0.00071 0.00868 0.00449
O15 0.00038 0.00346 0.00269
O16 0.00115 -0.00042 0.00013
O17 -0.00010 -0.00030 0.00025
O18 0.00011 -0.00046 0.00009
O19 0.00011 0.00021 -0.00006
O20 0.00021 0.00042 0.00016
Ca1 -0.00009 0.00000 0.00038
Ca2 0.00012 -0.00001 0.00009
Ca3 0.00000 0.00003 -0.00021
Ca4 -0.00004 0.00004 0.00026
Ga1 -0.00043 -0.00017 -0.00045
Ga2 -0.00009 0.00012 -0.00033
Br1 -0.00018 0.00001 0.00085
Br2 0.00042 0.00020 -0.00047
Br3 -0.00011 0.00003 -0.00094
Br4 -0.00002 0.00004 -0.00051
Br5 0.00031 -0.00043 0.00110
Br6 0.00006 -0.00002 0.00002

O1 moved by -0.01500 0.00000 -0.00001
O1 0.00713 -0.02034 0.01473
O2 0.03079 -0.06064 -0.05353
O3 0.00645 -0.01841 -0.01122
O4 -0.01267 0.02285 -0.01462
O5 -0.00022 -0.00328 -0.00308
O6 -0.00031 0.00054 -0.00039
O7 -0.00353 -0.00836 -0.00400
O8 -0.00477 -0.00515 0.00565
O9 0.01294 -0.02290 0.01427
O10 -0.00679 0.01847 0.01180
O11 -0.00188 0.02151 -0.01468
O12 -0.03069 0.06046 0.05391
O13 0.00471 0.00387 -0.00629
O14 -0.00055 0.00875 0.00437
O15 0.00047 0.00350 0.00270
O16 -0.00134 -0.00055 0.00031
O17 -0.00010 -0.00031 0.00026
O18 0.00011 -0.00045 0.00009
O19 0.00011 0.00021 -0.00005
O20 0.00021 0.00041 0.00018
Ca1 -0.00009 0.00000 0.00034
Ca2 0.00011 -0.00001 0.00008
Ca3 0.00001 0.00003 -0.00025
Ca4 -0.00004 0.00004 0.00024
Ga1 -0.00043 -0.00016 -0.00048
Ga2 -0.00009 0.00012 -0.00033
Br1 -0.00017 0.00001 0.00085
Br2 0.00035 0.00020 -0.00046
Br3 -0.00010 0.00004 -0.00093
Br4 -0.00002 0.00003 -0.00051
Br5 0.00031 -0.00043 0.00111
Br6 0.00006 -0.00002 0.00004

O1 moved by -0.00489 0.01418 0.00000
O1 0.02425 -0.75268 0.53636
O2 0.03084 -0.06084 -0.05339
O3 0.00646 -0.01869 -0.01126
O4 -0.01231 0.02380 -0.01379
O5 -0.00022 -0.00345 -0.00309
O6 -0.00018 0.00104 -0.00016
O7 -0.00127 -0.00874 -0.00396
O8 -0.00400 -0.00291 0.00726
O9 0.01230 -0.02147 0.01474
O10 -0.00697 0.01947 0.01059
O11 -0.02308 0.74646 -0.53960
O12 -0.03079 0.06099 0.05332
O13 0.00483 0.00544 -0.00392
O14 -0.00020 0.00924 0.00440
O15 0.00047 0.00344 0.00279
O16 -0.00047 -0.00071 0.00011
O17 -0.00007 -0.00032 0.00023
O18 0.00008 -0.00036 0.00002
O19 0.00010 0.00018 -0.00004
O20 0.00018 0.00034 0.00020
Ca1 -0.00009 0.00004 0.00017
Ca2 0.00012 -0.00014 0.00016
Ca3 0.00012 -0.00008 -0.00040
Ca4 -0.00004 0.00014 0.00015
Ga1 -0.00042 -0.00011 -0.00055
Ga2 -0.00011 0.00013 -0.00012
Br1 -0.00018 0.00003 0.00074
Br2 0.00034 0.00014 -0.00072
Br3 -0.00010 0.00009 -0.00087
Br4 -0.00002 0.00005 -0.00053
Br5 0.00030 -0.00048 0.00117
Br6 0.00011 0.00000 0.00006

O1 moved by 0.00489 -0.01418 0.00000
O1 -0.02880 0.70632 -0.49011
O2 0.03076 -0.06021 -0.05369
O3 0.00642 -0.01808 -0.01143
O4 -0.01362 0.02212 -0.01549
O5 -0.00024 -0.00324 -0.00308
O6 0.00037 0.00008 -0.00105
O7 0.00081 -0.00801 -0.00392
O8 -0.00550 -0.00705 0.00317
O9 0.01354 -0.02382 0.01404
O10 -0.00654 0.01731 0.01319
O11 0.02781 -0.70039 0.49240
O12 -0.03082 0.05968 0.05470
O13 0.00461 0.00410 -0.00676
O14 0.00038 0.00819 0.00445
O15 0.00038 0.00352 0.00260
O16 0.00027 -0.00027 0.00034
O17 -0.00013 -0.00029 0.00028
O18 0.00013 -0.00055 0.00016
O19 0.00012 0.00023 -0.00007
O20 0.00024 0.00049 0.00014
Ca1 -0.00009 -0.00005 0.00054
Ca2 0.00011 0.00012 0.00002
Ca3 -0.00010 0.00014 -0.00008
Ca4 -0.00004 -0.00005 0.00035
Ga1 -0.00044 -0.00022 -0.00038
Ga2 -0.00008 0.00012 -0.00054
Br1 -0.00016 0.00000 0.00096
Br2 0.00043 0.00026 -0.00020
Br3 -0.00011 -0.00003 -0.00099
Br4 -0.00001 0.00002 -0.00050
Br5 0.00032 -0.00038 0.00105
Br6 0.00001 -0.00004 0.00000

O1 moved by -0.00009 -0.00134 0.01494
O1 -0.02050 0.58089 -0.43704
O2 0.03082 -0.06054 -0.05357
O3 0.00653 -0.01874 -0.01070
O4 -0.01277 0.02536 -0.01288
O5 -0.00024 -0.00333 -0.00305
O6 -0.00003 -0.00009 -0.00053
O7 -0.00020 -0.00830 -0.00298
O8 -0.00380 -0.00346 0.00722
O9 0.01282 -0.02252 0.01461
O10 -0.00677 0.01758 0.01408
O11 0.02007 -0.58299 0.42680
O12 -0.03078 0.05988 0.05431
O13 0.00433 0.00530 -0.00430
O14 0.00012 0.00844 0.00420
O15 0.00038 0.00340 0.00266
O16 -0.00021 -0.00061 0.00086
O17 -0.00011 -0.00031 0.00030
O18 0.00012 -0.00050 0.00016
O19 0.00011 0.00022 -0.00005
O20 0.00023 0.00046 0.00017
Ca1 -0.00009 -0.00005 0.00048
Ca2 0.00011 0.00007 -0.00002
Ca3 -0.00006 0.00010 -0.00017
Ca4 -0.00005 0.00001 0.00029
Ga1 -0.00044 -0.00019 -0.00044
Ga2 -0.00009 0.00012 -0.00051
Br1 -0.00016 -0.00001 0.00089
Br2 0.00041 0.00029 -0.00033
Br3 -0.00010 -0.00005 -0.00099
Br4 -0.00002 0.00003 -0.00047
Br5 0.00031 -0.00040 0.00107
Br6 0.00003 -0.00003 0.00001

O1 moved by 0.00009 0.00134 -0.01494
O1 0.02243 -0.62267 0.44825
O2 0.03078 -0.06051 -0.05351
O3 0.00634 -0.01804 -0.01190
O4 -0.01322 0.02060 -0.01646
O5 -0.00021 -0.00337 -0.00311
O6 0.00020 0.00119 -0.00066
O7 -0.00025 -0.00842 -0.00489
O8 -0.00578 -0.00668 0.00308
O9 0.01306 -0.02279 0.01423
O10 -0.00672 0.01913 0.00978
O11 -0.02181 0.62458 -0.43899
O12 -0.03083 0.06079 0.05372
O13 0.00522 0.00437 -0.00639
O14 0.00003 0.00896 0.00463
O15 0.00047 0.00356 0.00274
O16 0.00002 -0.00033 -0.00045
O17 -0.00008 -0.00031 0.00021
O18 0.00010 -0.00042 0.00001
O19 0.00011 0.00020 -0.00007
O20 0.00019 0.00037 0.00017
Ca1 -0.00009 0.00005 0.00023
Ca2 0.00012 -0.00008 0.00020
Ca3 0.00006 -0.00004 -0.00029
Ca4 -0.00003 0.00007 0.00021
Ga1 -0.00043 -0.00014 -0.00050
Ga2 -0.00010 0.00013 -0.00015
Br1 -0.00019 0.00004 0.00081
Br2 0.00037 0.00011 -0.00059
Br3 -0.00011 0.00011 -0.00088
Br4 -0.00002 0.00003 -0.00056
Br5 0.00031 -0.00046 0.00114
Br6 0.00009 -0.00001 0.00005

O2 moved by 0.01500 0.00000 0.00001
O1 0.00016 -0.00010 -0.00068
O2 -0.11556 0.21663 0.20238
O3 0.00644 -0.01839 -0.01134
O4 -0.01297 0.02281 -0.01450
O5 -0.00019 -0.00322 -0.00283
O6 0.00009 0.00043 -0.00057
O7 -0.00027 -0.00828 -0.00392
O8 -0.00330 -0.00533 0.00534
O9 0.01291 -0.02277 0.01466
O10 -0.00675 0.01839 0.01189
O11 -0.00008 -0.00005 0.00026
O12 0.10945 -0.21729 -0.20145
O13 0.00767 0.00515 -0.00553
O14 0.00020 0.00870 0.00450
O15 0.00179 0.00438 0.00143
O16 -0.00014 -0.00054 0.00014
O17 -0.00008 -0.00029 0.00021
O18 0.00004 -0.00042 -0.00002
O19 0.00014 0.00025 -0.00007
O20 0.00013 0.00032 0.00018
Ca1 -0.00005 0.00011 0.00048
Ca2 0.00009 -0.00023 0.00041
Ca3 0.00001 0.00003 -0.00018
Ca4 -0.00002 0.00017 0.00022
Ga1 -0.00042 -0.00017 -0.00047
Ga2 -0.00009 0.00010 -0.00022
Br1 -0.00017 0.00002 0.00080
Br2 0.00040 -0.00012 -0.00079
Br3 -0.00007 -0.00008 -0.00080
Br4 0.00026 0.00026 -0.00050
Br5 0.00031 -0.00043 0.00108
Br6 0.00007 -0.00002 -0.00004

O2 moved by -0.01500 0.00000 -0.00001
O1 0.00015 -0.00019 -0.00073
O2 0.18501 -0.33377 -0.30574
O3 0.00643 -0.01838 -0.01133
O4 -0.01302 0.02307 -0.01489
O5 -0.00029 -0.00347 -0.00332
O6 0.00008 0.00069 -0.00065
O7 -0.00018 -0.00846 -0.00397
O8 -0.00618 -0.00458 0.00510
O9 0.01296 -0.02254 0.01415
O10 -0.00675 0.01838 0.01187
O11 -0.00005 0.00004 0.00024
O12 -0.17888 0.33395 0.30574
O13 0.00187 0.00456 -0.00515
O14 -0.00004 0.00873 0.00434
O15 -0.00100 0.00253 0.00400
O16 -0.00005 -0.00045 0.00032
O17 -0.00012 -0.00032 0.00029
O18 0.00017 -0.00049 0.00020
O19 0.00008 0.00017 -0.00004
O20 0.00029 0.00051 0.00016
Ca1 -0.00013 -0.00011 0.00023
Ca2 0.00014 0.00022 -0.00024
Ca3 0.00000 0.00003 -0.00029
Ca4 -0.00006 -0.00009 0.00028
Ga1 -0.00044 -0.00016 -0.00047
Ga2 -0.00010 0.00015 -0.00045
Br1 -0.00018 0.00001 0.00090
Br2 0.00038 0.00053 -0.00012
Br3 -0.00014 0.00015 -0.00107
Br4 -0.00033 -0.00019 -0.00054
Br5 0.00031 -0.00043 0.00114
Br6 0.00005 -0.00002 0.00011

O2 moved by -0.00489 0.01418 0.00000
O1 0.00026 -0.00043 -0.00075
O2 0.33028 -0.64460 -0.57471
O3 0.00643 -0.01839 -0.01135
O4 -0.01311 0.02321 -0.01521
O5 -0.00055 -0.00308 -0.00282
O6 0.00009 0.00055 -0.00064
O7 -0.00021 -0.00850 -0.00400
O8 -0.00543 -0.00368 0.00423
O9 0.01287 -0.02232 0.01376
O10 -0.00675 0.01839 0.01187
O11 -0.00010 0.00018 0.00027
O12 -0.32965 0.64095 0.57743
O13 0.00470 0.00498 -0.00501
O14 0.00015 0.00910 0.00473
O15 0.00126 0.00345 0.00229
O16 -0.00014 -0.00060 0.00024
O17 -0.00012 -0.00036 0.00033
O18 0.00021 -0.00049 0.00033
O19 0.00003 0.00010 -0.00005
O20 0.00040 0.00062 0.00005
Ca1 -0.00018 -0.00034 0.00020
Ca2 0.00018 0.00044 -0.00056
Ca3 0.00000 0.00000 -0.00033
Ca4 -0.00009 -0.00017 0.00032
Ga1 -0.00044 -0.00012 -0.00040
Ga2 -0.00010 0.00019 -0.00055
Br1 -0.00018 0.00001 0.00094
Br2 0.00038 0.00093 0.00023
Br3 -0.00007 0.00069 -0.00189
Br4 -0.00047 -0.00028 -0.00018
Br5 0.00031 -0.00042 0.00114
Br6 0.00004 -0.00002 0.00017

O2 moved by 0.00489 -0.01418 0.00000
O1 0.00004 0.00016 -0.00066
O2 -0.28954 0.55729 0.51724
O3 0.00644 -0.01837 -0.01133
O4 -0.01286 0.02265 -0.01415
O5 0.00010 -0.00364 -0.00337
O6 0.00007 0.00056 -0.00059
O7 -0.00024 -0.00823 -0.00388
O8 -0.00411 -0.00623 0.00621
O9 0.01300 -0.02298 0.01509
O10 -0.00674 0.01838 0.01189
O11 -0.00003 -0.00020 0.00023
O12 0.28902 -0.55411 -0.51914
O13 0.00472 0.00460 -0.00562
O14 0.00001 0.00833 0.00411
O15 -0.00044 0.00353 0.00311
O16 -0.00005 -0.00038 0.00023
O17 -0.00008 -0.00025 0.00019
O18 0.00001 -0.00042 -0.00014
O19 0.00019 0.00032 -0.00006
O20 0.00002 0.00021 0.00029
Ca1 0.00000 0.00033 0.00050
Ca2 0.00005 -0.00046 0.00077
Ca3 0.00001 0.00006 -0.00014
Ca4 0.00002 0.00025 0.00017
Ga1 -0.00042 -0.00021 -0.00054
Ga2 -0.00008 0.00005 -0.00013
Br1 -0.00017 0.00002 0.00076
Br2 0.00040 -0.00052 -0.00112
Br3 -0.00015 -0.00059 0.00002
Br4 0.00042 0.00035 -0.00082
Br5 0.00031 -0.00044 0.00107
Br6 0.00008 -0.00003 -0.00010

O2 moved by -0.00009 -0.00134 0.01494
O1 0.00013 0.00002 -0.00071
O2 0.25406 -0.48768 -0.46111
O3 0.00643 -0.01838 -0.01133
O4 -0.01279 0.02251 -0.01423
O5 -0.00045 -0.00359 -0.00318
O6 0.00010 0.00061 -0.00057
O7 -0.00026 -0.00839 -0.00394
O8 -0.00367 -0.00512 0.00487
O9 0.01298 -0.02312 0.01583
O10 -0.00674 0.01838 0.01186
O11 -0.00001 -0.00007 0.00017
O12 -0.25357 0.48890 0.45775
O13 0.00431 0.00422 -0.00470
O14 0.00024 0.00900 0.00475
O15 -0.00058 0.00322 0.00333
O16 -0.00008 -0.00049 0.00027
O17 -0.00013 -0.00033 0.00037
O18 0.00020 -0.00052 0.00033
O19 0.00006 0.00015 0.00001
O20 0.00033 0.00055 0.00025
Ca1 -0.00015 -0.00015 0.00015
Ca2 0.00010 0.00044 -0.00045
Ca3 0.00000 0.00004 -0.00038
Ca4 -0.00007 -0.00018 0.00022
Ga1 -0.00045 -0.00016 -0.00057
Ga2 -0.00010 0.00016 -0.00062
Br1 -0.00017 0.00002 0.00098
Br2 0.00037 0.00081 0.00013
Br3 -0.00020 -0.00011 -0.00063
Br4 -0.00026 -0.00024 -0.00012
Br5 0.00031 -0.00043 0.00117
Br6 0.00005 -0.00003 0.00017

O2 moved by 0.00009 0.00134 -0.01494
O1 0.00017 -0.00033 -0.00068
O2 -0.20558 0.39359 0.36150
O3 0.00644 -0.01838 -0.01134
O4 -0.01319 0.02336 -0.01515
O5 -0.00003 -0.00310 -0.00296
O6 0.00006 0.00051 -0.00065
O7 -0.00020 -0.00836 -0.00395
O8 -0.00586 -0.00484 0.00563
O9 0.01290 -0.02223 0.01307
O10 -0.00675 0.01840 0.01190
O11 -0.00011 0.00006 0.00033
O12 0.20505 -0.39511 -0.35737
O13 0.00519 0.00539 -0.00596
O14 -0.00007 0.00845 0.00410
O15 0.00142 0.00372 0.00206
O16 -0.00011 -0.00050 0.00019
O17 -0.00007 -0.00029 0.00015
O18 0.00002 -0.00040 -0.00014
O19 0.00015 0.00026 -0.00012
O20 0.00009 0.00028 0.00009
Ca1 -0.00003 0.00014 0.00056
Ca2 0.00013 -0.00046 0.00060
Ca3 0.00001 0.00002 -0.00009
Ca4 -0.00001 0.00028 0.00028
Ga1 -0.00041 -0.00016 -0.00037
Ga2 -0.00009 0.00009 -0.00006
Br1 -0.00017 0.00002 0.00073
Br2 0.00041 -0.00039 -0.00104
Br3 0.00000 0.00016 -0.00127
Br4 0.00023 0.00031 -0.00088
Br5 0.00031 -0.00043 0.00105
Br6 0.00008 -0.00002 -0.00011

O3 moved by 0.01500 0.00000 0.00001
O1 0.00014 -0.00013 -0.00061
O2 0.03080 -0.06052 -0.05354
O3 -0.09587 0.24470 0.16503
O4 -0.01311 0.02313 -0.01485
O5 -0.00023 -0.00325 -0.00301
O6 0.00008 0.00059 -0.00062
O7 0.00152 -0.00918 -0.00219
O8 -0.00475 -0.00498 0.00524
O9 0.01294 -0.02248 0.01440
O10 0.08757 -0.24690 -0.16555
O11 -0.00003 0.00001 0.00024
O12 -0.03081 0.06035 0.05401
O13 0.00473 0.00480 -0.00533
O14 0.00074 0.00895 0.00398
O15 0.00041 0.00330 0.00257
O16 -0.00010 -0.00052 0.00024
O17 -0.00012 -0.00022 0.00008
O18 0.00017 -0.00081 -0.00042
O19 0.00024 0.00023 -0.00036
O20 0.00032 0.00062 -0.00024
Ca1 -0.00035 -0.00002 0.00045
Ca2 0.00020 -0.00013 0.00029
Ca3 0.00188 0.00102 -0.00135
Ca4 0.00001 0.00016 0.00045
Ga1 -0.00024 0.00000 0.00012
Ga2 -0.00017 -0.00002 -0.00023
Br1 0.00025 -0.00052 0.00059
Br2 0.00033 0.00020 -0.00040
Br3 -0.00010 0.00001 -0.00101
Br4 -0.00001 0.00006 -0.00059
Br5 0.00274 0.00156 -0.00002
Br6 0.00084 0.00002 0.00273

O3 moved by -0.01500 0.00000 -0.00001
O1 0.00016 -0.00017 -0.00080
O2 0.03080 -0.06052 -0.05353
O3 0.11727 -0.28165 -0.18801
O4 -0.01287 0.02273 -0.01452
O5 -0.00023 -0.00344 -0.00316
O6 0.00008 0.00053 -0.00060
O7 -0.00206 -0.00754 -0.00578
O8 -0.00476 -0.00499 0.00525
O9 0.01293 -0.02283 0.01441
O10 -0.10929 0.28387 0.18944
O11 -0.00009 -0.00002 0.00026
O12 -0.03080 0.06034 0.05400
O13 0.00475 0.00481 -0.00532
O14 -0.00057 0.00848 0.00486
O15 0.00044 0.00367 0.00283
O16 -0.00009 -0.00047 0.00022
O17 -0.00007 -0.00038 0.00042
O18 0.00004 -0.00010 0.00060
O19 -0.00002 0.00019 0.00025
O20 0.00009 0.00020 0.00057
Ca1 0.00017 0.00002 0.00027
Ca2 0.00003 0.00011 -0.00011
Ca3 -0.00196 -0.00094 0.00110
Ca4 -0.00009 -0.00007 0.00005
Ga1 -0.00064 -0.00034 -0.00104
Ga2 -0.00001 0.00026 -0.00042
Br1 -0.00059 0.00056 0.00111
Br2 0.00044 0.00020 -0.00053
Br3 -0.00012 0.00006 -0.00086
Br4 -0.00003 0.00001 -0.00044
Br5 -0.00218 -0.00246 0.00225
Br6 -0.00073 -0.00006 -0.00265

O3 moved by -0.00489 0.01418 0.00000
O1 0.00019 -0.00046 -0.00109
O2 0.03080 -0.06054 -0.05354
O3 0.27996 -0.75260 -0.48781
O4 -0.01267 0.02450 -0.01532
O5 -0.00025 -0.00349 -0.00322
O6 0.00008 0.00055 -0.00063
O7 -0.00105 -0.00822 -0.00481
O8 -0.00479 -0.00501 0.00526
O9 0.01283 -0.02217 0.01410
O10 -0.27583 0.75061 0.49158
O11 -0.00006 0.00026 0.00021
O12 -0.03080 0.06035 0.05400
O13 0.00478 0.00483 -0.00535
O14 -0.00030 0.00880 0.00483
O15 0.00049 0.00391 0.00303
O16 -0.00009 -0.00049 0.00023
O17 -0.00006 -0.00044 0.00038
O18 -0.00004 -0.00062 0.00021
O19 -0.00001 0.00011 0.00027
O20 0.00003 0.00051 0.00035
Ca1 0.00026 -0.00001 0.00080
Ca2 0.00007 0.00022 0.00016
Ca3 -0.00147 -0.00088 0.00040
Ca4 -0.00005 -0.00016 0.00029
Ga1 -0.00072 -0.00043 -0.00119
Ga2 -0.00003 0.00057 -0.00055
Br1 -0.00072 0.00039 0.00108
Br2 0.00047 0.00021 -0.00072
Br3 -0.00011 0.00006 -0.00097
Br4 -0.00002 -0.00001 -0.00055
Br5 -0.00014 -0.00011 0.00076
Br6 -0.00073 -0.00022 -0.00209

O3 moved by 0.00489 -0.01418 0.00000
O1 0.00011 0.00015 -0.00030
O2 0.03080 -0.06051 -0.05354
O3 -0.28871 0.77364 0.51822
O4 -0.01328 0.02145 -0.01409
O5 -0.00020 -0.00319 -0.00293
O6 0.00008 0.00057 -0.00060
O7 0.00060 -0.00853 -0.00306
O8 -0.00472 -0.00497 0.00523
O9 0.01304 -0.02312 0.01470
O10 0.28389 -0.77168 -0.52054
O11 -0.00007 -0.00025 0.00028
O12 -0.03080 0.06034 0.05401
O13 0.00471 0.00478 -0.00531
O14 0.00044 0.00862 0.00399
O15 0.00036 0.00303 0.00235
O16 -0.00010 -0.00050 0.00024
O17 -0.00015 -0.00015 0.00009
O18 0.00026 -0.00027 -0.00002
O19 0.00024 0.00032 -0.00041
O20 0.00037 0.00028 -0.00003
Ca1 -0.00043 0.00001 -0.00006
Ca2 0.00016 -0.00025 0.00004
Ca3 0.00164 0.00087 -0.00112
Ca4 -0.00003 0.00024 0.00024
Ga1 -0.00015 0.00009 0.00036
Ga2 -0.00015 -0.00036 -0.00010
Br1 0.00035 -0.00032 0.00061
Br2 0.00031 0.00019 -0.00022
Br3 -0.00010 0.00000 -0.00090
Br4 -0.00001 0.00008 -0.00048
Br5 0.00071 -0.00076 0.00131
Br6 0.00085 0.00020 0.00214

O3 moved by -0.00009 -0.00134 0.01494
O1 0.00004 -0.00007 -0.00010
O2 0.03080 -0.06053 -0.05354
O3 0.15705 -0.41614 -0.29701
O4 -0.01312 0.02181 -0.01423
O5 -0.00025 -0.00353 -0.00315
O6 0.00008 0.00055 -0.00063
O7 0.00137 -0.00840 -0.00332
O8 -0.00478 -0.00500 0.00526
O9 0.01294 -0.02309 0.01451
O10 -0.15548 0.41933 0.28737
O11 -0.00001 0.00010 -0.00009
O12 -0.03080 0.06035 0.05400
O13 0.00476 0.00482 -0.00535
O14 -0.00022 0.00905 0.00498
O15 0.00048 0.00386 0.00291
O16 -0.00010 -0.00049 0.00024
O17 -0.00002 -0.00039 0.00013
O18 0.00010 0.00021 0.00041
O19 0.00000 0.00014 -0.00001
O20 0.00009 -0.00009 0.00041
Ca1 -0.00006 0.00002 0.00024
Ca2 0.00009 -0.00005 0.00002
Ca3 -0.00230 -0.00155 0.00289
Ca4 -0.00006 0.00010 0.00015
Ga1 -0.00060 -0.00003 -0.00058
Ga2 0.00002 0.00008 0.00024
Br1 -0.00030 0.00008 0.00045
Br2 0.00041 0.00020 -0.00049
Br3 -0.00011 0.00001 -0.00089
Br4 -0.00002 0.00006 -0.00046
Br5 -0.00186 -0.00186 0.00130
Br6 0.00188 0.00049 0.00442

O3 moved by 0.00009 0.00134 -0.01494
O1 0.00028 -0.00023 -0.00138
O2 0.03080 -0.06051 -0.05354
O3 -0.14939 0.39574 0.27150
O4 -0.01285 0.02409 -0.01514
O5 -0.00021 -0.00317 -0.00302
O6 0.00008 0.00057 -0.00060
O7 -0.00190 -0.00831 -0.00459
O8 -0.00473 -0.00497 0.00523
O9 0.01292 -0.02221 0.01430
O10 0.14755 -0.39896 -0.26100
O11 -0.00011 -0.00012 0.00060
O12 -0.03081 0.06034 0.05401
O13 0.00472 0.00479 -0.00531
O14 0.00039 0.00836 0.00386
O15 0.00037 0.00310 0.00248
O16 -0.00009 -0.00050 0.00023
O17 -0.00018 -0.00024 0.00039
O18 0.00010 -0.00114 -0.00021
O19 0.00022 0.00028 -0.00008
O20 0.00032 0.00094 -0.00005
Ca1 -0.00009 -0.00003 0.00051
Ca2 0.00014 0.00006 0.00017
Ca3 0.00202 0.00162 -0.00312
Ca4 -0.00002 -0.00003 0.00035
Ga1 -0.00026 -0.00031 -0.00043
Ga2 -0.00021 0.00020 -0.00096
Br1 -0.00003 -0.00007 0.00127
Br2 0.00038 0.00020 -0.00046
Br3 -0.00010 0.00006 -0.00098
Br4 -0.00002 0.00001 -0.00056
Br5 0.00246 0.00099 0.00095
Br6 -0.00173 -0.00052 -0.00432

O4 moved by 0.01500 0.00000 0.00001
O1 -0.00017 0.00044 -0.00042
O2 0.03083 -0.06065 -0.05334
O3 0.00631 -0.01809 -0.01145
O4 -0.24270 0.39919 -0.24675
O5 0.00117 -0.00359 -0.00353
O6 0.00008 0.00061 -0.00065
O7 -0.00032 -0.00843 -0.00397
O8 -0.00477 -0.00500 0.00525
O9 0.23780 -0.40020 0.24842
O10 -0.00672 0.01822 0.01181
O11 0.00002 -0.00042 -0.00020
O12 -0.03080 0.06035 0.05396
O13 0.00475 0.00482 -0.00534
O14 0.00006 0.00879 0.00447
O15 0.00167 0.00452 0.00143
O16 -0.00009 -0.00054 0.00028
O17 -0.00006 -0.00035 0.00020
O18 0.00012 -0.00050 0.00019
O19 0.00008 0.00019 -0.00001
O20 0.00024 0.00045 0.00028
Ca1 -0.00007 -0.00001 0.00038
Ca2 0.00010 -0.00001 0.00007
Ca3 -0.00012 -0.00012 -0.00006
Ca4 -0.00004 0.00005 0.00024
Ga1 -0.00049 -0.00001 -0.00070
Ga2 0.00008 0.00006 -0.00029
Br1 0.00238 0.00010 0.00029
Br2 0.00039 0.00020 -0.00048
Br3 -0.00011 0.00001 -0.00093
Br4 -0.00002 0.00004 -0.00050
Br5 0.00033 -0.00014 0.00146
Br6 0.00002 0.00002 -0.00002

O4 moved by -0.01500 0.00000 -0.00001
O1 0.00048 -0.00073 -0.00098
O2 0.03077 -0.06040 -0.05373
O3 0.00656 -0.01865 -0.01123
O4 0.21163 -0.36637 0.22533
O5 -0.00157 -0.00307 -0.00267
O6 0.00009 0.00051 -0.00058
O7 -0.00013 -0.00832 -0.00391
O8 -0.00474 -0.00497 0.00523
O9 -0.20698 0.36785 -0.22759
O10 -0.00677 0.01855 0.01195
O11 -0.00015 0.00042 0.00071
O12 -0.03080 0.06034 0.05405
O13 0.00473 0.00480 -0.00531
O14 0.00009 0.00864 0.00437
O15 -0.00076 0.00246 0.00391
O16 -0.00009 -0.00045 0.00018
O17 -0.00014 -0.00026 0.00031
O18 0.00010 -0.00041 -0.00002
O19 0.00014 0.00022 -0.00011
O20 0.00018 0.00038 0.00006
Ca1 -0.00012 0.00000 0.00034
Ca2 0.00013 -0.00001 0.00011
Ca3 0.00013 0.00017 -0.00041
Ca4 -0.00004 0.00004 0.00026
Ga1 -0.00037 -0.00032 -0.00024
Ga2 -0.00029 0.00019 -0.00036
Br1 -0.00275 -0.00006 0.00150
Br2 0.00038 0.00019 -0.00045
Br3 -0.00011 0.00005 -0.00094
Br4 -0.00002 0.00003 -0.00052
Br5 0.00029 -0.00074 0.00075
Br6 0.00011 -0.00006 0.00009

O4 moved by -0.00489 0.01418 0.00000
O1 0.00033 0.00049 0.00151
O2 0.03067 -0.06024 -0.05398
O3 0.00666 -0.01691 -0.01222
O4 0.44245 -0.76050 0.47271
O5 -0.00131 -0.00337 -0.00343
O6 0.00009 0.00047 -0.00056
O7 -0.00015 -0.00821 -0.00393
O8 -0.00473 -0.00496 0.00523
O9 -0.44128 0.75556 -0.47583
O10 -0.00677 0.01873 0.01205
O11 -0.00008 0.00184 0.00103
O12 -0.03078 0.06031 0.05404
O13 0.00472 0.00478 -0.00530
O14 0.00010 0.00856 0.00435
O15 0.00002 0.00349 0.00320
O16 -0.00010 -0.00042 0.00015
O17 -0.00008 -0.00027 0.00017
O18 0.00005 -0.00048 0.00014
O19 0.00021 0.00034 -0.00009
O20 0.00014 0.00028 -0.00003
Ca1 -0.00012 0.00003 0.00030
Ca2 0.00010 -0.00003 0.00011
Ca3 0.00019 0.00043 -0.00045
Ca4 -0.00002 0.00004 0.00026
Ga1 -0.00039 -0.00042 0.00002
Ga2 0.00018 0.00010 -0.00051
Br1 -0.00076 -0.00016 0.00138
Br2 0.00038 0.00018 -0.00044
Br3 -0.00010 0.00006 -0.00094
Br4 -0.00003 0.00003 -0.00053
Br5 0.00027 0.00036 0.00154
Br6 0.00014 -0.00009 0.00012

O4 moved by 0.00489 -0.01418 0.00000
O1 -0.00004 -0.00087 -0.00298
O2 0.03093 -0.06080 -0.05309
O3 0.00620 -0.01991 -0.01041
O4 -0.43010 0.74995 -0.45270
O5 0.00085 -0.00332 -0.00273
O6 0.00008 0.00065 -0.00066
O7 -0.00030 -0.00852 -0.00395
O8 -0.00478 -0.00501 0.00525
O9 0.42891 -0.74427 0.45537
O10 -0.00672 0.01801 0.01170
O11 -0.00004 -0.00185 -0.00054
O12 -0.03082 0.06039 0.05397
O13 0.00476 0.00484 -0.00536
O14 0.00006 0.00887 0.00448
O15 0.00080 0.00346 0.00220
O16 -0.00009 -0.00057 0.00031
O17 -0.00012 -0.00033 0.00033
O18 0.00016 -0.00044 0.00003
O19 0.00002 0.00009 -0.00003
O20 0.00027 0.00054 0.00034
Ca1 -0.00007 -0.00003 0.00042
Ca2 0.00013 0.00001 0.00008
Ca3 -0.00017 -0.00035 -0.00003
Ca4 -0.00006 0.00005 0.00025
Ga1 -0.00048 0.00006 -0.00092
Ga2 -0.00037 0.00015 -0.00016
Br1 0.00037 0.00020 0.00027
Br2 0.00039 0.00021 -0.00049
Br3 -0.00011 0.00000 -0.00093
Br4 -0.00001 0.00004 -0.00050
Br5 0.00035 -0.00120 0.00063
Br6 -0.00002 0.00004 -0.00006

O4 moved by -0.00009 -0.00134 0.01494
O1 0.00008 0.00067 0.00092
O2 0.03100 -0.06104 -0.05308
O3 0.00625 -0.01925 -0.01086
O4 -0.27384 0.47452 -0.31043
O5 -0.00013 -0.00312 -0.00284
O6 0.00008 0.00062 -0.00066
O7 -0.00024 -0.00851 -0.00396
O8 -0.00476 -0.00499 0.00525
O9 0.27514 -0.47519 0.30309
O10 -0.00669 0.01817 0.01179
O11 0.00027 0.00092 0.00083
O12 -0.03090 0.06056 0.05406
O13 0.00475 0.00481 -0.00534
O14 0.00008 0.00883 0.00447
O15 -0.00039 0.00256 0.00342
O16 -0.00009 -0.00056 0.00028
O17 -0.00018 -0.00025 0.00035
O18 0.00014 -0.00046 0.00008
O19 0.00008 0.00017 -0.00006
O20 0.00025 0.00047 0.00028
Ca1 -0.00006 -0.00001 0.00038
Ca2 0.00013 0.00001 0.00007
Ca3 -0.00015 -0.00021 -0.00006
Ca4 -0.00006 0.00004 0.00024
Ga1 -0.00046 -0.00003 -0.00067
Ga2 -0.00036 0.00007 -0.00041
Br1 -0.00064 0.00006 0.00275
Br2 0.00039 0.00020 -0.00049
Br3 -0.00011 0.00002 -0.00093
Br4 -0.00001 0.00004 -0.00051
Br5 0.00044 0.00087 0.00215
Br6 -0.00002 0.00004 -0.00007

O4 moved by 0.00009 0.00134 -0.01494
O1 0.00023 -0.00090 -0.00237
O2 0.03059 -0.06000 -0.05399
O3 0.00662 -0.01753 -0.01182
O4 0.26182 -0.45127 0.28115
O5 -0.00033 -0.00357 -0.00331
O6 0.00008 0.00050 -0.00056
O7 -0.00021 -0.00824 -0.00393
O8 -0.00475 -0.00499 0.00523
O9 -0.26329 0.45254 -0.27430
O10 -0.00681 0.01860 0.01197
O11 -0.00043 -0.00106 -0.00046
O12 -0.03071 0.06012 0.05394
O13 0.00473 0.00480 -0.00531
O14 0.00007 0.00860 0.00437
O15 0.00129 0.00442 0.00192
O16 -0.00010 -0.00043 0.00019
O17 -0.00001 -0.00037 0.00015
O18 0.00007 -0.00044 0.00008
O19 0.00014 0.00024 -0.00005
O20 0.00017 0.00036 0.00007
Ca1 -0.00012 0.00000 0.00033
Ca2 0.00011 -0.00002 0.00012
Ca3 0.00016 0.00023 -0.00041
Ca4 -0.00002 0.00005 0.00026
Ga1 -0.00040 -0.00028 -0.00029
Ga2 0.00016 0.00019 -0.00021
Br1 0.00028 -0.00002 -0.00107
Br2 0.00038 0.00019 -0.00044
Br3 -0.00010 0.00004 -0.00094
Br4 -0.00002 0.00003 -0.00052
Br5 0.00019 -0.00170 0.00011
Br6 0.00014 -0.00007 0.00013

O5 moved by 0.01500 0.00000 0.00001
O1 0.00014 -0.00014 -0.00072
O2 0.03086 -0.06084 -0.05379
O3 0.00644 -0.01841 -0.01136
O4 -0.01162 0.02225 -0.01462
O5 -0.01226 -0.04663 -0.03745
O6 0.00011 0.00056 -0.00057
O7 -0.00017 -0.00846 -0.00397
O8 -0.00472 -0.00496 0.00538
O9 0.01848 -0.02231 0.01439
O10 -0.00668 0.01870 0.01212
O11 0.00006 0.00004 0.00030
O12 -0.03055 0.06040 0.05384
O13 0.00458 0.00448 -0.00507
O14 0.00009 0.00859 0.00440
O15 0.00509 0.04754 0.03685
O16 -0.00012 -0.00050 0.00015
O17 -0.00010 -0.00029 0.00023
O18 0.00011 -0.00047 0.00008
O19 0.00012 0.00022 -0.00009
O20 0.00020 0.00041 0.00012
Ca1 -0.00009 0.00000 0.00038
Ca2 0.00011 -0.00001 0.00013
Ca3 0.00000 0.00006 -0.00020
Ca4 -0.00004 0.00004 0.00029
Ga1 -0.00043 -0.00019 -0.00038
Ga2 -0.00009 0.00010 -0.00032
Br1 -0.00014 0.00001 0.00089
Br2 0.00039 0.00020 -0.00047
Br3 -0.00011 0.00004 -0.00095
Br4 -0.00001 0.00003 -0.00052
Br5 0.00026 -0.00041 0.00106
Br6 0.00006 -0.00003 0.00001

O5 moved by -0.01500 0.00000 -0.00001
O1 0.00017 -0.00015 -0.00069
O2 0.03076 -0.06019 -0.05331
O3 0.00644 -0.01835 -0.01132
O4 -0.01436 0.02359 -0.01472
O5 0.00994 0.02917 0.02273
O6 0.00006 0.00056 -0.00065
O7 -0.00028 -0.00827 -0.00391
O8 -0.00478 -0.00501 0.00510
O9 0.00739 -0.02316 0.01453
O10 -0.00683 0.01807 0.01165
O11 -0.00018 -0.00005 0.00021
O12 -0.03104 0.06028 0.05416
O13 0.00490 0.00512 -0.00557
O14 0.00006 0.00884 0.00444
O15 -0.00244 -0.02969 -0.02300
O16 -0.00007 -0.00048 0.00031
O17 -0.00009 -0.00032 0.00028
O18 0.00010 -0.00045 0.00010
O19 0.00010 0.00020 -0.00003
O20 0.00021 0.00042 0.00021
Ca1 -0.00009 -0.00001 0.00033
Ca2 0.00012 -0.00001 0.00006
Ca3 0.00001 0.00000 -0.00026
Ca4 -0.00004 0.00005 0.00021
Ga1 -0.00043 -0.00014 -0.00054
Ga2 -0.00010 0.00014 -0.00034
Br1 -0.00021 0.00002 0.00082
Br2 0.00039 0.00020 -0.00045
Br3 -0.00011 0.00003 -0.00092
Br4 -0.00002 0.00004 -0.00050
Br5 0.00036 -0.00045 0.00115
Br6 0.00006 -0.00002 0.00005

O5 moved by -0.00489 0.01418 0.00000
O1 0.00009 -0.00028 -0.00069
O2 0.03090 -0.06010 -0.05366
O3 0.00652 -0.01849 -0.01151
O4 -0.01366 0.02303 -0.01449
O5 -0.02746 -0.64996 -0.49232
O6 0.00008 0.00002 -0.00030
O7 -0.00027 -0.00784 -0.00376
O8 -0.00419 -0.00443 0.00453
O9 0.01113 -0.02216 0.01428
O10 -0.00655 0.01943 0.01268
O11 0.00009 0.00006 0.00038
O12 -0.03061 0.06014 0.05405
O13 0.00385 0.00550 -0.00668
O14 -0.00004 0.00832 0.00422
O15 0.03005 0.64668 0.49337
O16 -0.00008 0.00007 0.00007
O17 -0.00019 -0.00021 0.00029
O18 0.00013 -0.00059 0.00018
O19 0.00021 0.00032 -0.00008
O20 0.00020 0.00043 0.00004
Ca1 -0.00007 0.00001 0.00029
Ca2 0.00011 0.00004 0.00016
Ca3 -0.00009 0.00027 -0.00005
Ca4 -0.00003 0.00000 0.00038
Ga1 -0.00042 -0.00031 -0.00012
Ga2 -0.00007 0.00004 -0.00075
Br1 -0.00024 0.00021 0.00079
Br2 0.00039 0.00021 -0.00044
Br3 -0.00010 0.00011 -0.00096
Br4 -0.00003 -0.00005 -0.00049
Br5 0.00034 -0.00037 0.00075
Br6 0.00003 -0.00007 -0.00005

O5 moved by 0.00489 -0.01418 0.00000
O1 0.00021 -0.00002 -0.00071
O2 0.03069 -0.06095 -0.05341
O3 0.00635 -0.01827 -0.01116
O4 -0.01229 0.02281 -0.01487
O5 0.03664 0.67967 0.52966
O6 0.00008 0.00109 -0.00092
O7 -0.00018 -0.00889 -0.00413
O8 -0.00530 -0.00553 0.00594
O9 0.01484 -0.02316 0.01452
O10 -0.00693 0.01737 0.01111
O11 -0.00022 -0.00008 0.00012
O12 -0.03100 0.06055 0.05395
O13 0.00561 0.00412 -0.00401
O14 0.00019 0.00912 0.00462
O15 -0.03893 -0.67616 -0.53150
O16 -0.00011 -0.00105 0.00040
O17 -0.00001 -0.00040 0.00022
O18 0.00009 -0.00033 0.00000
O19 0.00002 0.00010 -0.00004
O20 0.00022 0.00040 0.00030
Ca1 -0.00011 -0.00001 0.00042
Ca2 0.00012 -0.00006 0.00002
Ca3 0.00009 -0.00021 -0.00041
Ca4 -0.00005 0.00009 0.00012
Ga1 -0.00044 -0.00002 -0.00081
Ga2 -0.00012 0.00020 0.00008
Br1 -0.00011 -0.00017 0.00092
Br2 0.00039 0.00018 -0.00048
Br3 -0.00011 -0.00004 -0.00091
Br4 0.00000 0.00012 -0.00053
Br5 0.00029 -0.00049 0.00146
Br6 0.00009 0.00003 0.00011

O5 moved by -0.00009 -0.00134 0.01494
O1 0.00016 -0.00013 -0.00068
O2 0.03102 -0.06018 -0.05359
O3 0.00651 -0.01850 -0.01140
O4 -0.01342 0.02242 -0.01452
O5 -0.02576 -0.47402 -0.38235
O6 0.00010 0.00014 -0.00050
O7 -0.00020 -0.00817 -0.00387
O8 -0.00463 -0.00489 0.00541
O9 0.01342 -0.02318 0.01480
O10 -0.00659 0.01925 0.01236
O11 0.00001 0.00010 0.00030
O12 -0.03091 0.06027 0.05430
O13 0.00499 0.00356 -0.00326
O14 0.00008 0.00846 0.00436
O15 0.02513 0.47522 0.37799
O16 -0.00014 0.00003 0.00041
O17 -0.00018 -0.00021 0.00024
O18 0.00016 -0.00060 0.00022
O19 0.00019 0.00031 -0.00010
O20 0.00020 0.00041 0.00005
Ca1 -0.00007 0.00005 0.00029
Ca2 0.00010 0.00002 0.00017
Ca3 -0.00008 0.00027 -0.00002
Ca4 -0.00003 -0.00002 0.00033
Ga1 -0.00043 -0.00029 -0.00016
Ga2 -0.00005 -0.00007 -0.00065
Br1 -0.00018 0.00004 0.00124
Br2 0.00039 0.00019 -0.00045
Br3 -0.00010 0.00011 -0.00096
Br4 -0.00003 -0.00003 -0.00057
Br5 0.00033 -0.00046 0.00074
Br6 0.00003 -0.00007 -0.00005

O5 moved by 0.00009 0.00134 -0.01494
O1 0.00015 -0.00015 -0.00073
O2 0.03056 -0.06087 -0.05348
O3 0.00637 -0.01827 -0.01128
O4 -0.01260 0.02343 -0.01484
O5 0.02673 0.49389 0.38088
O6 0.00006 0.00098 -0.00073
O7 -0.00025 -0.00856 -0.00402
O8 -0.00488 -0.00506 0.00505
O9 0.01248 -0.02211 0.01399
O10 -0.00690 0.01755 0.01140
O11 -0.00013 -0.00011 0.00021
O12 -0.03067 0.06041 0.05369
O13 0.00447 0.00613 -0.00752
O14 0.00008 0.00896 0.00448
O15 -0.02570 -0.49491 -0.37710
O16 -0.00005 -0.00102 0.00005
O17 -0.00002 -0.00040 0.00026
O18 0.00006 -0.00031 -0.00005
O19 0.00003 0.00011 -0.00002
O20 0.00022 0.00042 0.00028
Ca1 -0.00011 -0.00005 0.00042
Ca2 0.00013 -0.00004 0.00001
Ca3 0.00009 -0.00021 -0.00045
Ca4 -0.00005 0.00011 0.00018
Ga1 -0.00043 -0.00005 -0.00076
Ga2 -0.00013 0.00031 -0.00001
Br1 -0.00016 -0.00001 0.00047
Br2 0.00039 0.00021 -0.00048
Br3 -0.00011 -0.00005 -0.00091
Br4 -0.00001 0.00009 -0.00045
Br5 0.00029 -0.00041 0.00147
Br6 0.00009 0.00003 0.00011

O6 moved by 0.01500 0.00000 0.00001
O1 0.00055 -0.00029 -0.00084
O2 0.03081 -0.06051 -0.05352
O3 0.00644 -0.01838 -0.01134
O4 -0.01300 0.02294 -0.01469
O5 -0.00020 -0.00334 -0.00306
O6 -0.00703 0.00260 -0.00137
O7 -0.00036 -0.00838 -0.00393
O8 -0.00422 -0.00582 0.00541
O9 0.01294 -0.02266 0.01441
O10 -0.00675 0.01839 0.01188
O11 0.00465 0.00021 0.00017
O12 -0.03080 0.06030 0.05400
O13 0.00554 0.00482 -0.00572
O14 0.00013 0.00871 0.00443
O15 0.00042 0.00346 0.00265
O16 0.00082 -0.00184 0.00129
O17 -0.00010 -0.00030 0.00026
O18 0.00011 -0.00045 0.00008
O19 0.00011 0.00021 -0.00005
O20 0.00021 0.00041 0.00017
Ca1 -0.00010 0.00000 0.00034
Ca2 0.00010 -0.00002 0.00009
Ca3 0.00001 0.00003 -0.00024
Ca4 -0.00004 0.00004 0.00024
Ga1 -0.00043 -0.00016 -0.00048
Ga2 -0.00009 0.00012 -0.00033
Br1 -0.00017 0.00002 0.00085
Br2 0.00035 0.00019 -0.00047
Br3 -0.00020 0.00015 -0.00078
Br4 -0.00003 0.00004 -0.00052
Br5 0.00031 -0.00043 0.00111
Br6 0.00006 -0.00002 0.00004

O6 moved by -0.01500 0.00000 -0.00001
O1 -0.00025 0.00002 -0.00059
O2 0.03080 -0.06053 -0.05356
O3 0.00644 -0.01838 -0.01134
O4 -0.01299 0.02294 -0.01469
O5 -0.00025 -0.00335 -0.00311
O6 0.00738 0.00951 -0.00860
O7 -0.00009 -0.00834 -0.00397
O8 -0.00524 -0.00421 0.00505
O9 0.01294 -0.02265 0.01441
O10 -0.00674 0.01839 0.01188
O11 -0.00479 -0.00010 0.00049
O12 -0.03081 0.06039 0.05402
O13 0.00395 0.00479 -0.00494
O14 0.00003 0.00870 0.00440
O15 0.00043 0.00349 0.00274
O16 -0.00120 -0.01021 0.00778
O17 -0.00009 -0.00031 0.00025
O18 0.00011 -0.00046 0.00010
O19 0.00011 0.00021 -0.00006
O20 0.00021 0.00042 0.00017
Ca1 -0.00008 -0.00002 0.00036
Ca2 0.00013 0.00000 0.00009
Ca3 0.00001 0.00003 -0.00024
Ca4 -0.00004 0.00006 0.00026
Ga1 -0.00043 -0.00017 -0.00046
Ga2 -0.00010 0.00013 -0.00034
Br1 -0.00017 0.00001 0.00085
Br2 0.00043 0.00021 -0.00046
Br3 -0.00001 -0.00009 -0.00109
Br4 -0.00001 0.00001 -0.00049
Br5 0.00031 -0.00043 0.00111
Br6 0.00006 -0.00002 0.00003

O6 moved by -0.00489 0.01418 0.00000
O1 0.00005 0.00041 -0.00124
O2 0.03068 -0.06057 -0.05350
O3 0.00646 -0.01839 -0.01135
O4 -0.01294 0.02287 -0.01464
O5 -0.00024 -0.00389 -0.00354
O6 -0.00495 -0.69083 0.54089
O7 -0.00018 -0.00865 -0.00393
O8 -0.00524 -0.00454 0.00535
O9 0.01289 -0.02260 0.01437
O10 -0.00675 0.01839 0.01190
O11 -0.00163 -0.00004 0.00056
O12 -0.03066 0.06032 0.05395
O13 0.00398 0.00543 -0.00517
O14 0.00005 0.00951 0.00350
O15 0.00043 0.00393 0.00316
O16 0.00758 0.68634 -0.54108
O17 -0.00025 -0.00015 -0.00003
O18 0.00020 -0.00045 -0.00031
O19 0.00030 0.00035 -0.00005
O20 0.00017 0.00027 -0.00001
Ca1 -0.00018 0.00059 0.00117
Ca2 0.00006 -0.00035 0.00034
Ca3 -0.00001 0.00002 -0.00003
Ca4 0.00001 -0.00024 0.00026
Ga1 -0.00034 -0.00017 -0.00044
Ga2 -0.00014 0.00005 0.00023
Br1 -0.00017 0.00002 0.00069
Br2 0.00055 -0.00004 -0.00104
Br3 -0.00001 0.00160 0.00087
Br4 -0.00003 0.00129 -0.00167
Br5 0.00030 -0.00042 0.00099
Br6 0.00003 -0.00003 -0.00010

O6 moved by 0.00489 -0.01418 0.00000
O1 0.00029 -0.00065 -0.00020
O2 0.03092 -0.06047 -0.05357
O3 0.00641 -0.01838 -0.01133
O4 -0.01304 0.02301 -0.01474
O5 -0.00022 -0.00282 -0.00264
O6 -0.00209 0.65322 -0.49686
O7 -0.00027 -0.00809 -0.00397
O8 -0.00423 -0.00545 0.00513
O9 0.01299 -0.02272 0.01445
O10 -0.00675 0.01838 0.01187
O11 0.00140 0.00001 -0.00002
O12 -0.03094 0.06037 0.05406
O13 0.00555 0.00412 -0.00548
O14 0.00010 0.00792 0.00536
O15 0.00042 0.00304 0.00225
O16 -0.00057 -0.64850 0.49615
O17 0.00005 -0.00046 0.00055
O18 0.00002 -0.00046 0.00049
O19 -0.00008 0.00007 -0.00005
O20 0.00025 0.00055 0.00036
Ca1 0.00000 -0.00059 -0.00038
Ca2 0.00017 0.00033 -0.00017
Ca3 0.00002 0.00004 -0.00045
Ca4 -0.00009 0.00033 0.00024
Ga1 -0.00052 -0.00015 -0.00051
Ga2 -0.00005 0.00019 -0.00090
Br1 -0.00017 0.00001 0.00101
Br2 0.00024 0.00044 0.00012
Br3 -0.00020 -0.00157 -0.00272
Br4 -0.00001 -0.00125 0.00070
Br5 0.00032 -0.00044 0.00123
Br6 0.00009 -0.00002 0.00016

O6 moved by -0.00009 -0.00134 0.01494
O1 -0.00012 0.00018 -0.00054
O2 0.03085 -0.06053 -0.05350
O3 0.00642 -0.01840 -0.01135
O4 -0.01303 0.02299 -0.01474
O5 -0.00019 -0.00295 -0.00289
O6 0.00424 0.58955 -0.47415
O7 -0.00021 -0.00911 -0.00212
O8 -0.00463 -0.00445 0.00507
O9 0.01297 -0.02273 0.01442
O10 -0.00676 0.01842 0.01187
O11 -0.00007 0.00016 0.00112
O12 -0.03090 0.06028 0.05405
O13 0.00456 0.00452 -0.00508
O14 0.00009 0.00827 0.00606
O15 0.00034 0.00328 0.00264
O16 -0.00386 -0.58809 0.46666
O17 0.00003 -0.00045 0.00061
O18 0.00002 -0.00040 0.00050
O19 -0.00002 0.00010 0.00008
O20 0.00024 0.00050 0.00033
Ca1 0.00000 -0.00093 -0.00019
Ca2 0.00017 0.00013 -0.00019
Ca3 0.00002 0.00002 -0.00050
Ca4 -0.00009 0.00046 0.00024
Ga1 -0.00048 -0.00009 -0.00065
Ga2 -0.00005 0.00015 -0.00094
Br1 -0.00018 0.00002 0.00102
Br2 0.00025 0.00058 -0.00002
Br3 -0.00006 0.00029 0.00013
Br4 0.00002 -0.00128 0.00071
Br5 0.00031 -0.00045 0.00126
Br6 0.00009 -0.00001 0.00015

O6 moved by 0.00009 0.00134 -0.01494
O1 0.00042 -0.00049 -0.00084
O2 0.03075 -0.06052 -0.05357
O3 0.00645 -0.01837 -0.01132
O4 -0.01296 0.02289 -0.01464
O5 -0.00027 -0.00373 -0.00327
O6 -0.00427 -0.63347 0.49009
O7 -0.00023 -0.00765 -0.00565
O8 -0.00487 -0.00554 0.00542
O9 0.01291 -0.02259 0.01439
O10 -0.00674 0.01835 0.01189
O11 -0.00006 -0.00017 -0.00064
O12 -0.03071 0.06042 0.05396
O13 0.00492 0.00512 -0.00559
O14 0.00006 0.00910 0.00286
O15 0.00051 0.00368 0.00275
O16 0.00386 0.63225 -0.48356
O17 -0.00022 -0.00017 -0.00010
O18 0.00020 -0.00052 -0.00032
O19 0.00023 0.00031 -0.00020
O20 0.00018 0.00034 0.00001
Ca1 -0.00018 0.00093 0.00085
Ca2 0.00007 -0.00013 0.00036
Ca3 -0.00001 0.00004 0.00002
Ca4 0.00001 -0.00038 0.00026
Ga1 -0.00038 -0.00024 -0.00027
Ga2 -0.00014 0.00010 0.00027
Br1 -0.00017 0.00001 0.00068
Br2 0.00052 -0.00019 -0.00086
Br3 -0.00016 -0.00024 -0.00208
Br4 -0.00005 0.00131 -0.00170
Br5 0.00031 -0.00041 0.00096
Br6 0.00003 -0.00003 -0.00008

O7 moved by 0.01500 0.00000 0.00001
O1 0.00345 -0.00010 -0.00070
O2 0.03075 -0.06053 -0.05357
O3 0.00826 -0.01865 -0.00969
O4 -0.01309 0.02298 -0.01470
O5 -0.00017 -0.00337 -0.00306
O6 -0.00005 0.00056 -0.00060
O7 -0.00807 -0.02033 -0.01000
O8 -0.00474 -0.00500 0.00521
O9 0.01292 -0.02272 0.01441
O10 -0.00517 0.01992 0.01128
O11 -0.00047 -0.00002 0.00029
O12 -0.03079 0.06038 0.05406
O13 0.00474 0.00485 -0.00529
O14 0.00180 0.01938 0.00934
O15 0.00042 0.00350 0.00268
O16 -0.00002 -0.00049 0.00023
O17 -0.00009 -0.00031 0.00026
O18 0.00011 -0.00045 0.00009
O19 0.00011 0.00021 -0.00005
O20 0.00021 0.00041 0.00018
Ca1 -0.00009 0.00000 0.00035
Ca2 0.00012 -0.00001 0.00008
Ca3 0.00002 0.00001 -0.00031
Ca4 -0.00004 0.00004 0.00024
Ga1 -0.00043 -0.00017 -0.00049
Ga2 -0.00010 0.00013 -0.00033
Br1 -0.00018 0.00001 0.00087
Br2 0.00039 0.00020 -0.00046
Br3 -0.00011 0.00003 -0.00093
Br4 -0.00002 0.00004 -0.00051
Br5 0.00028 -0.00044 0.00117
Br6 0.00006 -0.00002 0.00005

O7 moved by -0.01500 0.00000 -0.00001
O1 -0.00316 -0.00019 -0.00080
O2 0.03085 -0.06052 -0.05351
O3 0.00469 -0.01813 -0.01296
O4 -0.01290 0.02290 -0.01468
O5 -0.00029 -0.00332 -0.00310
O6 0.00021 0.00056 -0.00062
O7 0.00752 -0.00880 -0.00437
O8 -0.00477 -0.00497 0.00528
O9 0.01296 -0.02260 0.01441
O10 -0.00844 0.01678 0.01259
O11 0.00034 0.00004 0.00018
O12 -0.03082 0.06031 0.05395
O13 0.00474 0.00477 -0.00536
O14 -0.00147 0.01050 0.00598
O15 0.00043 0.00346 0.00271
O16 -0.00017 -0.00049 0.00023
O17 -0.00010 -0.00030 0.00024
O18 0.00011 -0.00046 0.00008
O19 0.00011 0.00021 -0.00007
O20 0.00021 0.00041 0.00016
Ca1 -0.00009 0.00000 0.00036
Ca2 0.00012 -0.00001 0.00010
Ca3 0.00000 0.00003 -0.00016
Ca4 -0.00004 0.00005 0.00026
Ga1 -0.00043 -0.00015 -0.00045
Ga2 -0.00009 0.00011 -0.00031
Br1 -0.00017 0.00001 0.00081
Br2 0.00039 0.00020 -0.00047
Br3 -0.00011 0.00003 -0.00094
Br4 -0.00002 0.00003 -0.00052
Br5 0.00034 -0.00041 0.00105
Br6 0.00006 -0.00002 0.00001

O7 moved by -0.00489 0.01418 0.00000
O1 -0.00097 -0.00055 -0.00069
O2 0.03090 -0.06062 -0.05355
O3 0.00510 -0.01842 -0.01193
O4 -0.01301 0.02306 -0.01480
O5 -0.00034 -0.00285 -0.00286
O6 0.00011 0.00027 -0.00133
O7 0.00105 -0.82124 -0.41960
O8 -0.00492 -0.00508 0.00545
O9 0.01299 -0.02277 0.01443
O10 -0.00652 0.01807 0.01225
O11 0.00004 0.00055 -0.00011
O12 -0.03087 0.06056 0.05419
O13 0.00479 0.00494 -0.00537
O14 0.00080 0.82121 0.42178
O15 0.00044 0.00300 0.00251
O16 -0.00012 -0.00003 -0.00012
O17 0.00016 -0.00055 0.00024
O18 0.00004 -0.00024 -0.00019
O19 -0.00013 -0.00004 -0.00005
O20 0.00024 0.00049 0.00032
Ca1 -0.00013 -0.00007 0.00048
Ca2 0.00016 -0.00004 0.00007
Ca3 0.00033 -0.00053 -0.00033
Ca4 -0.00006 0.00013 0.00022
Ga1 -0.00036 -0.00005 -0.00122
Ga2 -0.00018 0.00034 0.00066
Br1 -0.00016 0.00006 0.00030
Br2 0.00039 0.00022 -0.00050
Br3 -0.00011 -0.00005 -0.00093
Br4 -0.00001 0.00008 -0.00047
Br5 0.00024 0.00008 0.00114
Br6 0.00013 0.00007 0.00010

O7 moved by 0.00489 -0.01418 0.00000
O1 0.00126 0.00024 -0.00071
O2 0.03069 -0.06042 -0.05352
O3 0.00781 -0.01837 -0.01075
O4 -0.01297 0.02282 -0.01457
O5 -0.00012 -0.00385 -0.00331
O6 0.00006 0.00083 0.00012
O7 0.00661 0.86791 0.45629
O8 -0.00459 -0.00489 0.00504
O9 0.01289 -0.02255 0.01438
O10 -0.00698 0.01874 0.01152
O11 -0.00017 -0.00054 0.00060
O12 -0.03073 0.06012 0.05382
O13 0.00469 0.00467 -0.00528
O14 -0.00875 -0.86724 -0.45749
O15 0.00041 0.00396 0.00289
O16 -0.00007 -0.00094 0.00058
O17 -0.00035 -0.00006 0.00025
O18 0.00017 -0.00067 0.00036
O19 0.00036 0.00045 -0.00008
O20 0.00017 0.00033 0.00001
Ca1 -0.00006 0.00007 0.00023
Ca2 0.00007 0.00002 0.00012
Ca3 -0.00032 0.00058 -0.00019
Ca4 -0.00002 -0.00004 0.00029
Ga1 -0.00050 -0.00028 0.00030
Ga2 -0.00001 -0.00009 -0.00130
Br1 -0.00018 -0.00003 0.00137
Br2 0.00039 0.00018 -0.00043
Br3 -0.00010 0.00012 -0.00094
Br4 -0.00003 -0.00001 -0.00055
Br5 0.00039 -0.00096 0.00107
Br6 0.00000 -0.00012 -0.00003

O7 moved by -0.00009 -0.00134 0.01494
O1 0.00024 -0.00009 0.00024
O2 0.03082 -0.06057 -0.05354
O3 0.00830 -0.01867 -0.01071
O4 -0.01302 0.02293 -0.01469
O5 -0.00025 -0.00321 -0.00301
O6 0.00010 0.00062 0.00116
O7 -0.00226 -0.38549 -0.21219
O8 -0.00489 -0.00505 0.00539
O9 0.01298 -0.02268 0.01445
O10 -0.00824 0.01820 0.01268
O11 -0.00007 0.00018 -0.00007
O12 -0.03081 0.06053 0.05415
O13 0.00481 0.00485 -0.00539
O14 0.00164 0.38657 0.20801
O15 0.00042 0.00339 0.00265
O16 -0.00010 -0.00040 -0.00012
O17 0.00005 -0.00046 0.00039
O18 0.00008 -0.00035 0.00005
O19 -0.00002 0.00011 0.00006
O20 0.00021 0.00044 0.00027
Ca1 -0.00010 -0.00004 0.00029
Ca2 0.00014 0.00000 -0.00005
Ca3 0.00002 -0.00027 -0.00076
Ca4 -0.00005 0.00006 0.00011
Ga1 -0.00039 -0.00032 -0.00107
Ga2 -0.00015 0.00029 -0.00001
Br1 -0.00015 0.00029 0.00094
Br2 0.00039 0.00021 -0.00045
Br3 -0.00011 -0.00001 -0.00090
Br4 -0.00001 0.00005 -0.00044
Br5 0.00031 -0.00110 0.00257
Br6 0.00011 0.00001 0.00006

O7 moved by 0.00009 0.00134 -0.01494
O1 0.00006 -0.00020 -0.00167
O2 0.03078 -0.06048 -0.05354
O3 0.00460 -0.01809 -0.01194
O4 -0.01297 0.02295 -0.01469
O5 -0.00021 -0.00348 -0.00315
O6 0.00006 0.00051 -0.00252
O7 0.00189 0.37751 0.19772
O8 -0.00462 -0.00493 0.00510
O9 0.01290 -0.02263 0.01436
O10 -0.00527 0.01856 0.01109
O11 -0.00005 -0.00020 0.00058
O12 -0.03079 0.06017 0.05386
O13 0.00467 0.00477 -0.00526
O14 -0.00157 -0.37784 -0.19260
O15 0.00043 0.00356 0.00274
O16 -0.00009 -0.00059 0.00058
O17 -0.00024 -0.00016 0.00012
O18 0.00013 -0.00056 0.00012
O19 0.00023 0.00030 -0.00016
O20 0.00021 0.00040 0.00008
Ca1 -0.00007 0.00003 0.00042
Ca2 0.00009 -0.00001 0.00023
Ca3 0.00000 0.00031 0.00031
Ca4 -0.00003 0.00003 0.00038
Ga1 -0.00047 -0.00001 0.00010
Ga2 -0.00004 -0.00004 -0.00063
Br1 -0.00019 -0.00026 0.00074
Br2 0.00039 0.00018 -0.00048
Br3 -0.00010 0.00007 -0.00097
Br4 -0.00003 0.00002 -0.00058
Br5 0.00032 0.00022 -0.00029
Br6 0.00001 -0.00005 0.00000

O8 moved by 0.01500 0.00000 0.00001
O1 0.00016 0.00064 0.00035
O2 0.03226 -0.06074 -0.05243
O3 0.00644 -0.01842 -0.01136
O4 -0.01300 0.02296 -0.01470
O5 -0.00020 -0.00275 -0.00291
O6 0.00057 0.00022 -0.00051
O7 -0.00021 -0.00854 -0.00409
O8 -0.34733 -0.36465 0.35948
O9 0.01295 -0.02268 0.01442
O10 -0.00676 0.01843 0.01189
O11 -0.00023 -0.00024 0.00013
O12 -0.03065 0.05972 0.05332
O13 0.34343 0.36545 -0.35982
O14 0.00009 0.00882 0.00440
O15 0.00041 0.00313 0.00227
O16 -0.00027 -0.00004 -0.00009
O17 -0.00015 -0.00023 0.00021
O18 0.00026 -0.00062 -0.00001
O19 0.00010 0.00025 -0.00001
O20 0.00030 0.00046 0.00028
Ca1 -0.00016 0.00022 0.00033
Ca2 0.00009 0.00027 0.00012
Ca3 0.00001 0.00006 -0.00034
Ca4 -0.00008 -0.00034 -0.00031
Ga1 -0.00043 -0.00025 -0.00053
Ga2 -0.00012 0.00010 -0.00028
Br1 -0.00018 0.00001 0.00088
Br2 0.00023 -0.00056 0.00026
Br3 0.00227 0.00018 -0.00113
Br4 -0.00017 -0.00043 -0.00108
Br5 0.00031 -0.00042 0.00115
Br6 0.00004 -0.00003 0.00016

O8 moved by -0.01500 0.00000 -0.00001
O1 0.00014 -0.00096 -0.00178
O2 0.02939 -0.06033 -0.05460
O3 0.00643 -0.01835 -0.01131
O4 -0.01298 0.02291 -0.01468
O5 -0.00026 -0.00394 -0.00327
O6 -0.00045 0.00093 -0.00069
O7 -0.00024 -0.00820 -0.00380
O8 0.34090 0.37474 -0.36864
O9 0.01293 -0.02264 0.01440
O10 -0.00673 0.01834 0.01187
O11 0.00010 0.00025 0.00036
O12 -0.03094 0.06093 0.05466
O13 -0.33699 -0.37583 0.36878
O14 0.00007 0.00861 0.00443
O15 0.00044 0.00383 0.00312
O16 0.00010 -0.00097 0.00055
O17 -0.00006 -0.00038 0.00030
O18 -0.00004 -0.00030 0.00019
O19 0.00012 0.00017 -0.00010
O20 0.00011 0.00036 0.00008
Ca1 -0.00002 -0.00021 0.00038
Ca2 0.00014 -0.00029 0.00005
Ca3 0.00000 0.00000 -0.00014
Ca4 0.00001 0.00042 0.00083
Ga1 -0.00044 -0.00009 -0.00042
Ga2 -0.00007 0.00014 -0.00039
Br1 -0.00017 0.00002 0.00082
Br2 0.00055 0.00090 -0.00114
Br3 -0.00255 -0.00013 -0.00080
Br4 0.00012 0.00051 0.00006
Br5 0.00032 -0.00044 0.00107
Br6 0.00008 -0.00002 -0.00009

O8 moved by -0.00489 0.01418 0.00000
O1 0.00032 0.00174 0.00069
O2 0.03001 -0.05933 -0.05389
O3 0.00644 -0.01839 -0.01135
O4 -0.01300 0.02296 -0.01469
O5 -0.00022 -0.00298 -0.00301
O6 -0.00088 0.00088 -0.00009
O7 -0.00024 -0.00842 -0.00396
O8 -0.23762 -0.27610 0.25728
O9 0.01295 -0.02267 0.01441
O10 -0.00675 0.01840 0.01188
O11 0.00015 0.00067 0.00175
O12 -0.03054 0.06011 0.05381
O13 0.24021 0.26861 -0.25969
O14 0.00013 0.00878 0.00438
O15 0.00039 0.00335 0.00238
O16 0.00019 -0.00071 0.00008
O17 -0.00015 -0.00021 0.00027
O18 0.00011 -0.00051 0.00004
O19 0.00009 0.00025 -0.00007
O20 0.00021 0.00034 0.00041
Ca1 -0.00012 0.00019 0.00039
Ca2 0.00009 -0.00013 0.00013
Ca3 0.00001 0.00007 -0.00029
Ca4 0.00016 -0.00010 -0.00013
Ga1 -0.00048 -0.00024 -0.00059
Ga2 -0.00008 0.00009 -0.00032
Br1 -0.00018 0.00002 0.00087
Br2 0.00055 0.00191 -0.00209
Br3 -0.00214 0.00010 -0.00053
Br4 0.00003 0.00179 0.00083
Br5 0.00032 -0.00043 0.00114
Br6 0.00007 -0.00004 0.00004

O8 moved by 0.00489 -0.01418 0.00000
O1 0.00001 -0.00199 -0.00205
O2 0.03166 -0.06176 -0.05312
O3 0.00644 -0.01838 -0.01133
O4 -0.01298 0.02292 -0.01469
O5 -0.00024 -0.00370 -0.00315
O6 0.00097 0.00026 -0.00110
O7 -0.00021 -0.00833 -0.00393
O8 0.23691 0.26155 -0.25241
O9 0.01293 -0.02264 0.01440
O10 -0.00674 0.01837 0.01188
O11 -0.00027 -0.00063 -0.00119
O12 -0.03106 0.06058 0.05418
O13 -0.23949 -0.25448 0.25458
O14 0.00003 0.00865 0.00445
O15 0.00046 0.00360 0.00300
O16 -0.00038 -0.00027 0.00037
O17 -0.00004 -0.00040 0.00024
O18 0.00011 -0.00041 0.00014
O19 0.00013 0.00017 -0.00004
O20 0.00021 0.00049 -0.00007
Ca1 -0.00007 -0.00019 0.00032
Ca2 0.00014 0.00012 0.00005
Ca3 0.00000 -0.00001 -0.00018
Ca4 -0.00024 0.00017 0.00062
Ga1 -0.00038 -0.00009 -0.00035
Ga2 -0.00011 0.00015 -0.00035
Br1 -0.00017 0.00001 0.00083
Br2 0.00024 -0.00147 0.00113
Br3 0.00192 -0.00003 -0.00134
Br4 -0.00009 -0.00180 -0.00192
Br5 0.00031 -0.00043 0.00108
Br6 0.00005 0.00000 0.00002

O8 moved by -0.00009 -0.00134 0.01494
O1 -0.00028 0.00175 0.00146
O2 0.03095 -0.06163 -0.05401
O3 0.00643 -0.01837 -0.01132
O4 -0.01298 0.02293 -0.01468
O5 -0.00009 -0.00409 -0.00298
O6 0.00033 0.00072 -0.00083
O7 -0.00026 -0.00816 -0.00377
O8 0.40742 0.44248 -0.43736
O9 0.01294 -0.02265 0.01440
O10 -0.00674 0.01837 0.01187
O11 0.00024 -0.00033 0.00083
O12 -0.03120 0.06086 0.05470
O13 -0.40836 -0.44449 0.42926
O14 0.00000 0.00857 0.00437
O15 0.00036 0.00394 0.00309
O16 -0.00013 -0.00067 0.00052
O17 -0.00005 -0.00041 0.00034
O18 -0.00004 -0.00033 0.00039
O19 0.00013 0.00020 0.00007
O20 0.00017 0.00045 0.00008
Ca1 0.00001 -0.00037 0.00030
Ca2 0.00014 -0.00011 0.00001
Ca3 0.00000 -0.00002 -0.00026
Ca4 -0.00004 0.00053 0.00001
Ga1 -0.00039 -0.00006 -0.00053
Ga2 -0.00011 0.00017 -0.00057
Br1 -0.00017 0.00003 0.00091
Br2 0.00031 -0.00129 0.00052
Br3 0.00098 -0.00010 0.00086
Br4 0.00004 0.00256 0.00131
Br5 0.00031 -0.00044 0.00113
Br6 0.00009 0.00000 -0.00002

O8 moved by 0.00009 0.00134 -0.01494
O1 0.00056 -0.00188 -0.00269
O2 0.03066 -0.05942 -0.05307
O3 0.00644 -0.01840 -0.01135
O4 -0.01300 0.02295 -0.01470
O5 -0.00036 -0.00259 -0.00319
O6 -0.00016 0.00039 -0.00040
O7 -0.00019 -0.00859 -0.00412
O8 -0.38889 -0.42358 0.43545
O9 0.01294 -0.02267 0.01441
O10 -0.00675 0.01841 0.01190
O11 -0.00035 0.00025 -0.00031
O12 -0.03040 0.05983 0.05331
O13 0.38983 0.42515 -0.42768
O14 0.00016 0.00887 0.00446
O15 0.00049 0.00301 0.00230
O16 -0.00006 -0.00032 -0.00006
O17 -0.00015 -0.00020 0.00017
O18 0.00026 -0.00060 -0.00021
O19 0.00009 0.00023 -0.00017
O20 0.00025 0.00037 0.00028
Ca1 -0.00019 0.00038 0.00041
Ca2 0.00008 0.00010 0.00017
Ca3 0.00002 0.00009 -0.00022
Ca4 -0.00003 -0.00046 0.00046
Ga1 -0.00047 -0.00027 -0.00042
Ga2 -0.00008 0.00008 -0.00010
Br1 -0.00018 0.00000 0.00080
Br2 0.00047 0.00171 -0.00144
Br3 -0.00124 0.00018 -0.00272
Br4 -0.00007 -0.00252 -0.00236
Br5 0.00031 -0.00042 0.00109
Br6 0.00003 -0.00005 0.00008

O9 moved by 0.01500 0.00000 0.00001
O1 0.00015 -0.00080 -0.00088
O2 0.03078 -0.06060 -0.05350
O3 0.00644 -0.01849 -0.01134
O4 0.20693 -0.36671 0.22665
O5 0.00534 -0.00336 -0.00265
O6 0.00008 0.00050 -0.00058
O7 -0.00025 -0.00832 -0.00390
O8 -0.00475 -0.00498 0.00524
O9 -0.21566 0.36702 -0.22745
O10 -0.00679 0.01862 0.01196
O11 -0.00019 0.00032 0.00057
O12 -0.03078 0.06041 0.05411
O13 0.00473 0.00479 -0.00531
O14 0.00013 0.00861 0.00435
O15 0.00276 0.00333 0.00286
O16 -0.00010 -0.00045 0.00018
O17 -0.00005 -0.00034 0.00019
O18 0.00004 -0.00044 0.00004
O19 0.00013 0.00025 -0.00003
O20 0.00021 0.00039 0.00013
Ca1 -0.00011 0.00000 0.00034
Ca2 0.00011 -0.00001 0.00011
Ca3 0.00014 0.00017 -0.00041
Ca4 -0.00003 0.00005 0.00026
Ga1 -0.00043 -0.00021 -0.00033
Ga2 0.00013 0.00027 -0.00025
Br1 0.00048 0.00015 0.00027
Br2 0.00038 0.00019 -0.00045
Br3 -0.00010 0.00005 -0.00094
Br4 -0.00002 0.00003 -0.00052
Br5 0.00016 -0.00039 0.00133
Br6 0.00012 -0.00002 0.00006

O9 moved by -0.01500 0.00000 -0.00001
O1 0.00015 0.00050 -0.00052
O2 0.03082 -0.06045 -0.05356
O3 0.00643 -0.01827 -0.01134
O4 -0.23785 0.39965 -0.24807
O5 -0.00574 -0.00326 -0.00364
O6 0.00009 0.00062 -0.00064
O7 -0.00020 -0.00842 -0.00399
O8 -0.00476 -0.00500 0.00525
O9 0.24646 -0.39950 0.24843
O10 -0.00670 0.01815 0.01180
O11 0.00006 -0.00032 -0.00006
O12 -0.03083 0.06028 0.05389
O13 0.00475 0.00482 -0.00535
O14 0.00003 0.00882 0.00448
O15 -0.00194 0.00365 0.00248
O16 -0.00009 -0.00054 0.00028
O17 -0.00015 -0.00027 0.00032
O18 0.00017 -0.00047 0.00013
O19 0.00009 0.00017 -0.00008
O20 0.00021 0.00044 0.00021
Ca1 -0.00007 0.00000 0.00037
Ca2 0.00012 -0.00001 0.00007
Ca3 -0.00013 -0.00012 -0.00006
Ca4 -0.00005 0.00004 0.00024
Ga1 -0.00043 -0.00011 -0.00061
Ga2 -0.00034 -0.00002 -0.00041
Br1 -0.00085 -0.00012 0.00146
Br2 0.00039 0.00020 -0.00047
Br3 -0.00011 0.00002 -0.00093
Br4 -0.00001 0.00004 -0.00050
Br5 0.00046 -0.00049 0.00088
Br6 0.00000 -0.00003 0.00000

O9 moved by -0.00489 0.01418 0.00000
O1 0.00037 0.00129 -0.00038
O2 0.03070 -0.06021 -0.05395
O3 0.00661 -0.01781 -0.01171
O4 -0.42973 0.74430 -0.45458
O5 -0.00166 -0.00269 -0.00370
O6 0.00008 0.00064 -0.00068
O7 -0.00028 -0.00851 -0.00399
O8 -0.00477 -0.00501 0.00525
O9 0.43181 -0.74826 0.45325
O10 -0.00675 0.01816 0.01185
O11 -0.00051 0.00018 0.00087
O12 -0.03075 0.06025 0.05390
O13 0.00475 0.00482 -0.00534
O14 0.00009 0.00905 0.00444
O15 0.00043 0.00343 0.00246
O16 -0.00009 -0.00058 0.00031
O17 -0.00012 -0.00034 0.00033
O18 0.00016 -0.00040 -0.00001
O19 0.00000 0.00005 -0.00008
O20 0.00031 0.00059 0.00051
Ca1 -0.00005 -0.00006 0.00041
Ca2 0.00014 0.00001 0.00009
Ca3 -0.00025 -0.00048 0.00008
Ca4 -0.00008 0.00007 0.00024
Ga1 -0.00040 0.00029 -0.00099
Ga2 -0.00048 0.00014 -0.00008
Br1 -0.00047 0.00002 0.00026
Br2 0.00040 0.00022 -0.00049
Br3 -0.00011 0.00000 -0.00093
Br4 -0.00001 0.00004 -0.00050
Br5 0.00074 0.00082 0.00328
Br6 -0.00004 0.00004 -0.00006

O9 moved by 0.00489 -0.01418 0.00000
O1 -0.00008 -0.00164 -0.00099
O2 0.03091 -0.06084 -0.05313
O3 0.00627 -0.01895 -0.01097
O4 0.44205 -0.75499 0.47457
O5 0.00114 -0.00401 -0.00247
O6 0.00009 0.00048 -0.00054
O7 -0.00017 -0.00822 -0.00390
O8 -0.00473 -0.00496 0.00523
O9 -0.44420 0.75957 -0.47371
O10 -0.00674 0.01860 0.01191
O11 0.00041 -0.00018 -0.00045
O12 -0.03085 0.06045 0.05412
O13 0.00473 0.00479 -0.00532
O14 0.00007 0.00840 0.00439
O15 0.00042 0.00351 0.00293
O16 -0.00010 -0.00041 0.00015
O17 -0.00007 -0.00027 0.00017
O18 0.00005 -0.00051 0.00018
O19 0.00023 0.00037 -0.00004
O20 0.00010 0.00023 -0.00019
Ca1 -0.00013 0.00006 0.00031
Ca2 0.00009 -0.00003 0.00009
Ca3 0.00026 0.00054 -0.00056
Ca4 0.00001 0.00002 0.00027
Ga1 -0.00047 -0.00062 0.00007
Ga2 0.00029 0.00010 -0.00057
Br1 0.00011 0.00001 0.00138
Br2 0.00038 0.00018 -0.00044
Br3 -0.00010 0.00007 -0.00094
Br4 -0.00003 0.00003 -0.00053
Br5 -0.00011 -0.00168 -0.00109
Br6 0.00016 -0.00008 0.00012

O9 moved by -0.00009 -0.00134 0.01494
O1 0.00027 0.00016 -0.00051
O2 0.03106 -0.06115 -0.05221
O3 0.00641 -0.01874 -0.01123
O4 0.26393 -0.45310 0.27392
O5 -0.00037 -0.00355 -0.00263
O6 0.00008 0.00051 -0.00060
O7 -0.00022 -0.00833 -0.00390
O8 -0.00474 -0.00497 0.00524
O9 -0.26383 0.45158 -0.28092
O10 -0.00675 0.01838 0.01194
O11 -0.00052 0.00168 0.00157
O12 -0.03081 0.06038 0.05367
O13 0.00474 0.00482 -0.00533
O14 0.00006 0.00861 0.00445
O15 0.00021 0.00324 0.00305
O16 -0.00010 -0.00047 0.00019
O17 -0.00007 -0.00034 0.00021
O18 0.00009 -0.00045 0.00016
O19 0.00013 0.00024 -0.00004
O20 0.00023 0.00043 0.00030
Ca1 -0.00010 -0.00001 0.00026
Ca2 0.00011 -0.00002 0.00004
Ca3 0.00014 0.00015 -0.00036
Ca4 -0.00004 0.00006 0.00019
Ga1 -0.00033 -0.00005 -0.00033
Ga2 0.00007 0.00008 -0.00037
Br1 -0.00069 -0.00008 0.00199
Br2 0.00039 0.00020 -0.00044
Br3 -0.00011 0.00004 -0.00092
Br4 -0.00002 0.00004 -0.00051
Br5 0.00065 0.00077 0.00311
Br6 0.00011 -0.00004 0.00008

O9 moved by 0.00009 0.00134 -0.01494
O1 0.00004 -0.00044 -0.00092
O2 0.03053 -0.05986 -0.05493
O3 0.00646 -0.01802 -0.01145
O4 -0.27593 0.47637 -0.30333
O5 -0.00009 -0.00313 -0.00349
O6 0.00008 0.00061 -0.00063
O7 -0.00023 -0.00841 -0.00399
O8 -0.00477 -0.00500 0.00525
O9 0.27565 -0.47426 0.30973
O10 -0.00675 0.01839 0.01182
O11 0.00040 -0.00178 -0.00111
O12 -0.03079 0.06031 0.05433
O13 0.00474 0.00480 -0.00533
O14 0.00009 0.00883 0.00439
O15 0.00067 0.00370 0.00231
O16 -0.00009 -0.00053 0.00028
O17 -0.00012 -0.00028 0.00029
O18 0.00013 -0.00046 0.00002
O19 0.00008 0.00017 -0.00007
O20 0.00019 0.00041 0.00007
Ca1 -0.00008 0.00000 0.00045
Ca2 0.00013 0.00001 0.00013
Ca3 -0.00013 -0.00012 -0.00010
Ca4 -0.00004 0.00003 0.00030
Ga1 -0.00053 -0.00024 -0.00064
Ga2 -0.00026 0.00018 -0.00026
Br1 0.00032 0.00011 -0.00031
Br2 0.00039 0.00020 -0.00049
Br3 -0.00011 0.00002 -0.00095
Br4 -0.00001 0.00004 -0.00051
Br5 0.00000 -0.00159 -0.00078
Br6 0.00001 0.00000 -0.00002

O10 moved by 0.01500 0.00000 0.00001
O1 0.00019 -0.00037 -0.00075
O2 0.03080 -0.06053 -0.05353
O3 0.10897 -0.27974 -0.18610
O4 -0.01297 0.02292 -0.01463
O5 -0.00015 -0.00312 -0.00291
O6 0.00008 0.00056 -0.00063
O7 0.00146 -0.00754 -0.00539
O8 -0.00477 -0.00500 0.00525
O9 0.01289 -0.02268 0.01440
O10 -0.11492 0.27991 0.18898
O11 -0.00017 0.00009 0.00025
O12 -0.03080 0.06035 0.05400
O13 0.00476 0.00482 -0.00535
O14 0.00143 0.00923 0.00499
O15 0.00039 0.00354 0.00272
O16 -0.00010 -0.00050 0.00023
O17 -0.00003 -0.00041 0.00028
O18 0.00008 -0.00055 0.00000
O19 0.00008 0.00019 -0.00005
O20 0.00010 0.00063 0.00010
Ca1 0.00002 0.00001 0.00066
Ca2 0.00011 0.00008 0.00022
Ca3 0.00034 -0.00135 -0.00108
Ca4 -0.00004 -0.00004 0.00037
Ga1 -0.00034 -0.00027 -0.00079
Ga2 -0.00009 0.00031 -0.00022
Br1 -0.00002 -0.00025 0.00068
Br2 0.00042 0.00020 -0.00060
Br3 -0.00011 0.00004 -0.00099
Br4 -0.00002 0.00002 -0.00057
Br5 0.00252 -0.00055 0.00114
Br6 -0.00007 0.00003 -0.00061

O10 moved by -0.01500 0.00000 -0.00001
O1 0.00011 0.00006 -0.00066
O2 0.03080 -0.06052 -0.05354
O3 -0.08789 0.24275 0.16328
O4 -0.01301 0.02296 -0.01475
O5 -0.00030 -0.00358 -0.00326
O6 0.00008 0.00056 -0.00060
O7 -0.00181 -0.00916 -0.00257
O8 -0.00474 -0.00497 0.00524
O9 0.01298 -0.02263 0.01441
O10 0.09323 -0.24291 -0.16506
O11 0.00005 -0.00010 0.00025
O12 -0.03080 0.06034 0.05401
O13 0.00472 0.00479 -0.00530
O14 -0.00127 0.00823 0.00382
O15 0.00046 0.00342 0.00267
O16 -0.00009 -0.00049 0.00024
O17 -0.00017 -0.00020 0.00021
O18 0.00014 -0.00037 0.00017
O19 0.00015 0.00023 -0.00007
O20 0.00031 0.00019 0.00022
Ca1 -0.00020 -0.00001 0.00006
Ca2 0.00012 -0.00010 -0.00004
Ca3 -0.00032 0.00142 0.00065
Ca4 -0.00003 0.00013 0.00014
Ga1 -0.00054 -0.00007 -0.00011
Ga2 -0.00009 -0.00006 -0.00044
Br1 -0.00032 0.00028 0.00102
Br2 0.00036 0.00020 -0.00033
Br3 -0.00011 0.00002 -0.00088
Br4 -0.00002 0.00005 -0.00046
Br5 -0.00193 -0.00037 0.00113
Br6 0.00019 -0.00007 0.00067

O10 moved by -0.00489 0.01418 0.00000
O1 0.00005 0.00098 -0.00133
O2 0.03081 -0.06051 -0.05355
O3 -0.28824 0.77027 0.52039
O4 -0.01315 0.02325 -0.01489
O5 0.00004 -0.00230 -0.00224
O6 0.00008 0.00056 -0.00058
O7 0.00074 -0.00848 -0.00363
O8 -0.00471 -0.00495 0.00523
O9 0.01318 -0.02279 0.01439
O10 0.28597 -0.77571 -0.52078
O11 -0.00007 -0.00004 -0.00021
O12 -0.03080 0.06034 0.05401
O13 0.00469 0.00477 -0.00531
O14 -0.00082 0.00859 0.00425
O15 0.00037 0.00316 0.00246
O16 -0.00009 -0.00049 0.00023
O17 -0.00024 -0.00011 0.00020
O18 0.00022 -0.00013 0.00026
O19 0.00032 0.00036 -0.00038
O20 0.00040 0.00000 0.00025
Ca1 -0.00037 -0.00002 -0.00027
Ca2 0.00012 -0.00024 -0.00012
Ca3 0.00048 0.00212 0.00032
Ca4 -0.00006 0.00025 0.00008
Ga1 -0.00010 0.00017 0.00061
Ga2 -0.00021 -0.00042 -0.00045
Br1 -0.00053 0.00042 0.00123
Br2 0.00032 0.00019 -0.00018
Br3 -0.00011 0.00000 -0.00084
Br4 -0.00002 0.00008 -0.00042
Br5 0.00105 0.00091 -0.00043
Br6 0.00071 -0.00021 0.00180

O10 moved by 0.00489 -0.01418 0.00000
O1 0.00025 -0.00126 -0.00008
O2 0.03079 -0.06053 -0.05353
O3 0.27929 -0.74932 -0.49001
O4 -0.01283 0.02262 -0.01449
O5 -0.00051 -0.00441 -0.00394
O6 0.00008 0.00056 -0.00065
O7 -0.00116 -0.00830 -0.00426
O8 -0.00480 -0.00502 0.00526
O9 0.01270 -0.02252 0.01443
O10 -0.27774 0.75472 0.49189
O11 -0.00005 0.00008 0.00066
O12 -0.03080 0.06035 0.05400
O13 0.00480 0.00484 -0.00535
O14 0.00097 0.00888 0.00460
O15 0.00048 0.00379 0.00292
O16 -0.00009 -0.00051 0.00023
O17 0.00003 -0.00048 0.00029
O18 -0.00001 -0.00076 -0.00007
O19 -0.00009 0.00007 0.00025
O20 0.00001 0.00079 0.00007
Ca1 0.00020 0.00002 0.00101
Ca2 0.00011 0.00023 0.00032
Ca3 -0.00034 -0.00205 -0.00101
Ca4 -0.00001 -0.00017 0.00045
Ga1 -0.00078 -0.00052 -0.00145
Ga2 0.00003 0.00065 -0.00022
Br1 0.00018 -0.00037 0.00047
Br2 0.00046 0.00020 -0.00077
Br3 -0.00010 0.00006 -0.00104
Br4 -0.00002 -0.00001 -0.00061
Br5 -0.00045 -0.00176 0.00252
Br6 -0.00059 0.00016 -0.00178

O10 moved by -0.00009 -0.00134 0.01494
O1 0.00024 -0.00154 0.00132
O2 0.03081 -0.06053 -0.05355
O3 -0.15022 0.39875 0.26146
O4 -0.01305 0.02307 -0.01475
O5 -0.00002 -0.00256 -0.00261
O6 0.00008 0.00058 -0.00062
O7 -0.00104 -0.00822 -0.00312
O8 -0.00474 -0.00498 0.00523
O9 0.01299 -0.02265 0.01447
O10 0.14988 -0.39874 -0.26801
O11 -0.00003 -0.00053 0.00102
O12 -0.03080 0.06034 0.05400
O13 0.00472 0.00479 -0.00538
O14 -0.00008 0.00811 0.00450
O15 0.00038 0.00332 0.00262
O16 -0.00009 -0.00050 0.00023
O17 -0.00021 -0.00018 0.00020
O18 0.00015 -0.00037 0.00014
O19 0.00023 0.00038 -0.00028
O20 0.00030 0.00016 0.00003
Ca1 -0.00020 0.00002 0.00022
Ca2 0.00010 -0.00010 0.00011
Ca3 -0.00014 0.00233 0.00071
Ca4 -0.00004 0.00010 0.00034
Ga1 -0.00025 -0.00019 0.00029
Ga2 -0.00012 -0.00019 -0.00056
Br1 -0.00044 0.00041 0.00117
Br2 0.00036 0.00019 -0.00039
Br3 -0.00011 0.00002 -0.00095
Br4 -0.00002 0.00006 -0.00052
Br5 0.00101 -0.00099 0.00199
Br6 0.00038 -0.00033 0.00084

O10 moved by 0.00009 0.00134 -0.01494
O1 0.00006 0.00134 -0.00287
O2 0.03079 -0.06052 -0.05352
O3 0.15764 -0.41936 -0.28687
O4 -0.01293 0.02280 -0.01463
O5 -0.00044 -0.00416 -0.00356
O6 0.00008 0.00054 -0.00060
O7 0.00057 -0.00850 -0.00477
O8 -0.00476 -0.00499 0.00526
O9 0.01288 -0.02266 0.01434
O10 -0.15784 0.41926 0.29479
O11 -0.00009 0.00054 -0.00055
O12 -0.03080 0.06035 0.05400
O13 0.00476 0.00482 -0.00528
O14 0.00025 0.00931 0.00432
O15 0.00048 0.00365 0.00277
O16 -0.00010 -0.00049 0.00023
O17 0.00001 -0.00044 0.00033
O18 0.00006 -0.00057 0.00005
O19 -0.00002 0.00004 0.00019
O20 0.00011 0.00069 0.00033
Ca1 0.00003 -0.00003 0.00050
Ca2 0.00013 0.00010 0.00006
Ca3 0.00008 -0.00225 -0.00115
Ca4 -0.00004 -0.00003 0.00016
Ga1 -0.00062 -0.00015 -0.00130
Ga2 -0.00007 0.00046 -0.00013
Br1 0.00010 -0.00039 0.00054
Br2 0.00042 0.00020 -0.00054
Br3 -0.00011 0.00004 -0.00092
Br4 -0.00002 0.00001 -0.00050
Br5 -0.00036 0.00011 0.00030
Br6 -0.00029 0.00027 -0.00084

O11 moved by 0.01500 0.00000 0.00001
O1 0.00197 -0.02103 0.01412
O2 0.03079 -0.06056 -0.05349
O3 0.00647 -0.01836 -0.01128
O4 -0.01291 0.02295 -0.01433
O5 -0.00011 -0.00314 -0.00299
O6 0.00481 0.00052 -0.00067
O7 -0.00063 -0.00839 -0.00396
O8 -0.00492 -0.00483 0.00555
O9 0.01282 -0.02319 0.01389
O10 -0.00685 0.01834 0.01190
O11 -0.00694 0.02109 -0.01494
O12 -0.03076 0.06017 0.05403
O13 0.00478 0.00476 -0.00541
O14 0.00034 0.00872 0.00445
O15 0.00074 0.00382 0.00280
O16 0.00013 -0.00054 0.00022
O17 -0.00010 -0.00031 0.00026
O18 0.00011 -0.00045 0.00009
O19 0.00011 0.00021 -0.00005
O20 0.00021 0.00041 0.00018
Ca1 -0.00009 0.00000 0.00034
Ca2 0.00012 -0.00001 0.00008
Ca3 0.00001 0.00002 -0.00026
Ca4 -0.00004 0.00005 0.00024
Ga1 -0.00043 -0.00016 -0.00048
Ga2 -0.00010 0.00012 -0.00033
Br1 -0.00017 0.00002 0.00085
Br2 0.00041 0.00020 -0.00047
Br3 -0.00011 0.00004 -0.00093
Br4 -0.00003 0.00003 -0.00050
Br5 0.00031 -0.00043 0.00112
Br6 0.00006 -0.00002 0.00004

O11 moved by -0.01500 0.00000 -0.00001
O1 -0.00288 0.03211 -0.02367
O2 0.03081 -0.06048 -0.05358
O3 0.00640 -0.01840 -0.01139
O4 -0.01308 0.02294 -0.01504
O5 -0.00035 -0.00355 -0.00317
O6 -0.00463 0.00047 -0.00072
O7 0.00018 -0.00834 -0.00393
O8 -0.00459 -0.00515 0.00493
O9 0.01307 -0.02213 0.01491
O10 -0.00664 0.01843 0.01186
O11 0.00797 -0.03236 0.02368
O12 -0.03084 0.06051 0.05397
O13 0.00471 0.00487 -0.00523
O14 -0.00018 0.00871 0.00438
O15 0.00013 0.00316 0.00259
O16 -0.00032 -0.00047 0.00027
O17 -0.00010 -0.00031 0.00025
O18 0.00011 -0.00046 0.00008
O19 0.00011 0.00021 -0.00006
O20 0.00021 0.00042 0.00016
Ca1 -0.00009 0.00000 0.00038
Ca2 0.00012 0.00000 0.00009
Ca3 0.00000 0.00004 -0.00021
Ca4 -0.00004 0.00004 0.00026
Ga1 -0.00043 -0.00017 -0.00045
Ga2 -0.00009 0.00012 -0.00033
Br1 -0.00017 0.00001 0.00085
Br2 0.00037 0.00020 -0.00045
Br3 -0.00010 0.00002 -0.00094
Br4 -0.00001 0.00004 -0.00052
Br5 0.00031 -0.00043 0.00110
Br6 0.00006 -0.00002 0.00002

O11 moved by -0.00489 0.01418 0.00000
O1 -0.02831 0.70002 -0.49241
O2 0.03076 -0.06032 -0.05360
O3 0.00644 -0.01814 -0.01123
O4 -0.01341 0.02465 -0.01371
O5 -0.00022 -0.00332 -0.00300
O6 -0.00126 0.00058 -0.00048
O7 -0.00013 -0.00783 -0.00371
O8 -0.00491 -0.00447 0.00490
O9 0.01327 -0.02217 0.01627
O10 -0.00663 0.01838 0.01135
O11 0.02955 -0.70702 0.49026
O12 -0.03101 0.06220 0.05307
O13 0.00528 0.00580 -0.00465
O14 -0.00005 0.00843 0.00395
O15 0.00065 0.00354 0.00261
O16 -0.00018 -0.00008 -0.00031
O17 -0.00012 -0.00030 0.00027
O18 0.00013 -0.00056 0.00014
O19 0.00012 0.00023 -0.00009
O20 0.00024 0.00051 0.00012
Ca1 -0.00009 -0.00006 0.00056
Ca2 0.00011 0.00015 0.00005
Ca3 -0.00013 0.00014 -0.00004
Ca4 -0.00005 -0.00007 0.00039
Ga1 -0.00044 -0.00023 -0.00037
Ga2 -0.00008 0.00014 -0.00052
Br1 -0.00016 -0.00001 0.00093
Br2 0.00042 0.00031 -0.00017
Br3 -0.00010 -0.00003 -0.00104
Br4 -0.00002 0.00000 -0.00048
Br5 0.00032 -0.00038 0.00106
Br6 0.00000 -0.00004 -0.00002

O11 moved by 0.00489 -0.01418 0.00000
O1 0.02380 -0.74640 0.53865
O2 0.03083 -0.06070 -0.05348
O3 0.00643 -0.01864 -0.01145
O4 -0.01256 0.02124 -0.01566
O5 -0.00023 -0.00336 -0.00316
O6 0.00152 0.00055 -0.00078
O7 -0.00033 -0.00891 -0.00417
O8 -0.00456 -0.00551 0.00555
O9 0.01259 -0.02308 0.01260
O10 -0.00688 0.01841 0.01239
O11 -0.02491 0.75304 -0.53742
O12 -0.03060 0.05856 0.05491
O13 0.00415 0.00376 -0.00598
O14 0.00021 0.00900 0.00489
O15 0.00020 0.00341 0.00277
O16 -0.00004 -0.00095 0.00081
O17 -0.00007 -0.00031 0.00024
O18 0.00008 -0.00035 0.00004
O19 0.00010 0.00019 -0.00002
O20 0.00017 0.00032 0.00022
Ca1 -0.00009 0.00005 0.00015
Ca2 0.00012 -0.00018 0.00012
Ca3 0.00015 -0.00008 -0.00044
Ca4 -0.00003 0.00016 0.00011
Ga1 -0.00042 -0.00010 -0.00057
Ga2 -0.00011 0.00011 -0.00015
Br1 -0.00019 0.00004 0.00078
Br2 0.00036 0.00009 -0.00075
Br3 -0.00011 0.00009 -0.00082
Br4 -0.00001 0.00008 -0.00053
Br5 0.00030 -0.00048 0.00116
Br6 0.00012 0.00000 0.00008

O11 moved by -0.00009 -0.00134 0.01494
O1 0.02208 -0.62519 0.43849
O2 0.03081 -0.06052 -0.05361
O3 0.00642 -0.01845 -0.01170
O4 -0.01343 0.02349 -0.01404
O5 -0.00019 -0.00321 -0.00303
O6 -0.00012 0.00081 0.00029
O7 -0.00016 -0.00877 -0.00433
O8 -0.00485 -0.00356 0.00595
O9 0.01325 -0.02190 0.01569
O10 -0.00675 0.01792 0.01267
O11 -0.02223 0.62328 -0.44373
O12 -0.03070 0.05909 0.05485
O13 0.00500 0.00500 -0.00533
O14 0.00008 0.00901 0.00491
O15 0.00059 0.00357 0.00278
O16 -0.00014 -0.00020 0.00037
O17 -0.00007 -0.00032 0.00020
O18 0.00009 -0.00038 0.00000
O19 0.00010 0.00018 -0.00008
O20 0.00019 0.00036 0.00017
Ca1 -0.00010 0.00003 0.00022
Ca2 0.00012 -0.00010 0.00018
Ca3 0.00012 -0.00008 -0.00035
Ca4 -0.00003 0.00010 0.00021
Ga1 -0.00042 -0.00011 -0.00051
Ga2 -0.00011 0.00013 -0.00009
Br1 -0.00019 0.00003 0.00072
Br2 0.00036 0.00013 -0.00054
Br3 -0.00010 0.00007 -0.00091
Br4 -0.00002 0.00006 -0.00057
Br5 0.00031 -0.00046 0.00113
Br6 0.00010 0.00000 0.00006

O11 moved by 0.00009 0.00134 -0.01494
O1 -0.02014 0.58330 -0.42722
O2 0.03079 -0.06054 -0.05347
O3 0.00645 -0.01831 -0.01098
O4 -0.01259 0.02248 -0.01523
O5 -0.00027 -0.00349 -0.00313
O6 0.00029 0.00031 -0.00149
O7 -0.00028 -0.00795 -0.00357
O8 -0.00467 -0.00648 0.00451
O9 0.01267 -0.02346 0.01317
O10 -0.00674 0.01883 0.01109
O11 0.02045 -0.58172 0.43145
O12 -0.03091 0.06164 0.05315
O13 0.00450 0.00462 -0.00534
O14 0.00008 0.00841 0.00393
O15 0.00026 0.00339 0.00261
O16 -0.00004 -0.00077 0.00006
O17 -0.00013 -0.00029 0.00031
O18 0.00013 -0.00054 0.00019
O19 0.00012 0.00024 -0.00003
O20 0.00023 0.00047 0.00017
Ca1 -0.00008 -0.00004 0.00049
Ca2 0.00011 0.00009 -0.00001
Ca3 -0.00011 0.00014 -0.00012
Ca4 -0.00005 -0.00002 0.00029
Ga1 -0.00044 -0.00022 -0.00044
Ga2 -0.00008 0.00012 -0.00058
Br1 -0.00016 0.00000 0.00099
Br2 0.00041 0.00027 -0.00037
Br3 -0.00011 -0.00001 -0.00095
Br4 -0.00002 0.00001 -0.00045
Br5 0.00032 -0.00040 0.00109
Br6 0.00002 -0.00004 0.00001

O12 moved by 0.01500 0.00000 0.00001
O1 0.00004 -0.00017 -0.00068
O2 0.17887 -0.33518 -0.30538
O3 0.00643 -0.01838 -0.01134
O4 -0.01299 0.02296 -0.01478
O5 0.00001 -0.00306 -0.00317
O6 0.00009 0.00071 -0.00069
O7 -0.00021 -0.00844 -0.00396
O8 -0.00460 -0.00464 0.00485
O9 0.01296 -0.02259 0.01441
O10 -0.00675 0.01838 0.01188
O11 -0.00002 -0.00021 0.00034
O12 -0.18170 0.33379 0.30502
O13 0.00583 0.00550 -0.00458
O14 0.00006 0.00879 0.00442
O15 0.00031 0.00299 0.00293
O16 -0.00001 -0.00038 0.00036
O17 -0.00010 -0.00035 0.00034
O18 0.00017 -0.00051 0.00016
O19 0.00009 0.00017 -0.00006
O20 0.00029 0.00051 0.00014
Ca1 -0.00012 -0.00013 0.00023
Ca2 0.00004 0.00020 -0.00022
Ca3 0.00000 0.00003 -0.00028
Ca4 -0.00005 -0.00008 0.00030
Ga1 -0.00045 -0.00014 -0.00046
Ga2 -0.00007 0.00014 -0.00044
Br1 -0.00018 0.00001 0.00090
Br2 0.00037 0.00040 -0.00023
Br3 -0.00012 0.00027 -0.00123
Br4 0.00143 -0.00012 0.00009
Br5 0.00032 -0.00043 0.00113
Br6 0.00005 -0.00002 0.00011

O12 moved by -0.01500 0.00000 -0.00001
O1 0.00026 -0.00012 -0.00073
O2 -0.10945 0.21822 0.20207
O3 0.00644 -0.01838 -0.01134
O4 -0.01299 0.02292 -0.01460
O5 -0.00048 -0.00363 -0.00298
O6 0.00007 0.00041 -0.00053
O7 -0.00024 -0.00830 -0.00393
O8 -0.00488 -0.00529 0.00560
O9 0.01291 -0.02272 0.01441
O10 -0.00675 0.01839 0.01188
O11 -0.00011 0.00020 0.00016
O12 0.11225 -0.21727 -0.20073
O13 0.00370 0.00414 -0.00603
O14 0.00010 0.00864 0.00442
O15 0.00057 0.00396 0.00246
O16 -0.00020 -0.00062 0.00010
O17 -0.00010 -0.00026 0.00016
O18 0.00004 -0.00041 0.00002
O19 0.00013 0.00025 -0.00005
O20 0.00013 0.00032 0.00020
Ca1 -0.00006 0.00013 0.00047
Ca2 0.00020 -0.00021 0.00039
Ca3 0.00001 0.00003 -0.00019
Ca4 -0.00004 0.00016 0.00020
Ga1 -0.00041 -0.00019 -0.00048
Ga2 -0.00012 0.00010 -0.00022
Br1 -0.00017 0.00002 0.00080
Br2 0.00040 0.00002 -0.00067
Br3 -0.00009 -0.00021 -0.00064
Br4 -0.00152 0.00019 -0.00117
Br5 0.00031 -0.00043 0.00109
Br6 0.00007 -0.00003 -0.00004

O12 moved by -0.00489 0.01418 0.00000
O1 0.00008 0.00047 -0.00108
O2 -0.28799 0.55433 0.51810
O3 0.00644 -0.01838 -0.01133
O4 -0.01298 0.02289 -0.01445
O5 -0.00025 -0.00363 -0.00314
O6 0.00004 0.00047 -0.00065
O7 -0.00020 -0.00811 -0.00374
O8 -0.00537 -0.00552 0.00581
O9 0.01299 -0.02275 0.01444
O10 -0.00674 0.01838 0.01187
O11 -0.00023 0.00177 -0.00080
O12 0.28886 -0.55854 -0.51688
O13 0.00498 0.00567 -0.00576
O14 0.00008 0.00857 0.00435
O15 0.00026 0.00382 0.00282
O16 0.00004 -0.00050 0.00027
O17 -0.00008 -0.00024 0.00018
O18 0.00002 -0.00043 -0.00013
O19 0.00017 0.00032 -0.00003
O20 0.00010 0.00025 0.00026
Ca1 -0.00003 0.00027 0.00048
Ca2 0.00006 -0.00037 0.00076
Ca3 0.00001 0.00005 -0.00017
Ca4 -0.00001 0.00014 0.00013
Ga1 -0.00041 -0.00020 -0.00054
Ga2 -0.00009 0.00006 -0.00014
Br1 -0.00017 0.00002 0.00078
Br2 0.00032 0.00064 -0.00001
Br3 -0.00009 0.00070 -0.00124
Br4 -0.00018 0.00038 -0.00109
Br5 0.00031 -0.00043 0.00109
Br6 0.00007 -0.00004 -0.00006

O12 moved by 0.00489 -0.01418 0.00000
O1 0.00023 -0.00078 -0.00031
O2 0.32863 -0.64145 -0.57558
O3 0.00643 -0.01839 -0.01134
O4 -0.01299 0.02298 -0.01492
O5 -0.00020 -0.00307 -0.00304
O6 0.00013 0.00064 -0.00057
O7 -0.00025 -0.00862 -0.00414
O8 -0.00413 -0.00445 0.00467
O9 0.01288 -0.02255 0.01438
O10 -0.00675 0.01839 0.01189
O11 0.00012 -0.00189 0.00137
O12 -0.32944 0.64543 0.57513
O13 0.00447 0.00394 -0.00487
O14 0.00007 0.00885 0.00449
O15 0.00058 0.00314 0.00258
O16 -0.00024 -0.00048 0.00019
O17 -0.00011 -0.00037 0.00033
O18 0.00019 -0.00049 0.00032
O19 0.00005 0.00010 -0.00007
O20 0.00032 0.00058 0.00009
Ca1 -0.00015 -0.00028 0.00022
Ca2 0.00017 0.00037 -0.00055
Ca3 0.00000 0.00001 -0.00031
Ca4 -0.00007 -0.00007 0.00036
Ga1 -0.00045 -0.00013 -0.00040
Ga2 -0.00010 0.00019 -0.00053
Br1 -0.00017 0.00001 0.00093
Br2 0.00045 -0.00024 -0.00090
Br3 -0.00013 -0.00057 -0.00064
Br4 0.00010 -0.00032 0.00007
Br5 0.00032 -0.00043 0.00113
Br6 0.00005 -0.00001 0.00013

O12 moved by -0.00009 -0.00134 0.01494
O1 0.00026 -0.00093 -0.00042
O2 -0.20506 0.39658 0.35800
O3 0.00644 -0.01839 -0.01134
O4 -0.01304 0.02297 -0.01465
O5 -0.00040 -0.00332 -0.00276
O6 0.00008 0.00051 -0.00057
O7 -0.00017 -0.00818 -0.00380
O8 -0.00537 -0.00537 0.00586
O9 0.01304 -0.02273 0.01406
O10 -0.00675 0.01839 0.01188
O11 -0.00002 -0.00115 0.00112
O12 0.20436 -0.39412 -0.36147
O13 0.00490 0.00530 -0.00596
O14 0.00004 0.00864 0.00436
O15 0.00082 0.00355 0.00272
O16 -0.00016 -0.00052 0.00020
O17 -0.00007 -0.00029 0.00025
O18 0.00004 -0.00042 -0.00004
O19 0.00014 0.00027 -0.00005
O20 0.00008 0.00029 0.00031
Ca1 -0.00002 0.00025 0.00049
Ca2 0.00009 -0.00041 0.00022
Ca3 0.00002 0.00003 -0.00025
Ca4 -0.00001 0.00017 0.00022
Ga1 -0.00043 -0.00020 -0.00057
Ga2 -0.00008 0.00009 -0.00023
Br1 -0.00018 0.00002 0.00079
Br2 0.00035 0.00073 -0.00011
Br3 -0.00013 -0.00147 0.00032
Br4 0.00085 0.00025 0.00045
Br5 0.00031 -0.00044 0.00112
Br6 0.00008 -0.00003 -0.00004

O12 moved by 0.00009 0.00134 -0.01494
O1 0.00005 0.00058 -0.00097
O2 0.25349 -0.49058 -0.45741
O3 0.00644 -0.01838 -0.01133
O4 -0.01295 0.02292 -0.01474
O5 -0.00007 -0.00335 -0.00339
O6 0.00009 0.00062 -0.00066
O7 -0.00028 -0.00857 -0.00409
O8 -0.00414 -0.00460 0.00463
O9 0.01284 -0.02258 0.01474
O10 -0.00674 0.01838 0.01188
O11 -0.00011 0.00110 -0.00060
O12 -0.25281 0.48785 0.46185
O13 0.00458 0.00430 -0.00469
O14 0.00012 0.00880 0.00448
O15 0.00006 0.00339 0.00267
O16 -0.00003 -0.00047 0.00027
O17 -0.00012 -0.00032 0.00026
O18 0.00018 -0.00049 0.00024
O19 0.00008 0.00014 -0.00006
O20 0.00034 0.00055 0.00003
Ca1 -0.00016 -0.00027 0.00022
Ca2 0.00014 0.00040 -0.00008
Ca3 0.00000 0.00002 -0.00023
Ca4 -0.00007 -0.00008 0.00028
Ga1 -0.00043 -0.00012 -0.00037
Ga2 -0.00011 0.00016 -0.00045
Br1 -0.00017 0.00001 0.00091
Br2 0.00043 -0.00033 -0.00081
Br3 -0.00008 0.00156 -0.00223
Br4 -0.00091 -0.00019 -0.00147
Br5 0.00032 -0.00042 0.00110
Br6 0.00004 -0.00001 0.00010

O13 moved by 0.01500 0.00000 0.00001
O1 0.00018 -0.00003 -0.00114
O2 0.03370 -0.05957 -0.05386
O3 0.00643 -0.01835 -0.01131
O4 -0.01299 0.02292 -0.01468
O5 -0.00039 -0.00433 -0.00292
O6 0.00086 0.00003 -0.00083
O7 -0.00023 -0.00832 -0.00387
O8 0.33696 0.37609 -0.36951
O9 0.01293 -0.02265 0.01441
O10 -0.00673 0.01834 0.01185
O11 -0.00003 0.00062 0.00056
O12 -0.02975 0.06095 0.05422
O13 -0.34344 -0.37742 0.36842
O14 0.00018 0.00865 0.00424
O15 0.00049 0.00378 0.00329
O16 -0.00005 -0.00106 0.00057
O17 -0.00003 -0.00039 0.00027
O18 -0.00003 -0.00031 0.00018
O19 0.00015 0.00022 0.00000
O20 0.00012 0.00041 0.00001
Ca1 0.00000 -0.00019 0.00036
Ca2 0.00017 -0.00027 0.00004
Ca3 0.00000 0.00000 -0.00015
Ca4 -0.00020 0.00044 0.00071
Ga1 -0.00038 -0.00008 -0.00042
Ga2 -0.00011 0.00012 -0.00040
Br1 -0.00017 0.00002 0.00083
Br2 0.00044 0.00098 -0.00121
Br3 0.00150 -0.00039 -0.00031
Br4 0.00002 0.00030 -0.00027
Br5 0.00032 -0.00044 0.00108
Br6 0.00008 -0.00002 -0.00007

O13 moved by -0.01500 0.00000 -0.00001
O1 0.00012 -0.00028 -0.00028
O2 0.02790 -0.06155 -0.05319
O3 0.00645 -0.01842 -0.01136
O4 -0.01300 0.02296 -0.01470
O5 -0.00008 -0.00236 -0.00327
O6 -0.00073 0.00113 -0.00038
O7 -0.00022 -0.00842 -0.00402
O8 -0.34346 -0.36608 0.36031
O9 0.01295 -0.02267 0.01441
O10 -0.00677 0.01843 0.01191
O11 -0.00010 -0.00060 -0.00006
O12 -0.03188 0.05967 0.05377
O13 0.35005 0.36719 -0.35942
O14 -0.00003 0.00878 0.00460
O15 0.00036 0.00318 0.00209
O16 -0.00014 0.00007 -0.00011
O17 -0.00017 -0.00022 0.00024
O18 0.00025 -0.00061 0.00000
O19 0.00007 0.00019 -0.00012
O20 0.00030 0.00042 0.00034
Ca1 -0.00018 0.00019 0.00035
Ca2 0.00006 0.00025 0.00013
Ca3 0.00001 0.00006 -0.00033
Ca4 0.00013 -0.00036 -0.00019
Ga1 -0.00049 -0.00025 -0.00053
Ga2 -0.00008 0.00013 -0.00027
Br1 -0.00018 0.00001 0.00087
Br2 0.00034 -0.00061 0.00031
Br3 -0.00178 0.00045 -0.00157
Br4 -0.00005 -0.00022 -0.00074
Br5 0.00031 -0.00042 0.00114
Br6 0.00004 -0.00002 0.00014

O13 moved by -0.00489 0.01418 0.00000
O1 0.00105 0.00081 0.00001
O2 0.03017 -0.06055 -0.05394
O3 0.00644 -0.01837 -0.01133
O4 -0.01298 0.02292 -0.01469
O5 -0.00048 -0.00244 -0.00428
O6 -0.00020 0.00144 -0.00075
O7 -0.00018 -0.00824 -0.00392
O8 0.23906 0.25416 -0.25443
O9 0.01293 -0.02265 0.01442
O10 -0.00674 0.01837 0.01188
O11 -0.00013 0.00080 0.00041
O12 -0.03051 0.06121 0.05449
O13 -0.23854 -0.26184 0.25457
O14 -0.00012 0.00862 0.00461
O15 0.00028 0.00418 0.00186
O16 -0.00054 0.00018 0.00005
O17 -0.00003 -0.00041 0.00025
O18 -0.00003 -0.00035 0.00025
O19 0.00011 0.00015 -0.00010
O20 0.00019 0.00048 -0.00001
Ca1 -0.00004 -0.00031 0.00033
Ca2 0.00016 0.00000 0.00010
Ca3 0.00000 -0.00002 -0.00018
Ca4 -0.00010 0.00024 0.00061
Ga1 -0.00042 -0.00010 -0.00035
Ga2 -0.00010 0.00020 -0.00039
Br1 -0.00017 0.00001 0.00083
Br2 0.00034 0.00074 -0.00085
Br3 0.00039 0.00004 -0.00152
Br4 -0.00018 0.00121 0.00112
Br5 0.00031 -0.00043 0.00108
Br6 0.00007 -0.00001 -0.00001

O13 moved by 0.00489 -0.01418 0.00000
O1 -0.00069 -0.00105 -0.00134
O2 0.03150 -0.06048 -0.05310
O3 0.00644 -0.01840 -0.01135
O4 -0.01300 0.02296 -0.01469
O5 0.00003 -0.00426 -0.00183
O6 0.00029 -0.00024 -0.00046
O7 -0.00026 -0.00850 -0.00398
O8 -0.23981 -0.26865 0.25936
O9 0.01295 -0.02266 0.01440
O10 -0.00675 0.01840 0.01189
O11 -0.00001 -0.00081 0.00007
O12 -0.03109 0.05946 0.05349
O13 0.23921 0.27593 -0.25978
O14 0.00028 0.00881 0.00424
O15 0.00057 0.00273 0.00356
O16 0.00033 -0.00112 0.00038
O17 -0.00017 -0.00020 0.00026
O18 0.00025 -0.00057 -0.00008
O19 0.00011 0.00026 -0.00002
O20 0.00023 0.00035 0.00035
Ca1 -0.00015 0.00032 0.00038
Ca2 0.00008 -0.00001 0.00008
Ca3 0.00001 0.00008 -0.00029
Ca4 0.00002 -0.00016 -0.00011
Ga1 -0.00045 -0.00023 -0.00058
Ga2 -0.00009 0.00004 -0.00027
Br1 -0.00018 0.00002 0.00087
Br2 0.00043 -0.00036 -0.00006
Br3 -0.00062 0.00003 -0.00033
Br4 0.00013 -0.00119 -0.00219
Br5 0.00031 -0.00043 0.00114
Br6 0.00005 -0.00004 0.00007

O13 moved by -0.00009 -0.00134 0.01494
O1 0.00104 0.00162 0.00048
O2 0.03057 -0.06029 -0.05283
O3 0.00643 -0.01841 -0.01136
O4 -0.01301 0.02297 -0.01470
O5 0.00005 -0.00475 -0.00091
O6 -0.00031 0.00052 -0.00033
O7 -0.00019 -0.00842 -0.00402
O8 -0.38927 -0.42544 0.42762
O9 0.01296 -0.02266 0.01441
O10 -0.00677 0.01840 0.01183
O11 -0.00014 0.00057 0.00029
O12 -0.03014 0.06002 0.05329
O13 0.38904 0.42592 -0.43403
O14 -0.00014 0.00876 0.00464
O15 0.00067 0.00267 0.00305
O16 0.00004 -0.00052 0.00006
O17 -0.00018 -0.00020 0.00028
O18 0.00025 -0.00061 0.00010
O19 0.00010 0.00025 0.00001
O20 0.00027 0.00039 0.00044
Ca1 -0.00017 0.00024 0.00034
Ca2 0.00007 0.00021 0.00009
Ca3 0.00002 0.00007 -0.00043
Ca4 -0.00011 -0.00055 -0.00016
Ga1 -0.00046 -0.00026 -0.00070
Ga2 -0.00010 0.00010 -0.00039
Br1 -0.00018 0.00002 0.00093
Br2 0.00039 -0.00081 0.00039
Br3 -0.00078 0.00012 0.00015
Br4 -0.00029 0.00051 0.00018
Br5 0.00031 -0.00043 0.00119
Br6 0.00005 -0.00003 0.00017

O13 moved by 0.00009 0.00134 -0.01494
O1 -0.00072 -0.00185 -0.00185
O2 0.03104 -0.06074 -0.05424
O3 0.00644 -0.01836 -0.01132
O4 -0.01298 0.02291 -0.01468
O5 -0.00050 -0.00201 -0.00516
O6 0.00048 0.00058 -0.00089
O7 -0.00026 -0.00832 -0.00387
O8 0.40762 0.44428 -0.42932
O9 0.01292 -0.02265 0.01441
O10 -0.00672 0.01837 0.01193
O11 0.00002 -0.00058 0.00022
O12 -0.03145 0.06067 0.05471
O13 -0.40748 -0.44514 0.43547
O14 0.00028 0.00868 0.00421
O15 0.00019 0.00423 0.00235
O16 -0.00023 -0.00047 0.00040
O17 -0.00002 -0.00041 0.00022
O18 -0.00004 -0.00031 0.00008
O19 0.00013 0.00017 -0.00012
O20 0.00015 0.00043 -0.00010
Ca1 -0.00001 -0.00025 0.00037
Ca2 0.00016 -0.00023 0.00008
Ca3 0.00000 -0.00001 -0.00005
Ca4 0.00004 0.00064 0.00061
Ga1 -0.00041 -0.00007 -0.00024
Ga2 -0.00009 0.00014 -0.00028
Br1 -0.00017 0.00001 0.00077
Br2 0.00039 0.00118 -0.00130
Br3 0.00055 -0.00004 -0.00202
Br4 0.00028 -0.00042 -0.00124
Br5 0.00032 -0.00044 0.00103
Br6 0.00007 -0.00002 -0.00011

O14 moved by 0.01500 0.00000 0.00001
O1 0.00078 -0.00021 -0.00067
O2 0.03092 -0.06041 -0.05337
O3 0.00708 -0.01854 -0.01165
O4 -0.01301 0.02296 -0.01468
O5 -0.00021 -0.00347 -0.00309
O6 0.00013 0.00055 -0.00060
O7 0.00130 -0.00886 -0.00489
O8 -0.00475 -0.00493 0.00517
O9 0.01299 -0.02263 0.01440
O10 -0.00541 0.01790 0.01173
O11 0.00020 -0.00004 0.00023
O12 -0.03083 0.06034 0.05396
O13 0.00485 0.00463 -0.00556
O14 -0.00462 0.01015 0.00592
O15 0.00048 0.00338 0.00265
O16 -0.00017 -0.00051 0.00024
O17 -0.00010 -0.00031 0.00025
O18 0.00011 -0.00046 0.00007
O19 0.00010 0.00020 -0.00006
O20 0.00021 0.00042 0.00016
Ca1 -0.00009 0.00000 0.00037
Ca2 0.00012 -0.00001 0.00010
Ca3 0.00000 0.00004 -0.00016
Ca4 -0.00004 0.00004 0.00027
Ga1 -0.00045 -0.00016 -0.00047
Ga2 -0.00010 0.00013 -0.00031
Br1 -0.00015 0.00000 0.00083
Br2 0.00039 0.00020 -0.00047
Br3 -0.00011 0.00003 -0.00094
Br4 -0.00002 0.00003 -0.00052
Br5 0.00035 -0.00043 0.00115
Br6 0.00006 -0.00002 0.00003

O14 moved by -0.01500 0.00000 -0.00001
O1 -0.00048 -0.00003 -0.00075
O2 0.03068 -0.06064 -0.05371
O3 0.00576 -0.01822 -0.01102
O4 -0.01298 0.02293 -0.01470
O5 -0.00024 -0.00323 -0.00308
O6 0.00003 0.00057 -0.00063
O7 -0.00198 -0.02037 -0.00950
O8 -0.00477 -0.00505 0.00532
O9 0.01289 -0.02268 0.01442
O10 -0.00811 0.01886 0.01213
O11 -0.00033 0.00006 0.00024
O12 -0.03078 0.06035 0.05405
O13 0.00464 0.00498 -0.00511
O14 0.00507 0.01969 0.00936
O15 0.00037 0.00357 0.00274
O16 -0.00002 -0.00048 0.00022
O17 -0.00010 -0.00031 0.00026
O18 0.00011 -0.00045 0.00010
O19 0.00012 0.00021 -0.00006
O20 0.00020 0.00040 0.00018
Ca1 -0.00009 0.00000 0.00034
Ca2 0.00012 -0.00001 0.00008
Ca3 0.00002 0.00001 -0.00031
Ca4 -0.00004 0.00005 0.00023
Ga1 -0.00041 -0.00016 -0.00048
Ga2 -0.00009 0.00012 -0.00034
Br1 -0.00020 0.00003 0.00086
Br2 0.00039 0.00020 -0.00046
Br3 -0.00011 0.00003 -0.00093
Br4 -0.00002 0.00004 -0.00051
Br5 0.00027 -0.00042 0.00107
Br6 0.00007 -0.00002 0.00004

O14 moved by -0.00489 0.01418 0.00000
O1 -0.00009 0.00040 -0.00091
O2 0.03074 -0.06018 -0.05330
O3 0.00645 -0.01816 -0.01088
O4 -0.01292 0.02280 -0.01459
O5 -0.00035 -0.00376 -0.00336
O6 0.00007 0.00136 -0.00093
O7 0.00733 0.86715 0.45703
O8 -0.00466 -0.00490 0.00514
O9 0.01282 -0.02238 0.01434
O10 -0.00671 0.01856 0.01137
O11 -0.00015 -0.00026 0.00050
O12 -0.03072 0.06023 0.05393
O13 0.00465 0.00474 -0.00522
O14 -0.00675 -0.86950 -0.45599
O15 0.00039 0.00400 0.00295
O16 -0.00007 -0.00067 0.00029
O17 -0.00043 0.00000 0.00024
O18 0.00018 -0.00070 0.00041
O19 0.00044 0.00051 -0.00006
O20 0.00017 0.00030 -0.00001
Ca1 -0.00005 0.00008 0.00022
Ca2 0.00006 0.00002 0.00010
Ca3 -0.00032 0.00065 -0.00012
Ca4 -0.00001 -0.00004 0.00029
Ga1 -0.00054 -0.00022 0.00053
Ga2 0.00003 -0.00007 -0.00155
Br1 -0.00020 0.00018 0.00185
Br2 0.00039 0.00018 -0.00042
Br3 -0.00010 0.00013 -0.00094
Br4 -0.00003 -0.00001 -0.00056
Br5 0.00039 -0.00028 -0.00021
Br6 -0.00001 -0.00011 -0.00004

O14 moved by 0.00489 -0.01418 0.00000
O1 0.00038 -0.00069 -0.00048
O2 0.03085 -0.06086 -0.05378
O3 0.00643 -0.01860 -0.01177
O4 -0.01306 0.02308 -0.01479
O5 -0.00009 -0.00295 -0.00281
O6 0.00009 -0.00024 -0.00027
O7 0.00027 -0.82044 -0.42037
O8 -0.00485 -0.00507 0.00535
O9 0.01305 -0.02295 0.01448
O10 -0.00677 0.01821 0.01237
O11 0.00001 0.00028 -0.00002
O12 -0.03088 0.06045 0.05407
O13 0.00484 0.00487 -0.00543
O14 -0.00116 0.82351 0.42035
O15 0.00046 0.00295 0.00243
O16 -0.00011 -0.00029 0.00014
O17 0.00024 -0.00061 0.00027
O18 0.00004 -0.00021 -0.00023
O19 -0.00022 -0.00009 -0.00006
O20 0.00025 0.00052 0.00034
Ca1 -0.00013 -0.00008 0.00049
Ca2 0.00017 -0.00004 0.00007
Ca3 0.00032 -0.00059 -0.00038
Ca4 -0.00007 0.00013 0.00021
Ga1 -0.00033 -0.00011 -0.00145
Ga2 -0.00022 0.00032 0.00089
Br1 -0.00015 -0.00016 -0.00017
Br2 0.00039 0.00022 -0.00051
Br3 -0.00011 -0.00006 -0.00093
Br4 0.00000 0.00008 -0.00047
Br5 0.00023 -0.00057 0.00241
Br6 0.00013 0.00006 0.00011

O14 moved by -0.00009 -0.00134 0.01494
O1 0.00021 -0.00020 -0.00090
O2 0.03087 -0.06022 -0.05322
O3 0.00595 -0.01810 -0.01079
O4 -0.01295 0.02290 -0.01465
O5 -0.00023 -0.00352 -0.00313
O6 0.00009 -0.00045 0.00087
O7 0.00092 0.37896 0.19314
O8 -0.00478 -0.00504 0.00521
O9 0.01288 -0.02268 0.01444
O10 -0.00621 0.01840 0.01203
O11 -0.00003 -0.00047 0.00068
O12 -0.03081 0.06028 0.05395
O13 0.00457 0.00495 -0.00511
O14 -0.00103 -0.37690 -0.19772
O15 0.00044 0.00360 0.00279
O16 -0.00009 -0.00105 0.00081
O17 -0.00019 -0.00025 0.00030
O18 0.00014 -0.00061 0.00016
O19 0.00018 0.00030 0.00000
O20 0.00023 0.00049 0.00016
Ca1 -0.00006 0.00002 0.00035
Ca2 0.00010 0.00003 0.00011
Ca3 -0.00011 0.00036 0.00014
Ca4 -0.00003 -0.00002 0.00026
Ga1 -0.00043 -0.00022 -0.00026
Ga2 -0.00006 0.00012 -0.00076
Br1 -0.00017 0.00005 0.00125
Br2 0.00039 0.00019 -0.00048
Br3 -0.00011 0.00007 -0.00096
Br4 -0.00002 0.00001 -0.00054
Br5 0.00033 -0.00096 0.00200
Br6 0.00002 -0.00006 -0.00008

O14 moved by 0.00009 0.00134 -0.01494
O1 0.00009 -0.00009 -0.00051
O2 0.03072 -0.06085 -0.05388
O3 0.00688 -0.01865 -0.01189
O4 -0.01304 0.02298 -0.01473
O5 -0.00022 -0.00317 -0.00303
O6 0.00007 0.00165 -0.00221
O7 -0.00129 -0.38698 -0.20761
O8 -0.00473 -0.00493 0.00528
O9 0.01300 -0.02263 0.01437
O10 -0.00727 0.01836 0.01174
O11 -0.00009 0.00046 -0.00018
O12 -0.03080 0.06041 0.05406
O13 0.00492 0.00466 -0.00556
O14 0.00115 0.38554 0.21311
O15 0.00041 0.00335 0.00259
O16 -0.00010 0.00008 -0.00038
O17 0.00000 -0.00038 0.00021
O18 0.00008 -0.00031 0.00001
O19 0.00003 0.00011 -0.00010
O20 0.00019 0.00035 0.00020
Ca1 -0.00012 -0.00003 0.00036
Ca2 0.00013 -0.00005 0.00006
Ca3 0.00012 -0.00031 -0.00059
Ca4 -0.00005 0.00010 0.00023
Ga1 -0.00043 -0.00011 -0.00071
Ga2 -0.00013 0.00013 0.00011
Br1 -0.00017 -0.00002 0.00044
Br2 0.00038 0.00021 -0.00045
Br3 -0.00011 -0.00001 -0.00090
Br4 -0.00001 0.00006 -0.00048
Br5 0.00029 0.00008 0.00030
Br6 0.00010 0.00002 0.00014

O15 moved by 0.01500 0.00000 0.00001
O1 0.00011 -0.00011 -0.00075
O2 0.03224 -0.05911 -0.05444
O3 0.00642 -0.01832 -0.01128
O4 -0.01180 0.02293 -0.01550
O5 0.00265 0.02914 0.02190
O6 0.00008 0.00056 -0.00069
O7 -0.00023 -0.00835 -0.00395
O8 -0.00477 -0.00503 0.00517
O9 0.01530 -0.02183 0.01434
O10 -0.00678 0.01832 0.01183
O11 0.00024 0.00033 0.00045
O12 -0.03094 0.06013 0.05436
O13 0.00480 0.00467 -0.00510
O14 0.00013 0.00869 0.00444
O15 -0.00767 -0.03108 -0.02107
O16 -0.00008 -0.00062 0.00022
O17 -0.00009 -0.00032 0.00025
O18 0.00010 -0.00044 0.00008
O19 0.00010 0.00020 -0.00005
O20 0.00021 0.00041 0.00018
Ca1 -0.00009 0.00000 0.00036
Ca2 0.00012 -0.00001 0.00008
Ca3 0.00001 0.00001 -0.00025
Ca4 -0.00004 0.00005 0.00024
Ga1 -0.00043 -0.00015 -0.00050
Ga2 -0.00009 0.00014 -0.00030
Br1 -0.00016 0.00000 0.00082
Br2 0.00039 0.00020 -0.00047
Br3 -0.00011 0.00003 -0.00093
Br4 -0.00001 0.00004 -0.00051
Br5 0.00030 -0.00044 0.00114
Br6 0.00006 -0.00002 0.00004

O15 moved by -0.01500 0.00000 -0.00001
O1 0.00019 -0.00018 -0.00067
O2 0.02944 -0.06187 -0.05270
O3 0.00645 -0.01844 -0.01140
O4 -0.01424 0.02292 -0.01384
O5 -0.00488 -0.04679 -0.03655
O6 0.00008 0.00055 -0.00052
O7 -0.00022 -0.00838 -0.00394
O8 -0.00473 -0.00494 0.00531
O9 0.01059 -0.02346 0.01463
O10 -0.00672 0.01846 0.01194
O11 -0.00038 -0.00036 0.00005
O12 -0.03067 0.06056 0.05365
O13 0.00468 0.00494 -0.00555
O14 0.00003 0.00874 0.00440
O15 0.01023 0.04891 0.03483
O16 -0.00011 -0.00036 0.00023
O17 -0.00011 -0.00029 0.00026
O18 0.00011 -0.00047 0.00010
O19 0.00012 0.00022 -0.00006
O20 0.00021 0.00041 0.00015
Ca1 -0.00009 0.00000 0.00035
Ca2 0.00011 -0.00001 0.00009
Ca3 0.00000 0.00006 -0.00021
Ca4 -0.00004 0.00004 0.00026
Ga1 -0.00043 -0.00018 -0.00042
Ga2 -0.00010 0.00010 -0.00038
Br1 -0.00018 0.00004 0.00088
Br2 0.00039 0.00020 -0.00046
Br3 -0.00011 0.00004 -0.00094
Br4 -0.00003 0.00003 -0.00051
Br5 0.00033 -0.00042 0.00107
Br6 0.00006 -0.00003 0.00002

O15 moved by -0.00489 0.01418 0.00000
O1 0.00015 -0.00021 -0.00077
O2 0.03122 -0.06072 -0.05346
O3 0.00627 -0.01802 -0.01097
O4 -0.01240 0.02328 -0.01527
O5 0.03974 0.67649 0.53069
O6 0.00007 0.00099 -0.00073
O7 -0.00020 -0.00885 -0.00407
O8 -0.00508 -0.00520 0.00569
O9 0.01203 -0.02300 0.01423
O10 -0.00668 0.01811 0.01171
O11 0.00015 0.00006 0.00029
O12 -0.03122 0.06061 0.05398
O13 0.00501 0.00569 -0.00607
O14 -0.00003 0.00922 0.00458
O15 -0.03917 -0.67775 -0.53096
O16 -0.00020 -0.00022 0.00102
O17 -0.00001 -0.00040 0.00026
O18 0.00009 -0.00032 0.00002
O19 0.00002 0.00010 0.00002
O20 0.00023 0.00041 0.00036
Ca1 -0.00011 -0.00001 0.00035
Ca2 0.00012 -0.00005 -0.00003
Ca3 0.00011 -0.00023 -0.00050
Ca4 -0.00005 0.00008 0.00006
Ga1 -0.00045 -0.00001 -0.00088
Ga2 -0.00013 0.00024 0.00002
Br1 -0.00013 -0.00009 0.00084
Br2 0.00039 0.00018 -0.00046
Br3 -0.00011 -0.00004 -0.00088
Br4 -0.00001 0.00013 -0.00051
Br5 0.00032 -0.00048 0.00140
Br6 0.00010 0.00003 0.00014

O15 moved by 0.00489 -0.01418 0.00000
O1 0.00016 -0.00009 -0.00063
O2 0.03038 -0.06034 -0.05362
O3 0.00660 -0.01874 -0.01171
O4 -0.01356 0.02258 -0.01411
O5 -0.03047 -0.64677 -0.49340
O6 0.00010 0.00011 -0.00048
O7 -0.00025 -0.00789 -0.00383
O8 -0.00443 -0.00476 0.00480
O9 0.01386 -0.02228 0.01459
O10 -0.00681 0.01866 0.01204
O11 -0.00028 -0.00006 0.00021
O12 -0.03040 0.06010 0.05404
O13 0.00448 0.00395 -0.00460
O14 0.00019 0.00822 0.00426
O15 0.03027 0.64821 0.49296
O16 0.00001 -0.00077 -0.00059
O17 -0.00018 -0.00021 0.00025
O18 0.00013 -0.00059 0.00017
O19 0.00021 0.00032 -0.00013
O20 0.00019 0.00042 -0.00002
Ca1 -0.00007 0.00001 0.00036
Ca2 0.00011 0.00003 0.00021
Ca3 -0.00010 0.00029 0.00003
Ca4 -0.00003 0.00000 0.00043
Ga1 -0.00041 -0.00032 -0.00005
Ga2 -0.00006 0.00000 -0.00069
Br1 -0.00022 0.00013 0.00086
Br2 0.00039 0.00021 -0.00046
Br3 -0.00010 0.00010 -0.00099
Br4 -0.00003 -0.00006 -0.00052
Br5 0.00031 -0.00038 0.00081
Br6 0.00002 -0.00008 -0.00008

O15 moved by -0.00009 -0.00134 0.01494
O1 0.00015 -0.00004 -0.00073
O2 0.02944 -0.06142 -0.05296
O3 0.00632 -0.01810 -0.01114
O4 -0.01437 0.02300 -0.01382
O5 0.02655 0.49568 0.37676
O6 0.00004 0.00098 -0.00061
O7 -0.00024 -0.00853 -0.00400
O8 -0.00514 -0.00542 0.00554
O9 0.01314 -0.02283 0.01478
O10 -0.00673 0.01818 0.01180
O11 0.00001 -0.00008 0.00032
O12 -0.03052 0.06053 0.05403
O13 0.00530 0.00406 -0.00498
O14 0.00005 0.00892 0.00452
O15 -0.02422 -0.49420 -0.37998
O16 -0.00013 -0.00024 0.00071
O17 -0.00001 -0.00040 0.00023
O18 0.00007 -0.00032 -0.00005
O19 0.00003 0.00010 -0.00004
O20 0.00022 0.00041 0.00028
Ca1 -0.00011 -0.00003 0.00040
Ca2 0.00013 -0.00004 0.00002
Ca3 0.00011 -0.00022 -0.00047
Ca4 -0.00005 0.00009 0.00017
Ga1 -0.00044 -0.00003 -0.00077
Ga2 -0.00013 0.00028 0.00006
Br1 -0.00015 -0.00013 0.00068
Br2 0.00039 0.00020 -0.00050
Br3 -0.00011 -0.00003 -0.00093
Br4 0.00000 0.00011 -0.00065
Br5 0.00032 -0.00049 0.00131
Br6 0.00010 0.00003 0.00010

O15 moved by 0.00009 0.00134 -0.01494
O1 0.00015 -0.00025 -0.00068
O2 0.03218 -0.05960 -0.05411
O3 0.00655 -0.01866 -0.01154
O4 -0.01170 0.02286 -0.01550
O5 -0.02558 -0.47575 -0.37845
O6 0.00013 0.00014 -0.00062
O7 -0.00021 -0.00820 -0.00389
O8 -0.00435 -0.00452 0.00492
O9 0.01276 -0.02247 0.01403
O10 -0.00677 0.01859 0.01196
O11 -0.00013 0.00006 0.00018
O12 -0.03108 0.06014 0.05396
O13 0.00416 0.00560 -0.00570
O14 0.00011 0.00850 0.00431
O15 0.02365 0.47446 0.38096
O16 -0.00006 -0.00076 -0.00025
O17 -0.00018 -0.00021 0.00028
O18 0.00014 -0.00060 0.00023
O19 0.00019 0.00032 -0.00008
O20 0.00020 0.00042 0.00006
Ca1 -0.00007 0.00002 0.00031
Ca2 0.00011 0.00002 0.00015
Ca3 -0.00009 0.00027 -0.00001
Ca4 -0.00003 0.00000 0.00033
Ga1 -0.00042 -0.00029 -0.00016
Ga2 -0.00006 -0.00003 -0.00072
Br1 -0.00020 0.00016 0.00101
Br2 0.00039 0.00020 -0.00043
Br3 -0.00010 0.00009 -0.00094
Br4 -0.00004 -0.00004 -0.00037
Br5 0.00031 -0.00037 0.00091
Br6 0.00003 -0.00007 -0.00004

O16 moved by 0.01500 0.00000 0.00001
O1 0.00140 -0.00012 -0.00080
O2 0.03076 -0.06059 -0.05353
O3 0.00644 -0.01838 -0.01134
O4 -0.01299 0.02294 -0.01469
O5 -0.00025 -0.00334 -0.00313
O6 0.00119 0.01021 -0.00809
O7 -0.00015 -0.00837 -0.00395
O8 -0.00493 -0.00474 0.00523
O9 0.01294 -0.02266 0.01440
O10 -0.00675 0.01839 0.01188
O11 0.00016 0.00000 0.00025
O12 -0.03071 0.06053 0.05396
O13 0.00478 0.00436 -0.00523
O14 0.00000 0.00871 0.00442
O15 0.00044 0.00337 0.00265
O16 -0.00491 -0.00984 0.00785
O17 -0.00009 -0.00031 0.00028
O18 0.00012 -0.00046 0.00014
O19 0.00010 0.00020 -0.00004
O20 0.00023 0.00043 0.00021
Ca1 -0.00016 -0.00002 0.00035
Ca2 0.00015 -0.00002 0.00007
Ca3 0.00001 0.00003 -0.00026
Ca4 -0.00002 0.00008 0.00023
Ga1 -0.00044 -0.00016 -0.00049
Ga2 -0.00010 0.00012 -0.00038
Br1 -0.00017 0.00002 0.00087
Br2 0.00288 0.00020 -0.00076
Br3 -0.00015 0.00011 -0.00085
Br4 -0.00016 -0.00021 -0.00029
Br5 0.00031 -0.00043 0.00112
Br6 0.00007 -0.00002 -0.00001

O16 moved by -0.01500 0.00000 -0.00001
O1 -0.00109 -0.00020 -0.00059
O2 0.03085 -0.06046 -0.05355
O3 0.00644 -0.01838 -0.01134
O4 -0.01299 0.02294 -0.01469
O5 -0.00020 -0.00335 -0.00304
O6 -0.00083 0.00197 -0.00170
O7 -0.00030 -0.00837 -0.00394
O8 -0.00456 -0.00522 0.00525
O9 0.01294 -0.02266 0.01441
O10 -0.00675 0.01839 0.01188
O11 -0.00029 0.00000 0.00034
O12 -0.03090 0.06017 0.05405
O13 0.00469 0.00525 -0.00543
O14 0.00016 0.00872 0.00442
O15 0.00041 0.00358 0.00274
O16 0.00448 -0.00218 0.00112
O17 -0.00010 -0.00031 0.00024
O18 0.00009 -0.00045 0.00005
O19 0.00011 0.00021 -0.00007
O20 0.00019 0.00040 0.00013
Ca1 -0.00001 0.00001 0.00033
Ca2 0.00008 0.00000 0.00010
Ca3 0.00000 0.00003 -0.00022
Ca4 -0.00006 0.00002 0.00026
Ga1 -0.00043 -0.00016 -0.00045
Ga2 -0.00009 0.00012 -0.00031
Br1 -0.00017 0.00001 0.00084
Br2 -0.00210 0.00020 -0.00025
Br3 -0.00006 -0.00005 -0.00102
Br4 0.00013 0.00024 -0.00069
Br5 0.00031 -0.00043 0.00110
Br6 0.00005 -0.00002 0.00008

O16 moved by -0.00489 0.01418 0.00000
O1 -0.00019 -0.00036 -0.00081
O2 0.03077 -0.06062 -0.05355
O3 0.00642 -0.01838 -0.01134
O4 -0.01304 0.02301 -0.01474
O5 -0.00023 -0.00279 -0.00252
O6 0.00061 0.64857 -0.49611
O7 -0.00025 -0.00792 -0.00381
O8 -0.00425 -0.00512 0.00507
O9 0.01298 -0.02273 0.01443
O10 -0.00675 0.01839 0.01187
O11 -0.00019 0.00041 0.00057
O12 -0.03071 0.06031 0.05400
O13 0.00419 0.00540 -0.00534
O14 0.00009 0.00854 0.00386
O15 0.00030 0.00375 0.00299
O16 0.00090 -0.65223 0.49592
O17 -0.00004 -0.00041 0.00043
O18 0.00005 -0.00050 0.00046
O19 0.00002 0.00012 -0.00003
O20 0.00022 0.00057 0.00033
Ca1 0.00002 -0.00042 -0.00059
Ca2 0.00015 0.00028 -0.00015
Ca3 0.00002 0.00003 -0.00043
Ca4 -0.00007 0.00011 0.00032
Ga1 -0.00049 -0.00018 -0.00054
Ga2 -0.00009 0.00021 -0.00075
Br1 -0.00017 0.00001 0.00099
Br2 -0.00056 0.00048 0.00036
Br3 -0.00004 0.00059 -0.00043
Br4 -0.00007 0.00137 -0.00175
Br5 0.00032 -0.00043 0.00120
Br6 0.00008 -0.00001 0.00018

O16 moved by 0.00489 -0.01418 0.00000
O1 0.00050 0.00007 -0.00058
O2 0.03082 -0.06042 -0.05352
O3 0.00646 -0.01838 -0.01134
O4 -0.01295 0.02287 -0.01464
O5 -0.00023 -0.00389 -0.00364
O6 -0.00766 -0.68633 0.54015
O7 -0.00020 -0.00882 -0.00408
O8 -0.00525 -0.00483 0.00540
O9 0.01290 -0.02259 0.01438
O10 -0.00675 0.01838 0.01189
O11 0.00003 -0.00043 -0.00007
O12 -0.03088 0.06037 0.05401
O13 0.00529 0.00418 -0.00530
O14 0.00006 0.00891 0.00496
O15 0.00055 0.00322 0.00243
O16 0.00610 0.69017 -0.54083
O17 -0.00015 -0.00021 0.00010
O18 0.00017 -0.00040 -0.00027
O19 0.00020 0.00030 -0.00006
O20 0.00020 0.00024 0.00002
Ca1 -0.00021 0.00039 0.00139
Ca2 0.00008 -0.00032 0.00031
Ca3 -0.00001 0.00003 -0.00005
Ca4 -0.00001 0.00001 0.00016
Ga1 -0.00037 -0.00014 -0.00042
Ga2 -0.00010 0.00003 0.00006
Br1 -0.00017 0.00002 0.00071
Br2 0.00138 -0.00008 -0.00130
Br3 -0.00018 -0.00058 -0.00141
Br4 0.00004 -0.00130 0.00075
Br5 0.00031 -0.00043 0.00102
Br6 0.00004 -0.00003 -0.00012

O16 moved by -0.00009 -0.00134 0.01494
O1 0.00005 -0.00031 -0.00002
O2 0.03072 -0.06054 -0.05350
O3 0.00645 -0.01838 -0.01133
O4 -0.01294 0.02287 -0.01464
O5 -0.00031 -0.00359 -0.00296
O6 -0.00393 -0.63281 0.48314
O7 -0.00023 -0.00878 -0.00434
O8 -0.00511 -0.00525 0.00552
O9 0.01288 -0.02258 0.01437
O10 -0.00675 0.01838 0.01188
O11 -0.00009 -0.00063 0.00031
O12 -0.03069 0.06043 0.05398
O13 0.00513 0.00471 -0.00550
O14 0.00009 0.00880 0.00507
O15 0.00043 0.00432 0.00324
O16 0.00403 0.63302 -0.48811
O17 -0.00021 -0.00019 0.00021
O18 0.00022 -0.00052 -0.00010
O19 0.00022 0.00030 0.00009
O20 0.00023 0.00035 0.00018
Ca1 -0.00012 0.00076 -0.00011
Ca2 0.00006 -0.00030 0.00020
Ca3 0.00000 0.00002 -0.00025
Ca4 -0.00002 -0.00012 0.00013
Ga1 -0.00036 -0.00014 -0.00066
Ga2 -0.00012 0.00003 -0.00013
Br1 -0.00018 0.00003 0.00083
Br2 0.00016 -0.00008 0.00062
Br3 -0.00003 0.00221 0.00045
Br4 0.00006 -0.00153 0.00040
Br5 0.00030 -0.00044 0.00113
Br6 0.00006 -0.00002 0.00002

O16 moved by 0.00009 0.00134 -0.01494
O1 0.00026 -0.00004 -0.00134
O2 0.03088 -0.06051 -0.05358
O3 0.00642 -0.01838 -0.01134
O4 -0.01305 0.02301 -0.01474
O5 -0.00015 -0.00308 -0.00318
O6 0.00390 0.58859 -0.46699
O7 -0.00022 -0.00795 -0.00355
O8 -0.00440 -0.00473 0.00496
O9 0.01299 -0.02273 0.01445
O10 -0.00674 0.01838 0.01188
O11 -0.00004 0.00064 0.00016
O12 -0.03092 0.06027 0.05403
O13 0.00435 0.00491 -0.00515
O14 0.00007 0.00861 0.00376
O15 0.00042 0.00266 0.00217
O16 -0.00402 -0.58864 0.47115
O17 0.00002 -0.00043 0.00031
O18 0.00000 -0.00040 0.00029
O19 0.00000 0.00011 -0.00021
O20 0.00019 0.00048 0.00017
Ca1 -0.00006 -0.00078 0.00078
Ca2 0.00017 0.00031 -0.00002
Ca3 0.00001 0.00003 -0.00023
Ca4 -0.00006 0.00020 0.00037
Ga1 -0.00050 -0.00019 -0.00027
Ga2 -0.00007 0.00022 -0.00054
Br1 -0.00017 0.00000 0.00088
Br2 0.00062 0.00048 -0.00153
Br3 -0.00019 -0.00218 -0.00235
Br4 -0.00010 0.00160 -0.00140
Br5 0.00032 -0.00042 0.00109
Br6 0.00006 -0.00002 0.00005

O17 moved by 0.01500 0.00000 0.00001
O1 0.00015 -0.00011 -0.00072
O2 0.03082 -0.06053 -0.05357
O3 0.00641 -0.01834 -0.01126
O4 -0.01295 0.02297 -0.01477
O5 -0.00023 -0.00345 -0.00318
O6 0.00008 0.00040 -0.00050
O7 -0.00022 -0.00810 -0.00377
O8 -0.00480 -0.00506 0.00528
O9 0.01299 -0.02267 0.01443
O10 -0.00668 0.01827 0.01176
O11 -0.00006 -0.00003 0.00028
O12 -0.03080 0.06036 0.05403
O13 0.00481 0.00490 -0.00540
O14 0.00008 0.00836 0.00429
O15 0.00044 0.00357 0.00279
O16 -0.00009 -0.00044 0.00013
O17 -0.31145 0.13189 0.04544
O18 0.01654 -0.01010 0.00438
O19 0.08081 0.00761 -0.00289
O20 -0.00420 -0.01234 -0.00064
Ca1 0.00024 0.00391 -0.00060
Ca2 0.01302 0.00386 -0.01335
Ca3 -0.00003 0.00569 -0.00046
Ca4 0.00662 -0.00244 -0.00091
Ga1 0.05289 -0.05370 0.02915
Ga2 0.13619 -0.06346 -0.06127
Br1 0.00455 -0.00417 -0.00597
Br2 0.00030 0.00233 -0.00041
Br3 0.00136 -0.00224 -0.00286
Br4 0.00218 -0.00226 0.00498
Br5 0.00096 -0.00470 0.00534
Br6 0.00008 0.00004 0.00032

O17 moved by -0.01500 0.00000 -0.00001
O1 0.00015 -0.00018 -0.00069
O2 0.03078 -0.06051 -0.05351
O3 0.00646 -0.01842 -0.01142
O4 -0.01303 0.02291 -0.01461
O5 -0.00022 -0.00325 -0.00299
O6 0.00009 0.00072 -0.00072
O7 -0.00023 -0.00864 -0.00412
O8 -0.00471 -0.00491 0.00520
O9 0.01289 -0.02265 0.01438
O10 -0.00682 0.01850 0.01200
O11 -0.00006 0.00002 0.00022
O12 -0.03080 0.06033 0.05398
O13 0.00467 0.00471 -0.00525
O14 0.00008 0.00907 0.00455
O15 0.00041 0.00339 0.00260
O16 -0.00010 -0.00055 0.00034
O17 0.30227 -0.13075 -0.03846
O18 -0.01614 0.00886 -0.00423
O19 -0.08058 -0.00670 0.00283
O20 0.00476 0.01292 0.00091
Ca1 -0.00041 -0.00387 0.00134
Ca2 -0.01374 -0.00457 0.01456
Ca3 0.00004 -0.00556 -0.00002
Ca4 -0.00642 0.00272 0.00166
Ga1 -0.05654 0.05816 -0.03209
Ga2 -0.12431 0.05766 0.05493
Br1 -0.00490 0.00414 0.00755
Br2 0.00048 -0.00196 -0.00052
Br3 -0.00156 0.00233 0.00101
Br4 -0.00228 0.00234 -0.00599
Br5 -0.00027 0.00382 -0.00310
Br6 0.00005 -0.00005 -0.00025

O17 moved by -0.00489 0.01418 0.00000
O1 0.00015 -0.00017 -0.00070
O2 0.03080 -0.06057 -0.05355
O3 0.00652 -0.01851 -0.01145
O4 -0.01305 0.02294 -0.01460
O5 -0.00022 -0.00322 -0.00295
O6 0.00009 0.00077 -0.00077
O7 -0.00023 -0.00871 -0.00416
O8 -0.00467 -0.00484 0.00514
O9 0.01289 -0.02270 0.01436
O10 -0.00687 0.01857 0.01206
O11 -0.00006 0.00001 0.00023
O12 -0.03084 0.06039 0.05401
O13 0.00464 0.00465 -0.00521
O14 0.00008 0.00914 0.00455
O15 0.00041 0.00335 0.00257
O16 -0.00010 -0.00061 0.00037
O17 0.22523 -0.23180 0.01524
O18 -0.01379 0.01459 -0.00160
O19 -0.03314 -0.01335 0.00120
O20 -0.00559 0.04772 0.00378
Ca1 0.00208 -0.01134 -0.00023
Ca2 0.00217 0.01277 -0.00116
Ca3 -0.00100 -0.01284 0.00134
Ca4 -0.00575 0.00738 -0.00496
Ga1 -0.07443 0.10576 -0.04574
Ga2 -0.08356 0.06244 0.03613
Br1 -0.00513 0.00197 0.00762
Br2 0.00057 0.00302 -0.00046
Br3 -0.00184 0.00021 0.00229
Br4 -0.00248 -0.00003 -0.00783
Br5 -0.00249 0.00483 -0.00654
Br6 -0.00036 0.00819 0.00111

O17 moved by 0.00489 -0.01418 0.00000
O1 0.00015 -0.00012 -0.00071
O2 0.03079 -0.06048 -0.05352
O3 0.00635 -0.01825 -0.01123
O4 -0.01293 0.02293 -0.01477
O5 -0.00024 -0.00348 -0.00321
O6 0.00007 0.00035 -0.00046
O7 -0.00022 -0.00804 -0.00373
O8 -0.00484 -0.00513 0.00535
O9 0.01299 -0.02261 0.01445
O10 -0.00662 0.01819 0.01170
O11 -0.00006 -0.00002 0.00027
O12 -0.03076 0.06030 0.05399
O13 0.00485 0.00497 -0.00544
O14 0.00008 0.00829 0.00429
O15 0.00044 0.00361 0.00283
O16 -0.00009 -0.00038 0.00009
O17 -0.22321 0.22265 -0.00744
O18 0.01440 -0.01572 0.00186
O19 0.03274 0.01359 -0.00131
O20 0.00598 -0.04581 -0.00333
Ca1 -0.00226 0.01135 0.00085
Ca2 -0.00189 -0.01266 0.00120
Ca3 0.00102 0.01288 -0.00174
Ca4 0.00581 -0.00695 0.00568
Ga1 0.06530 -0.09759 0.03999
Ga2 0.08954 -0.06330 -0.03942
Br1 0.00480 -0.00190 -0.00599
Br2 0.00021 -0.00262 -0.00046
Br3 0.00161 -0.00016 -0.00413
Br4 0.00244 0.00017 0.00683
Br5 0.00309 -0.00570 0.00868
Br6 0.00047 -0.00833 -0.00108

O17 moved by -0.00009 -0.00134 0.01494
O1 0.00015 -0.00017 -0.00066
O2 0.03076 -0.06046 -0.05342
O3 0.00626 -0.01828 -0.01145
O4 -0.01304 0.02284 -0.01460
O5 -0.00025 -0.00333 -0.00310
O6 0.00008 0.00024 -0.00027
O7 -0.00021 -0.00835 -0.00380
O8 -0.00481 -0.00500 0.00534
O9 0.01288 -0.02259 0.01438
O10 -0.00670 0.01833 0.01180
O11 -0.00006 0.00001 0.00019
O12 -0.03071 0.06029 0.05399
O13 0.00476 0.00482 -0.00531
O14 0.00007 0.00867 0.00445
O15 0.00042 0.00350 0.00268
O16 -0.00008 -0.00031 0.00019
O17 0.03248 0.04253 -0.12405
O18 -0.00073 -0.00348 -0.01279
O19 -0.00293 0.00074 -0.01683
O20 -0.00105 -0.00265 -0.01436
Ca1 -0.00080 0.00298 0.00809
Ca2 -0.01063 -0.00758 0.02807
Ca3 0.00090 0.00106 0.00721
Ca4 -0.00117 -0.00479 0.01416
Ga1 0.02798 -0.03745 0.04607
Ga2 -0.04379 0.01350 0.04704
Br1 -0.00707 0.00621 0.00657
Br2 0.00024 -0.00069 -0.00142
Br3 -0.00230 0.00401 0.00044
Br4 0.00579 -0.00542 0.00985
Br5 0.00396 -0.00898 0.00613
Br6 -0.00040 -0.00017 -0.00449

O17 moved by 0.00009 0.00134 -0.01494
O1 0.00016 -0.00012 -0.00075
O2 0.03084 -0.06059 -0.05365
O3 0.00661 -0.01849 -0.01122
O4 -0.01294 0.02304 -0.01478
O5 -0.00020 -0.00337 -0.00307
O6 0.00008 0.00087 -0.00095
O7 -0.00024 -0.00839 -0.00409
O8 -0.00470 -0.00497 0.00515
O9 0.01300 -0.02272 0.01444
O10 -0.00679 0.01844 0.01196
O11 -0.00007 -0.00002 0.00031
O12 -0.03090 0.06039 0.05401
O13 0.00472 0.00480 -0.00535
O14 0.00009 0.00876 0.00439
O15 0.00043 0.00346 0.00271
O16 -0.00011 -0.00068 0.00028
O17 -0.03138 -0.04340 0.12227
O18 0.00086 0.00264 0.01288
O19 0.00306 -0.00040 0.01671
O20 0.00150 0.00325 0.01468
Ca1 0.00059 -0.00295 -0.00726
Ca2 0.00972 0.00686 -0.02702
Ca3 -0.00089 -0.00100 -0.00779
Ca4 0.00133 0.00522 -0.01329
Ga1 -0.02995 0.03838 -0.04657
Ga2 0.04439 -0.01369 -0.04700
Br1 0.00681 -0.00627 -0.00499
Br2 0.00053 0.00108 0.00048
Br3 0.00204 -0.00390 -0.00228
Br4 -0.00568 0.00538 -0.01062
Br5 -0.00342 0.00826 -0.00407
Br6 0.00052 0.00016 0.00457

O18 moved by 0.01500 0.00000 0.00001
O1 0.00015 -0.00018 -0.00070
O2 0.03074 -0.06044 -0.05344
O3 0.00650 -0.01852 -0.01135
O4 -0.01298 0.02288 -0.01466
O5 -0.00023 -0.00333 -0.00303
O6 0.00008 0.00065 -0.00069
O7 -0.00022 -0.00844 -0.00397
O8 -0.00460 -0.00493 0.00510
O9 0.01287 -0.02262 0.01439
O10 -0.00678 0.01849 0.01193
O11 -0.00006 0.00002 0.00024
O12 -0.03074 0.06028 0.05393
O13 0.00460 0.00461 -0.00520
O14 0.00008 0.00879 0.00445
O15 0.00042 0.00345 0.00265
O16 -0.00008 -0.00055 0.00034
O17 0.01619 -0.00944 -0.00131
O18 -0.12256 0.05477 -0.04513
O19 -0.00424 0.00808 -0.00206
O20 -0.00031 -0.00187 0.00021
Ca1 0.01304 0.00629 -0.00751
Ca2 0.01535 0.00730 0.01391
Ca3 0.00585 0.00062 -0.00064
Ca4 0.00110 0.00133 0.00172
Ga1 -0.00520 0.00020 -0.00056
Ga2 0.05555 -0.06505 0.03799
Br1 -0.00250 -0.00166 0.00582
Br2 0.00203 -0.00285 0.00188
Br3 0.00015 0.00368 -0.00090
Br4 0.00103 -0.00314 -0.00654
Br5 0.00061 -0.00145 0.00056
Br6 0.02416 0.00302 0.00266

O18 moved by -0.01500 0.00000 -0.00001
O1 0.00015 -0.00012 -0.00071
O2 0.03086 -0.06061 -0.05363
O3 0.00637 -0.01825 -0.01132
O4 -0.01300 0.02300 -0.01472
O5 -0.00023 -0.00337 -0.00314
O6 0.00008 0.00047 -0.00053
O7 -0.00023 -0.00831 -0.00392
O8 -0.00490 -0.00504 0.00538
O9 0.01301 -0.02269 0.01443
O10 -0.00672 0.01827 0.01183
O11 -0.00006 -0.00003 0.00027
O12 -0.03087 0.06041 0.05408
O13 0.00488 0.00500 -0.00545
O14 0.00008 0.00864 0.00438
O15 0.00043 0.00351 0.00274
O16 -0.00011 -0.00044 0.00013
O17 -0.01649 0.00911 0.00177
O18 0.12176 -0.05890 0.04511
O19 0.00431 -0.00786 0.00191
O20 0.00071 0.00281 0.00010
Ca1 -0.01323 -0.00666 0.00861
Ca2 -0.01398 -0.00638 -0.01253
Ca3 -0.00588 -0.00049 0.00034
Ca4 -0.00120 -0.00123 -0.00119
Ga1 0.00442 -0.00059 -0.00035
Ga2 -0.05568 0.06805 -0.04001
Br1 0.00223 0.00166 -0.00408
Br2 -0.00125 0.00322 -0.00277
Br3 -0.00037 -0.00357 -0.00097
Br4 -0.00098 0.00320 0.00551
Br5 0.00003 0.00061 0.00165
Br6 -0.02414 -0.00340 -0.00282

O18 moved by -0.00489 0.01418 0.00000
O1 0.00015 -0.00004 -0.00074
O2 0.03086 -0.06057 -0.05363
O3 0.00609 -0.01863 -0.01072
O4 -0.01304 0.02293 -0.01471
O5 -0.00024 -0.00349 -0.00325
O6 0.00009 0.00053 -0.00053
O7 -0.00022 -0.00813 -0.00382
O8 -0.00495 -0.00510 0.00541
O9 0.01298 -0.02261 0.01442
O10 -0.00682 0.01863 0.01198
O11 -0.00006 -0.00012 0.00032
O12 -0.03087 0.06038 0.05406
O13 0.00493 0.00503 -0.00550
O14 0.00007 0.00844 0.00424
O15 0.00044 0.00363 0.00285
O16 -0.00011 -0.00053 0.00014
O17 -0.01455 0.01486 -0.00112
O18 0.09772 -0.29099 0.07092
O19 0.01389 0.04050 -0.00006
O20 0.00273 0.02817 0.00062
Ca1 0.00243 0.01450 -0.00458
Ca2 0.00352 0.01816 0.00028
Ca3 -0.00430 0.02260 0.01440
Ca4 0.00428 -0.01006 -0.00306
Ga1 -0.01050 -0.01841 0.00457
Ga2 -0.08746 0.16986 -0.07881
Br1 -0.00108 -0.00231 -0.01086
Br2 -0.00185 0.00128 -0.00442
Br3 0.00026 0.00405 -0.00062
Br4 -0.00236 -0.00082 0.00817
Br5 0.00203 0.00478 0.00080
Br6 -0.00404 0.00351 0.00335

O18 moved by 0.00489 -0.01418 0.00000
O1 0.00016 -0.00025 -0.00067
O2 0.03074 -0.06047 -0.05345
O3 0.00680 -0.01814 -0.01196
O4 -0.01295 0.02295 -0.01467
O5 -0.00022 -0.00321 -0.00292
O6 0.00008 0.00059 -0.00070
O7 -0.00023 -0.00861 -0.00407
O8 -0.00455 -0.00487 0.00508
O9 0.01290 -0.02271 0.01439
O10 -0.00667 0.01814 0.01178
O11 -0.00007 0.00011 0.00018
O12 -0.03073 0.06031 0.05395
O13 0.00455 0.00458 -0.00516
O14 0.00009 0.00899 0.00460
O15 0.00041 0.00333 0.00254
O16 -0.00008 -0.00046 0.00033
O17 0.01403 -0.01532 0.00163
O18 -0.08955 0.27783 -0.06108
O19 -0.01335 -0.03924 -0.00003
O20 -0.00232 -0.02764 -0.00026
Ca1 -0.00304 -0.01502 0.00584
Ca2 -0.00322 -0.01822 -0.00014
Ca3 0.00427 -0.02361 -0.01646
Ca4 -0.00437 0.01015 0.00348
Ga1 0.00959 0.01812 -0.00546
Ga2 0.07950 -0.15642 0.06963
Br1 0.00074 0.00230 0.01245
Br2 0.00265 -0.00086 0.00355
Br3 -0.00047 -0.00401 -0.00123
Br4 0.00234 0.00082 -0.00918
Br5 -0.00140 -0.00564 0.00140
Br6 0.00437 -0.00348 -0.00329

O18 moved by -0.00009 -0.00134 0.01494
O1 0.00015 -0.00023 -0.00063
O2 0.03069 -0.06031 -0.05327
O3 0.00596 -0.01841 -0.01109
O4 -0.01288 0.02304 -0.01467
O5 -0.00024 -0.00325 -0.00292
O6 0.00007 0.00013 -0.00024
O7 -0.00022 -0.00868 -0.00402
O8 -0.00484 -0.00506 0.00552
O9 0.01289 -0.02278 0.01446
O10 -0.00682 0.01850 0.01193
O11 -0.00006 0.00006 0.00016
O12 -0.03073 0.06013 0.05384
O13 0.00482 0.00500 -0.00528
O14 0.00006 0.00907 0.00454
O15 0.00041 0.00339 0.00254
O16 -0.00005 -0.00009 0.00007
O17 0.00502 -0.00180 -0.01240
O18 -0.04796 0.07768 -0.17485
O19 -0.00185 -0.00733 -0.01417
O20 0.00002 -0.00282 -0.01658
Ca1 -0.00932 -0.00825 0.03363
Ca2 0.00932 0.00281 0.03002
Ca3 -0.00207 0.01130 0.03951
Ca4 -0.00056 -0.00039 0.01220
Ga1 0.00237 0.00124 0.00871
Ga2 0.04176 -0.07471 0.07238
Br1 0.00561 -0.00765 0.02032
Br2 0.00331 -0.00420 0.00120
Br3 -0.00012 -0.00103 -0.00271
Br4 -0.00665 0.00902 0.01162
Br5 0.00128 0.00171 -0.00181
Br6 0.00060 0.00394 -0.00791

O18 moved by 0.00009 0.00134 -0.01494
O1 0.00015 -0.00006 -0.00077
O2 0.03091 -0.06073 -0.05380
O3 0.00691 -0.01835 -0.01158
O4 -0.01310 0.02283 -0.01470
O5 -0.00022 -0.00345 -0.00324
O6 0.00009 0.00099 -0.00098
O7 -0.00023 -0.00806 -0.00387
O8 -0.00467 -0.00491 0.00496
O9 0.01299 -0.02253 0.01435
O10 -0.00667 0.01827 0.01183
O11 -0.00007 -0.00007 0.00034
O12 -0.03087 0.06056 0.05416
O13 0.00466 0.00462 -0.00537
O14 0.00009 0.00836 0.00430
O15 0.00044 0.00357 0.00285
O16 -0.00014 -0.00090 0.00039
O17 -0.00507 0.00105 0.01290
O18 0.05034 -0.07981 0.17516
O19 0.00200 0.00749 0.01412
O20 0.00039 0.00365 0.01688
Ca1 0.00823 0.00676 -0.03165
Ca2 -0.00827 -0.00230 -0.02929
Ca3 0.00226 -0.01298 -0.04152
Ca4 0.00046 0.00052 -0.01156
Ga1 -0.00317 -0.00147 -0.00976
Ga2 -0.04413 0.07880 -0.07343
Br1 -0.00610 0.00785 -0.01912
Br2 -0.00249 0.00456 -0.00208
Br3 -0.00009 0.00105 0.00082
Br4 0.00646 -0.00877 -0.01242
Br5 -0.00068 -0.00261 0.00406
Br6 -0.00042 -0.00390 0.00809

O19 moved by 0.01500 0.00000 0.00001
O1 0.00015 -0.00016 -0.00070
O2 0.03083 -0.06059 -0.05359
O3 0.00656 -0.01847 -0.01146
O4 -0.01302 0.02303 -0.01471
O5 -0.00022 -0.00325 -0.00300
O6 0.00008 0.00076 -0.00072
O7 -0.00023 -0.00863 -0.00410
O8 -0.00477 -0.00501 0.00526
O9 0.01296 -0.02277 0.01442
O10 -0.00678 0.01859 0.01203
O11 -0.00006 0.00000 0.00024
O12 -0.03082 0.06040 0.05404
O13 0.00478 0.00482 -0.00534
O14 0.00007 0.00906 0.00452
O15 0.00042 0.00338 0.00260
O16 -0.00010 -0.00059 0.00033
O17 0.08060 -0.00757 -0.00288
O18 -0.00409 0.01259 -0.00075
O19 -0.31104 -0.13098 0.04375
O20 0.01647 0.00948 0.00430
Ca1 0.00016 -0.00389 -0.00052
Ca2 0.00696 0.00232 -0.00093
Ca3 0.00001 -0.00560 -0.00067
Ca4 0.01300 -0.00390 -0.01332
Ga1 0.13629 0.06414 -0.05968
Ga2 0.05220 0.05208 0.02947
Br1 0.00044 0.00422 0.00509
Br2 0.00027 -0.00191 -0.00038
Br3 0.00221 0.00237 0.00471
Br4 0.00144 0.00226 -0.00237
Br5 0.00514 0.00381 -0.00590
Br6 0.00009 -0.00002 0.00033

O19 moved by -0.01500 0.00000 -0.00001
O1 0.00015 -0.00013 -0.00070
O2 0.03077 -0.06045 -0.05349
O3 0.00631 -0.01829 -0.01122
O4 -0.01296 0.02285 -0.01467
O5 -0.00024 -0.00345 -0.00317
O6 0.00008 0.00036 -0.00051
O7 -0.00022 -0.00811 -0.00379
O8 -0.00474 -0.00496 0.00523
O9 0.01292 -0.02254 0.01439
O10 -0.00671 0.01818 0.01174
O11 -0.00006 -0.00001 0.00026
O12 -0.03079 0.06029 0.05397
O13 0.00470 0.00479 -0.00531
O14 0.00009 0.00837 0.00432
O15 0.00043 0.00358 0.00279
O16 -0.00009 -0.00040 0.00013
O17 -0.08079 0.00646 0.00344
O18 0.00446 -0.01327 0.00086
O19 0.30216 0.12950 -0.03750
O20 -0.01587 -0.00834 -0.00399
Ca1 -0.00033 0.00384 0.00127
Ca2 -0.00645 -0.00254 0.00136
Ca3 0.00001 0.00558 0.00019
Ca4 -0.01402 0.00467 0.01485
Ga1 -0.12499 -0.05834 0.05321
Ga2 -0.05517 -0.05655 -0.03217
Br1 -0.00073 -0.00417 -0.00337
Br2 0.00052 0.00234 -0.00054
Br3 -0.00248 -0.00231 -0.00656
Br4 -0.00146 -0.00221 0.00135
Br5 -0.00452 -0.00461 0.00799
Br6 0.00003 -0.00007 -0.00027

O19 moved by -0.00489 0.01418 0.00000
O1 0.00015 -0.00017 -0.00070
O2 0.03083 -0.06060 -0.05358
O3 0.00641 -0.01845 -0.01137
O4 -0.01300 0.02303 -0.01470
O5 -0.00022 -0.00327 -0.00300
O6 0.00008 0.00064 -0.00067
O7 -0.00022 -0.00853 -0.00400
O8 -0.00471 -0.00493 0.00523
O9 0.01297 -0.02277 0.01443
O10 -0.00676 0.01846 0.01201
O11 -0.00006 0.00001 0.00023
O12 -0.03083 0.06042 0.05406
O13 0.00474 0.00475 -0.00528
O14 0.00007 0.00890 0.00451
O15 0.00042 0.00340 0.00261
O16 -0.00010 -0.00056 0.00028
O17 -0.01960 -0.00907 0.00083
O18 0.00891 0.03746 -0.00281
O19 -0.02079 -0.13814 -0.03920
O20 0.00336 0.00925 -0.00089
Ca1 -0.00248 -0.00874 0.00153
Ca2 0.00174 0.00517 0.00641
Ca3 0.00108 -0.00920 -0.00174
Ca4 -0.01119 0.01575 0.01116
Ga1 0.00091 0.02325 -0.00007
Ga2 0.03150 0.06308 0.02186
Br1 0.00212 0.00242 0.00568
Br2 0.00031 0.00444 -0.00053
Br3 0.00082 -0.00167 0.00276
Br4 0.00075 -0.00125 -0.00245
Br5 0.00226 -0.00119 -0.00133
Br6 0.00051 0.00813 -0.00115

O19 moved by 0.00489 -0.01418 0.00000
O1 0.00015 -0.00013 -0.00071
O2 0.03077 -0.06044 -0.05350
O3 0.00646 -0.01831 -0.01130
O4 -0.01299 0.02285 -0.01468
O5 -0.00023 -0.00343 -0.00316
O6 0.00008 0.00048 -0.00056
O7 -0.00023 -0.00821 -0.00389
O8 -0.00479 -0.00504 0.00526
O9 0.01291 -0.02255 0.01439
O10 -0.00674 0.01831 0.01175
O11 -0.00006 -0.00002 0.00027
O12 -0.03077 0.06026 0.05395
O13 0.00474 0.00486 -0.00537
O14 0.00008 0.00853 0.00433
O15 0.00043 0.00356 0.00278
O16 -0.00009 -0.00043 0.00019
O17 0.01950 0.00863 -0.00038
O18 -0.00895 -0.03904 0.00303
O19 0.02528 0.14122 0.03798
O20 -0.00295 -0.00842 0.00119
Ca1 0.00229 0.00873 -0.00083
Ca2 -0.00101 -0.00599 -0.00557
Ca3 -0.00106 0.00927 0.00135
Ca4 0.01026 -0.01531 -0.00970
Ga1 -0.00284 -0.02401 -0.00029
Ga2 -0.03429 -0.06418 -0.02355
Br1 -0.00248 -0.00233 -0.00398
Br2 0.00046 -0.00405 -0.00039
Br3 -0.00107 0.00168 -0.00466
Br4 -0.00077 0.00134 0.00141
Br5 -0.00169 0.00027 0.00359
Br6 -0.00040 -0.00807 0.00116

O19 moved by -0.00009 -0.00134 0.01494
O1 0.00015 -0.00013 -0.00069
O2 0.03078 -0.06051 -0.05346
O3 0.00613 -0.01812 -0.01127
O4 -0.01294 0.02291 -0.01469
O5 -0.00026 -0.00339 -0.00314
O6 0.00009 0.00055 -0.00047
O7 -0.00022 -0.00833 -0.00382
O8 -0.00471 -0.00499 0.00536
O9 0.01296 -0.02265 0.01442
O10 -0.00674 0.01804 0.01160
O11 -0.00006 -0.00004 0.00023
O12 -0.03081 0.06035 0.05400
O13 0.00480 0.00479 -0.00527
O14 0.00008 0.00868 0.00446
O15 0.00043 0.00357 0.00273
O16 -0.00008 -0.00047 0.00038
O17 -0.00408 0.00118 -0.01647
O18 -0.00253 -0.00514 -0.01387
O19 0.05362 -0.00876 -0.11996
O20 -0.00213 0.00133 -0.01275
Ca1 -0.00038 -0.00114 0.00797
Ca2 -0.00142 0.00341 0.01327
Ca3 0.00070 0.00101 0.00755
Ca4 -0.00963 0.00511 0.02741
Ga1 -0.05100 -0.02129 0.04942
Ga2 0.01898 0.02203 0.04061
Br1 0.00289 0.00784 0.00477
Br2 0.00026 0.00042 -0.00142
Br3 0.00540 0.00567 0.00840
Br4 -0.00241 -0.00378 0.00126
Br5 -0.00738 -0.00672 0.00783
Br6 -0.00049 -0.00140 -0.00430

O19 moved by 0.00009 0.00134 -0.01494
O1 0.00016 -0.00016 -0.00071
O2 0.03082 -0.06053 -0.05361
O3 0.00674 -0.01865 -0.01140
O4 -0.01304 0.02297 -0.01468
O5 -0.00020 -0.00330 -0.00303
O6 0.00008 0.00057 -0.00076
O7 -0.00023 -0.00841 -0.00407
O8 -0.00479 -0.00498 0.00512
O9 0.01292 -0.02266 0.01440
O10 -0.00676 0.01873 0.01217
O11 -0.00007 0.00003 0.00028
O12 -0.03080 0.06033 0.05400
O13 0.00468 0.00482 -0.00538
O14 0.00008 0.00875 0.00438
O15 0.00042 0.00339 0.00266
O16 -0.00011 -0.00052 0.00009
O17 0.00385 -0.00171 0.01693
O18 0.00278 0.00444 0.01396
O19 -0.05432 0.00860 0.11760
O20 0.00248 -0.00057 0.01302
Ca1 0.00017 0.00112 -0.00715
Ca2 0.00200 -0.00394 -0.01260
Ca3 -0.00069 -0.00098 -0.00813
Ca4 0.00866 -0.00443 -0.02624
Ga1 0.05171 0.02153 -0.04976
Ga2 -0.01931 -0.02209 -0.04063
Br1 -0.00329 -0.00791 -0.00316
Br2 0.00051 -0.00002 0.00048
Br3 -0.00549 -0.00549 -0.01006
Br4 0.00233 0.00380 -0.00224
Br5 0.00813 0.00596 -0.00578
Br6 0.00061 0.00134 0.00438

O20 moved by 0.01500 0.00000 0.00001
O1 0.00015 -0.00018 -0.00069
O2 0.03072 -0.06035 -0.05340
O3 0.00655 -0.01852 -0.01146
O4 -0.01296 0.02289 -0.01466
O5 -0.00024 -0.00336 -0.00310
O6 0.00008 0.00051 -0.00058
O7 -0.00023 -0.00834 -0.00394
O8 -0.00466 -0.00495 0.00520
O9 0.01294 -0.02254 0.01444
O10 -0.00685 0.01855 0.01199
O11 -0.00006 0.00003 0.00023
O12 -0.03072 0.06025 0.05387
O13 0.00465 0.00475 -0.00527
O14 0.00008 0.00867 0.00444
O15 0.00043 0.00350 0.00271
O16 -0.00007 -0.00047 0.00025
O17 -0.00465 -0.00786 -0.00176
O18 -0.00041 0.00198 0.00010
O19 0.01623 0.00899 -0.00150
O20 -0.12315 -0.05591 -0.04507
Ca1 0.01321 -0.00667 -0.00780
Ca2 0.00117 -0.00129 0.00158
Ca3 0.00589 -0.00063 -0.00054
Ca4 0.01484 -0.00697 0.01368
Ga1 0.05685 0.06627 0.03809
Ga2 -0.00469 -0.00015 -0.00042
Br1 0.00011 0.00104 0.00029
Br2 0.00209 0.00326 0.00191
Br3 0.00099 0.00332 -0.00709
Br4 0.00020 -0.00369 -0.00048
Br5 -0.00202 0.00120 0.00623
Br6 0.02353 -0.00331 0.00284

O20 moved by -0.01500 0.00000 -0.00001
O1 0.00015 -0.00012 -0.00072
O2 0.03088 -0.06069 -0.05367
O3 0.00632 -0.01824 -0.01121
O4 -0.01303 0.02299 -0.01472
O5 -0.00022 -0.00333 -0.00307
O6 0.00008 0.00060 -0.00064
O7 -0.00022 -0.00841 -0.00395
O8 -0.00485 -0.00502 0.00528
O9 0.01294 -0.02277 0.01438
O10 -0.00664 0.01821 0.01177
O11 -0.00006 -0.00004 0.00027
O12 -0.03088 0.06044 0.05414
O13 0.00483 0.00486 -0.00539
O14 0.00007 0.00876 0.00440
O15 0.00042 0.00346 0.00268
O16 -0.00012 -0.00051 0.00021
O17 0.00431 0.00745 0.00224
O18 0.00061 -0.00301 0.00005
O19 -0.01612 -0.00885 0.00134
O20 0.12267 0.06010 0.04532
Ca1 -0.01338 0.00702 0.00890
Ca2 -0.00096 0.00127 -0.00138
Ca3 -0.00592 0.00062 0.00024
Ca4 -0.01382 0.00614 -0.01201
Ga1 -0.05775 -0.06951 -0.04046
Ga2 0.00458 0.00045 -0.00022
Br1 -0.00044 -0.00103 0.00141
Br2 -0.00130 -0.00283 -0.00280
Br3 -0.00112 -0.00325 0.00521
Br4 -0.00024 0.00372 -0.00054
Br5 0.00273 -0.00204 -0.00398
Br6 -0.02351 0.00359 -0.00298

O20 moved by -0.00489 0.01418 0.00000
O1 0.00015 -0.00021 -0.00068
O2 0.03073 -0.06040 -0.05343
O3 0.00660 -0.01815 -0.01177
O4 -0.01297 0.02284 -0.01466
O5 -0.00023 -0.00333 -0.00308
O6 0.00008 0.00043 -0.00056
O7 -0.00023 -0.00830 -0.00392
O8 -0.00474 -0.00505 0.00529
O9 0.01291 -0.02252 0.01442
O10 -0.00650 0.01800 0.01156
O11 -0.00007 0.00007 0.00021
O12 -0.03074 0.06024 0.05391
O13 0.00477 0.00489 -0.00536
O14 0.00009 0.00863 0.00447
O15 0.00042 0.00346 0.00269
O16 -0.00009 -0.00033 0.00018
O17 -0.01053 0.04436 0.00184
O18 -0.00192 0.02603 -0.00061
O19 0.00334 0.00912 0.00238
O20 -0.01252 -0.24403 -0.03541
Ca1 -0.01224 0.02021 0.01236
Ca2 -0.00494 -0.00936 0.00231
Ca3 0.00062 0.02343 -0.01528
Ca4 -0.01214 0.02219 -0.00795
Ga1 0.04533 0.11596 0.04526
Ga2 0.01298 -0.01786 -0.00521
Br1 -0.00206 0.00465 0.00133
Br2 0.00154 -0.00072 0.00200
Br3 0.00159 -0.00274 -0.00577
Br4 -0.00048 0.00659 -0.00079
Br5 0.00288 -0.00378 0.00954
Br6 -0.01163 0.00571 -0.00522

O20 moved by 0.00489 -0.01418 0.00000
O1 0.00015 -0.00008 -0.00073
O2 0.03086 -0.06064 -0.05364
O3 0.00627 -0.01861 -0.01091
O4 -0.01301 0.02303 -0.01472
O5 -0.00022 -0.00337 -0.00309
O6 0.00009 0.00069 -0.00066
O7 -0.00022 -0.00844 -0.00397
O8 -0.00477 -0.00492 0.00520
O9 0.01297 -0.02279 0.01439
O10 -0.00699 0.01876 0.01219
O11 -0.00006 -0.00009 0.00029
O12 -0.03086 0.06045 0.05409
O13 0.00472 0.00473 -0.00530
O14 0.00007 0.00881 0.00437
O15 0.00043 0.00350 0.00271
O16 -0.00010 -0.00066 0.00028
O17 0.01045 -0.04593 -0.00137
O18 0.00218 -0.02662 0.00072
O19 -0.00296 -0.00854 -0.00255
O20 0.01696 0.24856 0.03803
Ca1 0.01119 -0.01878 -0.00995
Ca2 0.00518 0.00930 -0.00215
Ca3 -0.00036 -0.02239 0.01350
Ca4 0.01324 -0.02274 0.00961
Ga1 -0.05080 -0.12129 -0.04976
Ga2 -0.01326 0.01803 0.00461
Br1 0.00172 -0.00462 0.00035
Br2 -0.00077 0.00109 -0.00292
Br3 -0.00175 0.00288 0.00380
Br4 0.00044 -0.00647 -0.00024
Br5 -0.00226 0.00299 -0.00726
Br6 0.01150 -0.00579 0.00518

O20 moved by -0.00009 -0.00134 0.01494
O1 0.00014 -0.00011 -0.00070
O2 0.03082 -0.06066 -0.05348
O3 0.00601 -0.01834 -0.01106
O4 -0.01289 0.02279 -0.01461
O5 -0.00027 -0.00350 -0.00321
O6 0.00008 0.00037 -0.00047
O7 -0.00022 -0.00821 -0.00383
O8 -0.00465 -0.00469 0.00516
O9 0.01290 -0.02232 0.01455
O10 -0.00682 0.01848 0.01176
O11 -0.00005 -0.00007 0.00025
O12 -0.03084 0.06044 0.05417
O13 0.00458 0.00455 -0.00507
O14 0.00007 0.00854 0.00437
O15 0.00044 0.00368 0.00282
O16 -0.00006 -0.00033 0.00025
O17 0.00025 -0.00064 -0.01404
O18 0.00038 -0.00255 -0.01652
O19 0.00344 -0.00055 -0.01307
O20 -0.03870 -0.02890 -0.16407
Ca1 -0.00818 0.00544 0.03238
Ca2 0.00048 0.00227 0.01172
Ca3 -0.00262 -0.01464 0.04155
Ca4 0.01063 -0.00677 0.03117
Ga1 0.03010 0.04825 0.06029
Ga2 0.00053 0.00210 0.00966
Br1 0.00113 -0.00308 -0.00205
Br2 0.00300 0.00459 0.00051
Br3 -0.00713 -0.00888 0.01236
Br4 0.00008 0.00017 -0.00218
Br5 0.00603 0.00745 0.01856
Br6 0.00134 -0.00485 -0.00708

O20 moved by 0.00009 0.00134 -0.01494
O1 0.00016 -0.00018 -0.00070
O2 0.03078 -0.06038 -0.05359
O3 0.00686 -0.01842 -0.01161
O4 -0.01310 0.02309 -0.01477
O5 -0.00018 -0.00319 -0.00296
O6 0.00008 0.00074 -0.00075
O7 -0.00023 -0.00853 -0.00405
O8 -0.00485 -0.00527 0.00532
O9 0.01298 -0.02299 0.01426
O10 -0.00667 0.01828 0.01199
O11 -0.00007 0.00006 0.00025
O12 -0.03076 0.06025 0.05384
O13 0.00490 0.00506 -0.00557
O14 0.00009 0.00889 0.00446
O15 0.00041 0.00327 0.00257
O16 -0.00013 -0.00065 0.00021
O17 -0.00054 0.00036 0.01454
O18 -0.00018 0.00164 0.01673
O19 -0.00305 0.00112 0.01295
O20 0.03920 0.02850 0.16452
Ca1 0.00738 -0.00433 -0.03085
Ca2 -0.00027 -0.00232 -0.01141
Ca3 0.00290 0.01699 -0.04429
Ca4 -0.00957 0.00613 -0.02988
Ga1 -0.03170 -0.05005 -0.06078
Ga2 -0.00065 -0.00196 -0.01047
Br1 -0.00151 0.00317 0.00378
Br2 -0.00219 -0.00415 -0.00142
Br3 0.00674 0.00875 -0.01393
Br4 -0.00012 -0.00008 0.00114
Br5 -0.00553 -0.00849 -0.01672
Br6 -0.00117 0.00475 0.00728

Ca1 moved by 0.01500 0.00000 0.00001
O1 0.00015 -0.00014 -0.00070
O2 0.03084 -0.06060 -0.05361
O3 0.00617 -0.01810 -0.01130
O4 -0.01297 0.02292 -0.01466
O5 -0.00023 -0.00333 -0.00306
O6 0.00007 0.00046 -0.00053
O7 -0.00022 -0.00841 -0.00396
O8 -0.00482 -0.00504 0.00534
O9 0.01292 -0.02262 0.01440
O10 -0.00663 0.01812 0.01174
O11 -0.00006 -0.00001 0.00025
O12 -0.03083 0.06040 0.05408
O13 0.00484 0.00490 -0.00541
O14 0.00008 0.00876 0.00446
O15 0.00042 0.00346 0.00268
O16 -0.00017 -0.00040 0.00021
O17 0.00023 0.00208 -0.00021
O18 0.01328 0.00716 -0.00813
O19 0.00035 -0.00221 -0.00053
O20 0.01354 -0.00757 -0.00841
Ca1 -0.07841 0.00068 0.01572
Ca2 0.01233 0.00516 0.00166
Ca3 0.00113 -0.00004 -0.01165
Ca4 0.01180 -0.00539 0.00184
Ga1 -0.00344 -0.00284 -0.00269
Ga2 -0.00309 0.00294 -0.00258
Br1 0.00030 0.00007 0.00273
Br2 0.02211 0.00010 0.00506
Br3 0.00166 -0.00035 -0.00191
Br4 0.00172 0.00045 -0.00149
Br5 0.00080 -0.00050 0.00298
Br6 0.00612 -0.00009 0.00779

Ca1 moved by -0.01500 0.00000 -0.00001
O1 0.00016 -0.00015 -0.00071
O2 0.03076 -0.06045 -0.05347
O3 0.00670 -0.01866 -0.01138
O4 -0.01302 0.02296 -0.01472
O5 -0.00023 -0.00337 -0.00310
O6 0.00009 0.00065 -0.00069
O7 -0.00023 -0.00833 -0.00393
O8 -0.00469 -0.00494 0.00515
O9 0.01296 -0.02269 0.01441
O10 -0.00686 0.01865 0.01202
O11 -0.00006 -0.00001 0.00026
O12 -0.03077 0.06029 0.05393
O13 0.00465 0.00472 -0.00526
O14 0.00008 0.00868 0.00438
O15 0.00043 0.00350 0.00272
O16 -0.00002 -0.00058 0.00026
O17 -0.00043 -0.00274 0.00074
O18 -0.01299 -0.00768 0.00794
O19 -0.00013 0.00266 0.00044
O20 -0.01306 0.00800 0.00839
Ca1 0.07788 -0.00068 -0.01461
Ca2 -0.01211 -0.00484 -0.00154
Ca3 -0.00121 0.00010 0.01120
Ca4 -0.01190 0.00515 -0.00140
Ga1 0.00262 0.00257 0.00179
Ga2 0.00293 -0.00275 0.00195
Br1 -0.00066 -0.00004 -0.00105
Br2 -0.02071 0.00029 -0.00504
Br3 -0.00189 0.00051 -0.00001
Br4 -0.00177 -0.00048 0.00040
Br5 -0.00018 -0.00036 -0.00078
Br6 -0.00633 0.00004 -0.00819

Ca1 moved by -0.00489 0.01418 0.00000
O1 0.00015 -0.00010 -0.00075
O2 0.03089 -0.06079 -0.05368
O3 0.00651 -0.01849 -0.01133
O4 -0.01301 0.02297 -0.01470
O5 -0.00022 -0.00334 -0.00304
O6 0.00009 0.00118 -0.00146
O7 -0.00022 -0.00843 -0.00398
O8 -0.00453 -0.00471 0.00488
O9 0.01294 -0.02273 0.01440
O10 -0.00677 0.01845 0.01194
O11 -0.00006 -0.00006 0.00028
O12 -0.03092 0.06056 0.05424
O13 0.00453 0.00440 -0.00510
O14 0.00008 0.00878 0.00444
O15 0.00042 0.00348 0.00267
O16 -0.00009 -0.00093 0.00094
O17 0.00347 -0.01117 0.00238
O18 0.00214 0.01430 -0.00314
O19 -0.00361 -0.00896 -0.00186
O20 -0.01017 0.01946 0.00831
Ca1 0.02539 -0.09298 -0.00513
Ca2 0.00261 0.01382 0.00040
Ca3 -0.00043 -0.01255 0.00358
Ca4 -0.01055 0.01734 -0.00129
Ga1 0.00297 0.01706 0.00972
Ga2 -0.00137 0.01544 -0.00902
Br1 0.00005 -0.00048 0.00282
Br2 -0.00658 0.00745 -0.00216
Br3 -0.00012 0.00794 -0.00724
Br4 -0.00133 0.01022 0.00766
Br5 -0.00026 -0.00085 -0.00210
Br6 -0.00201 0.00375 -0.00260

Ca1 moved by 0.00489 -0.01418 0.00000
O1 0.00015 -0.00019 -0.00066
O2 0.03071 -0.06025 -0.05339
O3 0.00636 -0.01827 -0.01135
O4 -0.01298 0.02290 -0.01467
O5 -0.00023 -0.00335 -0.00312
O6 0.00007 -0.00007 0.00024
O7 -0.00023 -0.00831 -0.00391
O8 -0.00498 -0.00526 0.00560
O9 0.01293 -0.02259 0.01441
O10 -0.00672 0.01831 0.01181
O11 -0.00006 0.00005 0.00022
O12 -0.03069 0.06013 0.05376
O13 0.00495 0.00521 -0.00555
O14 0.00008 0.00865 0.00440
O15 0.00043 0.00348 0.00272
O16 -0.00010 -0.00005 -0.00047
O17 -0.00367 0.01055 -0.00180
O18 -0.00154 -0.01460 0.00274
O19 0.00385 0.00944 0.00181
O20 0.01147 -0.02014 -0.00950
Ca1 -0.02688 0.09383 0.00714
Ca2 -0.00248 -0.01387 -0.00025
Ca3 0.00040 0.01268 -0.00394
Ca4 0.01076 -0.01740 0.00177
Ga1 -0.00385 -0.01749 -0.01086
Ga2 0.00127 -0.01522 0.00820
Br1 -0.00041 0.00053 -0.00113
Br2 0.00729 -0.00703 0.00122
Br3 -0.00016 -0.00879 0.00578
Br4 0.00124 -0.00901 -0.00816
Br5 0.00088 -0.00002 0.00433
Br6 0.00216 -0.00383 0.00269

Ca1 moved by -0.00009 -0.00134 0.01494
O1 0.00018 -0.00034 -0.00059
O2 0.03091 -0.06061 -0.05373
O3 0.00652 -0.01790 -0.01143
O4 -0.01297 0.02288 -0.01467
O5 -0.00020 -0.00341 -0.00316
O6 0.00007 0.00132 -0.00098
O7 -0.00023 -0.00823 -0.00400
O8 -0.00479 -0.00497 0.00522
O9 0.01292 -0.02260 0.01432
O10 -0.00645 0.01781 0.01169
O11 -0.00008 0.00021 0.00013
O12 -0.03091 0.06042 0.05413
O13 0.00476 0.00482 -0.00536
O14 0.00009 0.00857 0.00439
O15 0.00043 0.00348 0.00274
O16 -0.00008 -0.00150 -0.00041
O17 -0.00141 -0.00029 0.00764
O18 -0.00815 -0.00966 0.03186
O19 -0.00044 0.00211 0.00776
O20 -0.00730 0.00719 0.03157
Ca1 0.01492 0.00748 -0.10710
Ca2 -0.00342 -0.00402 -0.02326
Ca3 -0.00695 0.00129 0.02516
Ca4 -0.00231 0.00105 -0.02284
Ga1 0.00099 0.01089 -0.00050
Ga2 0.00167 -0.01388 0.00171
Br1 -0.00040 0.00178 -0.00131
Br2 0.00525 -0.00052 0.01484
Br3 -0.00083 -0.00408 0.01013
Br4 -0.00075 0.00321 0.00932
Br5 0.00016 -0.00202 -0.00039
Br6 0.00882 -0.00044 0.01718

Ca1 moved by 0.00009 0.00134 -0.01494
O1 0.00013 0.00004 -0.00082
O2 0.03068 -0.06043 -0.05334
O3 0.00634 -0.01886 -0.01124
O4 -0.01301 0.02300 -0.01471
O5 -0.00026 -0.00329 -0.00301
O6 0.00009 -0.00020 -0.00024
O7 -0.00022 -0.00851 -0.00389
O8 -0.00471 -0.00499 0.00526
O9 0.01296 -0.02271 0.01450
O10 -0.00704 0.01895 0.01206
O11 -0.00004 -0.00022 0.00037
O12 -0.03069 0.06027 0.05388
O13 0.00472 0.00479 -0.00529
O14 0.00007 0.00886 0.00444
O15 0.00042 0.00349 0.00265
O16 -0.00011 0.00050 0.00081
O17 0.00123 -0.00036 -0.00717
O18 0.00927 0.01017 -0.03299
O19 0.00067 -0.00168 -0.00790
O20 0.00833 -0.00737 -0.03209
Ca1 -0.01630 -0.00773 0.11127
Ca2 0.00364 0.00391 0.02353
Ca3 0.00722 -0.00127 -0.02623
Ca4 0.00220 -0.00086 0.02339
Ga1 -0.00183 -0.01128 -0.00038
Ga2 -0.00184 0.01427 -0.00236
Br1 0.00005 -0.00177 0.00300
Br2 -0.00437 0.00092 -0.01577
Br3 0.00059 0.00380 -0.01192
Br4 0.00071 -0.00300 -0.01037
Br5 0.00046 0.00118 0.00259
Br6 -0.00936 0.00039 -0.01797

Ca2 moved by 0.01500 0.00000 0.00001
O1 0.00015 -0.00014 -0.00071
O2 0.03077 -0.06046 -0.05355
O3 0.00652 -0.01840 -0.01137
O4 -0.01301 0.02291 -0.01468
O5 -0.00023 -0.00336 -0.00310
O6 0.00007 0.00050 -0.00057
O7 -0.00022 -0.00833 -0.00392
O8 -0.00477 -0.00502 0.00527
O9 0.01293 -0.02263 0.01440
O10 -0.00675 0.01839 0.01187
O11 -0.00006 -0.00001 0.00026
O12 -0.03088 0.06026 0.05397
O13 0.00479 0.00486 -0.00536
O14 0.00008 0.00866 0.00440
O15 0.00043 0.00349 0.00271
O16 -0.00006 -0.00045 0.00018
O17 0.01382 0.00680 -0.00975
O18 0.01415 0.00775 0.00929
O19 0.00666 0.00410 -0.00152
O20 0.00127 -0.00457 0.00010
Ca1 0.01212 0.00673 -0.00249
Ca2 -0.08393 -0.02298 -0.00904
Ca3 -0.00022 0.00491 0.00327
Ca4 0.01037 0.00078 0.00056
Ga1 -0.01536 0.00771 -0.00382
Ga2 0.03425 -0.00963 0.01312
Br1 -0.00175 0.00085 -0.00088
Br2 0.00278 -0.00124 0.00079
Br3 0.00187 -0.00204 -0.00144
Br4 0.00333 -0.00004 -0.00106
Br5 0.00102 -0.00124 0.00156
Br6 -0.00014 0.00186 0.00161

Ca2 moved by -0.01500 0.00000 -0.00001
O1 0.00015 -0.00015 -0.00070
O2 0.03082 -0.06058 -0.05352
O3 0.00635 -0.01837 -0.01131
O4 -0.01298 0.02296 -0.01470
O5 -0.00023 -0.00334 -0.00307
O6 0.00010 0.00063 -0.00066
O7 -0.00023 -0.00842 -0.00397
O8 -0.00473 -0.00495 0.00521
O9 0.01294 -0.02268 0.01441
O10 -0.00675 0.01838 0.01190
O11 -0.00006 0.00000 0.00025
O12 -0.03072 0.06043 0.05404
O13 0.00469 0.00474 -0.00529
O14 0.00008 0.00877 0.00444
O15 0.00042 0.00347 0.00268
O16 -0.00013 -0.00054 0.00029
O17 -0.01294 -0.00674 0.00926
O18 -0.01519 -0.00953 -0.01016
O19 -0.00675 -0.00345 0.00114
O20 -0.00085 0.00540 0.00022
Ca1 -0.01232 -0.00709 0.00325
Ca2 0.08492 0.02288 0.01156
Ca3 0.00023 -0.00488 -0.00377
Ca4 -0.01043 -0.00041 -0.00006
Ga1 0.01437 -0.00812 0.00301
Ga2 -0.03450 0.01006 -0.01434
Br1 0.00141 -0.00082 0.00259
Br2 -0.00200 0.00166 -0.00178
Br3 -0.00206 0.00210 -0.00048
Br4 -0.00351 0.00014 0.00055
Br5 -0.00039 0.00037 0.00066
Br6 0.00028 -0.00190 -0.00156

Ca2 moved by -0.00489 0.01418 0.00000
O1 0.00015 -0.00028 -0.00065
O2 0.03059 -0.06016 -0.05307
O3 0.00630 -0.01818 -0.01136
O4 -0.01299 0.02293 -0.01468
O5 -0.00023 -0.00330 -0.00305
O6 0.00007 0.00024 -0.00053
O7 -0.00022 -0.00842 -0.00395
O8 -0.00448 -0.00501 0.00513
O9 0.01294 -0.02264 0.01440
O10 -0.00666 0.01818 0.01177
O11 -0.00007 0.00016 0.00018
O12 -0.03058 0.06006 0.05360
O13 0.00448 0.00470 -0.00511
O14 0.00008 0.00877 0.00447
O15 0.00042 0.00344 0.00266
O16 -0.00011 -0.00021 -0.00001
O17 -0.00047 0.01157 -0.00219
O18 0.00172 0.01715 0.00120
O19 -0.00002 0.00580 0.00417
O20 -0.00136 -0.00770 0.00151
Ca1 0.00069 0.01323 -0.00107
Ca2 0.00622 -0.08066 0.02328
Ca3 0.00104 0.00323 0.00292
Ca4 -0.00429 0.01441 0.00269
Ga1 0.01084 0.01969 -0.02004
Ga2 -0.01013 -0.02034 -0.00840
Br1 -0.00037 0.00269 0.00144
Br2 -0.00057 0.01209 -0.01006
Br3 -0.00048 0.00750 0.00571
Br4 -0.00337 0.00788 0.00004
Br5 -0.00024 -0.00264 0.00294
Br6 0.00110 -0.00415 -0.00384

Ca2 moved by 0.00489 -0.01418 0.00000
O1 0.00015 -0.00001 -0.00076
O2 0.03100 -0.06088 -0.05400
O3 0.00658 -0.01858 -0.01131
O4 -0.01300 0.02295 -0.01470
O5 -0.00023 -0.00340 -0.00312
O6 0.00009 0.00088 -0.00069
O7 -0.00023 -0.00832 -0.00394
O8 -0.00502 -0.00496 0.00535
O9 0.01294 -0.02267 0.01442
O10 -0.00684 0.01859 0.01199
O11 -0.00006 -0.00017 0.00033
O12 -0.03102 0.06062 0.05441
O13 0.00500 0.00491 -0.00554
O14 0.00008 0.00867 0.00437
O15 0.00043 0.00352 0.00273
O16 -0.00008 -0.00077 0.00048
O17 0.00029 -0.01219 0.00272
O18 -0.00163 -0.01806 -0.00106
O19 -0.00023 -0.00449 -0.00485
O20 0.00176 0.00855 -0.00112
Ca1 -0.00080 -0.01321 0.00177
Ca2 -0.00549 0.08006 -0.02346
Ca3 -0.00104 -0.00311 -0.00339
Ca4 0.00407 -0.01429 -0.00223
Ga1 -0.01152 -0.02000 0.01881
Ga2 0.00988 0.02044 0.00779
Br1 0.00003 -0.00267 0.00023
Br2 0.00138 -0.01281 0.00979
Br3 0.00028 -0.00660 -0.00712
Br4 0.00334 -0.00782 -0.00103
Br5 0.00085 0.00179 -0.00071
Br6 -0.00100 0.00407 0.00394

Ca2 moved by -0.00009 -0.00134 0.01494
O1 0.00016 -0.00006 -0.00081
O2 0.03115 -0.06115 -0.05416
O3 0.00665 -0.01826 -0.01139
O4 -0.01301 0.02295 -0.01472
O5 -0.00019 -0.00327 -0.00300
O6 0.00008 0.00086 -0.00087
O7 -0.00023 -0.00840 -0.00409
O8 -0.00474 -0.00493 0.00518
O9 0.01296 -0.02265 0.01436
O10 -0.00663 0.01822 0.01190
O11 -0.00007 -0.00007 0.00035
O12 -0.03113 0.06096 0.05423
O13 0.00472 0.00480 -0.00534
O14 0.00009 0.00873 0.00444
O15 0.00042 0.00336 0.00262
O16 -0.00011 -0.00077 0.00035
O17 -0.01387 -0.00735 0.02729
O18 0.01211 0.00204 0.02951
O19 -0.00143 0.00573 0.01279
O20 0.00178 0.00422 0.01186
Ca1 0.00101 -0.00055 -0.02273
Ca2 -0.00745 0.02915 -0.09084
Ca3 0.00067 0.00478 0.00249
Ca4 0.00029 -0.00391 -0.02317
Ga1 -0.00604 -0.02680 0.00875
Ga2 0.01099 0.00079 0.01108
Br1 -0.00013 -0.00114 -0.00205
Br2 0.00153 -0.00752 0.01175
Br3 -0.00053 0.00306 0.00909
Br4 -0.00127 -0.00076 0.01268
Br5 0.00083 0.00091 -0.00038
Br6 0.00139 -0.00294 0.00291

Ca2 moved by 0.00009 0.00134 -0.01494
O1 0.00015 -0.00024 -0.00060
O2 0.03046 -0.05990 -0.05292
O3 0.00623 -0.01850 -0.01128
O4 -0.01297 0.02293 -0.01466
O5 -0.00026 -0.00343 -0.00316
O6 0.00008 0.00026 -0.00035
O7 -0.00022 -0.00835 -0.00380
O8 -0.00477 -0.00504 0.00531
O9 0.01292 -0.02266 0.01445
O10 -0.00687 0.01855 0.01186
O11 -0.00006 0.00005 0.00016
O12 -0.03048 0.05973 0.05376
O13 0.00476 0.00481 -0.00531
O14 0.00007 0.00870 0.00439
O15 0.00043 0.00360 0.00277
O16 -0.00008 -0.00022 0.00012
O17 0.01489 0.00750 -0.02771
O18 -0.01277 -0.00351 -0.02988
O19 0.00139 -0.00487 -0.01337
O20 -0.00138 -0.00340 -0.01155
Ca1 -0.00117 0.00066 0.02340
Ca2 0.00782 -0.02994 0.09285
Ca3 -0.00068 -0.00475 -0.00294
Ca4 -0.00037 0.00393 0.02369
Ga1 0.00526 0.02682 -0.00973
Ga2 -0.01144 -0.00052 -0.01174
Br1 -0.00021 0.00117 0.00372
Br2 -0.00072 0.00747 -0.01254
Br3 0.00033 -0.00282 -0.01093
Br4 0.00117 0.00084 -0.01360
Br5 -0.00020 -0.00178 0.00259
Br6 -0.00130 0.00290 -0.00290

Ca3 moved by 0.01500 0.00000 0.00001
O1 0.00014 -0.00003 -0.00076
O2 0.03080 -0.06052 -0.05355
O3 0.00840 -0.01937 -0.01365
O4 -0.01312 0.02309 -0.01484
O5 -0.00023 -0.00344 -0.00318
O6 0.00008 0.00054 -0.00060
O7 -0.00021 -0.00802 -0.00390
O8 -0.00475 -0.00498 0.00523
O9 0.01307 -0.02288 0.01453
O10 -0.00641 0.01893 0.01180
O11 -0.00005 -0.00015 0.00035
O12 -0.03081 0.06035 0.05402
O13 0.00474 0.00480 -0.00532
O14 0.00006 0.00837 0.00427
O15 0.00043 0.00360 0.00281
O16 -0.00009 -0.00048 0.00023
O17 -0.00014 -0.00142 0.00106
O18 0.00602 -0.00303 -0.00234
O19 0.00010 0.00137 0.00075
O20 0.00616 0.00304 -0.00240
Ca1 0.00118 -0.00003 -0.00675
Ca2 -0.00014 0.00104 0.00086
Ca3 -0.07771 0.00018 0.00635
Ca4 -0.00032 -0.00098 0.00100
Ga1 -0.00078 0.00570 -0.00450
Ga2 -0.00058 -0.00580 -0.00465
Br1 0.00241 -0.00466 0.00423
Br2 0.00050 0.00020 -0.00042
Br3 -0.00010 0.00014 -0.00094
Br4 -0.00001 -0.00007 -0.00053
Br5 0.00303 0.00455 0.00432
Br6 0.05830 0.00001 0.00659

Ca3 moved by -0.01500 0.00000 -0.00001
O1 0.00016 -0.00026 -0.00065
O2 0.03080 -0.06052 -0.05353
O3 0.00456 -0.01740 -0.00916
O4 -0.01287 0.02280 -0.01455
O5 -0.00023 -0.00326 -0.00299
O6 0.00008 0.00058 -0.00063
O7 -0.00024 -0.00872 -0.00398
O8 -0.00476 -0.00500 0.00525
O9 0.01281 -0.02244 0.01429
O10 -0.00707 0.01783 0.01193
O11 -0.00007 0.00014 0.00015
O12 -0.03080 0.06034 0.05399
O13 0.00475 0.00482 -0.00534
O14 0.00009 0.00906 0.00456
O15 0.00042 0.00336 0.00259
O16 -0.00010 -0.00051 0.00024
O17 -0.00007 0.00074 -0.00055
O18 -0.00571 0.00196 0.00232
O19 0.00011 -0.00089 -0.00086
O20 -0.00566 -0.00206 0.00254
Ca1 -0.00116 0.00003 0.00743
Ca2 0.00030 -0.00101 -0.00067
Ca3 0.07600 -0.00009 -0.00761
Ca4 0.00017 0.00102 -0.00050
Ga1 0.00006 -0.00599 0.00359
Ga2 0.00053 0.00599 0.00400
Br1 -0.00273 0.00473 -0.00254
Br2 0.00030 0.00020 -0.00054
Br3 -0.00012 -0.00008 -0.00092
Br4 -0.00004 0.00014 -0.00049
Br5 -0.00238 -0.00546 -0.00213
Br6 -0.05711 -0.00004 -0.00514

Ca3 moved by -0.00489 0.01418 0.00000
O1 0.00016 -0.00029 -0.00063
O2 0.03080 -0.06055 -0.05353
O3 0.00675 -0.01860 -0.01216
O4 -0.01309 0.02323 -0.01482
O5 -0.00020 -0.00307 -0.00280
O6 0.00008 0.00056 -0.00063
O7 -0.00024 -0.00904 -0.00428
O8 -0.00473 -0.00494 0.00520
O9 0.01303 -0.02305 0.01446
O10 -0.00815 0.01982 0.01419
O11 -0.00007 0.00015 0.00013
O12 -0.03080 0.06036 0.05401
O13 0.00471 0.00475 -0.00530
O14 0.00010 0.00946 0.00485
O15 0.00040 0.00317 0.00240
O16 -0.00010 -0.00050 0.00023
O17 0.00525 -0.01098 0.00000
O18 -0.00131 0.02424 0.01521
O19 -0.00518 -0.01123 -0.00042
O20 -0.00238 0.02177 -0.01133
Ca1 -0.00053 -0.01265 0.00268
Ca2 0.00482 0.00441 0.00484
Ca3 0.02567 -0.10396 -0.00538
Ca4 -0.00447 0.00516 -0.00488
Ga1 0.01097 0.02769 -0.01111
Ga2 -0.01130 0.03276 0.01325
Br1 -0.00365 0.01164 -0.00803
Br2 0.00035 0.00172 -0.00050
Br3 -0.00059 -0.00102 0.00016
Br4 0.00046 -0.00090 -0.00162
Br5 0.00183 0.00743 0.00754
Br6 -0.01858 0.00247 -0.00162

Ca3 moved by 0.00489 -0.01418 0.00000
O1 0.00015 0.00000 -0.00077
O2 0.03080 -0.06050 -0.05355
O3 0.00614 -0.01812 -0.01052
O4 -0.01289 0.02264 -0.01456
O5 -0.00026 -0.00363 -0.00336
O6 0.00008 0.00056 -0.00060
O7 -0.00021 -0.00770 -0.00361
O8 -0.00478 -0.00503 0.00529
O9 0.01285 -0.02226 0.01436
O10 -0.00532 0.01691 0.00952
O11 -0.00005 -0.00016 0.00038
O12 -0.03080 0.06033 0.05400
O13 0.00477 0.00487 -0.00535
O14 0.00006 0.00798 0.00400
O15 0.00045 0.00379 0.00299
O16 -0.00009 -0.00049 0.00024
O17 -0.00542 0.01036 0.00048
O18 0.00148 -0.02397 -0.01355
O19 0.00538 0.01162 0.00026
O20 0.00263 -0.02198 0.01297
Ca1 0.00037 0.01261 -0.00211
Ca2 -0.00457 -0.00445 -0.00461
Ca3 -0.02470 0.10317 0.00260
Ca4 0.00439 -0.00506 0.00545
Ga1 -0.01201 -0.02821 0.01029
Ga2 0.01094 -0.03200 -0.01365
Br1 0.00300 -0.01063 0.00923
Br2 0.00042 -0.00132 -0.00043
Br3 0.00037 0.00107 -0.00202
Br4 -0.00050 0.00098 0.00059
Br5 -0.00144 -0.00890 -0.00559
Br6 0.01877 -0.00243 0.00175

Ca3 moved by -0.00009 -0.00134 0.01494
O1 0.00017 -0.00030 -0.00067
O2 0.03085 -0.06060 -0.05369
O3 0.00522 -0.01794 -0.00828
O4 -0.01281 0.02274 -0.01451
O5 -0.00020 -0.00317 -0.00288
O6 0.00008 0.00079 -0.00085
O7 -0.00030 -0.00842 -0.00445
O8 -0.00486 -0.00509 0.00521
O9 0.01275 -0.02234 0.01429
O10 -0.00746 0.01860 0.01259
O11 -0.00008 0.00019 0.00016
O12 -0.03085 0.06040 0.05400
O13 0.00483 0.00490 -0.00551
O14 0.00015 0.00882 0.00476
O15 0.00041 0.00322 0.00247
O16 -0.00012 -0.00070 0.00020
O17 -0.00083 0.00230 0.00789
O18 -0.00059 0.01434 0.04164
O19 0.00018 -0.00052 0.00764
O20 -0.00032 -0.01825 0.04418
Ca1 -0.01165 0.00124 0.02629
Ca2 0.00319 0.00408 0.00274
Ca3 0.00780 0.00828 -0.12671
Ca4 0.00382 -0.00496 0.00389
Ga1 -0.00657 -0.01664 -0.02514
Ga2 -0.00402 0.01117 -0.02685
Br1 0.00119 -0.00564 0.01779
Br2 -0.00041 0.00007 -0.00165
Br3 0.00018 0.00112 -0.00245
Br4 0.00016 -0.00087 -0.00184
Br5 0.00134 0.00322 0.01696
Br6 0.00872 -0.00003 0.01287

Ca3 moved by 0.00009 0.00134 -0.01494
O1 0.00013 0.00001 -0.00074
O2 0.03074 -0.06044 -0.05338
O3 0.00786 -0.01883 -0.01467
O4 -0.01318 0.02313 -0.01487
O5 -0.00026 -0.00353 -0.00329
O6 0.00008 0.00033 -0.00037
O7 -0.00015 -0.00832 -0.00342
O8 -0.00465 -0.00488 0.00527
O9 0.01313 -0.02298 0.01452
O10 -0.00598 0.01811 0.01110
O11 -0.00004 -0.00020 0.00034
O12 -0.03076 0.06029 0.05401
O13 0.00465 0.00471 -0.00514
O14 0.00001 0.00861 0.00407
O15 0.00044 0.00374 0.00293
O16 -0.00007 -0.00028 0.00026
O17 0.00063 -0.00289 -0.00737
O18 0.00062 -0.01346 -0.03973
O19 0.00005 0.00095 -0.00773
O20 0.00048 0.01672 -0.04140
Ca1 0.01115 -0.00121 -0.02504
Ca2 -0.00295 -0.00407 -0.00260
Ca3 -0.00721 -0.00776 0.12239
Ca4 -0.00386 0.00499 -0.00339
Ga1 0.00568 0.01631 0.02411
Ga2 0.00386 -0.01104 0.02612
Br1 -0.00165 0.00602 -0.01624
Br2 0.00118 0.00032 0.00073
Br3 -0.00040 -0.00104 0.00059
Br4 -0.00020 0.00093 0.00083
Br5 -0.00076 -0.00421 -0.01476
Br6 -0.00857 0.00000 -0.01305

Ca4 moved by 0.01500 0.00000 0.00001
O1 0.00015 -0.00014 -0.00071
O2 0.03081 -0.06057 -0.05357
O3 0.00648 -0.01838 -0.01136
O4 -0.01300 0.02296 -0.01471
O5 -0.00023 -0.00334 -0.00307
O6 0.00009 0.00061 -0.00066
O7 -0.00023 -0.00839 -0.00395
O8 -0.00480 -0.00479 0.00526
O9 0.01295 -0.02270 0.01440
O10 -0.00675 0.01836 0.01188
O11 -0.00006 -0.00001 0.00026
O12 -0.03081 0.06037 0.05403
O13 0.00458 0.00469 -0.00541
O14 0.00008 0.00875 0.00443
O15 0.00042 0.00347 0.00269
O16 -0.00008 -0.00052 0.00025
O17 0.00627 -0.00429 -0.00143
O18 0.00126 0.00451 0.00003
O19 0.01415 -0.00680 -0.01024
O20 0.01394 -0.00765 0.00915
Ca1 0.01176 -0.00701 -0.00248
Ca2 0.01052 -0.00098 0.00039
Ca3 -0.00024 -0.00473 0.00318
Ca4 -0.08458 0.02331 -0.00803
Ga1 0.03406 0.00931 0.01294
Ga2 -0.01507 -0.00760 -0.00364
Br1 0.00052 0.00082 0.00131
Br2 0.00283 0.00172 0.00082
Br3 0.00441 -0.00004 -0.00164
Br4 0.00204 0.00219 -0.00106
Br5 -0.00129 -0.00120 -0.00055
Br6 -0.00021 -0.00189 0.00158

Ca4 moved by -0.01500 0.00000 -0.00001
O1 0.00015 -0.00015 -0.00070
O2 0.03078 -0.06047 -0.05350
O3 0.00639 -0.01839 -0.01132
O4 -0.01299 0.02292 -0.01467
O5 -0.00023 -0.00336 -0.00309
O6 0.00008 0.00050 -0.00056
O7 -0.00022 -0.00835 -0.00394
O8 -0.00470 -0.00518 0.00523
O9 0.01293 -0.02261 0.01441
O10 -0.00674 0.01841 0.01189
O11 -0.00006 0.00000 0.00025
O12 -0.03080 0.06031 0.05397
O13 0.00490 0.00492 -0.00524
O14 0.00008 0.00869 0.00441
O15 0.00043 0.00349 0.00271
O16 -0.00011 -0.00046 0.00021
O17 -0.00678 0.00344 0.00167
O18 -0.00104 -0.00542 0.00013
O19 -0.01287 0.00656 0.00913
O20 -0.01473 0.00933 -0.00984
Ca1 -0.01195 0.00735 0.00323
Ca2 -0.01027 0.00068 -0.00021
Ca3 0.00025 0.00482 -0.00368
Ca4 0.08525 -0.02314 0.01081
Ga1 -0.03499 -0.00982 -0.01444
Ga2 0.01475 0.00793 0.00310
Br1 -0.00086 -0.00079 0.00039
Br2 -0.00204 -0.00135 -0.00181
Br3 -0.00478 0.00008 0.00030
Br4 -0.00205 -0.00211 -0.00002
Br5 0.00192 0.00034 0.00279
Br6 0.00035 0.00184 -0.00153

Ca4 moved by -0.00489 0.01418 0.00000
O1 0.00015 -0.00005 -0.00073
O2 0.03092 -0.06067 -0.05376
O3 0.00653 -0.01854 -0.01128
O4 -0.01298 0.02293 -0.01469
O5 -0.00023 -0.00340 -0.00315
O6 0.00007 0.00025 -0.00023
O7 -0.00023 -0.00828 -0.00392
O8 -0.00509 -0.00531 0.00569
O9 0.01294 -0.02262 0.01443
O10 -0.00682 0.01857 0.01196
O11 -0.00006 -0.00012 0.00030
O12 -0.03091 0.06040 0.05412
O13 0.00517 0.00517 -0.00583
O14 0.00008 0.00862 0.00435
O15 0.00043 0.00352 0.00275
O16 -0.00007 -0.00043 0.00008
O17 -0.00473 0.00707 -0.00357
O18 0.00094 -0.01177 -0.00117
O19 -0.00790 0.01629 0.00844
O20 -0.01126 0.02390 -0.00780
Ca1 -0.00909 0.01807 0.00359
Ca2 -0.00263 0.01478 -0.00243
Ca3 -0.00086 0.00637 -0.00569
Ca4 0.04982 -0.09428 -0.01501
Ga1 -0.01297 -0.02689 -0.00159
Ga2 -0.00144 0.02429 0.02094
Br1 -0.00007 -0.00270 -0.00120
Br2 -0.00020 0.01152 0.00841
Br3 0.00078 0.00793 -0.00092
Br4 -0.00099 0.00562 -0.00649
Br5 0.00156 0.00267 0.00162
Br6 -0.00084 -0.00292 0.00286

Ca4 moved by 0.00489 -0.01418 0.00000
O1 0.00015 -0.00024 -0.00068
O2 0.03068 -0.06037 -0.05332
O3 0.00634 -0.01822 -0.01139
O4 -0.01300 0.02295 -0.01469
O5 -0.00022 -0.00330 -0.00302
O6 0.00009 0.00086 -0.00100
O7 -0.00022 -0.00846 -0.00397
O8 -0.00441 -0.00466 0.00480
O9 0.01294 -0.02270 0.01439
O10 -0.00667 0.01820 0.01180
O11 -0.00007 0.00010 0.00020
O12 -0.03069 0.06029 0.05389
O13 0.00431 0.00443 -0.00482
O14 0.00008 0.00881 0.00449
O15 0.00042 0.00344 0.00264
O16 -0.00012 -0.00056 0.00038
O17 0.00440 -0.00811 0.00382
O18 -0.00073 0.01084 0.00139
O19 0.00903 -0.01633 -0.00942
O20 0.01046 -0.02229 0.00706
Ca1 0.00861 -0.01792 -0.00283
Ca2 0.00303 -0.01484 0.00260
Ca3 0.00086 -0.00631 0.00515
Ca4 -0.04949 0.09443 0.01699
Ga1 0.01225 0.02649 0.00076
Ga2 0.00117 -0.02419 -0.02200
Br1 -0.00027 0.00273 0.00291
Br2 0.00104 -0.01014 -0.00880
Br3 -0.00094 -0.00786 -0.00098
Br4 0.00096 -0.00643 0.00592
Br5 -0.00093 -0.00352 0.00060
Br6 0.00093 0.00291 -0.00278

Ca4 moved by -0.00009 -0.00134 0.01494
O1 0.00016 -0.00026 -0.00067
O2 0.03076 -0.06043 -0.05354
O3 0.00663 -0.01827 -0.01143
O4 -0.01300 0.02294 -0.01470
O5 -0.00019 -0.00319 -0.00298
O6 0.00008 0.00059 -0.00066
O7 -0.00024 -0.00842 -0.00408
O8 -0.00529 -0.00556 0.00490
O9 0.01295 -0.02267 0.01435
O10 -0.00662 0.01821 0.01195
O11 -0.00007 0.00015 0.00022
O12 -0.03074 0.06023 0.05395
O13 0.00515 0.00531 -0.00561
O14 0.00010 0.00877 0.00444
O15 0.00041 0.00328 0.00259
O16 -0.00011 -0.00042 0.00013
O17 -0.00128 -0.00707 0.01368
O18 0.00142 -0.00253 0.01182
O19 -0.01314 0.00474 0.02638
O20 0.01289 -0.00592 0.03029
Ca1 0.00196 -0.00255 -0.02304
Ca2 0.00032 0.00136 -0.02287
Ca3 0.00083 -0.00556 0.00333
Ca4 -0.01059 -0.01163 -0.08720
Ga1 0.01078 0.00333 0.01010
Ga2 -0.00440 0.02270 0.00582
Br1 0.00028 -0.00089 -0.00044
Br2 0.00143 0.00515 0.00959
Br3 -0.00187 -0.00067 0.01252
Br4 -0.00037 -0.00454 0.01078
Br5 0.00023 0.00027 -0.00171
Br6 0.00157 0.00355 0.00219

Ca4 moved by 0.00009 0.00134 -0.01494
O1 0.00014 -0.00003 -0.00073
O2 0.03084 -0.06061 -0.05354
O3 0.00625 -0.01849 -0.01125
O4 -0.01298 0.02293 -0.01468
O5 -0.00027 -0.00350 -0.00318
O6 0.00009 0.00052 -0.00056
O7 -0.00021 -0.00832 -0.00380
O8 -0.00423 -0.00442 0.00555
O9 0.01293 -0.02264 0.01447
O10 -0.00687 0.01855 0.01181
O11 -0.00005 -0.00016 0.00028
O12 -0.03086 0.06045 0.05406
O13 0.00433 0.00431 -0.00504
O14 0.00006 0.00866 0.00439
O15 0.00044 0.00368 0.00280
O16 -0.00008 -0.00057 0.00033
O17 0.00092 0.00619 -0.01349
O18 -0.00122 0.00160 -0.01167
O19 0.01435 -0.00496 -0.02723
O20 -0.01365 0.00750 -0.03075
Ca1 -0.00210 0.00243 0.02376
Ca2 -0.00009 -0.00130 0.02304
Ca3 -0.00085 0.00566 -0.00380
Ca4 0.01117 0.01238 0.08937
Ga1 -0.01190 -0.00376 -0.01100
Ga2 0.00426 -0.02265 -0.00643
Br1 -0.00062 0.00091 0.00212
Br2 -0.00063 -0.00457 -0.01051
Br3 0.00160 0.00072 -0.01429
Br4 0.00034 0.00423 -0.01167
Br5 0.00041 -0.00112 0.00390
Br6 -0.00148 -0.00361 -0.00218

Ga1 moved by 0.01500 0.00000 0.00001
O1 0.00015 -0.00014 -0.00071
O2 0.03081 -0.06053 -0.05356
O3 0.00664 -0.01861 -0.01153
O4 -0.01306 0.02297 -0.01472
O5 -0.00023 -0.00334 -0.00308
O6 0.00008 0.00066 -0.00066
O7 -0.00022 -0.00830 -0.00390
O8 -0.00475 -0.00504 0.00528
O9 0.01294 -0.02262 0.01451
O10 -0.00665 0.01878 0.01210
O11 -0.00006 -0.00001 0.00026
O12 -0.03083 0.06036 0.05401
O13 0.00479 0.00484 -0.00535
O14 0.00006 0.00860 0.00441
O15 0.00042 0.00346 0.00269
O16 -0.00010 -0.00056 0.00030
O17 0.05591 -0.05751 0.02576
O18 -0.00467 -0.01275 0.00172
O19 0.12461 0.04434 -0.04394
O20 0.05751 0.07231 0.03858
Ca1 -0.00310 0.00256 0.00198
Ca2 -0.01471 0.00673 -0.00510
Ca3 -0.00046 0.01201 -0.00532
Ca4 0.03454 -0.00139 0.01198
Ga1 -0.30828 -0.08165 -0.02482
Ga2 0.05394 0.01292 0.00205
Br1 -0.00316 -0.00193 -0.00017
Br2 -0.00002 -0.00028 -0.00048
Br3 0.00246 0.00116 -0.00066
Br4 -0.00177 -0.00078 -0.00100
Br5 0.00685 0.00052 -0.00105
Br6 0.00036 0.00326 0.00051

Ga1 moved by -0.01500 0.00000 -0.00001
O1 0.00015 -0.00016 -0.00070
O2 0.03079 -0.06051 -0.05352
O3 0.00624 -0.01815 -0.01115
O4 -0.01293 0.02291 -0.01466
O5 -0.00023 -0.00336 -0.00309
O6 0.00008 0.00046 -0.00057
O7 -0.00023 -0.00844 -0.00400
O8 -0.00476 -0.00493 0.00521
O9 0.01294 -0.02269 0.01430
O10 -0.00685 0.01799 0.01166
O11 -0.00006 0.00000 0.00024
O12 -0.03078 0.06033 0.05400
O13 0.00469 0.00477 -0.00530
O14 0.00010 0.00884 0.00443
O15 0.00043 0.00350 0.00271
O16 -0.00009 -0.00043 0.00017
O17 -0.05353 0.05245 -0.02330
O18 0.00495 0.01181 -0.00158
O19 -0.13665 -0.04984 0.04925
O20 -0.05709 -0.06893 -0.03695
Ca1 0.00296 -0.00259 -0.00127
Ca2 0.01501 -0.00664 0.00521
Ca3 0.00037 -0.01199 0.00487
Ca4 -0.03452 0.00147 -0.01097
Ga1 0.31714 0.08976 0.01367
Ga2 -0.05429 -0.01311 -0.00241
Br1 0.00282 0.00199 0.00186
Br2 0.00081 0.00068 -0.00045
Br3 -0.00270 -0.00110 -0.00123
Br4 0.00173 0.00085 0.00000
Br5 -0.00625 -0.00150 0.00411
Br6 -0.00024 -0.00340 -0.00045

Ga1 moved by -0.00489 0.01418 0.00000
O1 0.00015 -0.00009 -0.00073
O2 0.03079 -0.06047 -0.05353
O3 0.00654 -0.01851 -0.01116
O4 -0.01283 0.02274 -0.01458
O5 -0.00025 -0.00351 -0.00321
O6 0.00008 0.00052 -0.00053
O7 -0.00024 -0.00829 -0.00410
O8 -0.00483 -0.00506 0.00532
O9 0.01289 -0.02223 0.01450
O10 -0.00688 0.01857 0.01182
O11 -0.00006 -0.00006 0.00030
O12 -0.03077 0.06031 0.05397
O13 0.00480 0.00489 -0.00540
O14 0.00008 0.00870 0.00437
O15 0.00044 0.00364 0.00284
O16 -0.00009 -0.00050 0.00023
O17 -0.06677 0.09677 -0.03436
O18 0.00211 -0.01465 -0.00082
O19 0.01603 0.02885 -0.00123
O20 0.04784 0.12051 0.04926
Ca1 -0.00162 0.01557 0.01187
Ca2 0.01240 0.02021 -0.02145
Ca3 0.00576 0.02607 -0.01156
Ca4 -0.00232 -0.02307 -0.00224
Ga1 0.01345 -0.29108 0.02242
Ga2 -0.03018 0.02106 0.00661
Br1 0.00224 -0.00480 -0.00344
Br2 -0.00003 -0.00181 -0.00183
Br3 -0.00034 0.00475 -0.00175
Br4 0.00127 -0.00196 0.00236
Br5 -0.00080 0.01057 -0.01376
Br6 0.00113 -0.00760 -0.00011

Ga1 moved by 0.00489 -0.01418 0.00000
O1 0.00015 -0.00020 -0.00068
O2 0.03081 -0.06057 -0.05355
O3 0.00634 -0.01825 -0.01151
O4 -0.01316 0.02313 -0.01480
O5 -0.00021 -0.00319 -0.00296
O6 0.00008 0.00060 -0.00070
O7 -0.00021 -0.00846 -0.00379
O8 -0.00468 -0.00491 0.00517
O9 0.01299 -0.02308 0.01431
O10 -0.00662 0.01820 0.01195
O11 -0.00007 0.00005 0.00021
O12 -0.03083 0.06038 0.05404
O13 0.00468 0.00473 -0.00525
O14 0.00007 0.00873 0.00447
O15 0.00041 0.00332 0.00255
O16 -0.00010 -0.00049 0.00023
O17 0.07476 -0.10596 0.03940
O18 -0.00178 0.01361 0.00094
O19 -0.01447 -0.02764 0.00053
O20 -0.04312 -0.11496 -0.04554
Ca1 0.00154 -0.01554 -0.01102
Ca2 -0.01229 -0.02029 0.02196
Ca3 -0.00558 -0.02581 0.01098
Ca4 0.00211 0.02314 0.00263
Ga1 -0.02862 0.29413 -0.03160
Ga2 0.03025 -0.02081 -0.00708
Br1 -0.00261 0.00480 0.00513
Br2 0.00082 0.00223 0.00089
Br3 0.00013 -0.00467 -0.00013
Br4 -0.00131 0.00201 -0.00337
Br5 0.00145 -0.01170 0.01653
Br6 -0.00092 0.00750 0.00016

Ga1 moved by -0.00009 -0.00134 0.01494
O1 0.00016 -0.00024 -0.00068
O2 0.03080 -0.06045 -0.05363
O3 0.00699 -0.01896 -0.01145
O4 -0.01323 0.02337 -0.01485
O5 -0.00015 -0.00294 -0.00273
O6 0.00007 0.00059 -0.00080
O7 -0.00025 -0.00919 -0.00459
O8 -0.00480 -0.00512 0.00516
O9 0.01308 -0.02320 0.01450
O10 -0.00707 0.01930 0.01275
O11 -0.00008 0.00010 0.00022
O12 -0.03079 0.06027 0.05390
O13 0.00479 0.00494 -0.00553
O14 0.00008 0.00977 0.00474
O15 0.00038 0.00301 0.00234
O16 -0.00011 -0.00056 0.00002
O17 0.03547 -0.04299 0.04603
O18 0.00001 0.00654 0.00985
O19 -0.06291 -0.02365 0.04893
O20 0.03310 0.05062 0.06038
Ca1 -0.00205 0.00855 -0.00002
Ca2 -0.00394 -0.02402 0.00959
Ca3 -0.00452 -0.01553 -0.02471
Ca4 0.01265 0.00577 0.01093
Ga1 -0.01035 0.05217 -0.25437
Ga2 0.00289 -0.00996 -0.02612
Br1 -0.00114 0.00056 0.01237
Br2 0.00024 -0.00067 -0.00001
Br3 0.00057 -0.00191 -0.00486
Br4 -0.00002 0.00168 -0.00053
Br5 -0.00044 -0.00890 0.10429
Br6 0.00058 0.00108 0.00898

Ga1 moved by 0.00009 0.00134 -0.01494
O1 0.00014 -0.00006 -0.00073
O2 0.03080 -0.06059 -0.05344
O3 0.00586 -0.01776 -0.01119
O4 -0.01275 0.02250 -0.01452
O5 -0.00031 -0.00375 -0.00343
O6 0.00009 0.00052 -0.00042
O7 -0.00020 -0.00755 -0.00330
O8 -0.00470 -0.00485 0.00532
O9 0.01279 -0.02210 0.01431
O10 -0.00640 0.01742 0.01099
O11 -0.00005 -0.00011 0.00028
O12 -0.03081 0.06041 0.05410
O13 0.00469 0.00467 -0.00512
O14 0.00008 0.00767 0.00409
O15 0.00047 0.00394 0.00305
O16 -0.00008 -0.00042 0.00043
O17 -0.03475 0.04128 -0.04593
O18 0.00024 -0.00752 -0.00960
O19 0.06195 0.02368 -0.04971
O20 -0.03220 -0.04892 -0.06083
Ca1 0.00189 -0.00846 0.00060
Ca2 0.00410 0.02359 -0.00945
Ca3 0.00454 0.01557 0.02436
Ca4 -0.01248 -0.00563 -0.01056
Ga1 0.00863 -0.05320 0.26359
Ga2 -0.00308 0.01031 0.02554
Br1 0.00079 -0.00051 -0.01071
Br2 0.00054 0.00106 -0.00089
Br3 -0.00076 0.00192 0.00293
Br4 -0.00002 -0.00159 -0.00047
Br5 0.00142 0.00965 -0.11029
Br6 -0.00044 -0.00116 -0.00893

Ga2 moved by 0.01500 0.00000 0.00001
O1 0.00015 -0.00016 -0.00070
O2 0.03080 -0.06053 -0.05355
O3 0.00635 -0.01835 -0.01122
O4 -0.01281 0.02329 -0.01492
O5 -0.00022 -0.00332 -0.00304
O6 0.00008 0.00051 -0.00057
O7 -0.00023 -0.00846 -0.00400
O8 -0.00478 -0.00497 0.00523
O9 0.01317 -0.02298 0.01455
O10 -0.00675 0.01826 0.01184
O11 -0.00007 0.00000 0.00024
O12 -0.03078 0.06036 0.05402
O13 0.00473 0.00479 -0.00534
O14 0.00008 0.00885 0.00447
O15 0.00043 0.00345 0.00266
O16 -0.00010 -0.00049 0.00021
O17 0.12406 -0.04406 -0.04468
O18 0.05568 -0.07072 0.03800
O19 0.05508 0.05575 0.02532
O20 -0.00440 0.01270 0.00182
Ca1 -0.00308 -0.00243 0.00188
Ca2 0.03453 0.00126 0.01194
Ca3 -0.00060 -0.01189 -0.00527
Ca4 -0.01492 -0.00652 -0.00480
Ga1 0.05360 -0.01323 0.00180
Ga2 -0.30471 0.08140 -0.02281
Br1 0.00639 -0.00119 -0.00149
Br2 0.00000 0.00067 -0.00048
Br3 -0.00185 0.00084 -0.00140
Br4 0.00254 -0.00106 -0.00021
Br5 -0.00272 0.00151 0.00013
Br6 0.00032 -0.00325 0.00048

Ga2 moved by -0.01500 0.00000 -0.00001
O1 0.00015 -0.00013 -0.00071
O2 0.03079 -0.06051 -0.05353
O3 0.00652 -0.01842 -0.01146
O4 -0.01318 0.02258 -0.01446
O5 -0.00023 -0.00337 -0.00313
O6 0.00008 0.00061 -0.00065
O7 -0.00022 -0.00828 -0.00388
O8 -0.00473 -0.00500 0.00526
O9 0.01271 -0.02233 0.01427
O10 -0.00675 0.01851 0.01192
O11 -0.00006 -0.00002 0.00026
O12 -0.03083 0.06033 0.05399
O13 0.00476 0.00482 -0.00532
O14 0.00008 0.00858 0.00437
O15 0.00042 0.00352 0.00273
O16 -0.00009 -0.00050 0.00026
O17 -0.13643 0.04929 0.05074
O18 -0.05555 0.06742 -0.03660
O19 -0.05228 -0.05096 -0.02345
O20 0.00488 -0.01185 -0.00152
Ca1 0.00294 0.00245 -0.00117
Ca2 -0.03421 -0.00127 -0.01125
Ca3 0.00051 0.01199 0.00482
Ca4 0.01490 0.00649 0.00523
Ga1 -0.05463 0.01334 -0.00242
Ga2 0.31425 -0.08961 0.01186
Br1 -0.00678 0.00135 0.00402
Br2 0.00078 -0.00027 -0.00045
Br3 0.00164 -0.00077 -0.00045
Br4 -0.00259 0.00113 -0.00084
Br5 0.00335 -0.00241 0.00208
Br6 -0.00020 0.00331 -0.00042

Ga2 moved by -0.00489 0.01418 0.00000
O1 0.00015 -0.00014 -0.00071
O2 0.03078 -0.06046 -0.05350
O3 0.00633 -0.01797 -0.01139
O4 -0.01311 0.02277 -0.01468
O5 -0.00025 -0.00344 -0.00329
O6 0.00008 0.00050 -0.00061
O7 -0.00021 -0.00812 -0.00375
O8 -0.00477 -0.00503 0.00529
O9 0.01300 -0.02249 0.01432
O10 -0.00657 0.01795 0.01154
O11 -0.00006 0.00000 0.00026
O12 -0.03079 0.06028 0.05396
O13 0.00474 0.00489 -0.00534
O14 0.00008 0.00848 0.00438
O15 0.00044 0.00362 0.00286
O16 -0.00009 -0.00041 0.00016
O17 -0.10277 0.05855 0.03351
O18 -0.07720 0.15690 -0.06854
O19 0.03502 0.06484 0.02108
O20 0.00149 -0.02161 -0.00011
Ca1 0.00361 0.01703 -0.01197
Ca2 -0.02041 -0.02397 -0.00527
Ca3 -0.00532 0.03412 0.01456
Ca4 -0.00252 0.02396 0.02552
Ga1 -0.00597 0.02932 -0.00837
Ga2 0.17987 -0.34144 -0.02091
Br1 -0.00366 0.01286 0.01780
Br2 0.00108 -0.00212 0.00090
Br3 -0.00027 -0.00244 -0.00351
Br4 -0.00146 0.00535 0.00011
Br5 -0.00008 -0.00645 0.00599
Br6 -0.00113 -0.00533 -0.00023

Ga2 moved by 0.00489 -0.01418 0.00000
O1 0.00015 -0.00015 -0.00070
O2 0.03082 -0.06059 -0.05358
O3 0.00654 -0.01879 -0.01127
O4 -0.01287 0.02310 -0.01470
O5 -0.00021 -0.00326 -0.00288
O6 0.00009 0.00061 -0.00061
O7 -0.00024 -0.00862 -0.00414
O8 -0.00474 -0.00495 0.00520
O9 0.01288 -0.02283 0.01449
O10 -0.00692 0.01881 0.01222
O11 -0.00006 -0.00002 0.00024
O12 -0.03081 0.06041 0.05405
O13 0.00474 0.00472 -0.00532
O14 0.00007 0.00895 0.00446
O15 0.00041 0.00334 0.00253
O16 -0.00010 -0.00058 0.00031
O17 0.09659 -0.05813 -0.03047
O18 0.08499 -0.17102 0.07706
O19 -0.03259 -0.06304 -0.02016
O20 -0.00096 0.02248 0.00036
Ca1 -0.00375 -0.01708 0.01280
Ca2 0.02061 0.02406 0.00540
Ca3 0.00549 -0.03458 -0.01520
Ca4 0.00247 -0.02370 -0.02460
Ga1 0.00471 -0.02970 0.00759
Ga2 -0.18378 0.35248 0.00748
Br1 0.00323 -0.01253 -0.01559
Br2 -0.00029 0.00249 -0.00183
Br3 0.00006 0.00253 0.00165
Br4 0.00143 -0.00529 -0.00117
Br5 0.00074 0.00561 -0.00378
Br6 0.00130 0.00527 0.00027

Ga2 moved by -0.00009 -0.00134 0.01494
O1 0.00015 0.00008 -0.00086
O2 0.03092 -0.06071 -0.05383
O3 0.00654 -0.01861 -0.01074
O4 -0.01295 0.02276 -0.01479
O5 -0.00022 -0.00377 -0.00342
O6 0.00008 0.00116 -0.00116
O7 -0.00023 -0.00735 -0.00355
O8 -0.00469 -0.00495 0.00500
O9 0.01300 -0.02237 0.01437
O10 -0.00665 0.01833 0.01168
O11 -0.00006 -0.00020 0.00048
O12 -0.03091 0.06052 0.05413
O13 0.00467 0.00471 -0.00539
O14 0.00009 0.00744 0.00387
O15 0.00046 0.00386 0.00311
O16 -0.00013 -0.00094 0.00041
O17 -0.05347 0.01585 0.04703
O18 0.04546 -0.07973 0.07297
O19 0.02555 0.02673 0.04067
O20 0.00017 -0.00313 0.00976
Ca1 -0.00257 -0.01145 0.00255
Ca2 0.01459 -0.00161 0.01126
Ca3 -0.00376 0.00996 -0.02677
Ca4 -0.00264 0.01963 0.00603
Ga1 0.00031 0.00547 -0.02484
Ga2 -0.02408 0.01099 -0.25252
Br1 -0.00090 0.00596 0.09963
Br2 0.00014 0.00149 -0.00036
Br3 0.00005 -0.00118 -0.00049
Br4 0.00077 0.00106 -0.00467
Br5 -0.00037 -0.00013 0.01178
Br6 0.00068 0.00017 0.00878

Ga2 moved by 0.00009 0.00134 -0.01494
O1 0.00015 -0.00037 -0.00054
O2 0.03068 -0.06033 -0.05324
O3 0.00633 -0.01812 -0.01191
O4 -0.01303 0.02311 -0.01457
O5 -0.00024 -0.00293 -0.00274
O6 0.00008 -0.00004 -0.00006
O7 -0.00022 -0.00938 -0.00433
O8 -0.00481 -0.00502 0.00548
O9 0.01288 -0.02293 0.01443
O10 -0.00684 0.01841 0.01206
O11 -0.00006 0.00019 0.00002
O12 -0.03069 0.06017 0.05387
O13 0.00480 0.00490 -0.00526
O14 0.00006 0.00998 0.00496
O15 0.00039 0.00310 0.00228
O16 -0.00006 -0.00005 0.00006
O17 0.05293 -0.01622 -0.04734
O18 -0.04336 0.07555 -0.07270
O19 -0.02538 -0.02620 -0.04144
O20 0.00027 0.00402 -0.00936
Ca1 0.00242 0.01129 -0.00195
Ca2 -0.01408 0.00157 -0.01119
Ca3 0.00375 -0.00980 0.02642
Ca4 0.00252 -0.01927 -0.00566
Ga1 -0.00118 -0.00590 0.02401
Ga2 0.02175 -0.00635 0.26089
Br1 0.00091 -0.00763 -0.10548
Br2 0.00064 -0.00107 -0.00054
Br3 -0.00027 0.00122 -0.00135
Br4 -0.00078 -0.00096 0.00358
Br5 0.00100 -0.00076 -0.00961
Br6 -0.00053 -0.00019 -0.00872

Br1 moved by 0.01500 0.00000 0.00001
O1 0.00015 -0.00016 -0.00069
O2 0.03080 -0.06053 -0.05354
O3 0.00686 -0.01881 -0.01151
O4 -0.01042 0.02321 -0.01515
O5 -0.00020 -0.00341 -0.00310
O6 0.00008 0.00056 -0.00062
O7 -0.00023 -0.00836 -0.00392
O8 -0.00476 -0.00499 0.00525
O9 0.01361 -0.02272 0.01388
O10 -0.00659 0.01806 0.01158
O11 -0.00006 0.00001 0.00024
O12 -0.03081 0.06034 0.05400
O13 0.00475 0.00481 -0.00533
O14 0.00011 0.00870 0.00442
O15 0.00044 0.00353 0.00273
O16 -0.00009 -0.00049 0.00023
O17 0.00464 -0.00392 -0.00699
O18 -0.00229 -0.00223 0.00576
O19 0.00067 0.00284 0.00328
O20 0.00048 -0.00149 0.00133
Ca1 0.00038 0.00040 0.00017
Ca2 -0.00146 -0.00077 0.00006
Ca3 0.00256 -0.00263 0.00096
Ca4 0.00065 0.00039 0.00074
Ga1 -0.00341 0.00138 -0.00133
Ga2 0.00651 -0.00129 -0.00154
Br1 -0.01806 0.00527 0.00201
Br2 0.00049 0.00014 -0.00055
Br3 0.00003 -0.00014 -0.00089
Br4 -0.00020 0.00023 -0.00048
Br5 0.00366 -0.00065 0.00131
Br6 0.00171 0.00271 -0.00220

Br1 moved by -0.01500 0.00000 -0.00001
O1 0.00016 -0.00013 -0.00072
O2 0.03080 -0.06052 -0.05354
O3 0.00602 -0.01797 -0.01117
O4 -0.01555 0.02265 -0.01432
O5 -0.00026 -0.00329 -0.00307
O6 0.00008 0.00056 -0.00061
O7 -0.00022 -0.00838 -0.00396
O8 -0.00475 -0.00498 0.00524
O9 0.01228 -0.02257 0.01490
O10 -0.00690 0.01870 0.01217
O11 -0.00006 -0.00002 0.00026
O12 -0.03080 0.06034 0.05401
O13 0.00474 0.00480 -0.00532
O14 0.00005 0.00872 0.00442
O15 0.00042 0.00343 0.00267
O16 -0.00010 -0.00050 0.00024
O17 -0.00482 0.00332 0.00754
O18 0.00245 0.00136 -0.00567
O19 -0.00049 -0.00244 -0.00341
O20 -0.00006 0.00232 -0.00098
Ca1 -0.00058 -0.00042 0.00055
Ca2 0.00171 0.00075 0.00013
Ca3 -0.00259 0.00264 -0.00147
Ca4 -0.00073 -0.00029 -0.00023
Ga1 0.00256 -0.00169 0.00035
Ga2 -0.00665 0.00143 0.00030
Br1 0.01775 -0.00522 0.00047
Br2 0.00029 0.00026 -0.00038
Br3 -0.00024 0.00020 -0.00098
Br4 0.00017 -0.00016 -0.00055
Br5 -0.00304 -0.00008 0.00093
Br6 -0.00160 -0.00280 0.00231

Br1 moved by -0.00489 0.01418 0.00000
O1 0.00015 -0.00012 -0.00073
O2 0.03080 -0.06053 -0.05354
O3 0.00580 -0.01808 -0.01120
O4 -0.01376 0.02270 -0.01453
O5 -0.00024 -0.00314 -0.00304
O6 0.00008 0.00056 -0.00060
O7 -0.00022 -0.00833 -0.00369
O8 -0.00476 -0.00499 0.00525
O9 0.01285 -0.02259 0.01449
O10 -0.00705 0.01879 0.01238
O11 -0.00006 -0.00004 0.00027
O12 -0.03080 0.06035 0.05401
O13 0.00475 0.00480 -0.00533
O14 0.00006 0.00888 0.00447
O15 0.00040 0.00335 0.00254
O16 -0.00009 -0.00050 0.00025
O17 -0.00557 0.00143 0.00858
O18 -0.00070 -0.00266 -0.00943
O19 0.00389 0.00307 0.00668
O20 0.00109 0.00598 -0.00268
Ca1 -0.00020 -0.00064 0.00206
Ca2 0.00143 0.00319 -0.00072
Ca3 -0.00511 0.00999 -0.00506
Ca4 0.00049 -0.00251 -0.00098
Ga1 -0.00130 -0.00607 -0.00021
Ga2 -0.00341 0.01274 0.00743
Br1 0.01048 -0.03338 -0.00331
Br2 0.00039 0.00025 -0.00081
Br3 0.00002 0.00069 -0.00047
Br4 0.00015 -0.00054 -0.00042
Br5 -0.00053 0.00536 0.00119
Br6 0.00098 0.00200 -0.00277

Br1 moved by 0.00489 -0.01418 0.00000
O1 0.00015 -0.00017 -0.00068
O2 0.03080 -0.06052 -0.05354
O3 0.00710 -0.01871 -0.01148
O4 -0.01223 0.02319 -0.01485
O5 -0.00021 -0.00356 -0.00313
O6 0.00008 0.00056 -0.00062
O7 -0.00023 -0.00842 -0.00421
O8 -0.00475 -0.00499 0.00523
O9 0.01303 -0.02273 0.01433
O10 -0.00644 0.01796 0.01137
O11 -0.00006 0.00002 0.00024
O12 -0.03080 0.06034 0.05400
O13 0.00473 0.00481 -0.00533
O14 0.00010 0.00854 0.00437
O15 0.00045 0.00362 0.00285
O16 -0.00010 -0.00049 0.00022
O17 0.00538 -0.00209 -0.00806
O18 0.00088 0.00187 0.00953
O19 -0.00366 -0.00270 -0.00680
O20 -0.00069 -0.00521 0.00310
Ca1 0.00001 0.00060 -0.00135
Ca2 -0.00118 -0.00321 0.00092
Ca3 0.00545 -0.01093 0.00514
Ca4 -0.00058 0.00262 0.00148
Ga1 0.00046 0.00581 -0.00078
Ga2 0.00330 -0.01271 -0.00826
Br1 -0.01114 0.03454 0.00462
Br2 0.00038 0.00015 -0.00012
Br3 -0.00024 -0.00063 -0.00140
Br4 -0.00018 0.00061 -0.00061
Br5 0.00107 -0.00612 0.00105
Br6 -0.00086 -0.00204 0.00287

Br1 moved by -0.00009 -0.00134 0.01494
O1 0.00016 -0.00026 -0.00067
O2 0.03075 -0.06045 -0.05341
O3 0.00622 -0.01823 -0.01174
O4 -0.01361 0.02332 -0.01277
O5 -0.00020 -0.00342 -0.00272
O6 0.00008 0.00039 -0.00046
O7 -0.00020 -0.00893 -0.00392
O8 -0.00472 -0.00496 0.00530
O9 0.01235 -0.02344 0.01546
O10 -0.00689 0.01870 0.01218
O11 -0.00006 0.00007 0.00013
O12 -0.03075 0.06028 0.05394
O13 0.00472 0.00478 -0.00525
O14 0.00006 0.00975 0.00491
O15 0.00039 0.00347 0.00254
O16 -0.00008 -0.00034 0.00022
O17 -0.00652 0.00453 0.00596
O18 0.00526 -0.01086 0.01979
O19 0.00395 0.00641 0.00380
O20 -0.00044 0.00029 -0.00250
Ca1 0.00179 0.00277 -0.00168
Ca2 -0.00168 -0.00025 -0.00270
Ca3 0.00384 -0.00900 0.01658
Ca4 0.00034 -0.00173 -0.00110
Ga1 -0.00126 -0.00451 0.01063
Ga2 -0.00303 0.01649 0.10667
Br1 0.00040 -0.00148 -0.15545
Br2 0.00077 -0.00027 0.00024
Br3 -0.00004 0.00045 0.00021
Br4 -0.00024 0.00018 0.00052
Br5 0.00044 -0.00093 -0.00384
Br6 -0.00179 -0.00280 -0.00077

Br1 moved by 0.00009 0.00134 -0.01494
O1 0.00015 -0.00003 -0.00074
O2 0.03085 -0.06060 -0.05367
O3 0.00665 -0.01852 -0.01092
O4 -0.01236 0.02255 -0.01666
O5 -0.00026 -0.00327 -0.00347
O6 0.00008 0.00073 -0.00077
O7 -0.00026 -0.00781 -0.00398
O8 -0.00478 -0.00501 0.00518
O9 0.01358 -0.02185 0.01330
O10 -0.00660 0.01807 0.01157
O11 -0.00006 -0.00009 0.00038
O12 -0.03085 0.06041 0.05407
O13 0.00476 0.00483 -0.00540
O14 0.00009 0.00766 0.00392
O15 0.00046 0.00349 0.00285
O16 -0.00011 -0.00065 0.00025
O17 0.00626 -0.00509 -0.00535
O18 -0.00490 0.00974 -0.01918
O19 -0.00371 -0.00594 -0.00383
O20 0.00086 0.00056 0.00281
Ca1 -0.00196 -0.00277 0.00243
Ca2 0.00190 0.00022 0.00292
Ca3 -0.00370 0.00863 -0.01694
Ca4 -0.00042 0.00182 0.00163
Ga1 0.00040 0.00421 -0.01157
Ga2 0.00247 -0.01450 -0.09997
Br1 -0.00063 0.00029 0.14914
Br2 0.00001 0.00067 -0.00117
Br3 -0.00018 -0.00039 -0.00208
Br4 0.00020 -0.00011 -0.00156
Br5 0.00018 0.00004 0.00608
Br6 0.00189 0.00274 0.00083

Br2 moved by 0.01500 0.00000 0.00001
O1 0.00019 -0.00018 -0.00069
O2 0.03081 -0.06053 -0.05356
O3 0.00638 -0.01832 -0.01132
O4 -0.01299 0.02293 -0.01468
O5 -0.00023 -0.00335 -0.00308
O6 0.00004 0.00069 -0.00072
O7 -0.00023 -0.00837 -0.00395
O8 -0.00492 -0.00487 0.00517
O9 0.01294 -0.02265 0.01441
O10 -0.00672 0.01832 0.01184
O11 -0.00004 0.00003 0.00023
O12 -0.03082 0.06027 0.05395
O13 0.00479 0.00478 -0.00533
O14 0.00008 0.00872 0.00442
O15 0.00042 0.00348 0.00269
O16 0.00239 -0.00064 0.00004
O17 -0.00019 -0.00015 0.00013
O18 0.00177 -0.00224 0.00282
O19 -0.00002 0.00009 -0.00019
O20 0.00192 0.00219 0.00293
Ca1 0.02104 0.00004 0.00484
Ca2 0.00251 -0.00024 0.00123
Ca3 0.00010 0.00003 -0.00103
Ca4 0.00240 0.00025 0.00133
Ga1 -0.00084 -0.00075 -0.00068
Ga2 -0.00048 0.00070 -0.00053
Br1 -0.00008 0.00005 0.00123
Br2 -0.04931 0.00039 -0.00829
Br3 0.00850 -0.00273 -0.00083
Br4 0.00888 0.00259 -0.00043
Br5 0.00041 -0.00047 0.00150
Br6 0.00127 -0.00003 -0.00338

Br2 moved by -0.01500 0.00000 -0.00001
O1 0.00012 -0.00011 -0.00073
O2 0.03079 -0.06052 -0.05352
O3 0.00649 -0.01845 -0.01136
O4 -0.01300 0.02294 -0.01470
O5 -0.00023 -0.00335 -0.00308
O6 0.00012 0.00039 -0.00048
O7 -0.00022 -0.00837 -0.00394
O8 -0.00460 -0.00509 0.00531
O9 0.01294 -0.02267 0.01441
O10 -0.00678 0.01845 0.01192
O11 -0.00008 -0.00005 0.00027
O12 -0.03079 0.06041 0.05405
O13 0.00469 0.00484 -0.00533
O14 0.00008 0.00872 0.00441
O15 0.00043 0.00348 0.00270
O16 -0.00259 -0.00031 0.00050
O17 -0.00001 -0.00046 0.00039
O18 -0.00151 0.00139 -0.00269
O19 0.00023 0.00033 0.00009
O20 -0.00146 -0.00143 -0.00264
Ca1 -0.02177 -0.00004 -0.00512
Ca2 -0.00227 0.00019 -0.00103
Ca3 -0.00009 0.00003 0.00057
Ca4 -0.00247 -0.00013 -0.00081
Ga1 -0.00001 0.00044 -0.00026
Ga2 0.00030 -0.00048 -0.00013
Br1 -0.00027 -0.00002 0.00046
Br2 0.05052 -0.00001 0.00829
Br3 -0.00869 0.00259 -0.00104
Br4 -0.00889 -0.00232 -0.00060
Br5 0.00021 -0.00039 0.00071
Br6 -0.00120 -0.00001 0.00344

Br2 moved by -0.00489 0.01418 0.00000
O1 0.00014 -0.00019 -0.00063
O2 0.03049 -0.05990 -0.05290
O3 0.00646 -0.01839 -0.01134
O4 -0.01299 0.02293 -0.01469
O5 -0.00023 -0.00334 -0.00310
O6 0.00009 0.00027 -0.00023
O7 -0.00023 -0.00835 -0.00393
O8 -0.00539 -0.00360 0.00400
O9 0.01294 -0.02264 0.01441
O10 -0.00675 0.01840 0.01189
O11 -0.00007 0.00009 0.00020
O12 -0.03061 0.06089 0.05459
O13 0.00547 0.00562 -0.00619
O14 0.00008 0.00870 0.00441
O15 0.00042 0.00346 0.00269
O16 -0.00090 -0.00016 0.00007
O17 0.00197 0.00316 -0.00024
O18 -0.00331 0.00020 -0.00499
O19 -0.00185 0.00381 0.00048
O20 0.00254 -0.00005 0.00345
Ca1 -0.00715 0.00718 -0.00134
Ca2 -0.00205 0.01257 -0.00666
Ca3 -0.00003 0.00155 0.00004
Ca4 0.00056 0.01083 0.00526
Ga1 -0.00075 -0.00218 -0.00140
Ga2 0.00047 -0.00220 0.00077
Br1 -0.00026 0.00003 0.00027
Br2 0.01688 -0.05470 0.00418
Br3 -0.00529 0.00991 -0.00011
Br4 -0.00062 0.00837 -0.00140
Br5 0.00034 -0.00039 0.00141
Br6 -0.00035 -0.00184 0.00113

Br2 moved by 0.00489 -0.01418 0.00000
O1 0.00016 -0.00010 -0.00078
O2 0.03110 -0.06114 -0.05416
O3 0.00642 -0.01837 -0.01133
O4 -0.01300 0.02295 -0.01469
O5 -0.00023 -0.00336 -0.00307
O6 0.00008 0.00085 -0.00099
O7 -0.00022 -0.00839 -0.00396
O8 -0.00411 -0.00643 0.00655
O9 0.01294 -0.02267 0.01441
O10 -0.00674 0.01837 0.01187
O11 -0.00006 -0.00011 0.00030
O12 -0.03099 0.05983 0.05346
O13 0.00400 0.00398 -0.00445
O14 0.00008 0.00874 0.00443
O15 0.00043 0.00350 0.00270
O16 0.00071 -0.00083 0.00040
O17 -0.00215 -0.00378 0.00069
O18 0.00349 -0.00115 0.00514
O19 0.00208 -0.00337 -0.00064
O20 -0.00211 0.00095 -0.00308
Ca1 0.00697 -0.00721 0.00197
Ca2 0.00225 -0.01152 0.00618
Ca3 0.00004 -0.00149 -0.00052
Ca4 -0.00075 -0.01171 -0.00533
Ga1 -0.00012 0.00179 0.00050
Ga2 -0.00067 0.00249 -0.00141
Br1 -0.00008 -0.00001 0.00142
Br2 -0.01604 0.05511 -0.00396
Br3 0.00529 -0.01001 -0.00174
Br4 0.00050 -0.00824 0.00037
Br5 0.00028 -0.00046 0.00081
Br6 0.00045 0.00181 -0.00101

Br2 moved by -0.00009 -0.00134 0.01494
O1 0.00015 -0.00042 -0.00060
O2 0.03049 -0.05998 -0.05295
O3 0.00650 -0.01862 -0.01137
O4 -0.01301 0.02297 -0.01471
O5 -0.00024 -0.00333 -0.00306
O6 0.00008 -0.00004 -0.00027
O7 -0.00022 -0.00841 -0.00393
O8 -0.00398 -0.00661 0.00624
O9 0.01295 -0.02269 0.01443
O10 -0.00688 0.01865 0.01198
O11 -0.00007 0.00030 0.00022
O12 -0.03060 0.06086 0.05436
O13 0.00390 0.00404 -0.00445
O14 0.00007 0.00877 0.00441
O15 0.00042 0.00348 0.00266
O16 -0.00037 0.00028 0.00141
O17 -0.00023 -0.00062 -0.00064
O18 0.00267 -0.00384 0.00180
O19 0.00038 -0.00017 -0.00105
O20 0.00226 0.00379 0.00104
Ca1 0.00475 -0.00074 0.01569
Ca2 0.00149 -0.01090 0.01187
Ca3 0.00006 -0.00013 -0.00145
Ca4 0.00110 0.00836 0.01064
Ga1 -0.00041 -0.00140 -0.00007
Ga2 -0.00015 0.00176 -0.00023
Br1 -0.00026 -0.00038 0.00157
Br2 -0.00747 0.00673 -0.04730
Br3 -0.00008 -0.00228 -0.00382
Br4 -0.00042 0.00056 -0.00321
Br5 0.00022 -0.00007 0.00168
Br6 -0.00311 0.00013 0.00920

Br2 moved by 0.00009 0.00134 -0.01494
O1 0.00016 0.00012 -0.00080
O2 0.03110 -0.06105 -0.05411
O3 0.00637 -0.01814 -0.01130
O4 -0.01298 0.02291 -0.01467
O5 -0.00022 -0.00336 -0.00310
O6 0.00009 0.00114 -0.00094
O7 -0.00023 -0.00833 -0.00396
O8 -0.00550 -0.00343 0.00428
O9 0.01293 -0.02263 0.01438
O10 -0.00661 0.01812 0.01178
O11 -0.00005 -0.00029 0.00032
O12 -0.03100 0.05986 0.05366
O13 0.00555 0.00555 -0.00618
O14 0.00008 0.00867 0.00443
O15 0.00043 0.00348 0.00273
O16 0.00018 -0.00124 -0.00092
O17 0.00004 0.00001 0.00116
O18 -0.00249 0.00295 -0.00165
O19 -0.00016 0.00059 0.00095
O20 -0.00186 -0.00297 -0.00070
Ca1 -0.00503 0.00073 -0.01492
Ca2 -0.00129 0.01138 -0.01177
Ca3 -0.00006 0.00019 0.00093
Ca4 -0.00120 -0.00851 -0.01011
Ga1 -0.00046 0.00106 -0.00089
Ga2 -0.00004 -0.00151 -0.00047
Br1 -0.00009 0.00041 0.00015
Br2 0.00841 -0.00653 0.04660
Br3 -0.00015 0.00239 0.00192
Br4 0.00038 -0.00054 0.00217
Br5 0.00040 -0.00079 0.00055
Br6 0.00334 -0.00018 -0.00940

Br3 moved by 0.01500 0.00000 0.00001
O1 0.00015 -0.00014 -0.00070
O2 0.03083 -0.06046 -0.05363
O3 0.00645 -0.01838 -0.01134
O4 -0.01299 0.02294 -0.01469
O5 -0.00023 -0.00334 -0.00308
O6 -0.00001 0.00062 -0.00056
O7 -0.00022 -0.00838 -0.00395
O8 -0.00234 -0.00628 0.00632
O9 0.01294 -0.02266 0.01441
O10 -0.00675 0.01838 0.01188
O11 -0.00007 0.00000 0.00026
O12 -0.03081 0.06036 0.05398
O13 0.00639 0.00589 -0.00586
O14 0.00008 0.00872 0.00442
O15 0.00042 0.00347 0.00269
O16 -0.00014 -0.00044 0.00031
O17 0.00135 -0.00164 -0.00204
O18 0.00037 0.00002 0.00012
O19 0.00251 0.00201 0.00559
O20 0.00120 0.00255 -0.00658
Ca1 0.00168 0.00062 -0.00027
Ca2 0.00208 0.00028 -0.00029
Ca3 0.00002 -0.00048 0.00001
Ca4 0.00463 0.00256 -0.00156
Ga1 0.00215 0.00047 0.00025
Ga2 -0.00185 -0.00065 -0.00024
Br1 -0.00004 0.00020 0.00094
Br2 0.00897 -0.00233 -0.00062
Br3 -0.03741 -0.00286 0.00346
Br4 0.01042 -0.00036 -0.00021
Br5 0.00013 -0.00053 0.00089
Br6 0.00010 -0.00014 0.00023

Br3 moved by -0.01500 0.00000 -0.00001
O1 0.00016 -0.00015 -0.00071
O2 0.03076 -0.06057 -0.05344
O3 0.00643 -0.01838 -0.01133
O4 -0.01299 0.02294 -0.01469
O5 -0.00023 -0.00336 -0.00309
O6 0.00017 0.00049 -0.00067
O7 -0.00023 -0.00837 -0.00394
O8 -0.00717 -0.00366 0.00429
O9 0.01294 -0.02265 0.01441
O10 -0.00675 0.01839 0.01188
O11 -0.00006 -0.00001 0.00025
O12 -0.03079 0.06032 0.05402
O13 0.00310 0.00369 -0.00474
O14 0.00008 0.00871 0.00442
O15 0.00043 0.00349 0.00270
O16 -0.00005 -0.00055 0.00014
O17 -0.00157 0.00100 0.00253
O18 -0.00015 -0.00094 0.00007
O19 -0.00219 -0.00162 -0.00572
O20 -0.00091 -0.00170 0.00693
Ca1 -0.00187 -0.00064 0.00100
Ca2 -0.00186 -0.00028 0.00048
Ca3 -0.00001 0.00053 -0.00048
Ca4 -0.00456 -0.00243 0.00140
Ga1 -0.00301 -0.00081 -0.00123
Ga2 0.00165 0.00091 -0.00041
Br1 -0.00031 -0.00017 0.00076
Br2 -0.00822 0.00292 -0.00032
Br3 0.03713 0.00299 -0.00475
Br4 -0.01046 0.00017 -0.00082
Br5 0.00050 -0.00033 0.00132
Br6 0.00002 0.00010 -0.00016

Br3 moved by -0.00489 0.01418 0.00000
O1 0.00015 -0.00009 -0.00078
O2 0.03067 -0.05994 -0.05357
O3 0.00641 -0.01836 -0.01136
O4 -0.01301 0.02296 -0.01470
O5 -0.00022 -0.00327 -0.00300
O6 0.00023 0.00217 -0.00022
O7 -0.00023 -0.00846 -0.00399
O8 -0.00540 -0.00444 0.00479
O9 0.01295 -0.02269 0.01441
O10 -0.00674 0.01836 0.01187
O11 -0.00005 -0.00006 0.00028
O12 -0.03058 0.06103 0.05266
O13 0.00381 0.00432 -0.00508
O14 0.00008 0.00881 0.00447
O15 0.00042 0.00341 0.00264
O16 0.00000 0.00011 0.00237
O17 -0.00273 -0.00042 0.00467
O18 0.00344 0.00461 -0.00046
O19 0.00158 -0.00125 0.00338
O20 0.00297 -0.00206 -0.00607
Ca1 -0.00101 0.00849 -0.00268
Ca2 -0.00250 0.00587 0.00333
Ca3 0.00010 -0.00080 0.00063
Ca4 -0.00159 0.00710 0.00074
Ga1 -0.00020 0.00469 -0.00209
Ga2 0.00123 -0.00188 -0.00169
Br1 -0.00038 0.00056 0.00127
Br2 -0.00504 0.01022 -0.00183
Br3 0.00925 -0.04850 -0.00083
Br4 -0.00348 0.00986 0.00070
Br5 0.00018 -0.00089 0.00109
Br6 -0.00032 0.00055 -0.00088

Br3 moved by 0.00489 -0.01418 0.00000
O1 0.00015 -0.00020 -0.00063
O2 0.03092 -0.06111 -0.05349
O3 0.00646 -0.01841 -0.01132
O4 -0.01298 0.02291 -0.01468
O5 -0.00023 -0.00342 -0.00317
O6 -0.00006 -0.00103 -0.00098
O7 -0.00022 -0.00829 -0.00390
O8 -0.00412 -0.00553 0.00569
O9 0.01293 -0.02263 0.01440
O10 -0.00676 0.01841 0.01189
O11 -0.00007 0.00005 0.00022
O12 -0.03103 0.05963 0.05538
O13 0.00567 0.00529 -0.00557
O14 0.00008 0.00862 0.00437
O15 0.00043 0.00355 0.00276
O16 -0.00018 -0.00107 -0.00185
O17 0.00255 -0.00016 -0.00420
O18 -0.00324 -0.00549 0.00055
O19 -0.00132 0.00175 -0.00340
O20 -0.00257 0.00279 0.00653
Ca1 0.00095 -0.00755 0.00292
Ca2 0.00270 -0.00671 -0.00363
Ca3 -0.00009 0.00089 -0.00108
Ca4 0.00151 -0.00702 -0.00032
Ga1 -0.00065 -0.00505 0.00111
Ga2 -0.00143 0.00206 0.00104
Br1 0.00003 -0.00053 0.00042
Br2 0.00560 -0.00967 0.00090
Br3 -0.00953 0.04840 -0.00020
Br4 0.00362 -0.00991 -0.00173
Br5 0.00045 0.00003 0.00113
Br6 0.00043 -0.00061 0.00093

Br3 moved by -0.00009 -0.00134 0.01494
O1 0.00015 -0.00009 -0.00075
O2 0.03095 -0.06157 -0.05328
O3 0.00637 -0.01845 -0.01130
O4 -0.01299 0.02294 -0.01469
O5 -0.00024 -0.00339 -0.00312
O6 0.00023 0.00238 0.00066
O7 -0.00022 -0.00836 -0.00391
O8 -0.00496 -0.00461 0.00709
O9 0.01293 -0.02265 0.01442
O10 -0.00680 0.01847 0.01188
O11 -0.00005 -0.00011 0.00026
O12 -0.03112 0.05985 0.05539
O13 0.00541 0.00439 -0.00425
O14 0.00007 0.00870 0.00438
O15 0.00043 0.00355 0.00272
O16 -0.00002 0.00001 0.00149
O17 -0.00182 0.00246 0.00150
O18 -0.00018 -0.00062 -0.00159
O19 0.00542 0.00607 0.00910
O20 -0.00613 -0.00651 0.01333
Ca1 -0.00100 -0.00778 0.01100
Ca2 -0.00020 0.00587 0.01038
Ca3 -0.00001 0.00128 -0.00175
Ca4 -0.00101 -0.00103 0.01359
Ga1 -0.00025 -0.00140 -0.00437
Ga2 -0.00063 -0.00255 -0.00006
Br1 -0.00012 0.00046 0.00200
Br2 0.00069 0.00022 -0.00312
Br3 0.00440 0.00572 -0.05534
Br4 0.00028 -0.00218 -0.00347
Br5 0.00037 -0.00052 0.00209
Br6 0.00006 -0.00054 -0.00020

Br3 moved by 0.00009 0.00134 -0.01494
O1 0.00015 -0.00020 -0.00066
O2 0.03065 -0.05952 -0.05377
O3 0.00651 -0.01832 -0.01138
O4 -0.01300 0.02294 -0.01469
O5 -0.00021 -0.00331 -0.00305
O6 -0.00006 -0.00120 -0.00182
O7 -0.00023 -0.00838 -0.00398
O8 -0.00456 -0.00534 0.00344
O9 0.01295 -0.02266 0.01439
O10 -0.00669 0.01830 0.01188
O11 -0.00007 0.00010 0.00024
O12 -0.03049 0.06081 0.05266
O13 0.00410 0.00520 -0.00635
O14 0.00009 0.00873 0.00445
O15 0.00042 0.00341 0.00268
O16 -0.00017 -0.00096 -0.00100
O17 0.00165 -0.00309 -0.00102
O18 0.00040 -0.00030 0.00179
O19 -0.00535 -0.00577 -0.00941
O20 0.00674 0.00750 -0.01329
Ca1 0.00085 0.00815 -0.01032
Ca2 0.00043 -0.00609 -0.01019
Ca3 0.00003 -0.00122 0.00126
Ca4 0.00099 0.00111 -0.01316
Ga1 -0.00059 0.00106 0.00330
Ga2 0.00044 0.00279 -0.00065
Br1 -0.00023 -0.00043 -0.00029
Br2 0.00011 0.00012 0.00219
Br3 -0.00483 -0.00584 0.05401
Br4 -0.00033 0.00230 0.00241
Br5 0.00025 -0.00035 0.00014
Br6 0.00006 0.00050 0.00027

Br4 moved by 0.01500 0.00000 0.00001
O1 0.00015 -0.00015 -0.00070
O2 0.03110 -0.06088 -0.05380
O3 0.00645 -0.01838 -0.01134
O4 -0.01299 0.02293 -0.01469
O5 -0.00022 -0.00336 -0.00310
O6 0.00007 0.00055 -0.00058
O7 -0.00022 -0.00836 -0.00394
O8 -0.00490 -0.00497 0.00529
O9 0.01293 -0.02265 0.01441
O10 -0.00675 0.01839 0.01188
O11 -0.00007 -0.00001 0.00025
O12 -0.02932 0.06069 0.05496
O13 0.00477 0.00465 -0.00562
O14 0.00008 0.00870 0.00441
O15 0.00044 0.00349 0.00272
O16 -0.00024 -0.00060 0.00030
O17 0.00218 -0.00213 0.00586
O18 0.00105 -0.00260 -0.00666
O19 0.00155 0.00153 -0.00232
O20 0.00043 0.00001 0.00024
Ca1 0.00165 -0.00074 -0.00042
Ca2 0.00361 -0.00240 -0.00163
Ca3 0.00002 0.00054 -0.00001
Ca4 0.00200 -0.00030 -0.00011
Ga1 -0.00219 0.00059 -0.00040
Ga2 0.00248 -0.00052 0.00038
Br1 -0.00036 0.00013 0.00064
Br2 0.00926 0.00257 -0.00060
Br3 0.01033 0.00001 -0.00059
Br4 -0.03385 0.00382 0.00381
Br5 0.00045 -0.00061 0.00121
Br6 0.00011 0.00010 0.00025

Br4 moved by -0.01500 0.00000 -0.00001
O1 0.00015 -0.00014 -0.00071
O2 0.03050 -0.06014 -0.05325
O3 0.00642 -0.01838 -0.01134
O4 -0.01299 0.02295 -0.01469
O5 -0.00023 -0.00334 -0.00307
O6 0.00009 0.00058 -0.00065
O7 -0.00023 -0.00838 -0.00395
O8 -0.00460 -0.00500 0.00517
O9 0.01294 -0.02266 0.01441
O10 -0.00675 0.01838 0.01188
O11 -0.00006 0.00000 0.00025
O12 -0.03227 0.05997 0.05311
O13 0.00470 0.00495 -0.00503
O14 0.00008 0.00873 0.00443
O15 0.00041 0.00347 0.00268
O16 0.00005 -0.00038 0.00015
O17 -0.00228 0.00155 -0.00537
O18 -0.00096 0.00167 0.00685
O19 -0.00135 -0.00108 0.00219
O20 -0.00001 0.00083 0.00012
Ca1 -0.00184 0.00076 0.00115
Ca2 -0.00324 0.00234 0.00118
Ca3 -0.00001 -0.00048 -0.00046
Ca4 -0.00209 0.00037 0.00063
Ga1 0.00131 -0.00093 -0.00052
Ga2 -0.00266 0.00077 -0.00109
Br1 0.00001 -0.00010 0.00106
Br2 -0.00851 -0.00238 -0.00035
Br3 -0.01055 0.00031 -0.00129
Br4 0.03376 -0.00380 -0.00421
Br5 0.00017 -0.00025 0.00101
Br6 0.00001 -0.00015 -0.00019

Br4 moved by -0.00489 0.01418 0.00000
O1 0.00016 -0.00013 -0.00070
O2 0.03092 -0.06064 -0.05373
O3 0.00646 -0.01842 -0.01132
O4 -0.01299 0.02294 -0.01469
O5 -0.00023 -0.00343 -0.00314
O6 0.00010 0.00183 -0.00173
O7 -0.00022 -0.00833 -0.00393
O8 -0.00515 -0.00332 0.00782
O9 0.01294 -0.02266 0.01441
O10 -0.00676 0.01842 0.01190
O11 -0.00006 -0.00005 0.00027
O12 -0.03143 0.06052 0.05394
O13 0.00497 0.00615 -0.00465
O14 0.00008 0.00867 0.00439
O15 0.00043 0.00357 0.00277
O16 -0.00026 0.00077 -0.00112
O17 -0.00298 -0.00059 -0.00679
O18 -0.00323 -0.00158 0.01055
O19 0.00176 -0.00081 -0.00295
O20 -0.00337 0.00585 0.00068
Ca1 -0.00021 0.00945 0.00416
Ca2 -0.00108 0.00859 0.00045
Ca3 -0.00010 -0.00112 -0.00125
Ca4 0.00135 0.00730 -0.00343
Ga1 -0.00062 -0.00264 0.00087
Ga2 -0.00197 0.00530 0.00079
Br1 0.00008 -0.00053 0.00101
Br2 -0.00015 0.00847 0.00093
Br3 -0.00386 0.00994 -0.00230
Br4 0.01462 -0.05422 -0.00456
Br5 0.00042 0.00022 0.00062
Br6 0.00042 0.00046 0.00082

Br4 moved by 0.00489 -0.01418 0.00000
O1 0.00015 -0.00017 -0.00071
O2 0.03068 -0.06040 -0.05335
O3 0.00642 -0.01834 -0.01136
O4 -0.01300 0.02294 -0.01469
O5 -0.00022 -0.00327 -0.00302
O6 0.00006 -0.00074 0.00052
O7 -0.00023 -0.00841 -0.00396
O8 -0.00435 -0.00659 0.00274
O9 0.01294 -0.02266 0.01441
O10 -0.00673 0.01835 0.01186
O11 -0.00006 0.00004 0.00023
O12 -0.03017 0.06017 0.05407
O13 0.00450 0.00348 -0.00596
O14 0.00008 0.00876 0.00445
O15 0.00042 0.00339 0.00262
O16 0.00007 -0.00182 0.00167
O17 0.00280 -0.00010 0.00730
O18 0.00343 0.00074 -0.01038
O19 -0.00154 0.00117 0.00285
O20 0.00378 -0.00506 -0.00043
Ca1 0.00006 -0.01057 -0.00403
Ca2 0.00132 -0.00860 -0.00035
Ca3 0.00011 0.00116 0.00079
Ca4 -0.00139 -0.00637 0.00343
Ga1 -0.00023 0.00236 -0.00178
Ga2 0.00178 -0.00504 -0.00152
Br1 -0.00042 0.00056 0.00069
Br2 0.00101 -0.00813 -0.00187
Br3 0.00346 -0.00976 0.00043
Br4 -0.01465 0.05451 0.00461
Br5 0.00020 -0.00109 0.00159
Br6 -0.00030 -0.00049 -0.00076

Br4 moved by -0.00009 -0.00134 0.01494
O1 0.00015 -0.00016 -0.00066
O2 0.03080 -0.06014 -0.05309
O3 0.00636 -0.01844 -0.01130
O4 -0.01298 0.02293 -0.01469
O5 -0.00024 -0.00333 -0.00314
O6 0.00006 -0.00084 0.00060
O7 -0.00022 -0.00833 -0.00388
O8 -0.00528 -0.00387 0.00696
O9 0.01293 -0.02264 0.01441
O10 -0.00680 0.01846 0.01187
O11 -0.00005 0.00003 0.00019
O12 -0.03016 0.05992 0.05492
O13 0.00494 0.00654 -0.00448
O14 0.00007 0.00867 0.00439
O15 0.00043 0.00347 0.00254
O16 0.00013 -0.00189 0.00117
O17 0.00547 -0.00600 0.01034
O18 -0.00554 0.00672 0.01185
O19 -0.00194 -0.00241 0.00178
O20 0.00057 -0.00036 -0.00156
Ca1 -0.00108 0.00699 0.01058
Ca2 -0.00069 -0.00045 0.01322
Ca3 0.00000 -0.00106 -0.00160
Ca4 -0.00077 -0.00711 0.01116
Ga1 -0.00085 0.00288 -0.00039
Ga2 0.00031 0.00045 -0.00459
Br1 -0.00016 0.00018 0.00190
Br2 0.00022 -0.00155 -0.00337
Br3 0.00015 0.00047 -0.00364
Br4 0.00381 0.00148 -0.05343
Br5 0.00035 -0.00099 0.00230
Br6 0.00000 0.00042 -0.00033

Br4 moved by 0.00009 0.00134 -0.01494
O1 0.00015 -0.00013 -0.00075
O2 0.03081 -0.06088 -0.05396
O3 0.00651 -0.01832 -0.01138
O4 -0.01300 0.02295 -0.01469
O5 -0.00022 -0.00337 -0.00303
O6 0.00010 0.00191 -0.00179
O7 -0.00023 -0.00841 -0.00401
O8 -0.00423 -0.00606 0.00355
O9 0.01295 -0.02267 0.01440
O10 -0.00670 0.01831 0.01189
O11 -0.00007 -0.00004 0.00031
O12 -0.03143 0.06076 0.05312
O13 0.00453 0.00313 -0.00613
O14 0.00008 0.00876 0.00445
O15 0.00042 0.00348 0.00284
O16 -0.00031 0.00084 -0.00067
O17 -0.00583 0.00550 -0.01006
O18 0.00592 -0.00779 -0.01190
O19 0.00219 0.00285 -0.00193
O20 -0.00015 0.00120 0.00192
Ca1 0.00092 -0.00717 -0.00982
Ca2 0.00096 0.00043 -0.01312
Ca3 0.00002 0.00111 0.00111
Ca4 0.00069 0.00759 -0.01076
Ga1 -0.00002 -0.00322 -0.00058
Ga2 -0.00048 -0.00018 0.00379
Br1 -0.00019 -0.00014 -0.00019
Br2 0.00058 0.00201 0.00242
Br3 -0.00038 -0.00046 0.00176
Br4 -0.00398 -0.00164 0.05301
Br5 0.00027 0.00013 -0.00009
Br6 0.00013 -0.00046 0.00040

Br5 moved by 0.01500 0.00000 0.00001
O1 0.00015 -0.00016 -0.00070
O2 0.03080 -0.06052 -0.05354
O3 0.00891 -0.01795 -0.01347
O4 -0.01297 0.02291 -0.01457
O5 -0.00028 -0.00334 -0.00306
O6 0.00008 0.00055 -0.00061
O7 -0.00026 -0.00847 -0.00396
O8 -0.00476 -0.00498 0.00524
O9 0.01279 -0.02226 0.01477
O10 -0.00452 0.01998 0.01268
O11 -0.00006 0.00001 0.00025
O12 -0.03080 0.06034 0.05400
O13 0.00474 0.00481 -0.00533
O14 0.00012 0.00882 0.00445
O15 0.00041 0.00348 0.00270
O16 -0.00009 -0.00049 0.00022
O17 0.00050 -0.00304 0.00371
O18 0.00040 0.00146 0.00125
O19 0.00495 0.00396 -0.00745
O20 -0.00220 0.00230 0.00609
Ca1 0.00039 -0.00042 0.00017
Ca2 0.00082 -0.00035 0.00058
Ca3 0.00270 0.00273 0.00107
Ca4 -0.00164 0.00080 0.00022
Ga1 0.00614 0.00094 -0.00148
Ga2 -0.00312 -0.00136 -0.00119
Br1 0.00318 0.00026 0.00104
Br2 0.00048 0.00026 -0.00055
Br3 -0.00029 -0.00017 -0.00090
Br4 0.00012 0.00020 -0.00046
Br5 -0.01840 -0.00740 0.00113
Br6 0.00174 -0.00286 -0.00223

Br5 moved by -0.01500 0.00000 -0.00001
O1 0.00015 -0.00013 -0.00071
O2 0.03080 -0.06052 -0.05354
O3 0.00399 -0.01874 -0.00923
O4 -0.01301 0.02298 -0.01481
O5 -0.00018 -0.00336 -0.00311
O6 0.00008 0.00057 -0.00061
O7 -0.00019 -0.00828 -0.00393
O8 -0.00475 -0.00499 0.00524
O9 0.01309 -0.02305 0.01405
O10 -0.00897 0.01686 0.01100
O11 -0.00006 -0.00002 0.00026
O12 -0.03081 0.06035 0.05401
O13 0.00474 0.00480 -0.00532
O14 0.00004 0.00862 0.00439
O15 0.00044 0.00348 0.00269
O16 -0.00010 -0.00050 0.00024
O17 -0.00073 0.00245 -0.00322
O18 -0.00018 -0.00237 -0.00106
O19 -0.00471 -0.00355 0.00738
O20 0.00255 -0.00152 -0.00585
Ca1 -0.00059 0.00044 0.00055
Ca2 -0.00059 0.00032 -0.00040
Ca3 -0.00272 -0.00261 -0.00158
Ca4 0.00158 -0.00072 0.00029
Ga1 -0.00696 -0.00118 -0.00004
Ga2 0.00295 0.00159 0.00047
Br1 -0.00353 -0.00036 0.00069
Br2 0.00029 0.00013 -0.00038
Br3 0.00008 0.00024 -0.00098
Br4 -0.00016 -0.00013 -0.00057
Br5 0.01907 0.00639 0.00184
Br6 -0.00162 0.00285 0.00234

Br5 moved by -0.00489 0.01418 0.00000
O1 0.00015 -0.00019 -0.00068
O2 0.03080 -0.06052 -0.05354
O3 0.00754 -0.01752 -0.01190
O4 -0.01272 0.02380 -0.01345
O5 -0.00020 -0.00329 -0.00311
O6 0.00008 0.00057 -0.00063
O7 -0.00023 -0.00782 -0.00453
O8 -0.00474 -0.00498 0.00523
O9 0.01303 -0.02152 0.01551
O10 -0.00757 0.01918 0.01119
O11 -0.00007 0.00004 0.00022
O12 -0.03080 0.06034 0.05399
O13 0.00473 0.00480 -0.00532
O14 0.00006 0.00883 0.00392
O15 0.00042 0.00342 0.00263
O16 -0.00010 -0.00050 0.00023
O17 -0.00431 0.00447 -0.00869
O18 -0.00097 0.00381 0.00221
O19 0.00254 -0.00034 -0.00360
O20 0.00250 -0.00311 0.00548
Ca1 -0.00032 -0.00028 -0.00114
Ca2 -0.00088 -0.00239 0.00097
Ca3 0.00400 0.00924 0.00393
Ca4 -0.00024 0.00264 0.00118
Ga1 -0.00163 0.01107 -0.00812
Ga2 0.00274 -0.00481 -0.00026
Br1 -0.00150 0.00550 0.00085
Br2 0.00032 0.00020 -0.00009
Br3 -0.00014 -0.00040 -0.00107
Br4 -0.00024 0.00058 -0.00101
Br5 -0.00022 -0.03474 0.00526
Br6 -0.00203 0.00394 0.00442

Br5 moved by 0.00489 -0.01418 0.00000
O1 0.00015 -0.00010 -0.00073
O2 0.03080 -0.06053 -0.05354
O3 0.00534 -0.01922 -0.01078
O4 -0.01327 0.02203 -0.01597
O5 -0.00026 -0.00341 -0.00306
O6 0.00008 0.00055 -0.00059
O7 -0.00022 -0.00891 -0.00338
O8 -0.00476 -0.00499 0.00525
O9 0.01284 -0.02379 0.01327
O10 -0.00595 0.01759 0.01255
O11 -0.00006 -0.00005 0.00028
O12 -0.03080 0.06035 0.05401
O13 0.00475 0.00481 -0.00533
O14 0.00009 0.00861 0.00490
O15 0.00043 0.00353 0.00276
O16 -0.00009 -0.00049 0.00024
O17 0.00414 -0.00507 0.00928
O18 0.00117 -0.00469 -0.00200
O19 -0.00227 0.00082 0.00343
O20 -0.00211 0.00384 -0.00526
Ca1 0.00013 0.00031 0.00185
Ca2 0.00111 0.00235 -0.00080
Ca3 -0.00370 -0.00862 -0.00409
Ca4 0.00017 -0.00256 -0.00066
Ga1 0.00072 -0.01117 0.00686
Ga2 -0.00294 0.00500 -0.00046
Br1 0.00123 -0.00558 0.00088
Br2 0.00045 0.00020 -0.00083
Br3 -0.00007 0.00046 -0.00080
Br4 0.00020 -0.00050 -0.00002
Br5 0.00061 0.03319 -0.00294
Br6 0.00209 -0.00391 -0.00425

Br5 moved by -0.00009 -0.00134 0.01494
O1 0.00015 -0.00008 -0.00074
O2 0.03077 -0.06050 -0.05347
O3 0.00510 -0.01912 -0.01107
O4 -0.01267 0.02344 -0.01375
O5 -0.00028 -0.00374 -0.00348
O6 0.00008 0.00043 -0.00047
O7 -0.00016 -0.00835 -0.00248
O8 -0.00471 -0.00494 0.00527
O9 0.01315 -0.02044 0.01641
O10 -0.00673 0.01668 0.01260
O11 -0.00005 -0.00006 0.00027
O12 -0.03078 0.06033 0.05401
O13 0.00471 0.00477 -0.00525
O14 0.00011 0.00737 0.00515
O15 0.00046 0.00380 0.00293
O16 -0.00008 -0.00039 0.00026
O17 0.00450 -0.00727 0.00558
O18 -0.00034 -0.00145 -0.00315
O19 -0.00727 -0.00489 0.00694
O20 0.00522 0.01137 0.01824
Ca1 0.00179 -0.00270 -0.00120
Ca2 0.00063 0.00230 -0.00130
Ca3 0.00277 0.00721 0.01593
Ca4 -0.00162 -0.00027 -0.00264
Ga1 -0.00339 -0.01895 0.11004
Ga2 -0.00123 0.00544 0.01081
Br1 0.00003 -0.00036 -0.00409
Br2 0.00078 0.00065 0.00011
Br3 -0.00031 -0.00002 0.00004
Br4 0.00010 -0.00050 0.00068
Br5 0.00092 0.00797 -0.16058
Br6 -0.00163 0.00228 -0.00152

Br5 moved by 0.00009 0.00134 -0.01494
O1 0.00016 -0.00021 -0.00067
O2 0.03083 -0.06055 -0.05360
O3 0.00775 -0.01758 -0.01155
O4 -0.01332 0.02240 -0.01566
O5 -0.00018 -0.00295 -0.00269
O6 0.00008 0.00069 -0.00075
O7 -0.00029 -0.00837 -0.00546
O8 -0.00479 -0.00503 0.00522
O9 0.01271 -0.02495 0.01233
O10 -0.00674 0.02006 0.01112
O11 -0.00007 0.00005 0.00023
O12 -0.03083 0.06036 0.05400
O13 0.00477 0.00485 -0.00540
O14 0.00004 0.01012 0.00361
O15 0.00039 0.00315 0.00246
O16 -0.00011 -0.00060 0.00020
O17 -0.00465 0.00657 -0.00494
O18 0.00056 0.00050 0.00329
O19 0.00739 0.00525 -0.00690
O20 -0.00467 -0.01035 -0.01754
Ca1 -0.00196 0.00269 0.00195
Ca2 -0.00040 -0.00232 0.00150
Ca3 -0.00271 -0.00694 -0.01641
Ca4 0.00154 0.00035 0.00317
Ga1 0.00216 0.01701 -0.10296
Ga2 0.00104 -0.00521 -0.01146
Br1 -0.00038 0.00042 0.00581
Br2 0.00000 -0.00025 -0.00105
Br3 0.00010 0.00008 -0.00192
Br4 -0.00013 0.00057 -0.00171
Br5 -0.00006 -0.00748 0.15431
Br6 0.00174 -0.00232 0.00156

Br6 moved by 0.01500 0.00000 0.00001
O1 0.00015 -0.00009 -0.00073
O2 0.03081 -0.06054 -0.05355
O3 0.00723 -0.01894 -0.00958
O4 -0.01304 0.02301 -0.01477
O5 -0.00023 -0.00338 -0.00312
O6 0.00008 0.00053 -0.00059
O7 -0.00023 -0.00830 -0.00389
O8 -0.00477 -0.00498 0.00527
O9 0.01300 -0.02275 0.01445
O10 -0.00688 0.01902 0.01227
O11 -0.00006 -0.00007 0.00029
O12 -0.03081 0.06035 0.05403
O13 0.00476 0.00482 -0.00534
O14 0.00007 0.00865 0.00437
O15 0.00043 0.00352 0.00273
O16 -0.00008 -0.00047 0.00024
O17 -0.00009 -0.00077 -0.00024
O18 0.02431 0.00362 0.00123
O19 0.00013 0.00072 -0.00056
O20 0.02378 -0.00390 0.00133
Ca1 0.00629 -0.00006 0.00976
Ca2 -0.00013 0.00106 0.00154
Ca3 0.05721 0.00016 0.00813
Ca4 -0.00034 -0.00102 0.00169
Ga1 -0.00010 0.00102 0.00013
Ga2 0.00019 -0.00107 0.00015
Br1 0.00148 0.00158 -0.00085
Br2 0.00165 0.00020 -0.00371
Br3 -0.00007 -0.00035 -0.00097
Br4 0.00003 0.00043 -0.00054
Br5 0.00199 -0.00205 -0.00072
Br6 -0.11674 0.00009 -0.01837

Br6 moved by -0.01500 0.00000 -0.00001
O1 0.00015 -0.00020 -0.00068
O2 0.03079 -0.06051 -0.05352
O3 0.00565 -0.01781 -0.01311
O4 -0.01295 0.02287 -0.01461
O5 -0.00023 -0.00332 -0.00305
O6 0.00008 0.00059 -0.00064
O7 -0.00022 -0.00844 -0.00400
O8 -0.00474 -0.00499 0.00522
O9 0.01288 -0.02257 0.01436
O10 -0.00661 0.01773 0.01148
O11 -0.00007 0.00006 0.00022
O12 -0.03079 0.06034 0.05398
O13 0.00472 0.00479 -0.00532
O14 0.00008 0.00879 0.00447
O15 0.00042 0.00344 0.00266
O16 -0.00011 -0.00053 0.00023
O17 -0.00012 0.00011 0.00077
O18 -0.02400 -0.00415 -0.00078
O19 0.00007 -0.00026 0.00047
O20 -0.02327 0.00435 -0.00072
Ca1 -0.00616 0.00006 -0.00858
Ca2 0.00030 -0.00101 -0.00135
Ca3 -0.05819 -0.00011 -0.00999
Ca4 0.00021 0.00105 -0.00118
Ga1 -0.00071 -0.00136 -0.00112
Ga2 -0.00033 0.00132 -0.00086
Br1 -0.00183 -0.00150 0.00255
Br2 -0.00082 0.00019 0.00273
Br3 -0.00015 0.00042 -0.00090
Br4 -0.00007 -0.00036 -0.00048
Br5 -0.00137 0.00114 0.00293
Br6 0.11735 -0.00012 0.01891

Br6 moved by -0.00489 0.01418 0.00000
O1 0.00015 -0.00014 -0.00071
O2 0.03080 -0.06051 -0.05354
O3 0.00623 -0.01839 -0.01143
O4 -0.01294 0.02286 -0.01462
O5 -0.00024 -0.00339 -0.00312
O6 0.00008 0.00056 -0.00061
O7 -0.00022 -0.00830 -0.00393
O8 -0.00475 -0.00501 0.00526
O9 0.01293 -0.02257 0.01438
O10 -0.00666 0.01801 0.01145
O11 -0.00006 -0.00001 0.00026
O12 -0.03079 0.06033 0.05399
O13 0.00473 0.00481 -0.00533
O14 0.00008 0.00865 0.00439
O15 0.00043 0.00352 0.00274
O16 -0.00010 -0.00050 0.00023
O17 -0.00005 0.00818 0.00102
O18 -0.00486 0.00279 0.00392
O19 0.00013 0.00808 -0.00045
O20 -0.01055 0.00638 -0.00428
Ca1 -0.00219 0.00381 -0.00270
Ca2 0.00196 -0.00381 -0.00345
Ca3 -0.01876 0.00241 -0.00299
Ca4 -0.00172 -0.00317 0.00286
Ga1 0.00262 -0.00706 -0.00017
Ga2 -0.00328 -0.00583 -0.00091
Br1 0.00190 0.00243 -0.00096
Br2 -0.00002 -0.00164 0.00055
Br3 -0.00023 0.00071 -0.00137
Br4 0.00009 0.00042 -0.00003
Br5 -0.00289 0.00304 0.00408
Br6 0.03817 -0.01665 0.00555

Br6 moved by 0.00489 -0.01418 0.00000
O1 0.00015 -0.00015 -0.00070
O2 0.03080 -0.06053 -0.05354
O3 0.00666 -0.01837 -0.01121
O4 -0.01305 0.02302 -0.01476
O5 -0.00022 -0.00331 -0.00304
O6 0.00008 0.00056 -0.00061
O7 -0.00023 -0.00844 -0.00396
O8 -0.00476 -0.00496 0.00523
O9 0.01295 -0.02275 0.01443
O10 -0.00684 0.01876 0.01231
O11 -0.00006 -0.00001 0.00024
O12 -0.03081 0.06036 0.05402
O13 0.00475 0.00480 -0.00533
O14 0.00008 0.00878 0.00445
O15 0.00042 0.00344 0.00266
O16 -0.00009 -0.00049 0.00024
O17 -0.00012 -0.00865 -0.00048
O18 0.00483 -0.00375 -0.00371
O19 0.00010 -0.00781 0.00036
O20 0.01130 -0.00556 0.00472
Ca1 0.00199 -0.00376 0.00339
Ca2 -0.00174 0.00385 0.00364
Ca3 0.01880 -0.00242 0.00249
Ca4 0.00163 0.00321 -0.00234
Ga1 -0.00347 0.00665 -0.00077
Ga2 0.00309 0.00613 0.00026
Br1 -0.00222 -0.00240 0.00263
Br2 0.00081 0.00203 -0.00152
Br3 0.00001 -0.00063 -0.00049
Br4 -0.00012 -0.00036 -0.00098
Br5 0.00361 -0.00399 -0.00198
Br6 -0.03833 0.01682 -0.00554

Br6 moved by -0.00009 -0.00134 0.01494
O1 0.00014 -0.00012 -0.00072
O2 0.03072 -0.06041 -0.05339
O3 0.00905 -0.01964 -0.00721
O4 -0.01305 0.02302 -0.01479
O5 -0.00025 -0.00343 -0.00316
O6 0.00009 0.00042 -0.00051
O7 -0.00021 -0.00831 -0.00391
O8 -0.00463 -0.00493 0.00520
O9 0.01297 -0.02274 0.01445
O10 -0.00738 0.02002 0.01286
O11 -0.00005 -0.00005 0.00027
O12 -0.03073 0.06027 0.05393
O13 0.00464 0.00473 -0.00520
O14 0.00007 0.00865 0.00430
O15 0.00043 0.00359 0.00277
O16 -0.00014 -0.00035 0.00023
O17 0.00018 0.00015 -0.00423
O18 0.00240 0.00351 -0.00795
O19 0.00041 -0.00166 -0.00445
O20 0.00327 -0.00447 -0.00707
Ca1 0.00819 -0.00040 0.01835
Ca2 0.00153 -0.00323 0.00301
Ca3 0.00550 0.00002 0.01281
Ca4 0.00168 0.00388 0.00250
Ga1 -0.00026 0.00044 0.00844
Ga2 0.00065 0.00065 0.00844
Br1 -0.00265 -0.00399 -0.00007
Br2 -0.00307 0.00033 0.00898
Br3 0.00010 -0.00091 -0.00121
Br4 0.00019 0.00089 -0.00084
Br5 -0.00171 0.00306 -0.00032
Br6 -0.01808 0.00102 -0.04143

Br6 moved by 0.00009 0.00134 -0.01494
O1 0.00016 -0.00018 -0.00069
O2 0.03087 -0.06064 -0.05369
O3 0.00370 -0.01707 -0.01564
O4 -0.01293 0.02285 -0.01459
O5 -0.00021 -0.00327 -0.00300
O6 0.00008 0.00070 -0.00072
O7 -0.00024 -0.00844 -0.00398
O8 -0.00488 -0.00504 0.00529
O9 0.01291 -0.02257 0.01436
O10 -0.00610 0.01667 0.01084
O11 -0.00007 0.00004 0.00023
O12 -0.03088 0.06042 0.05408
O13 0.00484 0.00489 -0.00546
O14 0.00009 0.00879 0.00454
O15 0.00042 0.00337 0.00262
O16 -0.00005 -0.00064 0.00023
O17 -0.00038 -0.00079 0.00471
O18 -0.00220 -0.00446 0.00801
O19 -0.00019 0.00209 0.00431
O20 -0.00286 0.00531 0.00729
Ca1 -0.00765 0.00041 -0.01678
Ca2 -0.00130 0.00323 -0.00275
Ca3 -0.00546 0.00002 -0.01307
Ca4 -0.00175 -0.00381 -0.00192
Ga1 -0.00060 -0.00081 -0.00938
Ga2 -0.00082 -0.00036 -0.00912
Br1 0.00235 0.00407 0.00176
Br2 0.00375 0.00007 -0.00962
Br3 -0.00031 0.00096 -0.00067
Br4 -0.00022 -0.00082 -0.00019
Br5 0.00236 -0.00395 0.00254
Br6 0.01759 -0.00103 0.04055
```

### The stretched cell

Its vectors, as rows in Å, are:

```
 5.5235  -0.0003  -0.0039
-2.7337   7.9219   0.0001
-0.1092  -1.3141  14.8546
```

It returned this stress in GPa, positive in tension:

```
 0.1130  -0.0083  -0.0064
-0.0083   0.1292   0.0125
-0.0064   0.0125   0.1241
```

So its pressure is -0.1252 GPa from the relaxed cell's 0.0031, at a volume +1.20% from it. The largest force left on an atom is 87.4 meV/Å. Its displaced cells returned these forces in eV/Å, with the shifts in Å:

```
at rest
O1 0.00011 0.00022 -0.00031
O2 0.02893 -0.05428 -0.06158
O3 0.00641 -0.01807 -0.01349
O4 -0.01514 0.02329 -0.01375
O5 -0.00025 -0.00357 -0.00284
O6 0.00012 0.00075 -0.00079
O7 -0.00050 -0.00835 -0.00436
O8 -0.00534 -0.00541 0.00459
O9 0.01505 -0.02309 0.01338
O10 -0.00660 0.01808 0.01390
O11 -0.00005 -0.00042 -0.00004
O12 -0.02904 0.05430 0.06195
O13 0.00531 0.00526 -0.00466
O14 0.00033 0.00866 0.00479
O15 0.00051 0.00356 0.00262
O16 -0.00015 -0.00065 0.00046
O17 -0.00010 -0.00027 0.00025
O18 0.00016 -0.00039 0.00012
O19 0.00011 0.00019 -0.00007
O20 0.00026 0.00042 0.00019
Ca1 -0.00009 -0.00002 0.00037
Ca2 0.00010 -0.00001 0.00007
Ca3 0.00001 0.00003 -0.00025
Ca4 -0.00005 0.00006 0.00024
Ga1 -0.00047 -0.00030 -0.00018
Ga2 -0.00015 0.00020 -0.00002
Br1 -0.00016 -0.00008 0.00026
Br2 0.00034 0.00019 -0.00030
Br3 -0.00010 -0.00001 -0.00081
Br4 -0.00001 0.00003 -0.00042
Br5 0.00030 -0.00026 0.00063
Br6 0.00008 -0.00002 0.00001

O1 moved by 0.01500 0.00000 -0.00001
O1 -0.00691 0.02661 -0.01956
O2 0.02894 -0.05416 -0.06157
O3 0.00642 -0.01804 -0.01354
O4 -0.01540 0.02336 -0.01381
O5 -0.00026 -0.00364 -0.00283
O6 0.00032 0.00074 -0.00099
O7 0.00241 -0.00843 -0.00439
O8 -0.00531 -0.00533 0.00418
O9 0.01505 -0.02286 0.01352
O10 -0.00655 0.01800 0.01396
O11 0.00248 -0.02771 0.01884
O12 -0.02913 0.05422 0.06199
O13 0.00534 0.00599 -0.00389
O14 0.00087 0.00860 0.00495
O15 0.00048 0.00355 0.00262
O16 0.00095 -0.00060 0.00040
O17 -0.00011 -0.00027 0.00025
O18 0.00016 -0.00039 0.00012
O19 0.00011 0.00020 -0.00007
O20 0.00026 0.00043 0.00019
Ca1 -0.00009 -0.00002 0.00038
Ca2 0.00011 0.00000 0.00008
Ca3 0.00000 0.00004 -0.00024
Ca4 -0.00005 0.00006 0.00024
Ga1 -0.00047 -0.00030 -0.00017
Ga2 -0.00015 0.00020 -0.00002
Br1 -0.00017 -0.00008 0.00026
Br2 0.00036 0.00020 -0.00031
Br3 -0.00010 -0.00001 -0.00081
Br4 -0.00001 0.00003 -0.00042
Br5 0.00030 -0.00026 0.00063
Br6 0.00007 -0.00002 0.00000

O1 moved by -0.01500 0.00000 0.00001
O1 0.00614 -0.01456 0.01083
O2 0.02891 -0.05439 -0.06159
O3 0.00639 -0.01809 -0.01343
O4 -0.01488 0.02322 -0.01368
O5 -0.00024 -0.00350 -0.00284
O6 -0.00005 0.00074 -0.00067
O7 -0.00340 -0.00833 -0.00423
O8 -0.00536 -0.00548 0.00500
O9 0.01506 -0.02334 0.01324
O10 -0.00664 0.01815 0.01384
O11 -0.00161 0.01537 -0.01082
O12 -0.02895 0.05439 0.06191
O13 0.00528 0.00452 -0.00543
O14 -0.00021 0.00871 0.00466
O15 0.00055 0.00357 0.00262
O16 -0.00126 -0.00068 0.00049
O17 -0.00010 -0.00027 0.00025
O18 0.00016 -0.00039 0.00012
O19 0.00011 0.00019 -0.00006
O20 0.00026 0.00042 0.00019
Ca1 -0.00008 -0.00002 0.00036
Ca2 0.00010 -0.00001 0.00007
Ca3 0.00001 0.00003 -0.00026
Ca4 -0.00005 0.00006 0.00023
Ga1 -0.00047 -0.00030 -0.00018
Ga2 -0.00015 0.00020 -0.00001
Br1 -0.00016 -0.00008 0.00026
Br2 0.00031 0.00019 -0.00030
Br3 -0.00010 -0.00001 -0.00081
Br4 -0.00001 0.00002 -0.00042
Br5 0.00030 -0.00026 0.00064
Br6 0.00008 -0.00002 0.00002

O1 moved by -0.00489 0.01418 0.00000
O1 0.01916 -0.75622 0.53411
O2 0.02905 -0.05474 -0.06164
O3 0.00642 -0.01830 -0.01346
O4 -0.01446 0.02396 -0.01298
O5 -0.00023 -0.00365 -0.00282
O6 0.00000 0.00126 -0.00041
O7 -0.00142 -0.00872 -0.00433
O8 -0.00475 -0.00370 0.00620
O9 0.01443 -0.02214 0.01361
O10 -0.00677 0.01891 0.01294
O11 -0.01807 0.75128 -0.53688
O12 -0.02911 0.05495 0.06160
O13 0.00527 0.00566 -0.00351
O14 0.00004 0.00918 0.00477
O15 0.00056 0.00350 0.00271
O16 -0.00051 -0.00090 0.00036
O17 -0.00008 -0.00028 0.00023
O18 0.00015 -0.00032 0.00007
O19 0.00009 0.00017 -0.00005
O20 0.00024 0.00037 0.00023
Ca1 -0.00009 0.00002 0.00020
Ca2 0.00011 -0.00011 0.00013
Ca3 0.00011 -0.00006 -0.00042
Ca4 -0.00005 0.00013 0.00014
Ga1 -0.00047 -0.00025 -0.00027
Ga2 -0.00016 0.00020 0.00016
Br1 -0.00017 -0.00006 0.00018
Br2 0.00031 0.00014 -0.00046
Br3 -0.00010 0.00005 -0.00075
Br4 -0.00001 0.00004 -0.00044
Br5 0.00029 -0.00030 0.00070
Br6 0.00012 0.00000 0.00005

O1 moved by 0.00489 -0.01418 0.00000
O1 -0.02433 0.71011 -0.48726
O2 0.02880 -0.05381 -0.06152
O3 0.00640 -0.01784 -0.01353
O4 -0.01576 0.02266 -0.01444
O5 -0.00026 -0.00348 -0.00285
O6 0.00027 0.00023 -0.00114
O7 0.00043 -0.00800 -0.00437
O8 -0.00592 -0.00711 0.00294
O9 0.01564 -0.02403 0.01312
O10 -0.00643 0.01726 0.01488
O11 0.02329 -0.70552 0.48929
O12 -0.02897 0.05364 0.06232
O13 0.00530 0.00480 -0.00584
O14 0.00064 0.00813 0.00483
O15 0.00046 0.00361 0.00254
O16 0.00019 -0.00039 0.00054
O17 -0.00013 -0.00026 0.00026
O18 0.00018 -0.00047 0.00018
O19 0.00012 0.00021 -0.00009
O20 0.00028 0.00048 0.00015
Ca1 -0.00009 -0.00006 0.00054
Ca2 0.00010 0.00009 0.00001
Ca3 -0.00009 0.00013 -0.00009
Ca4 -0.00006 0.00000 0.00034
Ga1 -0.00048 -0.00035 -0.00009
Ga2 -0.00014 0.00019 -0.00019
Br1 -0.00015 -0.00009 0.00034
Br2 0.00037 0.00025 -0.00015
Br3 -0.00011 -0.00007 -0.00087
Br4 0.00000 0.00001 -0.00040
Br5 0.00031 -0.00022 0.00057
Br6 0.00003 -0.00004 -0.00004

O1 moved by -0.00011 -0.00132 0.01494
O1 -0.01643 0.57983 -0.42764
O2 0.02889 -0.05414 -0.06152
O3 0.00650 -0.01825 -0.01333
O4 -0.01492 0.02534 -0.01215
O5 -0.00027 -0.00357 -0.00281
O6 0.00006 0.00013 -0.00074
O7 -0.00055 -0.00828 -0.00344
O8 -0.00459 -0.00428 0.00609
O9 0.01496 -0.02304 0.01354
O10 -0.00661 0.01742 0.01563
O11 0.01611 -0.58154 0.41953
O12 -0.02897 0.05376 0.06218
O13 0.00494 0.00570 -0.00376
O14 0.00038 0.00839 0.00457
O15 0.00047 0.00349 0.00260
O16 -0.00021 -0.00072 0.00104
O17 -0.00012 -0.00027 0.00028
O18 0.00017 -0.00043 0.00019
O19 0.00011 0.00021 -0.00006
O20 0.00028 0.00046 0.00018
Ca1 -0.00008 -0.00006 0.00048
Ca2 0.00010 0.00005 -0.00002
Ca3 -0.00005 0.00010 -0.00018
Ca4 -0.00006 0.00004 0.00027
Ga1 -0.00048 -0.00032 -0.00014
Ga2 -0.00014 0.00019 -0.00018
Br1 -0.00015 -0.00010 0.00030
Br2 0.00035 0.00028 -0.00025
Br3 -0.00010 -0.00009 -0.00086
Br4 0.00000 0.00003 -0.00037
Br5 0.00031 -0.00023 0.00059
Br6 0.00005 -0.00003 -0.00002

O1 moved by 0.00011 0.00132 -0.01494
O1 0.01797 -0.62016 0.43889
O2 0.02897 -0.05441 -0.06165
O3 0.00631 -0.01790 -0.01361
O4 -0.01536 0.02131 -0.01530
O5 -0.00023 -0.00357 -0.00286
O6 0.00019 0.00135 -0.00080
O7 -0.00044 -0.00841 -0.00526
O8 -0.00614 -0.00667 0.00294
O9 0.01516 -0.02315 0.01323
O10 -0.00658 0.01869 0.01226
O11 -0.01753 0.62156 -0.43149
O12 -0.02911 0.05484 0.06175
O13 0.00573 0.00486 -0.00560
O14 0.00028 0.00889 0.00500
O15 0.00056 0.00363 0.00265
O16 -0.00009 -0.00053 -0.00017
O17 -0.00009 -0.00027 0.00021
O18 0.00016 -0.00036 0.00006
O19 0.00010 0.00018 -0.00007
O20 0.00025 0.00040 0.00020
Ca1 -0.00009 0.00003 0.00025
Ca2 0.00011 -0.00006 0.00017
Ca3 0.00006 -0.00003 -0.00032
Ca4 -0.00005 0.00007 0.00020
Ga1 -0.00047 -0.00028 -0.00022
Ga2 -0.00016 0.00020 0.00014
Br1 -0.00018 -0.00005 0.00023
Br2 0.00032 0.00011 -0.00035
Br3 -0.00010 0.00007 -0.00076
Br4 -0.00001 0.00002 -0.00047
Br5 0.00030 -0.00029 0.00068
Br6 0.00010 -0.00001 0.00004

O2 moved by 0.01500 0.00000 -0.00001
O1 0.00012 0.00036 -0.00033
O2 -0.10107 0.18644 0.20536
O3 0.00641 -0.01807 -0.01349
O4 -0.01508 0.02320 -0.01365
O5 -0.00037 -0.00359 -0.00270
O6 0.00013 0.00061 -0.00074
O7 -0.00053 -0.00826 -0.00433
O8 -0.00426 -0.00559 0.00461
O9 0.01498 -0.02311 0.01359
O10 -0.00660 0.01808 0.01391
O11 -0.00008 -0.00052 -0.00002
O12 0.09618 -0.18696 -0.20435
O13 0.00756 0.00559 -0.00488
O14 0.00042 0.00860 0.00483
O15 0.00186 0.00430 0.00167
O16 -0.00020 -0.00068 0.00038
O17 -0.00010 -0.00025 0.00020
O18 0.00011 -0.00036 0.00002
O19 0.00014 0.00024 -0.00008
O20 0.00019 0.00034 0.00020
Ca1 -0.00005 0.00010 0.00047
Ca2 0.00010 -0.00020 0.00040
Ca3 0.00001 0.00004 -0.00019
Ca4 -0.00004 0.00016 0.00020
Ga1 -0.00046 -0.00031 -0.00018
Ga2 -0.00015 0.00017 0.00009
Br1 -0.00016 -0.00007 0.00021
Br2 0.00034 -0.00010 -0.00059
Br3 -0.00007 -0.00005 -0.00066
Br4 0.00016 0.00021 -0.00052
Br5 0.00030 -0.00026 0.00060
Br6 0.00008 -0.00002 -0.00006

O2 moved by -0.01500 0.00000 0.00001
O1 0.00009 0.00008 -0.00028
O2 0.16694 -0.29269 -0.32584
O3 0.00640 -0.01807 -0.01349
O4 -0.01519 0.02339 -0.01386
O5 -0.00014 -0.00354 -0.00296
O6 0.00012 0.00088 -0.00083
O7 -0.00046 -0.00845 -0.00438
O8 -0.00639 -0.00518 0.00453
O9 0.01512 -0.02307 0.01317
O10 -0.00660 0.01808 0.01390
O11 -0.00002 -0.00033 -0.00007
O12 -0.16237 0.29316 0.32558
O13 0.00310 0.00500 -0.00447
O14 0.00023 0.00871 0.00475
O15 -0.00087 0.00277 0.00362
O16 -0.00011 -0.00062 0.00054
O17 -0.00011 -0.00029 0.00029
O18 0.00022 -0.00042 0.00023
O19 0.00007 0.00015 -0.00005
O20 0.00034 0.00051 0.00019
Ca1 -0.00012 -0.00013 0.00026
Ca2 0.00011 0.00019 -0.00025
Ca3 0.00001 0.00003 -0.00031
Ca4 -0.00007 -0.00005 0.00027
Ga1 -0.00048 -0.00029 -0.00018
Ga2 -0.00015 0.00022 -0.00013
Br1 -0.00017 -0.00008 0.00031
Br2 0.00033 0.00050 -0.00001
Br3 -0.00013 0.00003 -0.00096
Br4 -0.00020 -0.00016 -0.00033
Br5 0.00030 -0.00026 0.00067
Br6 0.00007 -0.00002 0.00008

O2 moved by -0.00489 0.01418 0.00000
O1 0.00021 -0.00024 -0.00021
O2 0.29127 -0.55271 -0.59557
O3 0.00640 -0.01808 -0.01350
O4 -0.01528 0.02353 -0.01407
O5 -0.00043 -0.00321 -0.00255
O6 0.00014 0.00075 -0.00081
O7 -0.00051 -0.00852 -0.00445
O8 -0.00578 -0.00440 0.00382
O9 0.01514 -0.02300 0.01282
O10 -0.00660 0.01809 0.01390
O11 -0.00011 -0.00006 -0.00010
O12 -0.29127 0.55032 0.59749
O13 0.00543 0.00550 -0.00448
O14 0.00037 0.00898 0.00504
O15 0.00114 0.00342 0.00225
O16 -0.00022 -0.00078 0.00044
O17 -0.00011 -0.00033 0.00031
O18 0.00024 -0.00041 0.00032
O19 0.00003 0.00009 -0.00008
O20 0.00042 0.00061 0.00009
Ca1 -0.00015 -0.00031 0.00026
Ca2 0.00015 0.00038 -0.00054
Ca3 0.00001 0.00000 -0.00035
Ca4 -0.00011 -0.00011 0.00034
Ga1 -0.00049 -0.00026 -0.00011
Ga2 -0.00015 0.00027 -0.00019
Br1 -0.00017 -0.00008 0.00033
Br2 0.00033 0.00085 0.00028
Br3 -0.00007 0.00030 -0.00147
Br4 -0.00029 -0.00023 -0.00005
Br5 0.00030 -0.00026 0.00067
Br6 0.00006 -0.00001 0.00012

O2 moved by 0.00489 -0.01418 0.00000
O1 0.00001 0.00071 -0.00042
O2 -0.24868 0.46641 0.51760
O3 0.00641 -0.01806 -0.01348
O4 -0.01498 0.02304 -0.01343
O5 -0.00007 -0.00394 -0.00313
O6 0.00011 0.00075 -0.00076
O7 -0.00048 -0.00818 -0.00426
O8 -0.00492 -0.00636 0.00531
O9 0.01496 -0.02317 0.01397
O10 -0.00659 0.01807 0.01390
O11 0.00002 -0.00080 0.00002
O12 0.24854 -0.46403 -0.51884
O13 0.00513 0.00500 -0.00483
O14 0.00028 0.00833 0.00455
O15 -0.00012 0.00372 0.00301
O16 -0.00008 -0.00052 0.00048
O17 -0.00010 -0.00021 0.00019
O18 0.00008 -0.00037 -0.00007
O19 0.00018 0.00030 -0.00005
O20 0.00011 0.00025 0.00029
Ca1 -0.00002 0.00027 0.00046
Ca2 0.00006 -0.00039 0.00071
Ca3 0.00000 0.00006 -0.00016
Ca4 0.00000 0.00023 0.00013
Ga1 -0.00046 -0.00034 -0.00025
Ga2 -0.00015 0.00013 0.00015
Br1 -0.00016 -0.00007 0.00020
Br2 0.00034 -0.00045 -0.00086
Br3 -0.00013 -0.00029 -0.00016
Br4 0.00027 0.00028 -0.00077
Br5 0.00030 -0.00026 0.00060
Br6 0.00009 -0.00002 -0.00010

O2 moved by -0.00011 -0.00132 0.01494
O1 0.00011 0.00020 -0.00024
O2 0.26476 -0.49406 -0.56119
O3 0.00640 -0.01807 -0.01349
O4 -0.01499 0.02305 -0.01355
O5 -0.00041 -0.00364 -0.00293
O6 0.00015 0.00083 -0.00076
O7 -0.00053 -0.00844 -0.00439
O8 -0.00447 -0.00538 0.00424
O9 0.01499 -0.02331 0.01438
O10 -0.00660 0.01808 0.01389
O11 0.00001 -0.00048 -0.00012
O12 -0.26455 0.49505 0.55910
O13 0.00498 0.00466 -0.00406
O14 0.00043 0.00890 0.00505
O15 -0.00015 0.00322 0.00309
O16 -0.00015 -0.00067 0.00049
O17 -0.00013 -0.00031 0.00038
O18 0.00026 -0.00044 0.00039
O19 0.00005 0.00012 0.00000
O20 0.00040 0.00058 0.00026
Ca1 -0.00015 -0.00020 0.00016
Ca2 0.00010 0.00044 -0.00066
Ca3 0.00000 0.00003 -0.00043
Ca4 -0.00009 -0.00016 0.00022
Ga1 -0.00050 -0.00029 -0.00028
Ga2 -0.00016 0.00024 -0.00032
Br1 -0.00017 -0.00008 0.00039
Br2 0.00032 0.00086 0.00032
Br3 -0.00013 -0.00009 -0.00081
Br4 -0.00023 -0.00028 -0.00001
Br5 0.00030 -0.00026 0.00071
Br6 0.00006 -0.00002 0.00016

O2 moved by 0.00011 0.00132 -0.01494
O1 0.00011 0.00023 -0.00035
O2 -0.22382 0.41915 0.45544
O3 0.00641 -0.01806 -0.01349
O4 -0.01528 0.02353 -0.01394
O5 -0.00010 -0.00349 -0.00272
O6 0.00010 0.00067 -0.00081
O7 -0.00046 -0.00827 -0.00433
O8 -0.00623 -0.00542 0.00494
O9 0.01512 -0.02289 0.01245
O10 -0.00660 0.01808 0.01392
O11 -0.00010 -0.00036 0.00003
O12 0.22337 -0.42002 -0.45272
O13 0.00566 0.00586 -0.00527
O14 0.00022 0.00843 0.00455
O15 0.00117 0.00388 0.00216
O16 -0.00016 -0.00063 0.00042
O17 -0.00008 -0.00024 0.00012
O18 0.00006 -0.00034 -0.00013
O19 0.00016 0.00027 -0.00013
O20 0.00013 0.00027 0.00012
Ca1 -0.00002 0.00016 0.00057
Ca2 0.00011 -0.00046 0.00079
Ca3 0.00001 0.00003 -0.00008
Ca4 -0.00002 0.00029 0.00025
Ga1 -0.00045 -0.00031 -0.00008
Ga2 -0.00014 0.00015 0.00028
Br1 -0.00016 -0.00008 0.00013
Br2 0.00036 -0.00045 -0.00091
Br3 -0.00006 0.00004 -0.00082
Br4 0.00023 0.00033 -0.00079
Br5 0.00030 -0.00026 0.00056
Br6 0.00009 -0.00002 -0.00014

O3 moved by 0.01500 0.00000 -0.00001
O1 0.00012 0.00024 -0.00021
O2 0.02893 -0.05428 -0.06159
O3 -0.08875 0.22900 0.16964
O4 -0.01527 0.02346 -0.01388
O5 -0.00023 -0.00347 -0.00276
O6 0.00012 0.00077 -0.00080
O7 0.00070 -0.00906 -0.00289
O8 -0.00533 -0.00541 0.00459
O9 0.01507 -0.02292 0.01335
O10 0.08149 -0.23132 -0.17021
O11 -0.00002 -0.00038 -0.00010
O12 -0.02904 0.05431 0.06196
O13 0.00530 0.00526 -0.00467
O14 0.00101 0.00902 0.00460
O15 0.00049 0.00338 0.00250
O16 -0.00016 -0.00067 0.00047
O17 -0.00013 -0.00017 0.00004
O18 0.00023 -0.00069 -0.00036
O19 0.00023 0.00021 -0.00039
O20 0.00036 0.00058 -0.00022
Ca1 -0.00035 -0.00002 0.00046
Ca2 0.00019 -0.00014 0.00028
Ca3 0.00171 0.00100 -0.00113
Ca4 0.00000 0.00019 0.00045
Ga1 -0.00031 -0.00012 0.00049
Ga2 -0.00021 0.00002 0.00012
Br1 0.00027 -0.00063 -0.00006
Br2 0.00028 0.00020 -0.00025
Br3 -0.00009 -0.00004 -0.00088
Br4 0.00000 0.00006 -0.00050
Br5 0.00246 0.00165 -0.00060
Br6 0.00083 0.00003 0.00252

O3 moved by -0.01500 0.00000 0.00001
O1 0.00009 0.00021 -0.00040
O2 0.02893 -0.05427 -0.06157
O3 0.10997 -0.26603 -0.19746
O4 -0.01500 0.02310 -0.01361
O5 -0.00026 -0.00367 -0.00291
O6 0.00013 0.00072 -0.00078
O7 -0.00178 -0.00763 -0.00590
O8 -0.00534 -0.00541 0.00459
O9 0.01503 -0.02326 0.01341
O10 -0.10293 0.26838 0.19868
O11 -0.00007 -0.00046 0.00001
O12 -0.02904 0.05430 0.06195
O13 0.00532 0.00526 -0.00466
O14 -0.00034 0.00828 0.00498
O15 0.00053 0.00374 0.00275
O16 -0.00015 -0.00063 0.00045
O17 -0.00008 -0.00036 0.00045
O18 0.00010 -0.00009 0.00060
O19 -0.00003 0.00017 0.00026
O20 0.00016 0.00027 0.00059
Ca1 0.00017 -0.00001 0.00028
Ca2 0.00002 0.00012 -0.00013
Ca3 -0.00178 -0.00092 0.00083
Ca4 -0.00010 -0.00006 0.00003
Ga1 -0.00065 -0.00048 -0.00084
Ga2 -0.00008 0.00037 -0.00015
Br1 -0.00060 0.00049 0.00058
Br2 0.00039 0.00019 -0.00037
Br3 -0.00011 0.00001 -0.00073
Br4 -0.00002 0.00000 -0.00034
Br5 -0.00191 -0.00221 0.00189
Br6 -0.00069 -0.00006 -0.00249

O3 moved by -0.00489 0.01418 0.00000
O1 0.00013 -0.00001 -0.00052
O2 0.02893 -0.05429 -0.06159
O3 0.26325 -0.71324 -0.51228
O4 -0.01478 0.02465 -0.01429
O5 -0.00028 -0.00374 -0.00300
O6 0.00012 0.00073 -0.00079
O7 -0.00132 -0.00801 -0.00507
O8 -0.00536 -0.00542 0.00459
O9 0.01489 -0.02261 0.01307
O10 -0.25938 0.71138 0.51513
O11 -0.00004 -0.00030 0.00004
O12 -0.02904 0.05431 0.06196
O13 0.00534 0.00528 -0.00468
O14 0.00006 0.00854 0.00508
O15 0.00057 0.00396 0.00294
O16 -0.00015 -0.00064 0.00045
O17 -0.00005 -0.00045 0.00046
O18 0.00002 -0.00059 0.00027
O19 -0.00004 0.00008 0.00032
O20 0.00012 0.00060 0.00046
Ca1 0.00027 -0.00004 0.00073
Ca2 0.00006 0.00025 0.00009
Ca3 -0.00152 -0.00077 0.00048
Ca4 -0.00008 -0.00015 0.00021
Ga1 -0.00070 -0.00054 -0.00117
Ga2 -0.00011 0.00070 -0.00028
Br1 -0.00072 0.00031 0.00055
Br2 0.00042 0.00021 -0.00052
Br3 -0.00011 0.00003 -0.00082
Br4 -0.00001 -0.00003 -0.00044
Br5 0.00017 0.00009 0.00066
Br6 -0.00073 -0.00021 -0.00206

O3 moved by 0.00489 -0.01418 0.00000
O1 0.00009 0.00044 -0.00009
O2 0.02893 -0.05426 -0.06158
O3 -0.26937 0.72804 0.53853
O4 -0.01547 0.02200 -0.01324
O5 -0.00022 -0.00338 -0.00266
O6 0.00012 0.00076 -0.00078
O7 0.00033 -0.00870 -0.00363
O8 -0.00531 -0.00539 0.00458
O9 0.01520 -0.02355 0.01368
O10 0.26504 -0.72624 -0.54022
O11 -0.00005 -0.00053 -0.00014
O12 -0.02904 0.05430 0.06195
O13 0.00528 0.00524 -0.00465
O14 0.00059 0.00877 0.00450
O15 0.00045 0.00314 0.00229
O16 -0.00016 -0.00066 0.00047
O17 -0.00016 -0.00008 0.00001
O18 0.00030 -0.00016 -0.00001
O19 0.00026 0.00032 -0.00048
O20 0.00039 0.00022 -0.00009
Ca1 -0.00043 0.00002 0.00002
Ca2 0.00014 -0.00027 0.00008
Ca3 0.00167 0.00076 -0.00121
Ca4 -0.00003 0.00027 0.00029
Ga1 -0.00025 -0.00006 0.00089
Ga2 -0.00018 -0.00033 0.00027
Br1 0.00037 -0.00043 -0.00005
Br2 0.00026 0.00018 -0.00010
Br3 -0.00010 -0.00005 -0.00080
Br4 0.00000 0.00008 -0.00041
Br5 0.00038 -0.00062 0.00049
Br6 0.00088 0.00020 0.00207

O3 moved by -0.00011 -0.00132 0.01494
O1 0.00005 0.00026 -0.00017
O2 0.02893 -0.05429 -0.06158
O3 0.16457 -0.43961 -0.34396
O4 -0.01526 0.02224 -0.01332
O5 -0.00027 -0.00378 -0.00293
O6 0.00012 0.00074 -0.00080
O7 0.00061 -0.00818 -0.00384
O8 -0.00536 -0.00542 0.00460
O9 0.01505 -0.02350 0.01350
O10 -0.16281 0.44286 0.33535
O11 0.00000 -0.00033 -0.00029
O12 -0.02904 0.05431 0.06196
O13 0.00533 0.00527 -0.00468
O14 0.00027 0.00891 0.00537
O15 0.00056 0.00393 0.00285
O16 -0.00016 -0.00065 0.00046
O17 0.00000 -0.00039 0.00017
O18 0.00015 0.00022 0.00042
O19 -0.00004 0.00009 0.00004
O20 0.00016 -0.00001 0.00049
Ca1 -0.00004 -0.00001 0.00024
Ca2 0.00008 -0.00002 -0.00002
Ca3 -0.00215 -0.00166 0.00264
Ca4 -0.00008 0.00010 0.00011
Ga1 -0.00064 -0.00017 -0.00051
Ga2 -0.00004 0.00022 0.00057
Br1 -0.00028 -0.00005 -0.00018
Br2 0.00036 0.00020 -0.00032
Br3 -0.00011 -0.00003 -0.00076
Br4 -0.00001 0.00004 -0.00036
Br5 -0.00170 -0.00169 0.00109
Br6 0.00168 0.00044 0.00386

O3 moved by 0.00011 0.00132 -0.01494
O1 0.00017 0.00018 -0.00048
O2 0.02893 -0.05426 -0.06158
O3 -0.15858 0.42441 0.31724
O4 -0.01499 0.02437 -0.01418
O5 -0.00023 -0.00336 -0.00274
O6 0.00012 0.00076 -0.00078
O7 -0.00167 -0.00850 -0.00489
O8 -0.00532 -0.00540 0.00458
O9 0.01504 -0.02266 0.01326
O10 0.15673 -0.42768 -0.30807
O11 -0.00009 -0.00052 0.00022
O12 -0.02904 0.05430 0.06195
O13 0.00529 0.00524 -0.00465
O14 0.00040 0.00837 0.00420
O15 0.00046 0.00319 0.00240
O16 -0.00015 -0.00065 0.00045
O17 -0.00021 -0.00016 0.00035
O18 0.00017 -0.00102 -0.00014
O19 0.00024 0.00030 -0.00014
O20 0.00036 0.00087 -0.00007
Ca1 -0.00010 -0.00003 0.00053
Ca2 0.00013 0.00004 0.00017
Ca3 0.00189 0.00173 -0.00292
Ca4 -0.00003 0.00000 0.00037
Ga1 -0.00031 -0.00045 0.00007
Ga2 -0.00025 0.00020 -0.00066
Br1 -0.00003 -0.00012 0.00072
Br2 0.00032 0.00019 -0.00031
Br3 -0.00010 0.00002 -0.00086
Br4 -0.00001 0.00001 -0.00048
Br5 0.00228 0.00117 0.00022
Br6 -0.00151 -0.00047 -0.00382

O4 moved by 0.01500 0.00000 -0.00001
O1 -0.00015 0.00082 -0.00003
O2 0.02898 -0.05442 -0.06145
O3 0.00627 -0.01774 -0.01360
O4 -0.28829 0.42850 -0.25412
O5 0.00100 -0.00385 -0.00318
O6 0.00012 0.00079 -0.00082
O7 -0.00059 -0.00841 -0.00439
O8 -0.00535 -0.00542 0.00459
O9 0.28442 -0.42947 0.25532
O10 -0.00656 0.01793 0.01382
O11 0.00005 -0.00083 -0.00045
O12 -0.02907 0.05435 0.06198
O13 0.00532 0.00527 -0.00468
O14 0.00031 0.00872 0.00485
O15 0.00155 0.00447 0.00147
O16 -0.00015 -0.00069 0.00051
O17 -0.00009 -0.00030 0.00022
O18 0.00018 -0.00043 0.00021
O19 0.00007 0.00017 -0.00003
O20 0.00030 0.00047 0.00031
Ca1 -0.00006 -0.00003 0.00038
Ca2 0.00009 0.00000 0.00006
Ca3 -0.00013 -0.00013 -0.00006
Ca4 -0.00006 0.00006 0.00023
Ga1 -0.00053 -0.00014 -0.00041
Ga2 -0.00005 0.00014 0.00001
Br1 0.00172 0.00001 -0.00014
Br2 0.00034 0.00020 -0.00032
Br3 -0.00010 -0.00003 -0.00080
Br4 -0.00001 0.00003 -0.00041
Br5 0.00034 -0.00002 0.00096
Br6 0.00003 0.00002 -0.00005

O4 moved by -0.01500 0.00000 0.00001
O1 0.00037 -0.00037 -0.00058
O2 0.02887 -0.05414 -0.06171
O3 0.00654 -0.01838 -0.01339
O4 0.25560 -0.39952 0.23702
O5 -0.00145 -0.00325 -0.00252
O6 0.00013 0.00070 -0.00076
O7 -0.00040 -0.00830 -0.00432
O8 -0.00533 -0.00540 0.00458
O9 -0.25194 0.40079 -0.23894
O10 -0.00664 0.01823 0.01399
O11 -0.00014 -0.00001 0.00038
O12 -0.02902 0.05426 0.06193
O13 0.00530 0.00525 -0.00465
O14 0.00034 0.00859 0.00473
O15 -0.00048 0.00266 0.00373
O16 -0.00015 -0.00061 0.00041
O17 -0.00012 -0.00023 0.00028
O18 0.00015 -0.00035 0.00003
O19 0.00013 0.00021 -0.00011
O20 0.00023 0.00038 0.00008
Ca1 -0.00011 -0.00001 0.00035
Ca2 0.00012 -0.00001 0.00009
Ca3 0.00014 0.00018 -0.00045
Ca4 -0.00005 0.00006 0.00025
Ga1 -0.00042 -0.00045 0.00004
Ga2 -0.00027 0.00026 -0.00003
Br1 -0.00207 -0.00015 0.00073
Br2 0.00033 0.00019 -0.00030
Br3 -0.00010 0.00000 -0.00082
Br4 -0.00001 0.00002 -0.00043
Br5 0.00026 -0.00051 0.00030
Br6 0.00013 -0.00005 0.00007

O4 moved by -0.00489 0.01418 0.00000
O1 0.00026 0.00067 0.00155
O2 0.02882 -0.05401 -0.06184
O3 0.00661 -0.01681 -0.01431
O4 0.48752 -0.75115 0.45010
O5 -0.00121 -0.00354 -0.00317
O6 0.00013 0.00068 -0.00074
O7 -0.00042 -0.00821 -0.00434
O8 -0.00531 -0.00539 0.00458
O9 -0.48676 0.74700 -0.45253
O10 -0.00661 0.01837 0.01410
O11 -0.00006 0.00111 0.00051
O12 -0.02900 0.05421 0.06186
O13 0.00529 0.00524 -0.00464
O14 0.00035 0.00852 0.00471
O15 0.00023 0.00359 0.00305
O16 -0.00016 -0.00059 0.00039
O17 -0.00009 -0.00024 0.00016
O18 0.00011 -0.00041 0.00019
O19 0.00021 0.00032 -0.00010
O20 0.00020 0.00029 -0.00002
Ca1 -0.00011 0.00002 0.00033
Ca2 0.00009 -0.00004 0.00009
Ca3 0.00017 0.00041 -0.00046
Ca4 -0.00003 0.00006 0.00026
Ga1 -0.00044 -0.00055 0.00029
Ga2 0.00013 0.00016 -0.00018
Br1 -0.00059 -0.00020 0.00067
Br2 0.00033 0.00018 -0.00029
Br3 -0.00010 0.00001 -0.00081
Br4 -0.00002 0.00003 -0.00044
Br5 0.00025 0.00038 0.00094
Br6 0.00015 -0.00008 0.00010

O4 moved by 0.00489 -0.01418 0.00000
O1 -0.00005 -0.00029 -0.00222
O2 0.02903 -0.05454 -0.06133
O3 0.00619 -0.01937 -0.01262
O4 -0.47448 0.74183 -0.43045
O5 0.00072 -0.00360 -0.00250
O6 0.00012 0.00081 -0.00083
O7 -0.00057 -0.00849 -0.00437
O8 -0.00536 -0.00543 0.00459
O9 0.47365 -0.73721 0.43227
O10 -0.00658 0.01775 0.01370
O11 -0.00002 -0.00196 -0.00060
O12 -0.02909 0.05440 0.06206
O13 0.00533 0.00528 -0.00469
O14 0.00031 0.00879 0.00487
O15 0.00077 0.00353 0.00221
O16 -0.00015 -0.00071 0.00053
O17 -0.00013 -0.00029 0.00033
O18 0.00021 -0.00038 0.00006
O19 0.00001 0.00008 -0.00004
O20 0.00032 0.00055 0.00038
Ca1 -0.00006 -0.00005 0.00042
Ca2 0.00013 0.00002 0.00006
Ca3 -0.00016 -0.00032 -0.00005
Ca4 -0.00008 0.00006 0.00022
Ga1 -0.00051 -0.00008 -0.00062
Ga2 -0.00044 0.00023 0.00014
Br1 0.00022 0.00005 -0.00020
Br2 0.00034 0.00021 -0.00033
Br3 -0.00010 -0.00003 -0.00081
Br4 0.00000 0.00003 -0.00040
Br5 0.00035 -0.00088 0.00028
Br6 0.00000 0.00004 -0.00008

O4 moved by -0.00011 -0.00132 0.01494
O1 0.00004 0.00093 0.00113
O2 0.02904 -0.05460 -0.06139
O3 0.00625 -0.01881 -0.01303
O4 -0.28786 0.44644 -0.27975
O5 -0.00013 -0.00338 -0.00263
O6 0.00013 0.00079 -0.00083
O7 -0.00051 -0.00848 -0.00437
O8 -0.00534 -0.00541 0.00459
O9 0.28899 -0.44695 0.27339
O10 -0.00654 0.01785 0.01380
O11 0.00024 0.00031 0.00033
O12 -0.02913 0.05449 0.06217
O13 0.00531 0.00526 -0.00467
O14 0.00034 0.00874 0.00484
O15 -0.00030 0.00270 0.00338
O16 -0.00015 -0.00070 0.00049
O17 -0.00018 -0.00021 0.00034
O18 0.00019 -0.00040 0.00012
O19 0.00008 0.00016 -0.00007
O20 0.00030 0.00048 0.00029
Ca1 -0.00006 -0.00003 0.00038
Ca2 0.00011 0.00001 0.00005
Ca3 -0.00012 -0.00015 -0.00010
Ca4 -0.00007 0.00005 0.00022
Ga1 -0.00050 -0.00019 -0.00035
Ga2 -0.00039 0.00015 -0.00011
Br1 -0.00047 -0.00004 0.00187
Br2 0.00034 0.00020 -0.00032
Br3 -0.00010 -0.00002 -0.00081
Br4 0.00000 0.00003 -0.00041
Br5 0.00041 0.00079 0.00154
Br6 0.00000 0.00003 -0.00008

O4 moved by 0.00011 0.00132 -0.01494
O1 0.00018 -0.00043 -0.00178
O2 0.02882 -0.05396 -0.06176
O3 0.00656 -0.01735 -0.01394
O4 0.27071 -0.41873 0.25032
O5 -0.00037 -0.00375 -0.00303
O6 0.00012 0.00070 -0.00075
O7 -0.00048 -0.00823 -0.00435
O8 -0.00533 -0.00541 0.00458
O9 -0.27203 0.41966 -0.24451
O10 -0.00665 0.01830 0.01400
O11 -0.00037 -0.00127 -0.00052
O12 -0.02896 0.05412 0.06173
O13 0.00530 0.00526 -0.00466
O14 0.00032 0.00857 0.00475
O15 0.00138 0.00444 0.00181
O16 -0.00016 -0.00060 0.00042
O17 -0.00003 -0.00033 0.00015
O18 0.00014 -0.00037 0.00012
O19 0.00013 0.00022 -0.00006
O20 0.00023 0.00038 0.00011
Ca1 -0.00011 -0.00001 0.00036
Ca2 0.00010 -0.00002 0.00010
Ca3 0.00013 0.00018 -0.00040
Ca4 -0.00003 0.00007 0.00026
Ga1 -0.00045 -0.00039 -0.00003
Ga2 0.00008 0.00025 0.00011
Br1 0.00013 -0.00011 -0.00136
Br2 0.00033 0.00019 -0.00029
Br3 -0.00010 0.00000 -0.00081
Br4 -0.00001 0.00002 -0.00042
Br5 0.00019 -0.00129 -0.00022
Br6 0.00015 -0.00006 0.00009

O5 moved by 0.01500 0.00000 -0.00001
O1 0.00010 0.00024 -0.00033
O2 0.02882 -0.05450 -0.06177
O3 0.00643 -0.01809 -0.01351
O4 -0.01391 0.02268 -0.01366
O5 -0.01370 -0.06694 -0.05267
O6 0.00014 0.00074 -0.00074
O7 -0.00043 -0.00845 -0.00439
O8 -0.00529 -0.00536 0.00468
O9 0.01924 -0.02292 0.01346
O10 -0.00655 0.01832 0.01409
O11 0.00008 -0.00037 0.00002
O12 -0.02881 0.05435 0.06195
O13 0.00516 0.00500 -0.00447
O14 0.00040 0.00846 0.00477
O15 0.00820 0.06774 0.05207
O16 -0.00017 -0.00064 0.00038
O17 -0.00011 -0.00026 0.00023
O18 0.00017 -0.00040 0.00011
O19 0.00012 0.00021 -0.00009
O20 0.00026 0.00042 0.00014
Ca1 -0.00009 -0.00001 0.00039
Ca2 0.00010 0.00000 0.00011
Ca3 0.00000 0.00007 -0.00021
Ca4 -0.00005 0.00006 0.00028
Ga1 -0.00047 -0.00032 -0.00010
Ga2 -0.00014 0.00018 -0.00002
Br1 -0.00013 -0.00006 0.00026
Br2 0.00034 0.00019 -0.00031
Br3 -0.00010 0.00000 -0.00082
Br4 0.00000 0.00002 -0.00043
Br5 0.00025 -0.00024 0.00061
Br6 0.00007 -0.00003 -0.00001

O5 moved by -0.01500 0.00000 0.00001
O1 0.00012 0.00021 -0.00029
O2 0.02905 -0.05404 -0.06141
O3 0.00640 -0.01804 -0.01347
O4 -0.01636 0.02388 -0.01381
O5 0.01043 0.04929 0.03871
O6 0.00010 0.00075 -0.00083
O7 -0.00057 -0.00825 -0.00432
O8 -0.00538 -0.00545 0.00449
O9 0.01086 -0.02339 0.01340
O10 -0.00666 0.01784 0.01372
O11 -0.00017 -0.00048 -0.00009
O12 -0.02926 0.05425 0.06194
O13 0.00546 0.00552 -0.00484
O14 0.00025 0.00885 0.00482
O15 -0.00443 -0.05000 -0.03864
O16 -0.00014 -0.00065 0.00054
O17 -0.00010 -0.00028 0.00027
O18 0.00016 -0.00038 0.00014
O19 0.00010 0.00018 -0.00004
O20 0.00027 0.00043 0.00023
Ca1 -0.00009 -0.00002 0.00034
Ca2 0.00011 -0.00001 0.00004
Ca3 0.00001 0.00001 -0.00029
Ca4 -0.00006 0.00006 0.00020
Ga1 -0.00047 -0.00028 -0.00025
Ga2 -0.00016 0.00021 -0.00002
Br1 -0.00020 -0.00009 0.00027
Br2 0.00034 0.00019 -0.00030
Br3 -0.00010 -0.00002 -0.00079
Br4 -0.00001 0.00003 -0.00041
Br5 0.00035 -0.00028 0.00066
Br6 0.00008 -0.00001 0.00003

O5 moved by -0.00489 0.01418 0.00000
O1 0.00004 0.00011 -0.00031
O2 0.02894 -0.05385 -0.06156
O3 0.00650 -0.01821 -0.01369
O4 -0.01580 0.02340 -0.01359
O5 -0.04633 -0.64563 -0.48548
O6 0.00012 0.00028 -0.00050
O7 -0.00053 -0.00780 -0.00414
O8 -0.00479 -0.00490 0.00397
O9 0.01363 -0.02256 0.01320
O10 -0.00647 0.01887 0.01453
O11 0.00013 -0.00036 0.00009
O12 -0.02881 0.05405 0.06184
O13 0.00451 0.00578 -0.00583
O14 0.00012 0.00830 0.00458
O15 0.04868 0.64276 0.48658
O16 -0.00015 -0.00017 0.00029
O17 -0.00018 -0.00019 0.00027
O18 0.00019 -0.00051 0.00021
O19 0.00019 0.00029 -0.00009
O20 0.00025 0.00044 0.00007
Ca1 -0.00007 -0.00001 0.00031
Ca2 0.00010 0.00003 0.00014
Ca3 -0.00008 0.00025 -0.00007
Ca4 -0.00005 0.00002 0.00035
Ga1 -0.00046 -0.00042 0.00012
Ga2 -0.00013 0.00011 -0.00037
Br1 -0.00020 0.00002 0.00033
Br2 0.00034 0.00021 -0.00029
Br3 -0.00010 0.00006 -0.00083
Br4 -0.00002 -0.00005 -0.00041
Br5 0.00033 -0.00020 0.00033
Br6 0.00005 -0.00006 -0.00006

O5 moved by 0.00489 -0.01418 0.00000
O1 0.00017 0.00033 -0.00031
O2 0.02891 -0.05471 -0.06160
O3 0.00631 -0.01793 -0.01328
O4 -0.01444 0.02315 -0.01388
O5 0.05701 0.67399 0.52213
O6 0.00012 0.00121 -0.00106
O7 -0.00046 -0.00890 -0.00458
O8 -0.00586 -0.00590 0.00519
O9 0.01654 -0.02363 0.01355
O10 -0.00671 0.01730 0.01329
O11 -0.00022 -0.00048 -0.00017
O12 -0.02927 0.05456 0.06207
O13 0.00609 0.00474 -0.00353
O14 0.00052 0.00903 0.00501
O15 -0.05891 -0.67117 -0.52367
O16 -0.00017 -0.00112 0.00063
O17 -0.00003 -0.00035 0.00023
O18 0.00014 -0.00028 0.00005
O19 0.00003 0.00010 -0.00004
O20 0.00027 0.00041 0.00031
Ca1 -0.00010 -0.00003 0.00042
Ca2 0.00011 -0.00005 0.00001
Ca3 0.00009 -0.00017 -0.00042
Ca4 -0.00006 0.00010 0.00012
Ga1 -0.00048 -0.00018 -0.00048
Ga2 -0.00017 0.00027 0.00033
Br1 -0.00013 -0.00017 0.00020
Br2 0.00034 0.00018 -0.00032
Br3 -0.00011 -0.00008 -0.00078
Br4 0.00001 0.00010 -0.00043
Br5 0.00028 -0.00031 0.00094
Br6 0.00011 0.00003 0.00008

O5 moved by -0.00011 -0.00132 0.01494
O1 0.00012 0.00025 -0.00029
O2 0.02905 -0.05396 -0.06164
O3 0.00647 -0.01821 -0.01358
O4 -0.01547 0.02282 -0.01360
O5 -0.03981 -0.47308 -0.37756
O6 0.00015 0.00038 -0.00067
O7 -0.00047 -0.00814 -0.00427
O8 -0.00522 -0.00526 0.00467
O9 0.01553 -0.02363 0.01391
O10 -0.00648 0.01877 0.01432
O11 0.00002 -0.00033 0.00001
O12 -0.02899 0.05420 0.06215
O13 0.00550 0.00419 -0.00279
O14 0.00033 0.00837 0.00471
O15 0.03922 0.47405 0.37408
O16 -0.00020 -0.00021 0.00058
O17 -0.00017 -0.00019 0.00024
O18 0.00020 -0.00051 0.00022
O19 0.00017 0.00028 -0.00010
O20 0.00025 0.00043 0.00010
Ca1 -0.00007 0.00002 0.00031
Ca2 0.00009 0.00002 0.00015
Ca3 -0.00007 0.00023 -0.00006
Ca4 -0.00005 0.00001 0.00031
Ga1 -0.00047 -0.00040 0.00007
Ga2 -0.00012 0.00006 -0.00027
Br1 -0.00019 0.00002 0.00035
Br2 0.00034 0.00019 -0.00029
Br3 -0.00010 0.00006 -0.00083
Br4 -0.00002 -0.00003 -0.00047
Br5 0.00034 -0.00028 0.00030
Br6 0.00005 -0.00006 -0.00006

O5 moved by 0.00011 0.00132 -0.01494
O1 0.00010 0.00020 -0.00033
O2 0.02879 -0.05459 -0.06151
O3 0.00634 -0.01793 -0.01340
O4 -0.01484 0.02373 -0.01388
O5 0.04147 0.49210 0.37614
O6 0.00010 0.00111 -0.00090
O7 -0.00053 -0.00855 -0.00444
O8 -0.00545 -0.00554 0.00448
O9 0.01460 -0.02253 0.01284
O10 -0.00671 0.01741 0.01349
O11 -0.00012 -0.00052 -0.00009
O12 -0.02907 0.05439 0.06174
O13 0.00510 0.00639 -0.00665
O14 0.00033 0.00893 0.00487
O15 -0.04035 -0.49317 -0.37297
O16 -0.00011 -0.00109 0.00034
O17 -0.00004 -0.00035 0.00026
O18 0.00013 -0.00027 0.00003
O19 0.00004 0.00011 -0.00003
O20 0.00027 0.00042 0.00028
Ca1 -0.00010 -0.00006 0.00042
Ca2 0.00012 -0.00003 0.00000
Ca3 0.00009 -0.00016 -0.00044
Ca4 -0.00006 0.00012 0.00017
Ga1 -0.00047 -0.00021 -0.00042
Ga2 -0.00018 0.00033 0.00024
Br1 -0.00014 -0.00018 0.00017
Br2 0.00034 0.00021 -0.00032
Br3 -0.00010 -0.00009 -0.00079
Br4 0.00000 0.00008 -0.00036
Br5 0.00027 -0.00024 0.00096
Br6 0.00011 0.00002 0.00007

O6 moved by 0.01500 0.00000 -0.00001
O1 0.00029 0.00015 -0.00039
O2 0.02893 -0.05426 -0.06156
O3 0.00641 -0.01807 -0.01349
O4 -0.01514 0.02329 -0.01375
O5 -0.00023 -0.00356 -0.00281
O6 -0.00633 -0.00151 0.00151
O7 -0.00057 -0.00835 -0.00435
O8 -0.00490 -0.00604 0.00479
O9 0.01505 -0.02310 0.01338
O10 -0.00660 0.01808 0.01390
O11 0.00420 -0.00026 -0.00005
O12 -0.02904 0.05426 0.06194
O13 0.00610 0.00528 -0.00501
O14 0.00039 0.00865 0.00479
O15 0.00052 0.00355 0.00258
O16 0.00077 0.00209 -0.00168
O17 -0.00011 -0.00027 0.00025
O18 0.00016 -0.00039 0.00012
O19 0.00011 0.00019 -0.00006
O20 0.00026 0.00042 0.00019
Ca1 -0.00009 -0.00001 0.00036
Ca2 0.00009 -0.00002 0.00007
Ca3 0.00001 0.00003 -0.00025
Ca4 -0.00005 0.00006 0.00023
Ga1 -0.00047 -0.00030 -0.00019
Ga2 -0.00015 0.00019 -0.00002
Br1 -0.00016 -0.00008 0.00026
Br2 0.00027 0.00019 -0.00030
Br3 -0.00015 0.00007 -0.00071
Br4 -0.00002 0.00003 -0.00043
Br5 0.00030 -0.00026 0.00064
Br6 0.00007 -0.00002 0.00001

O6 moved by -0.01500 0.00000 0.00001
O1 -0.00008 0.00032 -0.00024
O2 0.02893 -0.05429 -0.06161
O3 0.00641 -0.01807 -0.01349
O4 -0.01514 0.02329 -0.01375
O5 -0.00027 -0.00357 -0.00286
O6 0.00693 0.01393 -0.01193
O7 -0.00042 -0.00834 -0.00437
O8 -0.00574 -0.00483 0.00436
O9 0.01506 -0.02309 0.01338
O10 -0.00660 0.01808 0.01390
O11 -0.00430 -0.00048 0.00012
O12 -0.02905 0.05434 0.06198
O13 0.00452 0.00524 -0.00432
O14 0.00026 0.00864 0.00479
O15 0.00051 0.00356 0.00266
O16 -0.00145 -0.01437 0.01132
O17 -0.00010 -0.00028 0.00025
O18 0.00017 -0.00039 0.00014
O19 0.00010 0.00019 -0.00007
O20 0.00027 0.00043 0.00019
Ca1 -0.00009 -0.00004 0.00037
Ca2 0.00012 0.00001 0.00007
Ca3 0.00001 0.00003 -0.00026
Ca4 -0.00006 0.00007 0.00024
Ga1 -0.00048 -0.00030 -0.00017
Ga2 -0.00015 0.00020 -0.00003
Br1 -0.00016 -0.00008 0.00026
Br2 0.00041 0.00021 -0.00030
Br3 -0.00005 -0.00010 -0.00091
Br4 0.00000 0.00000 -0.00039
Br5 0.00030 -0.00026 0.00064
Br6 0.00008 -0.00002 0.00000

O6 moved by -0.00489 0.01418 0.00000
O1 0.00006 0.00079 -0.00083
O2 0.02880 -0.05432 -0.06152
O3 0.00643 -0.01808 -0.01350
O4 -0.01510 0.02324 -0.01371
O5 -0.00026 -0.00404 -0.00324
O6 -0.00858 -0.67836 0.54223
O7 -0.00047 -0.00857 -0.00434
O8 -0.00570 -0.00507 0.00468
O9 0.01501 -0.02305 0.01335
O10 -0.00660 0.01809 0.01392
O11 -0.00148 -0.00047 0.00028
O12 -0.02889 0.05428 0.06187
O13 0.00464 0.00584 -0.00455
O14 0.00031 0.00926 0.00419
O15 0.00052 0.00392 0.00301
O16 0.01090 0.67467 -0.54254
O17 -0.00025 -0.00012 0.00000
O18 0.00024 -0.00039 -0.00024
O19 0.00029 0.00034 -0.00004
O20 0.00021 0.00028 0.00006
Ca1 -0.00016 0.00054 0.00115
Ca2 0.00005 -0.00034 0.00031
Ca3 -0.00001 0.00004 -0.00007
Ca4 -0.00001 -0.00020 0.00023
Ga1 -0.00039 -0.00032 -0.00018
Ga2 -0.00019 0.00012 0.00047
Br1 -0.00016 -0.00007 0.00013
Br2 0.00045 -0.00002 -0.00082
Br3 -0.00005 0.00124 0.00069
Br4 -0.00001 0.00111 -0.00143
Br5 0.00030 -0.00025 0.00053
Br6 0.00005 -0.00003 -0.00011

O6 moved by 0.00489 -0.01418 0.00000
O1 0.00019 -0.00030 0.00019
O2 0.02906 -0.05422 -0.06164
O3 0.00639 -0.01806 -0.01348
O4 -0.01518 0.02334 -0.01378
O5 -0.00023 -0.00310 -0.00244
O6 0.00141 0.64277 -0.49903
O7 -0.00052 -0.00814 -0.00438
O8 -0.00495 -0.00576 0.00448
O9 0.01510 -0.02314 0.01341
O10 -0.00660 0.01807 0.01389
O11 0.00129 -0.00039 -0.00033
O12 -0.02919 0.05433 0.06203
O13 0.00602 0.00462 -0.00478
O14 0.00035 0.00805 0.00541
O15 0.00050 0.00319 0.00224
O16 -0.00380 -0.63880 0.49857
O17 0.00004 -0.00042 0.00051
O18 0.00009 -0.00039 0.00049
O19 -0.00007 0.00005 -0.00008
O20 0.00031 0.00057 0.00033
Ca1 -0.00001 -0.00057 -0.00036
Ca2 0.00016 0.00032 -0.00016
Ca3 0.00002 0.00003 -0.00044
Ca4 -0.00010 0.00033 0.00024
Ga1 -0.00056 -0.00028 -0.00019
Ga2 -0.00010 0.00027 -0.00052
Br1 -0.00017 -0.00008 0.00040
Br2 0.00024 0.00041 0.00022
Br3 -0.00016 -0.00129 -0.00230
Br4 0.00000 -0.00108 0.00064
Br5 0.00031 -0.00027 0.00074
Br6 0.00010 -0.00001 0.00012

O6 moved by -0.00011 -0.00132 0.01494
O1 -0.00005 0.00050 -0.00018
O2 0.02899 -0.05428 -0.06156
O3 0.00639 -0.01808 -0.01350
O4 -0.01517 0.02333 -0.01379
O5 -0.00020 -0.00321 -0.00265
O6 0.00705 0.59039 -0.48261
O7 -0.00050 -0.00882 -0.00319
O8 -0.00512 -0.00493 0.00442
O9 0.01509 -0.02315 0.01339
O10 -0.00660 0.01810 0.01389
O11 -0.00001 -0.00021 0.00080
O12 -0.02913 0.05424 0.06201
O13 0.00510 0.00504 -0.00444
O14 0.00034 0.00838 0.00589
O15 0.00043 0.00332 0.00253
O16 -0.00692 -0.58933 0.47715
O17 0.00001 -0.00041 0.00057
O18 0.00008 -0.00033 0.00051
O19 -0.00002 0.00008 0.00004
O20 0.00030 0.00051 0.00032
Ca1 -0.00001 -0.00084 -0.00023
Ca2 0.00015 0.00014 -0.00019
Ca3 0.00002 0.00002 -0.00049
Ca4 -0.00010 0.00044 0.00023
Ga1 -0.00052 -0.00023 -0.00033
Ga2 -0.00011 0.00022 -0.00057
Br1 -0.00017 -0.00007 0.00042
Br2 0.00026 0.00054 0.00006
Br3 -0.00008 0.00008 -0.00010
Br4 0.00002 -0.00112 0.00067
Br5 0.00030 -0.00028 0.00077
Br6 0.00010 -0.00001 0.00012

O6 moved by 0.00011 0.00132 -0.01494
O1 0.00027 -0.00007 -0.00040
O2 0.02887 -0.05427 -0.06160
O3 0.00642 -0.01806 -0.01348
O4 -0.01510 0.02325 -0.01371
O5 -0.00030 -0.00392 -0.00301
O6 -0.00720 -0.63468 0.49931
O7 -0.00049 -0.00789 -0.00544
O8 -0.00555 -0.00590 0.00475
O9 0.01502 -0.02303 0.01337
O10 -0.00659 0.01806 0.01391
O11 -0.00009 -0.00064 -0.00090
O12 -0.02895 0.05438 0.06190
O13 0.00551 0.00550 -0.00490
O14 0.00031 0.00889 0.00375
O15 0.00059 0.00380 0.00271
O16 0.00702 0.63387 -0.49468
O17 -0.00022 -0.00014 -0.00007
O18 0.00025 -0.00045 -0.00025
O19 0.00023 0.00030 -0.00018
O20 0.00023 0.00035 0.00006
Ca1 -0.00017 0.00081 0.00092
Ca2 0.00005 -0.00013 0.00034
Ca3 -0.00001 0.00005 -0.00002
Ca4 0.00000 -0.00033 0.00025
Ga1 -0.00042 -0.00037 -0.00002
Ga2 -0.00019 0.00017 0.00053
Br1 -0.00016 -0.00008 0.00010
Br2 0.00041 -0.00015 -0.00063
Br3 -0.00013 -0.00010 -0.00158
Br4 -0.00003 0.00113 -0.00148
Br5 0.00030 -0.00024 0.00050
Br6 0.00005 -0.00003 -0.00009

O7 moved by 0.01500 0.00000 -0.00001
O1 0.00302 0.00025 -0.00038
O2 0.02890 -0.05430 -0.06162
O3 0.00767 -0.01852 -0.01237
O4 -0.01523 0.02334 -0.01376
O5 -0.00018 -0.00358 -0.00280
O6 0.00005 0.00075 -0.00079
O7 -0.00940 -0.04677 -0.02478
O8 -0.00534 -0.00543 0.00457
O9 0.01504 -0.02316 0.01339
O10 -0.00488 0.01953 0.01361
O11 -0.00042 -0.00037 -0.00007
O12 -0.02903 0.05434 0.06200
O13 0.00531 0.00530 -0.00463
O14 0.00380 0.04600 0.02448
O15 0.00049 0.00358 0.00261
O16 -0.00009 -0.00064 0.00045
O17 -0.00009 -0.00028 0.00025
O18 0.00016 -0.00038 0.00012
O19 0.00009 0.00018 -0.00006
O20 0.00026 0.00043 0.00021
Ca1 -0.00009 -0.00002 0.00037
Ca2 0.00011 -0.00001 0.00007
Ca3 0.00003 0.00000 -0.00032
Ca4 -0.00006 0.00006 0.00023
Ga1 -0.00047 -0.00030 -0.00023
Ga2 -0.00015 0.00021 0.00003
Br1 -0.00016 -0.00009 0.00023
Br2 0.00034 0.00020 -0.00031
Br3 -0.00010 -0.00002 -0.00080
Br4 -0.00001 0.00003 -0.00041
Br5 0.00029 -0.00026 0.00070
Br6 0.00008 -0.00001 0.00003

O7 moved by -0.01500 0.00000 0.00001
O1 -0.00280 0.00020 -0.00032
O2 0.02896 -0.05425 -0.06155
O3 0.00519 -0.01763 -0.01460
O4 -0.01505 0.02325 -0.01374
O5 -0.00032 -0.00355 -0.00286
O6 0.00020 0.00075 -0.00078
O7 0.00714 0.01790 0.00942
O8 -0.00534 -0.00539 0.00461
O9 0.01507 -0.02303 0.01337
O10 -0.00840 0.01655 0.01430
O11 0.00033 -0.00045 -0.00004
O12 -0.02905 0.05427 0.06191
O13 0.00531 0.00522 -0.00469
O14 -0.00182 -0.01648 -0.00827
O15 0.00053 0.00354 0.00264
O16 -0.00022 -0.00065 0.00046
O17 -0.00011 -0.00026 0.00024
O18 0.00017 -0.00040 0.00013
O19 0.00011 0.00020 -0.00007
O20 0.00026 0.00042 0.00018
Ca1 -0.00009 -0.00002 0.00037
Ca2 0.00010 -0.00001 0.00008
Ca3 -0.00001 0.00006 -0.00019
Ca4 -0.00005 0.00006 0.00025
Ga1 -0.00048 -0.00029 -0.00014
Ga2 -0.00015 0.00018 -0.00004
Br1 -0.00017 -0.00007 0.00027
Br2 0.00034 0.00019 -0.00031
Br3 -0.00010 -0.00001 -0.00081
Br4 -0.00001 0.00002 -0.00042
Br5 0.00031 -0.00026 0.00057
Br6 0.00007 -0.00002 -0.00001

O7 moved by -0.00489 0.01418 0.00000
O1 -0.00090 -0.00017 -0.00027
O2 0.02903 -0.05440 -0.06166
O3 0.00534 -0.01783 -0.01370
O4 -0.01516 0.02339 -0.01385
O5 -0.00037 -0.00305 -0.00261
O6 0.00014 0.00052 -0.00124
O7 -0.02376 -0.79949 -0.42574
O8 -0.00547 -0.00549 0.00474
O9 0.01511 -0.02318 0.01340
O10 -0.00645 0.01760 0.01398
O11 0.00006 0.00009 -0.00036
O12 -0.02912 0.05453 0.06218
O13 0.00536 0.00537 -0.00472
O14 0.02533 0.79955 0.42744
O15 0.00053 0.00305 0.00242
O16 -0.00018 -0.00031 0.00020
O17 0.00012 -0.00049 0.00025
O18 0.00011 -0.00019 -0.00011
O19 -0.00012 -0.00003 -0.00005
O20 0.00030 0.00051 0.00038
Ca1 -0.00011 -0.00009 0.00044
Ca2 0.00014 -0.00003 0.00004
Ca3 0.00028 -0.00046 -0.00033
Ca4 -0.00008 0.00014 0.00019
Ga1 -0.00041 -0.00015 -0.00091
Ga2 -0.00023 0.00039 0.00086
Br1 -0.00016 -0.00010 -0.00031
Br2 0.00034 0.00022 -0.00032
Br3 -0.00011 -0.00009 -0.00080
Br4 0.00000 0.00006 -0.00037
Br5 0.00023 0.00009 0.00073
Br6 0.00013 0.00007 0.00008

O7 moved by 0.00489 -0.01418 0.00000
O1 0.00109 0.00060 -0.00034
O2 0.02883 -0.05414 -0.06150
O3 0.00749 -0.01834 -0.01329
O4 -0.01511 0.02319 -0.01364
O5 -0.00013 -0.00409 -0.00307
O6 0.00011 0.00096 -0.00032
O7 0.03326 0.84197 0.46092
O8 -0.00520 -0.00533 0.00443
O9 0.01500 -0.02300 0.01336
O10 -0.00673 0.01859 0.01384
O11 -0.00015 -0.00093 0.00027
O12 -0.02896 0.05408 0.06173
O13 0.00526 0.00515 -0.00461
O14 -0.03516 -0.84149 -0.46173
O15 0.00049 0.00407 0.00283
O16 -0.00013 -0.00098 0.00071
O17 -0.00033 -0.00004 0.00024
O18 0.00022 -0.00058 0.00035
O19 0.00033 0.00042 -0.00010
O20 0.00022 0.00034 -0.00001
Ca1 -0.00006 0.00005 0.00030
Ca2 0.00007 0.00002 0.00012
Ca3 -0.00027 0.00053 -0.00021
Ca4 -0.00003 -0.00001 0.00029
Ga1 -0.00054 -0.00046 0.00056
Ga2 -0.00007 0.00000 -0.00087
Br1 -0.00017 -0.00006 0.00080
Br2 0.00034 0.00017 -0.00029
Br3 -0.00010 0.00006 -0.00082
Br4 -0.00002 -0.00001 -0.00046
Br5 0.00037 -0.00063 0.00054
Br6 0.00002 -0.00010 -0.00006

O7 moved by -0.00011 -0.00132 0.01494
O1 0.00001 0.00025 0.00059
O2 0.02895 -0.05435 -0.06161
O3 0.00797 -0.01831 -0.01299
O4 -0.01517 0.02329 -0.01375
O5 -0.00028 -0.00340 -0.00275
O6 0.00014 0.00080 0.00033
O7 -0.01461 -0.39779 -0.22600
O8 -0.00545 -0.00547 0.00470
O9 0.01510 -0.02310 0.01342
O10 -0.00789 0.01787 0.01469
O11 -0.00004 -0.00024 -0.00035
O12 -0.02906 0.05449 0.06211
O13 0.00538 0.00530 -0.00473
O14 0.01424 0.39864 0.22303
O15 0.00050 0.00346 0.00256
O16 -0.00016 -0.00053 0.00012
O17 0.00004 -0.00042 0.00037
O18 0.00014 -0.00029 0.00008
O19 -0.00003 0.00009 0.00004
O20 0.00027 0.00045 0.00031
Ca1 -0.00010 -0.00005 0.00030
Ca2 0.00013 0.00000 -0.00006
Ca3 0.00004 -0.00026 -0.00071
Ca4 -0.00006 0.00008 0.00011
Ga1 -0.00043 -0.00039 -0.00075
Ga2 -0.00020 0.00034 0.00032
Br1 -0.00016 0.00005 0.00020
Br2 0.00034 0.00021 -0.00029
Br3 -0.00010 -0.00005 -0.00077
Br4 0.00000 0.00004 -0.00035
Br5 0.00028 -0.00068 0.00177
Br6 0.00012 0.00001 0.00005

O7 moved by 0.00011 0.00132 -0.01494
O1 0.00021 0.00019 -0.00122
O2 0.02891 -0.05420 -0.06155
O3 0.00486 -0.01781 -0.01397
O4 -0.01511 0.02330 -0.01375
O5 -0.00022 -0.00374 -0.00292
O6 0.00011 0.00070 -0.00200
O7 0.01401 0.39149 0.21130
O8 -0.00523 -0.00535 0.00447
O9 0.01501 -0.02308 0.01334
O10 -0.00531 0.01826 0.01312
O11 -0.00006 -0.00062 0.00028
O12 -0.02902 0.05413 0.06180
O13 0.00524 0.00522 -0.00460
O14 -0.01400 -0.39171 -0.20746
O15 0.00052 0.00365 0.00268
O16 -0.00015 -0.00077 0.00080
O17 -0.00024 -0.00013 0.00014
O18 0.00019 -0.00050 0.00016
O19 0.00023 0.00029 -0.00016
O20 0.00025 0.00040 0.00008
Ca1 -0.00007 0.00002 0.00043
Ca2 0.00008 -0.00001 0.00021
Ca3 -0.00002 0.00031 0.00022
Ca4 -0.00004 0.00004 0.00036
Ga1 -0.00051 -0.00020 0.00036
Ga2 -0.00010 0.00005 -0.00034
Br1 -0.00017 -0.00020 0.00031
Br2 0.00034 0.00018 -0.00032
Br3 -0.00010 0.00003 -0.00084
Br4 -0.00002 0.00002 -0.00048
Br5 0.00032 0.00015 -0.00045
Br6 0.00003 -0.00005 -0.00004

O8 moved by 0.01500 0.00000 -0.00001
O1 0.00013 0.00084 0.00052
O2 0.03001 -0.05437 -0.06068
O3 0.00641 -0.01809 -0.01351
O4 -0.01515 0.02331 -0.01375
O5 -0.00021 -0.00299 -0.00267
O6 0.00053 0.00051 -0.00058
O7 -0.00049 -0.00850 -0.00448
O8 -0.36042 -0.37998 0.35206
O9 0.01506 -0.02311 0.01339
O10 -0.00661 0.01811 0.01392
O11 -0.00019 -0.00070 -0.00017
O12 -0.02897 0.05389 0.06133
O13 0.35748 0.38059 -0.35213
O14 0.00033 0.00876 0.00479
O15 0.00049 0.00320 0.00221
O16 -0.00030 -0.00021 0.00013
O17 -0.00015 -0.00020 0.00021
O18 0.00031 -0.00055 0.00004
O19 0.00010 0.00023 -0.00003
O20 0.00035 0.00047 0.00030
Ca1 -0.00015 0.00020 0.00033
Ca2 0.00008 0.00026 0.00011
Ca3 0.00001 0.00006 -0.00036
Ca4 -0.00008 -0.00033 -0.00025
Ga1 -0.00047 -0.00038 -0.00024
Ga2 -0.00017 0.00018 0.00003
Br1 -0.00017 -0.00008 0.00029
Br2 0.00021 -0.00052 0.00040
Br3 0.00172 0.00014 -0.00108
Br4 -0.00013 -0.00043 -0.00093
Br5 0.00030 -0.00025 0.00068
Br6 0.00006 -0.00002 0.00013

O8 moved by -0.01500 0.00000 0.00001
O1 0.00008 -0.00042 -0.00115
O2 0.02788 -0.05420 -0.06244
O3 0.00640 -0.01804 -0.01347
O4 -0.01513 0.02327 -0.01374
O5 -0.00029 -0.00415 -0.00300
O6 -0.00032 0.00101 -0.00097
O7 -0.00050 -0.00821 -0.00423
O8 0.35394 0.39083 -0.36287
O9 0.01504 -0.02307 0.01337
O10 -0.00658 0.01805 0.01389
O11 0.00009 -0.00014 0.00008
O12 -0.02911 0.05469 0.06256
O13 -0.35101 -0.39166 0.36273
O14 0.00032 0.00856 0.00480
O15 0.00053 0.00392 0.00303
O16 0.00000 -0.00110 0.00079
O17 -0.00006 -0.00034 0.00029
O18 0.00002 -0.00024 0.00022
O19 0.00012 0.00016 -0.00009
O20 0.00017 0.00037 0.00010
Ca1 -0.00002 -0.00022 0.00040
Ca2 0.00013 -0.00028 0.00004
Ca3 0.00000 0.00001 -0.00016
Ca4 -0.00002 0.00044 0.00074
Ga1 -0.00047 -0.00022 -0.00014
Ga2 -0.00013 0.00021 -0.00008
Br1 -0.00016 -0.00007 0.00023
Br2 0.00047 0.00087 -0.00097
Br3 -0.00198 -0.00017 -0.00058
Br4 0.00011 0.00049 0.00011
Br5 0.00031 -0.00027 0.00060
Br6 0.00009 -0.00001 -0.00011

O8 moved by -0.00489 0.01418 0.00000
O1 0.00018 0.00177 0.00073
O2 0.02841 -0.05336 -0.06174
O3 0.00641 -0.01808 -0.01350
O4 -0.01515 0.02330 -0.01374
O5 -0.00022 -0.00324 -0.00271
O6 -0.00061 0.00099 -0.00036
O7 -0.00051 -0.00839 -0.00438
O8 -0.24806 -0.28535 0.25185
O9 0.01506 -0.02310 0.01338
O10 -0.00660 0.01809 0.01390
O11 0.00010 0.00009 0.00127
O12 -0.02879 0.05404 0.06174
O13 0.25016 0.27955 -0.25384
O14 0.00037 0.00871 0.00477
O15 0.00047 0.00347 0.00228
O16 0.00010 -0.00086 0.00034
O17 -0.00016 -0.00018 0.00026
O18 0.00018 -0.00045 0.00008
O19 0.00009 0.00023 -0.00007
O20 0.00026 0.00036 0.00042
Ca1 -0.00012 0.00017 0.00040
Ca2 0.00008 -0.00010 0.00010
Ca3 0.00001 0.00007 -0.00032
Ca4 0.00012 -0.00009 -0.00010
Ga1 -0.00052 -0.00037 -0.00031
Ga2 -0.00013 0.00017 -0.00001
Br1 -0.00017 -0.00008 0.00028
Br2 0.00046 0.00155 -0.00166
Br3 -0.00189 0.00007 -0.00037
Br4 0.00003 0.00134 0.00059
Br5 0.00031 -0.00026 0.00067
Br6 0.00008 -0.00004 0.00002

O8 moved by 0.00489 -0.01418 0.00000
O1 0.00005 -0.00129 -0.00130
O2 0.02950 -0.05524 -0.06136
O3 0.00641 -0.01806 -0.01348
O4 -0.01513 0.02328 -0.01375
O5 -0.00028 -0.00389 -0.00295
O6 0.00080 0.00053 -0.00118
O7 -0.00048 -0.00831 -0.00434
O8 0.24686 0.27046 -0.24860
O9 0.01505 -0.02308 0.01338
O10 -0.00659 0.01807 0.01390
O11 -0.00019 -0.00090 -0.00130
O12 -0.02929 0.05457 0.06215
O13 -0.24900 -0.26498 0.25037
O14 0.00029 0.00860 0.00482
O15 0.00056 0.00363 0.00296
O16 -0.00040 -0.00043 0.00056
O17 -0.00005 -0.00036 0.00023
O18 0.00015 -0.00034 0.00017
O19 0.00012 0.00016 -0.00006
O20 0.00027 0.00050 -0.00004
Ca1 -0.00006 -0.00020 0.00033
Ca2 0.00013 0.00010 0.00005
Ca3 0.00000 -0.00001 -0.00019
Ca4 -0.00023 0.00020 0.00057
Ga1 -0.00043 -0.00023 -0.00005
Ga2 -0.00017 0.00023 -0.00003
Br1 -0.00016 -0.00008 0.00024
Br2 0.00022 -0.00114 0.00102
Br3 0.00168 -0.00008 -0.00125
Br4 -0.00006 -0.00136 -0.00147
Br5 0.00030 -0.00026 0.00060
Br6 0.00007 0.00000 0.00000

O8 moved by -0.00011 -0.00132 0.01494
O1 -0.00032 0.00170 0.00135
O2 0.02898 -0.05513 -0.06201
O3 0.00641 -0.01806 -0.01348
O4 -0.01513 0.02328 -0.01375
O5 -0.00016 -0.00422 -0.00281
O6 0.00039 0.00091 -0.00098
O7 -0.00051 -0.00818 -0.00422
O8 0.40019 0.43517 -0.40425
O9 0.01505 -0.02308 0.01338
O10 -0.00659 0.01807 0.01389
O11 0.00021 -0.00067 0.00051
O12 -0.02936 0.05471 0.06258
O13 -0.40090 -0.43682 0.39760
O14 0.00026 0.00853 0.00473
O15 0.00047 0.00399 0.00301
O16 -0.00018 -0.00079 0.00072
O17 -0.00006 -0.00036 0.00034
O18 0.00004 -0.00027 0.00039
O19 0.00012 0.00019 0.00005
O20 0.00023 0.00045 0.00012
Ca1 0.00000 -0.00035 0.00032
Ca2 0.00013 -0.00011 0.00000
Ca3 0.00000 -0.00001 -0.00029
Ca4 -0.00007 0.00050 -0.00009
Ga1 -0.00044 -0.00021 -0.00025
Ga2 -0.00016 0.00023 -0.00024
Br1 -0.00016 -0.00007 0.00032
Br2 0.00028 -0.00107 0.00057
Br3 0.00075 -0.00011 0.00073
Br4 0.00008 0.00215 0.00112
Br5 0.00030 -0.00027 0.00066
Br6 0.00010 0.00000 -0.00003

O8 moved by 0.00011 0.00132 -0.01494
O1 0.00051 -0.00112 -0.00182
O2 0.02889 -0.05342 -0.06115
O3 0.00641 -0.01808 -0.01350
O4 -0.01515 0.02330 -0.01375
O5 -0.00034 -0.00290 -0.00286
O6 -0.00014 0.00058 -0.00059
O7 -0.00048 -0.00852 -0.00449
O8 -0.38476 -0.41908 0.40422
O9 0.01506 -0.02310 0.01338
O10 -0.00660 0.01809 0.01392
O11 -0.00030 -0.00024 -0.00057
O12 -0.02873 0.05390 0.06133
O13 0.38546 0.42040 -0.39782
O14 0.00039 0.00879 0.00485
O15 0.00055 0.00312 0.00223
O16 -0.00013 -0.00051 0.00020
O17 -0.00015 -0.00017 0.00016
O18 0.00030 -0.00052 -0.00014
O19 0.00009 0.00021 -0.00018
O20 0.00030 0.00040 0.00028
Ca1 -0.00018 0.00032 0.00041
Ca2 0.00008 0.00010 0.00015
Ca3 0.00001 0.00008 -0.00023
Ca4 -0.00004 -0.00039 0.00054
Ga1 -0.00051 -0.00040 -0.00012
Ga2 -0.00014 0.00016 0.00020
Br1 -0.00017 -0.00009 0.00021
Br2 0.00040 0.00148 -0.00118
Br3 -0.00099 0.00011 -0.00235
Br4 -0.00009 -0.00212 -0.00199
Br5 0.00030 -0.00025 0.00061
Br6 0.00005 -0.00004 0.00005

O9 moved by 0.01500 0.00000 -0.00001
O1 0.00011 -0.00042 -0.00047
O2 0.02886 -0.05421 -0.06163
O3 0.00643 -0.01822 -0.01350
O4 0.25187 -0.39992 0.23818
O5 0.00396 -0.00363 -0.00240
O6 0.00012 0.00070 -0.00076
O7 -0.00051 -0.00830 -0.00431
O8 -0.00533 -0.00540 0.00458
O9 -0.25848 0.40022 -0.23882
O10 -0.00665 0.01831 0.01400
O11 -0.00012 -0.00008 0.00024
O12 -0.02900 0.05429 0.06202
O13 0.00530 0.00525 -0.00465
O14 0.00037 0.00856 0.00471
O15 0.00211 0.00342 0.00272
O16 -0.00016 -0.00061 0.00041
O17 -0.00005 -0.00031 0.00018
O18 0.00010 -0.00037 0.00008
O19 0.00013 0.00024 -0.00004
O20 0.00026 0.00039 0.00014
Ca1 -0.00011 -0.00002 0.00035
Ca2 0.00010 -0.00001 0.00009
Ca3 0.00014 0.00018 -0.00045
Ca4 -0.00004 0.00007 0.00024
Ga1 -0.00047 -0.00036 -0.00003
Ga2 0.00009 0.00033 0.00005
Br1 0.00038 0.00002 -0.00024
Br2 0.00033 0.00019 -0.00029
Br3 -0.00010 0.00000 -0.00081
Br4 -0.00001 0.00002 -0.00043
Br5 0.00018 -0.00024 0.00079
Br6 0.00013 -0.00002 0.00005

O9 moved by -0.01500 0.00000 0.00001
O1 0.00011 0.00086 -0.00015
O2 0.02900 -0.05435 -0.06152
O3 0.00639 -0.01791 -0.01348
O4 -0.28450 0.42904 -0.25530
O5 -0.00442 -0.00344 -0.00338
O6 0.00013 0.00080 -0.00081
O7 -0.00048 -0.00841 -0.00441
O8 -0.00535 -0.00542 0.00459
O9 0.29102 -0.42900 0.25536
O10 -0.00655 0.01784 0.01381
O11 0.00002 -0.00076 -0.00031
O12 -0.02909 0.05432 0.06189
O13 0.00532 0.00527 -0.00468
O14 0.00028 0.00875 0.00487
O15 -0.00111 0.00372 0.00249
O16 -0.00015 -0.00069 0.00051
O17 -0.00016 -0.00023 0.00032
O18 0.00023 -0.00041 0.00016
O19 0.00008 0.00015 -0.00009
O20 0.00027 0.00046 0.00024
Ca1 -0.00007 -0.00002 0.00038
Ca2 0.00011 0.00000 0.00006
Ca3 -0.00013 -0.00012 -0.00006
Ca4 -0.00007 0.00005 0.00023
Ga1 -0.00048 -0.00024 -0.00033
Ga2 -0.00040 0.00007 -0.00008
Br1 -0.00073 -0.00017 0.00078
Br2 0.00034 0.00020 -0.00031
Br3 -0.00010 -0.00002 -0.00080
Br4 0.00000 0.00003 -0.00041
Br5 0.00042 -0.00029 0.00047
Br6 0.00002 -0.00002 -0.00003

O9 moved by -0.00489 0.01418 0.00000
O1 0.00033 0.00143 -0.00009
O2 0.02893 -0.05422 -0.06176
O3 0.00657 -0.01749 -0.01384
O4 -0.47434 0.73720 -0.43195
O5 -0.00141 -0.00293 -0.00347
O6 0.00012 0.00081 -0.00085
O7 -0.00055 -0.00848 -0.00439
O8 -0.00535 -0.00543 0.00459
O9 0.47591 -0.74042 0.43075
O10 -0.00660 0.01779 0.01385
O11 -0.00046 -0.00043 0.00049
O12 -0.02904 0.05431 0.06190
O13 0.00532 0.00527 -0.00467
O14 0.00033 0.00896 0.00480
O15 0.00060 0.00355 0.00244
O16 -0.00015 -0.00071 0.00052
O17 -0.00013 -0.00030 0.00034
O18 0.00021 -0.00034 0.00002
O19 0.00000 0.00005 -0.00008
O20 0.00036 0.00060 0.00052
Ca1 -0.00005 -0.00007 0.00040
Ca2 0.00013 0.00002 0.00007
Ca3 -0.00022 -0.00042 0.00005
Ca4 -0.00010 0.00008 0.00022
Ga1 -0.00044 0.00011 -0.00067
Ga2 -0.00053 0.00023 0.00020
Br1 -0.00040 -0.00005 -0.00023
Br2 0.00035 0.00021 -0.00033
Br3 -0.00011 -0.00004 -0.00080
Br4 0.00000 0.00003 -0.00040
Br5 0.00066 0.00072 0.00243
Br6 -0.00002 0.00003 -0.00007

O9 moved by 0.00489 -0.01418 0.00000
O1 -0.00012 -0.00103 -0.00048
O2 0.02893 -0.05433 -0.06141
O3 0.00625 -0.01864 -0.01314
O4 0.48732 -0.74657 0.45158
O5 0.00087 -0.00421 -0.00221
O6 0.00013 0.00069 -0.00073
O7 -0.00044 -0.00822 -0.00432
O8 -0.00532 -0.00539 0.00458
O9 -0.48903 0.75022 -0.45103
O10 -0.00659 0.01836 0.01395
O11 0.00039 -0.00041 -0.00065
O12 -0.02905 0.05430 0.06202
O13 0.00530 0.00525 -0.00466
O14 0.00032 0.00837 0.00478
O15 0.00042 0.00356 0.00282
O16 -0.00016 -0.00058 0.00039
O17 -0.00008 -0.00023 0.00016
O18 0.00012 -0.00044 0.00022
O19 0.00022 0.00035 -0.00006
O20 0.00016 0.00025 -0.00014
Ca1 -0.00013 0.00004 0.00033
Ca2 0.00008 -0.00004 0.00008
Ca3 0.00024 0.00050 -0.00055
Ca4 -0.00001 0.00004 0.00026
Ga1 -0.00051 -0.00072 0.00033
Ga2 0.00023 0.00016 -0.00023
Br1 0.00006 -0.00010 0.00070
Br2 0.00033 0.00018 -0.00028
Br3 -0.00009 0.00002 -0.00082
Br4 -0.00002 0.00003 -0.00044
Br5 -0.00005 -0.00124 -0.00118
Br6 0.00017 -0.00007 0.00009

O9 moved by -0.00011 -0.00132 0.01494
O1 0.00023 0.00045 -0.00015
O2 0.02914 -0.05480 -0.06066
O3 0.00636 -0.01844 -0.01337
O4 0.27238 -0.41997 0.24408
O5 -0.00027 -0.00379 -0.00226
O6 0.00012 0.00071 -0.00078
O7 -0.00048 -0.00833 -0.00431
O8 -0.00533 -0.00540 0.00459
O9 -0.27235 0.41893 -0.25013
O10 -0.00660 0.01811 0.01397
O11 -0.00046 0.00089 0.00106
O12 -0.02908 0.05441 0.06172
O13 0.00531 0.00527 -0.00467
O14 0.00031 0.00857 0.00482
O15 0.00035 0.00333 0.00290
O16 -0.00016 -0.00063 0.00042
O17 -0.00007 -0.00031 0.00020
O18 0.00015 -0.00039 0.00019
O19 0.00013 0.00022 -0.00006
O20 0.00028 0.00044 0.00030
Ca1 -0.00009 -0.00002 0.00029
Ca2 0.00010 -0.00002 0.00003
Ca3 0.00012 0.00012 -0.00036
Ca4 -0.00006 0.00008 0.00019
Ga1 -0.00038 -0.00020 -0.00006
Ga2 0.00001 0.00014 -0.00004
Br1 -0.00062 -0.00017 0.00126
Br2 0.00034 0.00019 -0.00028
Br3 -0.00010 -0.00001 -0.00080
Br4 -0.00001 0.00003 -0.00041
Br5 0.00057 0.00069 0.00229
Br6 0.00012 -0.00003 0.00005

O9 moved by 0.00011 0.00132 -0.01494
O1 -0.00001 0.00001 -0.00049
O2 0.02871 -0.05373 -0.06255
O3 0.00645 -0.01769 -0.01361
O4 -0.28954 0.44772 -0.27373
O5 -0.00023 -0.00333 -0.00338
O6 0.00013 0.00078 -0.00080
O7 -0.00051 -0.00838 -0.00440
O8 -0.00535 -0.00542 0.00459
O9 0.28930 -0.44624 0.27913
O10 -0.00660 0.01804 0.01384
O11 0.00037 -0.00182 -0.00118
O12 -0.02900 0.05419 0.06219
O13 0.00531 0.00525 -0.00466
O14 0.00035 0.00874 0.00477
O15 0.00071 0.00378 0.00231
O16 -0.00015 -0.00067 0.00049
O17 -0.00013 -0.00024 0.00029
O18 0.00018 -0.00039 0.00006
O19 0.00008 0.00016 -0.00007
O20 0.00025 0.00042 0.00011
Ca1 -0.00008 -0.00002 0.00044
Ca2 0.00011 0.00001 0.00011
Ca3 -0.00011 -0.00008 -0.00014
Ca4 -0.00005 0.00004 0.00028
Ga1 -0.00056 -0.00037 -0.00033
Ga2 -0.00031 0.00026 0.00003
Br1 0.00028 0.00001 -0.00075
Br2 0.00034 0.00020 -0.00032
Br3 -0.00010 -0.00002 -0.00082
Br4 0.00000 0.00002 -0.00042
Br5 0.00005 -0.00118 -0.00093
Br6 0.00003 0.00000 -0.00004

O10 moved by 0.01500 0.00000 -0.00001
O1 0.00015 0.00005 -0.00034
O2 0.02893 -0.05428 -0.06158
O3 0.10272 -0.26418 -0.19545
O4 -0.01510 0.02328 -0.01369
O5 -0.00019 -0.00343 -0.00271
O6 0.00012 0.00074 -0.00079
O7 0.00130 -0.00757 -0.00561
O8 -0.00535 -0.00542 0.00459
O9 0.01500 -0.02311 0.01338
O10 -0.10757 0.26453 0.19811
O11 -0.00013 -0.00037 0.00000
O12 -0.02904 0.05431 0.06196
O13 0.00533 0.00527 -0.00468
O14 0.00117 0.00891 0.00521
O15 0.00050 0.00362 0.00265
O16 -0.00016 -0.00065 0.00045
O17 -0.00003 -0.00038 0.00030
O18 0.00013 -0.00051 0.00004
O19 0.00006 0.00016 -0.00003
O20 0.00017 0.00067 0.00016
Ca1 0.00003 -0.00001 0.00065
Ca2 0.00010 0.00009 0.00019
Ca3 0.00021 -0.00124 -0.00093
Ca4 -0.00006 -0.00003 0.00034
Ga1 -0.00038 -0.00040 -0.00059
Ga2 -0.00015 0.00040 0.00007
Br1 0.00000 -0.00037 0.00009
Br2 0.00037 0.00020 -0.00043
Br3 -0.00010 0.00000 -0.00086
Br4 -0.00001 0.00001 -0.00047
Br5 0.00200 -0.00026 0.00062
Br6 -0.00008 0.00002 -0.00064

O10 moved by -0.01500 0.00000 0.00001
O1 0.00006 0.00038 -0.00027
O2 0.02893 -0.05427 -0.06158
O3 -0.08170 0.22711 0.16778
O4 -0.01518 0.02329 -0.01380
O5 -0.00030 -0.00371 -0.00296
O6 0.00013 0.00075 -0.00078
O7 -0.00222 -0.00909 -0.00318
O8 -0.00532 -0.00540 0.00458
O9 0.01510 -0.02307 0.01338
O10 0.08614 -0.22745 -0.16959
O11 0.00004 -0.00047 -0.00008
O12 -0.02904 0.05430 0.06195
O13 0.00529 0.00525 -0.00465
O14 -0.00050 0.00843 0.00437
O15 0.00052 0.00350 0.00260
O16 -0.00015 -0.00065 0.00046
O17 -0.00018 -0.00015 0.00019
O18 0.00019 -0.00028 0.00020
O19 0.00015 0.00022 -0.00010
O20 0.00035 0.00018 0.00021
Ca1 -0.00020 -0.00002 0.00009
Ca2 0.00010 -0.00011 -0.00004
Ca3 -0.00019 0.00132 0.00046
Ca4 -0.00005 0.00015 0.00014
Ga1 -0.00058 -0.00020 0.00025
Ga2 -0.00014 -0.00001 -0.00010
Br1 -0.00033 0.00021 0.00042
Br2 0.00031 0.00019 -0.00018
Br3 -0.00010 -0.00002 -0.00076
Br4 -0.00001 0.00004 -0.00037
Br5 -0.00142 -0.00030 0.00069
Br6 0.00023 -0.00005 0.00064

O10 moved by -0.00489 0.01418 0.00000
O1 0.00002 0.00108 -0.00084
O2 0.02893 -0.05426 -0.06158
O3 -0.26932 0.72480 0.54073
O4 -0.01530 0.02355 -0.01396
O5 -0.00004 -0.00276 -0.00216
O6 0.00012 0.00076 -0.00076
O7 0.00034 -0.00862 -0.00413
O8 -0.00530 -0.00538 0.00458
O9 0.01529 -0.02330 0.01340
O10 0.26695 -0.72956 -0.54080
O11 -0.00004 -0.00035 -0.00057
O12 -0.02904 0.05430 0.06195
O13 0.00527 0.00523 -0.00466
O14 -0.00032 0.00883 0.00479
O15 0.00045 0.00322 0.00238
O16 -0.00016 -0.00065 0.00046
O17 -0.00026 -0.00004 0.00012
O18 0.00027 -0.00004 0.00026
O19 0.00034 0.00036 -0.00045
O20 0.00041 -0.00004 0.00017
Ca1 -0.00037 -0.00001 -0.00017
Ca2 0.00011 -0.00026 -0.00007
Ca3 0.00071 0.00196 -0.00003
Ca4 -0.00007 0.00028 0.00014
Ga1 -0.00018 0.00001 0.00112
Ga2 -0.00026 -0.00037 -0.00009
Br1 -0.00056 0.00040 0.00063
Br2 0.00027 0.00019 -0.00006
Br3 -0.00010 -0.00005 -0.00074
Br4 -0.00001 0.00007 -0.00035
Br5 0.00101 0.00090 -0.00103
Br6 0.00074 -0.00017 0.00171

O10 moved by 0.00489 -0.01418 0.00000
O1 0.00019 -0.00063 0.00021
O2 0.02893 -0.05429 -0.06158
O3 0.26305 -0.71007 -0.51452
O4 -0.01498 0.02303 -0.01354
O5 -0.00046 -0.00439 -0.00352
O6 0.00012 0.00074 -0.00081
O7 -0.00132 -0.00811 -0.00458
O8 -0.00537 -0.00544 0.00460
O9 0.01481 -0.02289 0.01336
O10 -0.26115 0.71484 0.51576
O11 -0.00005 -0.00046 0.00044
O12 -0.02905 0.05431 0.06196
O13 0.00535 0.00529 -0.00467
O14 0.00097 0.00851 0.00481
O15 0.00058 0.00388 0.00286
O16 -0.00015 -0.00065 0.00045
O17 0.00004 -0.00049 0.00036
O18 0.00005 -0.00072 0.00001
O19 -0.00012 0.00003 0.00030
O20 0.00010 0.00086 0.00020
Ca1 0.00021 -0.00002 0.00093
Ca2 0.00010 0.00025 0.00024
Ca3 -0.00058 -0.00189 -0.00067
Ca4 -0.00004 -0.00016 0.00035
Ga1 -0.00078 -0.00062 -0.00142
Ga2 -0.00004 0.00075 0.00006
Br1 0.00023 -0.00054 -0.00013
Br2 0.00041 0.00020 -0.00057
Br3 -0.00010 0.00002 -0.00089
Br4 -0.00001 -0.00002 -0.00049
Br5 -0.00042 -0.00141 0.00219
Br6 -0.00058 0.00013 -0.00172

O10 moved by -0.00011 -0.00132 0.01494
O1 0.00017 -0.00082 0.00128
O2 0.02893 -0.05428 -0.06159
O3 -0.15933 0.42661 0.30832
O4 -0.01521 0.02345 -0.01382
O5 -0.00009 -0.00295 -0.00243
O6 0.00012 0.00076 -0.00080
O7 -0.00099 -0.00839 -0.00355
O8 -0.00533 -0.00541 0.00458
O9 0.01513 -0.02309 0.01344
O10 0.15894 -0.42704 -0.31388
O11 -0.00004 -0.00084 0.00062
O12 -0.02904 0.05430 0.06195
O13 0.00529 0.00525 -0.00470
O14 0.00012 0.00819 0.00478
O15 0.00046 0.00337 0.00253
O16 -0.00015 -0.00066 0.00046
O17 -0.00023 -0.00011 0.00016
O18 0.00021 -0.00026 0.00020
O19 0.00025 0.00038 -0.00033
O20 0.00035 0.00011 0.00003
Ca1 -0.00020 0.00001 0.00023
Ca2 0.00008 -0.00011 0.00010
Ca3 0.00009 0.00232 0.00047
Ca4 -0.00005 0.00013 0.00033
Ga1 -0.00030 -0.00031 0.00075
Ga2 -0.00017 -0.00017 -0.00026
Br1 -0.00047 0.00038 0.00061
Br2 0.00031 0.00019 -0.00024
Br3 -0.00010 -0.00002 -0.00082
Br4 -0.00001 0.00005 -0.00043
Br5 0.00076 -0.00063 0.00117
Br6 0.00043 -0.00034 0.00083

O10 moved by 0.00011 0.00132 -0.01494
O1 0.00004 0.00133 -0.00201
O2 0.02892 -0.05428 -0.06157
O3 0.16511 -0.44203 -0.33490
O4 -0.01506 0.02313 -0.01368
O5 -0.00041 -0.00421 -0.00325
O6 0.00012 0.00073 -0.00078
O7 -0.00001 -0.00829 -0.00516
O8 -0.00535 -0.00541 0.00460
O9 0.01497 -0.02309 0.01332
O10 -0.16504 0.44243 0.34147
O11 -0.00005 0.00000 -0.00072
O12 -0.02904 0.05431 0.06196
O13 0.00533 0.00527 -0.00463
O14 0.00054 0.00910 0.00479
O15 0.00056 0.00376 0.00272
O16 -0.00015 -0.00064 0.00046
O17 0.00003 -0.00044 0.00035
O18 0.00012 -0.00054 0.00006
O19 -0.00005 0.00001 0.00022
O20 0.00018 0.00076 0.00037
Ca1 0.00004 -0.00005 0.00051
Ca2 0.00012 0.00011 0.00004
Ca3 -0.00015 -0.00222 -0.00095
Ca4 -0.00005 -0.00002 0.00013
Ga1 -0.00065 -0.00029 -0.00118
Ga2 -0.00012 0.00058 0.00019
Br1 0.00015 -0.00054 -0.00008
Br2 0.00037 0.00020 -0.00038
Br3 -0.00010 0.00001 -0.00079
Br4 -0.00001 0.00000 -0.00040
Br5 -0.00012 0.00011 0.00017
Br6 -0.00031 0.00029 -0.00088

O11 moved by 0.01500 0.00000 -0.00001
O1 0.00167 -0.01504 0.01040
O2 0.02890 -0.05435 -0.06153
O3 0.00643 -0.01805 -0.01344
O4 -0.01505 0.02331 -0.01343
O5 -0.00012 -0.00334 -0.00274
O6 0.00438 0.00069 -0.00079
O7 -0.00087 -0.00837 -0.00435
O8 -0.00548 -0.00531 0.00485
O9 0.01499 -0.02357 0.01292
O10 -0.00668 0.01805 0.01391
O11 -0.00604 0.01498 -0.01111
O12 -0.02897 0.05418 0.06197
O13 0.00534 0.00519 -0.00476
O14 0.00056 0.00863 0.00481
O15 0.00084 0.00392 0.00273
O16 -0.00016 -0.00064 0.00046
O17 -0.00010 -0.00027 0.00025
O18 0.00016 -0.00039 0.00013
O19 0.00010 0.00019 -0.00006
O20 0.00026 0.00042 0.00020
Ca1 -0.00009 -0.00002 0.00035
Ca2 0.00011 -0.00001 0.00007
Ca3 0.00001 0.00003 -0.00027
Ca4 -0.00005 0.00006 0.00023
Ga1 -0.00047 -0.00030 -0.00019
Ga2 -0.00015 0.00020 -0.00002
Br1 -0.00017 -0.00007 0.00026
Br2 0.00036 0.00020 -0.00031
Br3 -0.00011 -0.00001 -0.00080
Br4 -0.00001 0.00002 -0.00041
Br5 0.00030 -0.00026 0.00064
Br6 0.00008 -0.00002 0.00001

O11 moved by -0.01500 0.00000 0.00001
O1 -0.00242 0.02696 -0.01912
O2 0.02896 -0.05420 -0.06162
O3 0.00639 -0.01808 -0.01354
O4 -0.01524 0.02328 -0.01405
O5 -0.00037 -0.00379 -0.00293
O6 -0.00412 0.00068 -0.00093
O7 -0.00012 -0.00833 -0.00436
O8 -0.00520 -0.00551 0.00432
O9 0.01513 -0.02263 0.01383
O10 -0.00651 0.01810 0.01390
O11 0.00697 -0.02719 0.01925
O12 -0.02911 0.05443 0.06193
O13 0.00529 0.00534 -0.00457
O14 0.00009 0.00867 0.00477
O15 0.00020 0.00321 0.00252
O16 -0.00015 -0.00067 0.00047
O17 -0.00010 -0.00027 0.00024
O18 0.00016 -0.00040 0.00012
O19 0.00011 0.00020 -0.00007
O20 0.00026 0.00043 0.00018
Ca1 -0.00008 -0.00002 0.00038
Ca2 0.00010 0.00000 0.00008
Ca3 0.00000 0.00004 -0.00023
Ca4 -0.00005 0.00006 0.00024
Ga1 -0.00047 -0.00030 -0.00017
Ga2 -0.00015 0.00020 -0.00002
Br1 -0.00016 -0.00008 0.00026
Br2 0.00031 0.00019 -0.00030
Br3 -0.00010 -0.00002 -0.00081
Br4 0.00000 0.00003 -0.00042
Br5 0.00030 -0.00026 0.00063
Br6 0.00007 -0.00002 0.00000

O11 moved by -0.00489 0.01418 0.00000
O1 -0.02373 0.70514 -0.48905
O2 0.02885 -0.05389 -0.06162
O3 0.00644 -0.01795 -0.01340
O4 -0.01555 0.02469 -0.01297
O5 -0.00024 -0.00356 -0.00276
O6 -0.00111 0.00075 -0.00062
O7 -0.00034 -0.00782 -0.00413
O8 -0.00554 -0.00504 0.00431
O9 0.01539 -0.02281 0.01486
O10 -0.00652 0.01816 0.01350
O11 0.02479 -0.71115 0.48747
O12 -0.02918 0.05569 0.06115
O13 0.00580 0.00615 -0.00410
O14 0.00015 0.00839 0.00433
O15 0.00076 0.00366 0.00256
O16 -0.00017 -0.00022 -0.00007
O17 -0.00012 -0.00026 0.00025
O18 0.00018 -0.00047 0.00016
O19 0.00011 0.00021 -0.00010
O20 0.00029 0.00050 0.00013
Ca1 -0.00008 -0.00007 0.00055
Ca2 0.00010 0.00012 0.00004
Ca3 -0.00012 0.00013 -0.00005
Ca4 -0.00006 -0.00002 0.00037
Ga1 -0.00048 -0.00035 -0.00007
Ga2 -0.00014 0.00020 -0.00017
Br1 -0.00015 -0.00010 0.00032
Br2 0.00035 0.00030 -0.00012
Br3 -0.00010 -0.00007 -0.00090
Br4 -0.00001 -0.00001 -0.00039
Br5 0.00032 -0.00022 0.00057
Br6 0.00002 -0.00004 -0.00005

O11 moved by 0.00489 -0.01418 0.00000
O1 0.01867 -0.75130 0.53589
O2 0.02900 -0.05462 -0.06154
O3 0.00638 -0.01819 -0.01358
O4 -0.01471 0.02190 -0.01451
O5 -0.00026 -0.00357 -0.00290
O6 0.00145 0.00076 -0.00098
O7 -0.00066 -0.00888 -0.00458
O8 -0.00510 -0.00578 0.00483
O9 0.01470 -0.02332 0.01196
O10 -0.00668 0.01801 0.01429
O11 -0.01963 0.75680 -0.53500
O12 -0.02891 0.05296 0.06272
O13 0.00477 0.00432 -0.00521
O14 0.00050 0.00892 0.00525
O15 0.00027 0.00344 0.00268
O16 -0.00017 -0.00112 0.00102
O17 -0.00008 -0.00027 0.00025
O18 0.00015 -0.00031 0.00009
O19 0.00010 0.00018 -0.00003
O20 0.00024 0.00035 0.00026
Ca1 -0.00009 0.00003 0.00018
Ca2 0.00011 -0.00014 0.00010
Ca3 0.00013 -0.00006 -0.00046
Ca4 -0.00005 0.00014 0.00010
Ga1 -0.00047 -0.00025 -0.00029
Ga2 -0.00016 0.00019 0.00013
Br1 -0.00018 -0.00005 0.00021
Br2 0.00032 0.00009 -0.00049
Br3 -0.00010 0.00005 -0.00071
Br4 -0.00001 0.00006 -0.00044
Br5 0.00029 -0.00030 0.00070
Br6 0.00013 0.00000 0.00007

O11 moved by -0.00011 -0.00132 0.01494
O1 0.01773 -0.62239 0.43109
O2 0.02896 -0.05436 -0.06166
O3 0.00635 -0.01800 -0.01374
O4 -0.01554 0.02364 -0.01332
O5 -0.00020 -0.00342 -0.00278
O6 0.00000 0.00104 0.00008
O7 -0.00051 -0.00873 -0.00473
O8 -0.00545 -0.00417 0.00524
O9 0.01532 -0.02242 0.01446
O10 -0.00656 0.01754 0.01456
O11 -0.01794 0.62066 -0.43537
O12 -0.02898 0.05339 0.06265
O13 0.00552 0.00539 -0.00465
O14 0.00039 0.00893 0.00527
O15 0.00068 0.00365 0.00269
O16 -0.00014 -0.00041 0.00054
O17 -0.00008 -0.00028 0.00021
O18 0.00015 -0.00033 0.00006
O19 0.00009 0.00017 -0.00008
O20 0.00025 0.00038 0.00021
Ca1 -0.00009 0.00002 0.00023
Ca2 0.00011 -0.00007 0.00015
Ca3 0.00011 -0.00006 -0.00038
Ca4 -0.00005 0.00010 0.00019
Ga1 -0.00047 -0.00025 -0.00023
Ga2 -0.00016 0.00020 0.00018
Br1 -0.00018 -0.00006 0.00015
Br2 0.00032 0.00013 -0.00050
Br3 -0.00010 0.00004 -0.00079
Br4 -0.00001 0.00004 -0.00048
Br5 0.00029 -0.00029 0.00067
Br6 0.00011 0.00000 0.00004

O11 moved by 0.00011 0.00132 -0.01494
O1 -0.01617 0.58196 -0.41982
O2 0.02890 -0.05420 -0.06150
O3 0.00646 -0.01813 -0.01323
O4 -0.01478 0.02302 -0.01408
O5 -0.00030 -0.00372 -0.00289
O6 0.00025 0.00045 -0.00163
O7 -0.00048 -0.00796 -0.00399
O8 -0.00524 -0.00671 0.00390
O9 0.01483 -0.02380 0.01233
O10 -0.00663 0.01860 0.01325
O11 0.01650 -0.58063 0.42337
O12 -0.02911 0.05525 0.06125
O13 0.00511 0.00513 -0.00469
O14 0.00027 0.00837 0.00432
O15 0.00035 0.00347 0.00255
O16 -0.00017 -0.00087 0.00034
O17 -0.00013 -0.00026 0.00029
O18 0.00018 -0.00046 0.00020
O19 0.00012 0.00022 -0.00005
O20 0.00028 0.00047 0.00018
Ca1 -0.00008 -0.00005 0.00050
Ca2 0.00010 0.00007 0.00000
Ca3 -0.00010 0.00013 -0.00013
Ca4 -0.00006 0.00001 0.00029
Ga1 -0.00048 -0.00035 -0.00013
Ga2 -0.00014 0.00019 -0.00022
Br1 -0.00015 -0.00009 0.00037
Br2 0.00036 0.00026 -0.00010
Br3 -0.00010 -0.00006 -0.00083
Br4 -0.00001 0.00000 -0.00036
Br5 0.00031 -0.00023 0.00061
Br6 0.00004 -0.00004 -0.00002

O12 moved by 0.01500 0.00000 -0.00001
O1 0.00002 0.00012 -0.00025
O2 0.16227 -0.29417 -0.32566
O3 0.00641 -0.01807 -0.01349
O4 -0.01516 0.02333 -0.01383
O5 -0.00003 -0.00325 -0.00276
O6 0.00013 0.00091 -0.00086
O7 -0.00049 -0.00844 -0.00438
O8 -0.00525 -0.00510 0.00428
O9 0.01510 -0.02307 0.01335
O10 -0.00660 0.01808 0.01390
O11 0.00002 -0.00054 0.00001
O12 -0.16495 0.29314 0.32517
O13 0.00633 0.00593 -0.00404
O14 0.00031 0.00874 0.00480
O15 0.00038 0.00314 0.00275
O16 -0.00007 -0.00056 0.00056
O17 -0.00010 -0.00032 0.00034
O18 0.00022 -0.00043 0.00018
O19 0.00009 0.00016 -0.00008
O20 0.00033 0.00051 0.00017
Ca1 -0.00011 -0.00014 0.00027
Ca2 0.00001 0.00017 -0.00021
Ca3 0.00001 0.00003 -0.00030
Ca4 -0.00006 -0.00003 0.00029
Ga1 -0.00050 -0.00028 -0.00017
Ga2 -0.00013 0.00022 -0.00011
Br1 -0.00017 -0.00008 0.00030
Br2 0.00033 0.00038 -0.00012
Br3 -0.00010 0.00010 -0.00104
Br4 0.00136 -0.00011 0.00020
Br5 0.00030 -0.00026 0.00066
Br6 0.00007 -0.00001 0.00008

O12 moved by -0.01500 0.00000 0.00001
O1 0.00020 0.00033 -0.00037
O2 -0.09629 0.18808 0.20522
O3 0.00641 -0.01807 -0.01349
O4 -0.01511 0.02325 -0.01367
O5 -0.00048 -0.00388 -0.00290
O6 0.00011 0.00059 -0.00071
O7 -0.00050 -0.00827 -0.00433
O8 -0.00539 -0.00568 0.00486
O9 0.01501 -0.02311 0.01342
O10 -0.00659 0.01808 0.01390
O11 -0.00012 -0.00030 -0.00010
O12 0.09883 -0.18704 -0.20392
O13 0.00433 0.00461 -0.00526
O14 0.00034 0.00857 0.00479
O15 0.00067 0.00397 0.00250
O16 -0.00025 -0.00074 0.00036
O17 -0.00011 -0.00022 0.00016
O18 0.00011 -0.00035 0.00007
O19 0.00012 0.00023 -0.00005
O20 0.00020 0.00035 0.00022
Ca1 -0.00006 0.00011 0.00045
Ca2 0.00020 -0.00018 0.00035
Ca3 0.00001 0.00004 -0.00021
Ca4 -0.00005 0.00015 0.00018
Ga1 -0.00045 -0.00032 -0.00020
Ga2 -0.00018 0.00018 0.00008
Br1 -0.00016 -0.00008 0.00022
Br2 0.00034 0.00004 -0.00047
Br3 -0.00011 -0.00013 -0.00057
Br4 -0.00143 0.00016 -0.00110
Br5 0.00030 -0.00026 0.00061
Br6 0.00008 -0.00002 -0.00006

O12 moved by -0.00489 0.01418 0.00000
O1 0.00006 0.00087 -0.00078
O2 -0.24764 0.46444 0.51822
O3 0.00641 -0.01806 -0.01348
O4 -0.01509 0.02319 -0.01356
O5 -0.00027 -0.00391 -0.00297
O6 0.00008 0.00065 -0.00083
O7 -0.00047 -0.00809 -0.00416
O8 -0.00573 -0.00589 0.00503
O9 0.01502 -0.02309 0.01350
O10 -0.00659 0.01807 0.01390
O11 -0.00018 0.00090 -0.00080
O12 0.24844 -0.46804 -0.51718
O13 0.00547 0.00597 -0.00493
O14 0.00032 0.00848 0.00469
O15 0.00029 0.00396 0.00281
O16 -0.00002 -0.00065 0.00052
O17 -0.00011 -0.00019 0.00019
O18 0.00010 -0.00037 -0.00005
O19 0.00016 0.00030 -0.00002
O20 0.00018 0.00029 0.00028
Ca1 -0.00005 0.00023 0.00044
Ca2 0.00007 -0.00031 0.00067
Ca3 0.00000 0.00006 -0.00020
Ca4 -0.00002 0.00011 0.00010
Ga1 -0.00045 -0.00034 -0.00027
Ga2 -0.00015 0.00013 0.00013
Br1 -0.00016 -0.00007 0.00021
Br2 0.00027 0.00061 0.00018
Br3 -0.00011 0.00078 -0.00113
Br4 -0.00029 0.00032 -0.00104
Br5 0.00030 -0.00026 0.00062
Br6 0.00008 -0.00003 -0.00006

O12 moved by 0.00489 -0.01418 0.00000
O1 0.00016 -0.00044 0.00018
O2 0.29016 -0.55060 -0.59616
O3 0.00640 -0.01807 -0.01350
O4 -0.01518 0.02338 -0.01394
O5 -0.00022 -0.00323 -0.00270
O6 0.00017 0.00084 -0.00074
O7 -0.00052 -0.00861 -0.00455
O8 -0.00493 -0.00492 0.00414
O9 0.01508 -0.02308 0.01327
O10 -0.00660 0.01809 0.01391
O11 0.00010 -0.00183 0.00077
O12 -0.29113 0.55429 0.59579
O13 0.00513 0.00454 -0.00438
O14 0.00033 0.00882 0.00490
O15 0.00072 0.00316 0.00245
O16 -0.00029 -0.00064 0.00040
O17 -0.00010 -0.00034 0.00031
O18 0.00023 -0.00041 0.00031
O19 0.00005 0.00009 -0.00010
O20 0.00035 0.00057 0.00011
Ca1 -0.00013 -0.00027 0.00029
Ca2 0.00014 0.00032 -0.00050
Ca3 0.00001 0.00001 -0.00031
Ca4 -0.00008 -0.00001 0.00037
Ga1 -0.00049 -0.00026 -0.00010
Ga2 -0.00015 0.00026 -0.00017
Br1 -0.00017 -0.00008 0.00031
Br2 0.00040 -0.00022 -0.00078
Br3 -0.00010 -0.00073 -0.00051
Br4 0.00024 -0.00028 0.00021
Br5 0.00031 -0.00026 0.00065
Br6 0.00007 0.00000 0.00009

O12 moved by -0.00011 -0.00132 0.01494
O1 0.00016 -0.00023 -0.00007
O2 -0.22313 0.42134 0.45324
O3 0.00641 -0.01807 -0.01349
O4 -0.01512 0.02320 -0.01355
O5 -0.00025 -0.00365 -0.00262
O6 0.00011 0.00066 -0.00073
O7 -0.00046 -0.00813 -0.00420
O8 -0.00592 -0.00580 0.00514
O9 0.01512 -0.02314 0.01312
O10 -0.00660 0.01807 0.01390
O11 -0.00001 -0.00137 0.00067
O12 0.22262 -0.41927 -0.45656
O13 0.00541 0.00574 -0.00522
O14 0.00030 0.00850 0.00470
O15 0.00061 0.00377 0.00271
O16 -0.00021 -0.00065 0.00043
O17 -0.00008 -0.00024 0.00022
O18 0.00009 -0.00036 -0.00004
O19 0.00015 0.00027 -0.00007
O20 0.00013 0.00029 0.00031
Ca1 -0.00002 0.00024 0.00050
Ca2 0.00008 -0.00043 0.00041
Ca3 0.00001 0.00005 -0.00023
Ca4 -0.00002 0.00019 0.00019
Ga1 -0.00047 -0.00034 -0.00026
Ga2 -0.00014 0.00015 0.00011
Br1 -0.00016 -0.00007 0.00019
Br2 0.00030 0.00058 -0.00003
Br3 -0.00014 -0.00120 0.00031
Br4 0.00077 0.00026 0.00037
Br5 0.00030 -0.00027 0.00062
Br6 0.00009 -0.00003 -0.00008

O12 moved by 0.00011 0.00132 -0.01494
O1 0.00007 0.00062 -0.00052
O2 0.26402 -0.49614 -0.55880
O3 0.00641 -0.01807 -0.01349
O4 -0.01516 0.02338 -0.01395
O5 -0.00025 -0.00346 -0.00303
O6 0.00014 0.00084 -0.00084
O7 -0.00053 -0.00858 -0.00452
O8 -0.00476 -0.00502 0.00403
O9 0.01499 -0.02305 0.01363
O10 -0.00660 0.01808 0.01391
O11 -0.00008 0.00051 -0.00073
O12 -0.26373 0.49420 0.56292
O13 0.00521 0.00478 -0.00411
O14 0.00036 0.00881 0.00489
O15 0.00043 0.00333 0.00253
O16 -0.00010 -0.00065 0.00048
O17 -0.00013 -0.00031 0.00028
O18 0.00024 -0.00042 0.00030
O19 0.00006 0.00011 -0.00006
O20 0.00040 0.00057 0.00007
Ca1 -0.00015 -0.00029 0.00023
Ca2 0.00012 0.00042 -0.00030
Ca3 0.00000 0.00002 -0.00029
Ca4 -0.00009 -0.00006 0.00029
Ga1 -0.00048 -0.00026 -0.00011
Ga2 -0.00016 0.00025 -0.00016
Br1 -0.00016 -0.00008 0.00033
Br2 0.00038 -0.00018 -0.00057
Br3 -0.00006 0.00119 -0.00196
Br4 -0.00080 -0.00021 -0.00119
Br5 0.00030 -0.00025 0.00065
Br6 0.00006 -0.00001 0.00010

O13 moved by 0.01500 0.00000 -0.00001
O1 0.00013 0.00021 -0.00071
O2 0.03116 -0.05338 -0.06181
O3 0.00640 -0.01804 -0.01347
O4 -0.01513 0.02327 -0.01375
O5 -0.00041 -0.00445 -0.00272
O6 0.00090 0.00030 -0.00103
O7 -0.00050 -0.00830 -0.00428
O8 0.35097 0.39201 -0.36350
O9 0.01504 -0.02308 0.01338
O10 -0.00658 0.01804 0.01388
O11 -0.00002 0.00014 0.00021
O12 -0.02806 0.05480 0.06210
O13 -0.35645 -0.39330 0.36256
O14 0.00034 0.00862 0.00474
O15 0.00056 0.00391 0.00316
O16 -0.00014 -0.00120 0.00079
O17 -0.00004 -0.00035 0.00026
O18 0.00003 -0.00024 0.00021
O19 0.00014 0.00021 -0.00001
O20 0.00018 0.00041 0.00005
Ca1 0.00000 -0.00021 0.00038
Ca2 0.00015 -0.00026 0.00003
Ca3 0.00000 0.00000 -0.00017
Ca4 -0.00020 0.00046 0.00061
Ga1 -0.00043 -0.00022 -0.00013
Ga2 -0.00016 0.00019 -0.00009
Br1 -0.00016 -0.00007 0.00024
Br2 0.00038 0.00091 -0.00100
Br3 0.00135 -0.00039 -0.00031
Br4 0.00005 0.00034 -0.00017
Br5 0.00031 -0.00027 0.00060
Br6 0.00009 -0.00002 -0.00009

O13 moved by -0.01500 0.00000 0.00001
O1 0.00008 0.00022 0.00008
O2 0.02670 -0.05524 -0.06133
O3 0.00641 -0.01810 -0.01351
O4 -0.01515 0.02331 -0.01375
O5 -0.00010 -0.00268 -0.00296
O6 -0.00068 0.00123 -0.00054
O7 -0.00049 -0.00841 -0.00443
O8 -0.35752 -0.38124 0.35267
O9 0.01506 -0.02310 0.01338
O10 -0.00661 0.01811 0.01392
O11 -0.00007 -0.00097 -0.00030
O12 -0.03006 0.05375 0.06179
O13 0.36307 0.38230 -0.35192
O14 0.00031 0.00869 0.00485
O15 0.00046 0.00321 0.00209
O16 -0.00017 -0.00010 0.00013
O17 -0.00017 -0.00019 0.00024
O18 0.00030 -0.00054 0.00004
O19 0.00007 0.00018 -0.00012
O20 0.00034 0.00043 0.00035
Ca1 -0.00018 0.00018 0.00035
Ca2 0.00006 0.00024 0.00011
Ca3 0.00001 0.00006 -0.00034
Ca4 0.00010 -0.00034 -0.00012
Ga1 -0.00052 -0.00038 -0.00024
Ga2 -0.00014 0.00020 0.00005
Br1 -0.00017 -0.00009 0.00028
Br2 0.00029 -0.00054 0.00042
Br3 -0.00161 0.00037 -0.00132
Br4 -0.00007 -0.00027 -0.00066
Br5 0.00030 -0.00025 0.00067
Br6 0.00006 -0.00002 0.00011

O13 moved by -0.00489 0.01418 0.00000
O1 0.00082 0.00092 0.00032
O2 0.02851 -0.05423 -0.06202
O3 0.00641 -0.01806 -0.01348
O4 -0.01513 0.02328 -0.01375
O5 -0.00044 -0.00285 -0.00386
O6 -0.00015 0.00155 -0.00086
O7 -0.00046 -0.00825 -0.00434
O8 0.24849 0.26466 -0.25025
O9 0.01504 -0.02309 0.01339
O10 -0.00659 0.01806 0.01390
O11 -0.00013 0.00029 0.00007
O12 -0.02874 0.05506 0.06243
O13 -0.24830 -0.27136 0.25059
O14 0.00023 0.00857 0.00485
O15 0.00043 0.00419 0.00186
O16 -0.00058 -0.00002 0.00027
O17 -0.00004 -0.00036 0.00024
O18 0.00004 -0.00028 0.00026
O19 0.00010 0.00015 -0.00010
O20 0.00024 0.00048 0.00001
Ca1 -0.00004 -0.00031 0.00036
Ca2 0.00014 -0.00002 0.00008
Ca3 0.00000 -0.00001 -0.00020
Ca4 -0.00011 0.00026 0.00054
Ga1 -0.00046 -0.00024 -0.00006
Ga2 -0.00016 0.00026 -0.00007
Br1 -0.00016 -0.00008 0.00024
Br2 0.00029 0.00068 -0.00068
Br3 0.00041 0.00001 -0.00133
Br4 -0.00013 0.00105 0.00099
Br5 0.00030 -0.00026 0.00060
Br6 0.00008 -0.00001 -0.00004

O13 moved by 0.00489 -0.01418 0.00000
O1 -0.00056 -0.00043 -0.00086
O2 0.02940 -0.05431 -0.06110
O3 0.00641 -0.01808 -0.01350
O4 -0.01515 0.02331 -0.01375
O5 -0.00005 -0.00429 -0.00177
O6 0.00033 0.00001 -0.00070
O7 -0.00053 -0.00846 -0.00438
O8 -0.24970 -0.27953 0.25354
O9 0.01506 -0.02310 0.01337
O10 -0.00660 0.01809 0.01391
O11 0.00003 -0.00114 -0.00017
O12 -0.02933 0.05354 0.06145
O13 0.24947 0.28584 -0.25418
O14 0.00042 0.00874 0.00474
O15 0.00059 0.00289 0.00342
O16 0.00025 -0.00123 0.00062
O17 -0.00017 -0.00017 0.00025
O18 0.00029 -0.00050 -0.00002
O19 0.00011 0.00024 -0.00003
O20 0.00028 0.00037 0.00037
Ca1 -0.00014 0.00028 0.00038
Ca2 0.00007 0.00001 0.00007
Ca3 0.00001 0.00008 -0.00031
Ca4 0.00000 -0.00015 -0.00006
Ga1 -0.00049 -0.00036 -0.00030
Ga2 -0.00014 0.00013 0.00004
Br1 -0.00017 -0.00007 0.00028
Br2 0.00038 -0.00031 0.00009
Br3 -0.00063 -0.00002 -0.00027
Br4 0.00010 -0.00104 -0.00187
Br5 0.00030 -0.00026 0.00067
Br6 0.00007 -0.00003 0.00006

O13 moved by -0.00011 -0.00132 0.01494
O1 0.00082 0.00168 0.00073
O2 0.02868 -0.05419 -0.06091
O3 0.00640 -0.01808 -0.01351
O4 -0.01515 0.02331 -0.01376
O5 -0.00003 -0.00477 -0.00087
O6 -0.00023 0.00069 -0.00054
O7 -0.00047 -0.00841 -0.00444
O8 -0.38486 -0.42060 0.39776
O9 0.01507 -0.02309 0.01338
O10 -0.00661 0.01809 0.01387
O11 -0.00013 0.00004 0.00001
O12 -0.02849 0.05413 0.06134
O13 0.38480 0.42133 -0.40357
O14 0.00025 0.00866 0.00484
O15 0.00071 0.00279 0.00303
O16 -0.00003 -0.00065 0.00031
O17 -0.00018 -0.00018 0.00026
O18 0.00030 -0.00053 0.00013
O19 0.00010 0.00023 -0.00003
O20 0.00031 0.00042 0.00042
Ca1 -0.00016 0.00021 0.00035
Ca2 0.00007 0.00021 0.00009
Ca3 0.00001 0.00007 -0.00041
Ca4 -0.00011 -0.00048 0.00001
Ga1 -0.00050 -0.00039 -0.00037
Ga2 -0.00016 0.00018 -0.00005
Br1 -0.00017 -0.00008 0.00032
Br2 0.00035 -0.00066 0.00045
Br3 -0.00075 0.00007 0.00013
Br4 -0.00026 0.00034 0.00017
Br5 0.00030 -0.00025 0.00070
Br6 0.00006 -0.00002 0.00013

O13 moved by 0.00011 0.00132 -0.01494
O1 -0.00059 -0.00117 -0.00131
O2 0.02918 -0.05434 -0.06225
O3 0.00641 -0.01805 -0.01347
O4 -0.01513 0.02327 -0.01374
O5 -0.00045 -0.00241 -0.00472
O6 0.00048 0.00079 -0.00103
O7 -0.00052 -0.00830 -0.00428
O8 0.40011 0.43661 -0.39767
O9 0.01504 -0.02309 0.01339
O10 -0.00658 0.01807 0.01394
O11 0.00004 -0.00089 -0.00008
O12 -0.02957 0.05448 0.06256
O13 -0.40017 -0.43765 0.40325
O14 0.00039 0.00866 0.00475
O15 0.00033 0.00427 0.00223
O16 -0.00028 -0.00064 0.00060
O17 -0.00003 -0.00036 0.00023
O18 0.00003 -0.00025 0.00012
O19 0.00011 0.00016 -0.00010
O20 0.00022 0.00043 -0.00004
Ca1 -0.00001 -0.00024 0.00038
Ca2 0.00014 -0.00022 0.00006
Ca3 0.00000 0.00000 -0.00010
Ca4 0.00001 0.00061 0.00042
Ga1 -0.00045 -0.00021 0.00001
Ga2 -0.00014 0.00021 0.00002
Br1 -0.00016 -0.00008 0.00020
Br2 0.00033 0.00103 -0.00104
Br3 0.00053 -0.00007 -0.00175
Br4 0.00027 -0.00028 -0.00104
Br5 0.00031 -0.00027 0.00057
Br6 0.00009 -0.00001 -0.00011

O14 moved by 0.01500 0.00000 -0.00001
O1 0.00065 0.00012 -0.00027
O2 0.02902 -0.05420 -0.06147
O3 0.00706 -0.01811 -0.01355
O4 -0.01515 0.02331 -0.01374
O5 -0.00017 -0.00376 -0.00285
O6 0.00019 0.00075 -0.00078
O7 0.00164 0.01781 0.00920
O8 -0.00533 -0.00536 0.00453
O9 0.01510 -0.02307 0.01336
O10 -0.00577 0.01768 0.01370
O11 0.00019 -0.00051 0.00000
O12 -0.02906 0.05430 0.06192
O13 0.00532 0.00516 -0.00474
O14 -0.00437 -0.01663 -0.00853
O15 0.00058 0.00345 0.00257
O16 -0.00022 -0.00066 0.00047
O17 -0.00011 -0.00026 0.00024
O18 0.00017 -0.00040 0.00012
O19 0.00011 0.00020 -0.00007
O20 0.00026 0.00043 0.00018
Ca1 -0.00009 -0.00002 0.00037
Ca2 0.00010 0.00000 0.00009
Ca3 -0.00001 0.00006 -0.00019
Ca4 -0.00005 0.00006 0.00025
Ga1 -0.00049 -0.00030 -0.00015
Ga2 -0.00015 0.00019 -0.00003
Br1 -0.00014 -0.00008 0.00027
Br2 0.00034 0.00020 -0.00031
Br3 -0.00010 -0.00001 -0.00081
Br4 -0.00001 0.00002 -0.00042
Br5 0.00035 -0.00026 0.00063
Br6 0.00007 -0.00002 0.00000

O14 moved by -0.01500 0.00000 0.00001
O1 -0.00044 0.00038 -0.00036
O2 0.02884 -0.05436 -0.06170
O3 0.00572 -0.01801 -0.01342
O4 -0.01513 0.02328 -0.01376
O5 -0.00032 -0.00338 -0.00282
O6 0.00006 0.00074 -0.00080
O7 -0.00399 -0.04676 -0.02455
O8 -0.00534 -0.00546 0.00465
O9 0.01501 -0.02311 0.01340
O10 -0.00744 0.01847 0.01418
O11 -0.00029 -0.00031 -0.00011
O12 -0.02903 0.05431 0.06199
O13 0.00530 0.00536 -0.00459
O14 0.00645 0.04615 0.02472
O15 0.00045 0.00366 0.00267
O16 -0.00009 -0.00064 0.00045
O17 -0.00009 -0.00028 0.00026
O18 0.00016 -0.00038 0.00013
O19 0.00010 0.00019 -0.00006
O20 0.00026 0.00042 0.00021
Ca1 -0.00009 -0.00002 0.00036
Ca2 0.00011 -0.00001 0.00006
Ca3 0.00003 -0.00001 -0.00032
Ca4 -0.00006 0.00007 0.00022
Ga1 -0.00046 -0.00030 -0.00022
Ga2 -0.00015 0.00020 0.00001
Br1 -0.00019 -0.00007 0.00024
Br2 0.00034 0.00019 -0.00030
Br3 -0.00010 -0.00002 -0.00080
Br4 -0.00001 0.00003 -0.00041
Br5 0.00025 -0.00025 0.00065
Br6 0.00008 -0.00001 0.00002

O14 moved by -0.00489 0.01418 0.00000
O1 -0.00013 0.00077 -0.00050
O2 0.02884 -0.05400 -0.06137
O3 0.00654 -0.01805 -0.01319
O4 -0.01507 0.02317 -0.01368
O5 -0.00045 -0.00394 -0.00313
O6 0.00011 0.00136 -0.00097
O7 0.03397 0.84145 0.46143
O8 -0.00525 -0.00534 0.00449
O9 0.01495 -0.02284 0.01333
O10 -0.00663 0.01845 0.01356
O11 -0.00015 -0.00065 0.00017
O12 -0.02896 0.05416 0.06181
O13 0.00527 0.00520 -0.00465
O14 -0.03345 -0.84339 -0.46064
O15 0.00049 0.00410 0.00292
O16 -0.00013 -0.00078 0.00048
O17 -0.00039 0.00000 0.00023
O18 0.00022 -0.00061 0.00039
O19 0.00039 0.00046 -0.00008
O20 0.00022 0.00032 -0.00001
Ca1 -0.00006 0.00006 0.00028
Ca2 0.00006 0.00002 0.00011
Ca3 -0.00028 0.00059 -0.00015
Ca4 -0.00003 -0.00002 0.00029
Ga1 -0.00056 -0.00041 0.00071
Ga2 -0.00004 0.00002 -0.00106
Br1 -0.00019 0.00003 0.00108
Br2 0.00034 0.00017 -0.00028
Br3 -0.00010 0.00007 -0.00082
Br4 -0.00002 -0.00001 -0.00046
Br5 0.00037 -0.00020 -0.00025
Br6 0.00002 -0.00010 -0.00007

O14 moved by 0.00489 -0.01418 0.00000
O1 0.00033 -0.00033 -0.00009
O2 0.02901 -0.05455 -0.06179
O3 0.00628 -0.01808 -0.01376
O4 -0.01520 0.02341 -0.01382
O5 -0.00003 -0.00321 -0.00253
O6 0.00014 0.00014 -0.00059
O7 -0.02453 -0.79892 -0.42627
O8 -0.00543 -0.00548 0.00468
O9 0.01516 -0.02336 0.01344
O10 -0.00654 0.01771 0.01423
O11 0.00004 -0.00017 -0.00028
O12 -0.02912 0.05444 0.06210
O13 0.00535 0.00532 -0.00468
O14 0.02365 0.80146 0.42638
O15 0.00054 0.00301 0.00232
O16 -0.00018 -0.00050 0.00041
O17 0.00018 -0.00054 0.00026
O18 0.00010 -0.00017 -0.00014
O19 -0.00018 -0.00007 -0.00005
O20 0.00031 0.00053 0.00039
Ca1 -0.00012 -0.00009 0.00045
Ca2 0.00015 -0.00003 0.00004
Ca3 0.00028 -0.00052 -0.00038
Ca4 -0.00008 0.00014 0.00018
Ga1 -0.00038 -0.00020 -0.00106
Ga2 -0.00026 0.00037 0.00103
Br1 -0.00014 -0.00019 -0.00057
Br2 0.00034 0.00022 -0.00033
Br3 -0.00011 -0.00009 -0.00079
Br4 0.00001 0.00006 -0.00037
Br5 0.00023 -0.00032 0.00151
Br6 0.00014 0.00006 0.00008

O14 moved by -0.00011 -0.00132 0.01494
O1 0.00025 0.00020 -0.00051
O2 0.02897 -0.05404 -0.06134
O3 0.00616 -0.01782 -0.01290
O4 -0.01508 0.02324 -0.01371
O5 -0.00026 -0.00376 -0.00290
O6 0.00012 0.00008 0.00020
O7 0.01342 0.39260 0.20793
O8 -0.00535 -0.00544 0.00454
O9 0.01498 -0.02313 0.01341
O10 -0.00620 0.01818 0.01396
O11 -0.00003 -0.00088 0.00037
O12 -0.02904 0.05421 0.06187
O13 0.00526 0.00531 -0.00462
O14 -0.01380 -0.39111 -0.21092
O15 0.00054 0.00369 0.00273
O16 -0.00016 -0.00108 0.00095
O17 -0.00021 -0.00018 0.00026
O18 0.00019 -0.00053 0.00019
O19 0.00020 0.00030 -0.00005
O20 0.00027 0.00046 0.00013
Ca1 -0.00006 0.00001 0.00038
Ca2 0.00009 0.00002 0.00012
Ca3 -0.00011 0.00035 0.00005
Ca4 -0.00005 0.00001 0.00027
Ga1 -0.00048 -0.00035 0.00012
Ga2 -0.00011 0.00016 -0.00044
Br1 -0.00017 -0.00006 0.00062
Br2 0.00034 0.00018 -0.00032
Br3 -0.00010 0.00003 -0.00084
Br4 -0.00001 0.00001 -0.00045
Br5 0.00031 -0.00057 0.00096
Br6 0.00004 -0.00006 -0.00010

O14 moved by 0.00011 0.00132 -0.01494
O1 -0.00004 0.00025 -0.00011
O2 0.02888 -0.05452 -0.06183
O3 0.00661 -0.01830 -0.01406
O4 -0.01519 0.02335 -0.01378
O5 -0.00024 -0.00337 -0.00276
O6 0.00013 0.00148 -0.00186
O7 -0.01401 -0.39893 -0.22266
O8 -0.00532 -0.00537 0.00464
O9 0.01512 -0.02305 0.01335
O10 -0.00698 0.01796 0.01385
O11 -0.00007 0.00003 -0.00045
O12 -0.02904 0.05440 0.06205
O13 0.00536 0.00520 -0.00472
O14 0.01408 0.39797 0.22649
O15 0.00048 0.00342 0.00252
O16 -0.00015 -0.00020 -0.00005
O17 0.00001 -0.00036 0.00024
O18 0.00014 -0.00025 0.00005
O19 0.00000 0.00008 -0.00007
O20 0.00026 0.00040 0.00027
Ca1 -0.00011 -0.00005 0.00035
Ca2 0.00012 -0.00004 0.00002
Ca3 0.00012 -0.00030 -0.00054
Ca4 -0.00006 0.00011 0.00019
Ga1 -0.00046 -0.00024 -0.00051
Ga2 -0.00019 0.00023 0.00041
Br1 -0.00016 -0.00010 -0.00011
Br2 0.00033 0.00021 -0.00028
Br3 -0.00010 -0.00005 -0.00077
Br4 0.00000 0.00005 -0.00038
Br5 0.00029 0.00004 0.00036
Br6 0.00012 0.00003 0.00011

O15 moved by 0.01500 0.00000 -0.00001
O1 0.00007 0.00027 -0.00035
O2 0.03032 -0.05310 -0.06216
O3 0.00639 -0.01801 -0.01343
O4 -0.01414 0.02335 -0.01456
O5 0.00471 0.04949 0.03788
O6 0.00013 0.00076 -0.00087
O7 -0.00051 -0.00834 -0.00436
O8 -0.00536 -0.00546 0.00453
O9 0.01666 -0.02243 0.01333
O10 -0.00661 0.01800 0.01385
O11 0.00027 -0.00006 0.00016
O12 -0.02919 0.05402 0.06202
O13 0.00536 0.00519 -0.00448
O14 0.00039 0.00865 0.00482
O15 -0.00863 -0.05128 -0.03693
O16 -0.00013 -0.00076 0.00047
O17 -0.00009 -0.00028 0.00025
O18 0.00016 -0.00038 0.00011
O19 0.00010 0.00018 -0.00006
O20 0.00027 0.00043 0.00021
Ca1 -0.00009 -0.00002 0.00037
Ca2 0.00011 -0.00001 0.00007
Ca3 0.00001 0.00000 -0.00028
Ca4 -0.00005 0.00007 0.00022
Ga1 -0.00047 -0.00028 -0.00022
Ga2 -0.00015 0.00022 0.00003
Br1 -0.00016 -0.00009 0.00022
Br2 0.00034 0.00019 -0.00031
Br3 -0.00010 -0.00002 -0.00081
Br4 0.00000 0.00003 -0.00041
Br5 0.00029 -0.00027 0.00067
Br6 0.00008 -0.00001 0.00002

O15 moved by -0.01500 0.00000 0.00001
O1 0.00014 0.00018 -0.00027
O2 0.02759 -0.05538 -0.06106
O3 0.00643 -0.01812 -0.01355
O4 -0.01618 0.02321 -0.01290
O5 -0.00792 -0.06729 -0.05175
O6 0.00012 0.00073 -0.00070
O7 -0.00048 -0.00837 -0.00435
O8 -0.00531 -0.00535 0.00463
O9 0.01345 -0.02374 0.01356
O10 -0.00659 0.01816 0.01396
O11 -0.00037 -0.00081 -0.00024
O12 -0.02890 0.05458 0.06189
O13 0.00525 0.00532 -0.00485
O14 0.00026 0.00866 0.00476
O15 0.01241 0.06899 0.05029
O16 -0.00017 -0.00053 0.00044
O17 -0.00012 -0.00025 0.00025
O18 0.00017 -0.00041 0.00014
O19 0.00012 0.00021 -0.00007
O20 0.00026 0.00042 0.00017
Ca1 -0.00008 -0.00001 0.00036
Ca2 0.00010 0.00000 0.00008
Ca3 0.00000 0.00007 -0.00022
Ca4 -0.00005 0.00005 0.00025
Ga1 -0.00047 -0.00032 -0.00013
Ga2 -0.00015 0.00017 -0.00007
Br1 -0.00017 -0.00006 0.00030
Br2 0.00034 0.00020 -0.00030
Br3 -0.00010 0.00000 -0.00081
Br4 -0.00002 0.00002 -0.00042
Br5 0.00032 -0.00025 0.00060
Br6 0.00007 -0.00003 0.00000

O15 moved by -0.00489 0.01418 0.00000
O1 0.00011 0.00015 -0.00036
O2 0.02921 -0.05455 -0.06170
O3 0.00625 -0.01773 -0.01313
O4 -0.01460 0.02359 -0.01427
O5 0.05962 0.67131 0.52314
O6 0.00011 0.00109 -0.00095
O7 -0.00047 -0.00886 -0.00449
O8 -0.00567 -0.00558 0.00499
O9 0.01439 -0.02335 0.01320
O10 -0.00653 0.01779 0.01371
O11 0.00018 -0.00031 0.00000
O12 -0.02939 0.05467 0.06217
O13 0.00563 0.00606 -0.00537
O14 0.00020 0.00916 0.00496
O15 -0.05918 -0.67248 -0.52306
O16 -0.00024 -0.00053 0.00105
O17 -0.00003 -0.00035 0.00027
O18 0.00015 -0.00028 0.00008
O19 0.00003 0.00010 0.00000
O20 0.00028 0.00041 0.00036
Ca1 -0.00010 -0.00002 0.00035
Ca2 0.00011 -0.00004 -0.00004
Ca3 0.00011 -0.00019 -0.00050
Ca4 -0.00006 0.00009 0.00007
Ga1 -0.00049 -0.00018 -0.00054
Ga2 -0.00018 0.00029 0.00026
Br1 -0.00014 -0.00014 0.00027
Br2 0.00033 0.00018 -0.00030
Br3 -0.00011 -0.00007 -0.00075
Br4 0.00000 0.00011 -0.00041
Br5 0.00031 -0.00031 0.00088
Br6 0.00011 0.00003 0.00011

O15 moved by 0.00489 -0.01418 0.00000
O1 0.00011 0.00029 -0.00024
O2 0.02865 -0.05401 -0.06147
O3 0.00657 -0.01840 -0.01385
O4 -0.01565 0.02298 -0.01323
O5 -0.04887 -0.64295 -0.48653
O6 0.00013 0.00038 -0.00061
O7 -0.00052 -0.00785 -0.00423
O8 -0.00500 -0.00522 0.00418
O9 0.01572 -0.02281 0.01356
O10 -0.00666 0.01836 0.01409
O11 -0.00028 -0.00052 -0.00009
O12 -0.02870 0.05396 0.06176
O13 0.00500 0.00449 -0.00398
O14 0.00045 0.00815 0.00463
O15 0.04897 0.64407 0.48607
O16 -0.00007 -0.00077 -0.00017
O17 -0.00018 -0.00019 0.00023
O18 0.00018 -0.00051 0.00018
O19 0.00019 0.00029 -0.00013
O20 0.00025 0.00043 0.00003
Ca1 -0.00007 -0.00001 0.00038
Ca2 0.00010 0.00003 0.00018
Ca3 -0.00010 0.00026 0.00000
Ca4 -0.00004 0.00002 0.00040
Ga1 -0.00046 -0.00042 0.00018
Ga2 -0.00012 0.00009 -0.00030
Br1 -0.00019 -0.00001 0.00025
Br2 0.00034 0.00021 -0.00030
Br3 -0.00010 0.00005 -0.00086
Br4 -0.00002 -0.00006 -0.00043
Br5 0.00030 -0.00021 0.00039
Br6 0.00004 -0.00006 -0.00009

O15 moved by -0.00011 -0.00132 0.01494
O1 0.00011 0.00032 -0.00032
O2 0.02789 -0.05501 -0.06115
O3 0.00630 -0.01780 -0.01328
O4 -0.01639 0.02330 -0.01286
O5 0.04112 0.49365 0.37279
O6 0.00009 0.00110 -0.00082
O7 -0.00051 -0.00852 -0.00442
O8 -0.00571 -0.00588 0.00488
O9 0.01518 -0.02324 0.01368
O10 -0.00657 0.01786 0.01381
O11 0.00003 -0.00048 0.00002
O12 -0.02888 0.05451 0.06203
O13 0.00580 0.00458 -0.00428
O14 0.00029 0.00891 0.00491
O15 -0.03894 -0.49233 -0.37551
O16 -0.00017 -0.00056 0.00080
O17 -0.00003 -0.00035 0.00022
O18 0.00013 -0.00027 0.00000
O19 0.00003 0.00010 -0.00005
O20 0.00027 0.00042 0.00028
Ca1 -0.00010 -0.00004 0.00041
Ca2 0.00012 -0.00003 0.00002
Ca3 0.00010 -0.00018 -0.00047
Ca4 -0.00006 0.00011 0.00017
Ga1 -0.00048 -0.00019 -0.00043
Ga2 -0.00018 0.00033 0.00033
Br1 -0.00015 -0.00016 0.00006
Br2 0.00033 0.00019 -0.00034
Br3 -0.00011 -0.00007 -0.00080
Br4 0.00001 0.00009 -0.00054
Br5 0.00031 -0.00032 0.00079
Br6 0.00011 0.00003 0.00007

O15 moved by 0.00011 0.00132 -0.01494
O1 0.00011 0.00013 -0.00029
O2 0.02998 -0.05352 -0.06200
O3 0.00651 -0.01834 -0.01370
O4 -0.01397 0.02326 -0.01458
O5 -0.03944 -0.47456 -0.37435
O6 0.00016 0.00039 -0.00075
O7 -0.00048 -0.00818 -0.00429
O8 -0.00495 -0.00492 0.00427
O9 0.01494 -0.02292 0.01308
O10 -0.00662 0.01829 0.01400
O11 -0.00012 -0.00037 -0.00010
O12 -0.02920 0.05409 0.06185
O13 0.00479 0.00599 -0.00508
O14 0.00037 0.00840 0.00468
O15 0.03786 0.47316 0.37667
O16 -0.00014 -0.00075 0.00011
O17 -0.00018 -0.00019 0.00027
O18 0.00020 -0.00051 0.00025
O19 0.00018 0.00029 -0.00008
O20 0.00025 0.00043 0.00010
Ca1 -0.00007 0.00001 0.00032
Ca2 0.00009 0.00002 0.00013
Ca3 -0.00009 0.00025 -0.00004
Ca4 -0.00005 0.00002 0.00031
Ga1 -0.00047 -0.00041 0.00007
Ga2 -0.00012 0.00007 -0.00036
Br1 -0.00018 0.00001 0.00045
Br2 0.00034 0.00020 -0.00027
Br3 -0.00010 0.00004 -0.00081
Br4 -0.00003 -0.00004 -0.00029
Br5 0.00030 -0.00020 0.00047
Br6 0.00004 -0.00006 -0.00005

O16 moved by 0.01500 0.00000 -0.00001
O1 0.00121 0.00022 -0.00035
O2 0.02889 -0.05437 -0.06158
O3 0.00641 -0.01807 -0.01349
O4 -0.01514 0.02329 -0.01375
O5 -0.00026 -0.00356 -0.00288
O6 0.00143 0.01455 -0.01168
O7 -0.00043 -0.00835 -0.00436
O8 -0.00548 -0.00519 0.00458
O9 0.01505 -0.02309 0.01338
O10 -0.00660 0.01808 0.01390
O11 -0.00005 -0.00042 0.00001
O12 -0.02895 0.05448 0.06192
O13 0.00532 0.00483 -0.00457
O14 0.00027 0.00866 0.00479
O15 0.00053 0.00347 0.00260
O16 -0.00428 -0.01414 0.01128
O17 -0.00010 -0.00027 0.00026
O18 0.00018 -0.00040 0.00017
O19 0.00010 0.00019 -0.00006
O20 0.00028 0.00044 0.00023
Ca1 -0.00015 -0.00004 0.00037
Ca2 0.00013 -0.00001 0.00006
Ca3 0.00001 0.00003 -0.00027
Ca4 -0.00004 0.00009 0.00023
Ga1 -0.00048 -0.00030 -0.00019
Ga2 -0.00015 0.00020 -0.00005
Br1 -0.00016 -0.00007 0.00027
Br2 0.00226 0.00021 -0.00042
Br3 -0.00013 0.00003 -0.00076
Br4 -0.00010 -0.00014 -0.00026
Br5 0.00030 -0.00026 0.00065
Br6 0.00009 -0.00002 -0.00003

O16 moved by -0.01500 0.00000 0.00001
O1 -0.00100 0.00020 -0.00025
O2 0.02897 -0.05419 -0.06158
O3 0.00641 -0.01807 -0.01349
O4 -0.01514 0.02329 -0.01375
O5 -0.00023 -0.00357 -0.00279
O6 -0.00080 -0.00206 0.00142
O7 -0.00056 -0.00835 -0.00435
O8 -0.00518 -0.00562 0.00459
O9 0.01506 -0.02309 0.01339
O10 -0.00660 0.01808 0.01390
O11 -0.00004 -0.00042 -0.00002
O12 -0.02913 0.05413 0.06199
O13 0.00529 0.00570 -0.00475
O14 0.00039 0.00865 0.00480
O15 0.00049 0.00364 0.00264
O16 0.00364 0.00189 -0.00169
O17 -0.00011 -0.00027 0.00024
O18 0.00015 -0.00038 0.00009
O19 0.00011 0.00020 -0.00007
O20 0.00024 0.00041 0.00016
Ca1 -0.00002 0.00000 0.00033
Ca2 0.00008 -0.00001 0.00008
Ca3 0.00001 0.00003 -0.00024
Ca4 -0.00007 0.00005 0.00024
Ga1 -0.00047 -0.00030 -0.00017
Ga2 -0.00015 0.00019 0.00000
Br1 -0.00017 -0.00008 0.00025
Br2 -0.00159 0.00018 -0.00026
Br3 -0.00007 -0.00005 -0.00086
Br4 0.00009 0.00015 -0.00054
Br5 0.00030 -0.00026 0.00063
Br6 0.00007 -0.00002 0.00005

O16 moved by -0.00489 0.01418 0.00000
O1 -0.00021 -0.00002 -0.00039
O2 0.02891 -0.05438 -0.06161
O3 0.00639 -0.01806 -0.01349
O4 -0.01518 0.02334 -0.01379
O5 -0.00024 -0.00309 -0.00236
O6 0.00369 0.63885 -0.49851
O7 -0.00051 -0.00802 -0.00421
O8 -0.00487 -0.00554 0.00445
O9 0.01509 -0.02314 0.01340
O10 -0.00660 0.01808 0.01390
O11 -0.00005 0.00003 0.00021
O12 -0.02898 0.05427 0.06197
O13 0.00478 0.00582 -0.00466
O14 0.00033 0.00852 0.00436
O15 0.00040 0.00367 0.00274
O16 -0.00260 -0.64163 0.49838
O17 -0.00004 -0.00037 0.00041
O18 0.00011 -0.00043 0.00046
O19 0.00001 0.00009 -0.00007
O20 0.00029 0.00059 0.00030
Ca1 0.00000 -0.00043 -0.00052
Ca2 0.00014 0.00028 -0.00014
Ca3 0.00002 0.00003 -0.00042
Ca4 -0.00009 0.00013 0.00031
Ga1 -0.00053 -0.00030 -0.00022
Ga2 -0.00014 0.00028 -0.00039
Br1 -0.00016 -0.00008 0.00038
Br2 -0.00036 0.00047 0.00038
Br3 -0.00006 0.00044 -0.00048
Br4 -0.00004 0.00092 -0.00128
Br5 0.00031 -0.00026 0.00072
Br6 0.00010 -0.00001 0.00014

O16 moved by 0.00489 -0.01418 0.00000
O1 0.00043 0.00047 -0.00021
O2 0.02894 -0.05416 -0.06154
O3 0.00642 -0.01807 -0.01349
O4 -0.01510 0.02324 -0.01371
O5 -0.00025 -0.00404 -0.00331
O6 -0.01086 -0.67457 0.54172
O7 -0.00048 -0.00869 -0.00450
O8 -0.00580 -0.00525 0.00471
O9 0.01501 -0.02304 0.01336
O10 -0.00660 0.01808 0.01391
O11 -0.00007 -0.00088 -0.00030
O12 -0.02909 0.05433 0.06193
O13 0.00583 0.00467 -0.00466
O14 0.00032 0.00881 0.00522
O15 0.00062 0.00345 0.00253
O16 0.00970 0.67754 -0.54238
O17 -0.00016 -0.00017 0.00011
O18 0.00022 -0.00034 -0.00020
O19 0.00020 0.00030 -0.00005
O20 0.00024 0.00025 0.00009
Ca1 -0.00018 0.00037 0.00132
Ca2 0.00007 -0.00031 0.00028
Ca3 -0.00001 0.00004 -0.00009
Ca4 -0.00002 0.00002 0.00015
Ga1 -0.00042 -0.00029 -0.00016
Ga2 -0.00016 0.00010 0.00033
Br1 -0.00016 -0.00007 0.00015
Br2 0.00107 -0.00007 -0.00101
Br3 -0.00015 -0.00052 -0.00113
Br4 0.00002 -0.00086 0.00045
Br5 0.00030 -0.00026 0.00056
Br6 0.00006 -0.00003 -0.00013

O16 moved by -0.00011 -0.00132 0.01494
O1 0.00006 0.00011 0.00032
O2 0.02885 -0.05431 -0.06155
O3 0.00642 -0.01807 -0.01348
O4 -0.01509 0.02323 -0.01371
O5 -0.00033 -0.00381 -0.00277
O6 -0.00698 -0.63429 0.49432
O7 -0.00051 -0.00865 -0.00473
O8 -0.00571 -0.00564 0.00483
O9 0.01500 -0.02303 0.01335
O10 -0.00660 0.01808 0.01391
O11 -0.00005 -0.00103 -0.00003
O12 -0.02895 0.05440 0.06194
O13 0.00569 0.00515 -0.00482
O14 0.00034 0.00870 0.00533
O15 0.00054 0.00420 0.00302
O16 0.00695 0.63448 -0.49841
O17 -0.00021 -0.00015 0.00020
O18 0.00027 -0.00044 -0.00006
O19 0.00022 0.00029 0.00008
O20 0.00027 0.00035 0.00021
Ca1 -0.00012 0.00068 0.00004
Ca2 0.00005 -0.00029 0.00019
Ca3 0.00000 0.00003 -0.00027
Ca4 -0.00003 -0.00011 0.00012
Ga1 -0.00041 -0.00029 -0.00037
Ga2 -0.00018 0.00010 0.00017
Br1 -0.00017 -0.00006 0.00024
Br2 0.00025 -0.00006 0.00053
Br3 -0.00005 0.00187 0.00048
Br4 0.00004 -0.00110 0.00024
Br5 0.00029 -0.00026 0.00065
Br6 0.00007 -0.00002 0.00000

O16 moved by 0.00011 0.00132 -0.01494
O1 0.00016 0.00028 -0.00089
O2 0.02901 -0.05425 -0.06162
O3 0.00640 -0.01806 -0.01349
O4 -0.01519 0.02335 -0.01378
O5 -0.00017 -0.00331 -0.00288
O6 0.00683 0.58979 -0.47743
O7 -0.00049 -0.00804 -0.00398
O8 -0.00497 -0.00518 0.00433
O9 0.01511 -0.02315 0.01341
O10 -0.00659 0.01808 0.01390
O11 -0.00004 0.00020 -0.00008
O12 -0.02914 0.05421 0.06197
O13 0.00493 0.00537 -0.00451
O14 0.00032 0.00860 0.00424
O15 0.00048 0.00292 0.00224
O16 -0.00685 -0.58974 0.48082
O17 0.00001 -0.00039 0.00031
O18 0.00006 -0.00034 0.00032
O19 -0.00001 0.00009 -0.00021
O20 0.00026 0.00050 0.00017
Ca1 -0.00005 -0.00074 0.00067
Ca2 0.00016 0.00029 -0.00004
Ca3 0.00001 0.00003 -0.00025
Ca4 -0.00008 0.00022 0.00035
Ga1 -0.00054 -0.00031 0.00001
Ga2 -0.00012 0.00029 -0.00022
Br1 -0.00016 -0.00009 0.00028
Br2 0.00042 0.00046 -0.00113
Br3 -0.00016 -0.00192 -0.00213
Br4 -0.00006 0.00115 -0.00106
Br5 0.00031 -0.00025 0.00062
Br6 0.00008 -0.00001 0.00003

O17 moved by 0.01500 0.00000 -0.00001
O1 0.00011 0.00025 -0.00032
O2 0.02894 -0.05428 -0.06161
O3 0.00638 -0.01802 -0.01338
O4 -0.01512 0.02332 -0.01382
O5 -0.00025 -0.00365 -0.00291
O6 0.00012 0.00059 -0.00068
O7 -0.00048 -0.00811 -0.00419
O8 -0.00538 -0.00548 0.00462
O9 0.01511 -0.02310 0.01341
O10 -0.00652 0.01794 0.01376
O11 -0.00005 -0.00045 -0.00002
O12 -0.02903 0.05430 0.06198
O13 0.00537 0.00535 -0.00473
O14 0.00032 0.00835 0.00465
O15 0.00052 0.00364 0.00271
O16 -0.00015 -0.00058 0.00036
O17 -0.30862 0.13116 0.04452
O18 0.01649 -0.01004 0.00437
O19 0.08054 0.00756 -0.00303
O20 -0.00412 -0.01247 -0.00062
Ca1 0.00025 0.00392 -0.00057
Ca2 0.01243 0.00346 -0.01275
Ca3 -0.00002 0.00573 -0.00050
Ca4 0.00670 -0.00237 -0.00088
Ga1 0.05253 -0.05304 0.02912
Ga2 0.13449 -0.06297 -0.06020
Br1 0.00457 -0.00427 -0.00653
Br2 0.00025 0.00231 -0.00024
Br3 0.00134 -0.00227 -0.00273
Br4 0.00217 -0.00226 0.00502
Br5 0.00096 -0.00453 0.00488
Br6 0.00009 0.00005 0.00030

O17 moved by -0.01500 0.00000 0.00001
O1 0.00011 0.00020 -0.00030
O2 0.02892 -0.05427 -0.06155
O3 0.00644 -0.01812 -0.01360
O4 -0.01516 0.02326 -0.01367
O5 -0.00024 -0.00349 -0.00276
O6 0.00013 0.00090 -0.00089
O7 -0.00051 -0.00860 -0.00452
O8 -0.00529 -0.00534 0.00455
O9 0.01500 -0.02308 0.01335
O10 -0.00667 0.01821 0.01404
O11 -0.00005 -0.00040 -0.00007
O12 -0.02905 0.05430 0.06193
O13 0.00524 0.00517 -0.00460
O14 0.00034 0.00896 0.00493
O15 0.00050 0.00348 0.00254
O16 -0.00016 -0.00071 0.00056
O17 0.29954 -0.12997 -0.03759
O18 -0.01598 0.00893 -0.00414
O19 -0.08032 -0.00668 0.00295
O20 0.00480 0.01307 0.00093
Ca1 -0.00041 -0.00391 0.00134
Ca2 -0.01316 -0.00415 0.01391
Ca3 0.00003 -0.00559 -0.00001
Ca4 -0.00653 0.00269 0.00160
Ga1 -0.05629 0.05722 -0.03148
Ga2 -0.12282 0.05734 0.05455
Br1 -0.00490 0.00406 0.00692
Br2 0.00043 -0.00195 -0.00037
Br3 -0.00153 0.00227 0.00112
Br4 -0.00225 0.00232 -0.00585
Br5 -0.00030 0.00399 -0.00359
Br6 0.00006 -0.00004 -0.00028

O17 moved by -0.00489 0.01418 0.00000
O1 0.00011 0.00020 -0.00030
O2 0.02895 -0.05433 -0.06161
O3 0.00650 -0.01824 -0.01365
O4 -0.01518 0.02330 -0.01367
O5 -0.00024 -0.00346 -0.00273
O6 0.00013 0.00095 -0.00094
O7 -0.00051 -0.00866 -0.00457
O8 -0.00526 -0.00527 0.00450
O9 0.01500 -0.02313 0.01334
O10 -0.00673 0.01830 0.01412
O11 -0.00005 -0.00041 -0.00006
O12 -0.02909 0.05437 0.06198
O13 0.00521 0.00511 -0.00457
O14 0.00034 0.00903 0.00495
O15 0.00049 0.00345 0.00251
O16 -0.00016 -0.00077 0.00060
O17 0.22359 -0.23016 0.01469
O18 -0.01371 0.01463 -0.00156
O19 -0.03311 -0.01344 0.00126
O20 -0.00562 0.04768 0.00378
Ca1 0.00207 -0.01136 -0.00022
Ca2 0.00196 0.01273 -0.00100
Ca3 -0.00101 -0.01286 0.00136
Ca4 -0.00574 0.00749 -0.00490
Ga1 -0.07368 0.10436 -0.04485
Ga2 -0.08259 0.06243 0.03602
Br1 -0.00514 0.00190 0.00701
Br2 0.00051 0.00304 -0.00031
Br3 -0.00181 0.00016 0.00240
Br4 -0.00247 -0.00004 -0.00768
Br5 -0.00250 0.00497 -0.00698
Br6 -0.00034 0.00811 0.00105

O17 moved by 0.00489 -0.01418 0.00000
O1 0.00011 0.00024 -0.00031
O2 0.02891 -0.05422 -0.06155
O3 0.00631 -0.01789 -0.01333
O4 -0.01510 0.02328 -0.01383
O5 -0.00026 -0.00368 -0.00294
O6 0.00012 0.00055 -0.00064
O7 -0.00048 -0.00804 -0.00415
O8 -0.00542 -0.00555 0.00468
O9 0.01511 -0.02305 0.01342
O10 -0.00646 0.01785 0.01369
O11 -0.00005 -0.00044 -0.00002
O12 -0.02899 0.05424 0.06193
O13 0.00541 0.00541 -0.00476
O14 0.00031 0.00828 0.00464
O15 0.00053 0.00367 0.00273
O16 -0.00015 -0.00052 0.00032
O17 -0.22163 0.22122 -0.00696
O18 0.01443 -0.01563 0.00189
O19 0.03271 0.01365 -0.00139
O20 0.00612 -0.04576 -0.00328
Ca1 -0.00224 0.01133 0.00087
Ca2 -0.00171 -0.01263 0.00102
Ca3 0.00102 0.01291 -0.00180
Ca4 0.00577 -0.00702 0.00560
Ga1 0.06452 -0.09656 0.03972
Ga2 0.08845 -0.06317 -0.03868
Br1 0.00482 -0.00200 -0.00656
Br2 0.00016 -0.00265 -0.00030
Br3 0.00159 -0.00019 -0.00399
Br4 0.00245 0.00017 0.00687
Br5 0.00308 -0.00549 0.00817
Br6 0.00048 -0.00824 -0.00106

O17 moved by -0.00011 -0.00132 0.01494
O1 0.00011 0.00021 -0.00027
O2 0.02888 -0.05422 -0.06144
O3 0.00620 -0.01788 -0.01355
O4 -0.01516 0.02319 -0.01367
O5 -0.00027 -0.00356 -0.00285
O6 0.00012 0.00046 -0.00048
O7 -0.00049 -0.00833 -0.00423
O8 -0.00539 -0.00542 0.00468
O9 0.01499 -0.02301 0.01335
O10 -0.00653 0.01795 0.01379
O11 -0.00004 -0.00042 -0.00008
O12 -0.02895 0.05426 0.06192
O13 0.00533 0.00527 -0.00466
O14 0.00032 0.00862 0.00479
O15 0.00051 0.00358 0.00261
O16 -0.00014 -0.00048 0.00041
O17 0.03199 0.04114 -0.12328
O18 -0.00071 -0.00337 -0.01280
O19 -0.00312 0.00072 -0.01687
O20 -0.00101 -0.00257 -0.01442
Ca1 -0.00079 0.00293 0.00821
Ca2 -0.00999 -0.00719 0.02762
Ca3 0.00092 0.00104 0.00728
Ca4 -0.00113 -0.00468 0.01431
Ga1 0.02747 -0.03682 0.04632
Ga2 -0.04337 0.01355 0.04755
Br1 -0.00706 0.00612 0.00586
Br2 0.00019 -0.00067 -0.00132
Br3 -0.00227 0.00395 0.00051
Br4 0.00577 -0.00542 0.00976
Br5 0.00394 -0.00874 0.00552
Br6 -0.00039 -0.00016 -0.00454

O17 moved by 0.00011 0.00132 -0.01494
O1 0.00011 0.00024 -0.00034
O2 0.02898 -0.05433 -0.06171
O3 0.00662 -0.01825 -0.01342
O4 -0.01512 0.02339 -0.01383
O5 -0.00023 -0.00358 -0.00282
O6 0.00012 0.00103 -0.00109
O7 -0.00050 -0.00838 -0.00449
O8 -0.00529 -0.00540 0.00449
O9 0.01512 -0.02317 0.01341
O10 -0.00666 0.01820 0.01402
O11 -0.00005 -0.00043 0.00000
O12 -0.02914 0.05434 0.06199
O13 0.00529 0.00525 -0.00467
O14 0.00034 0.00870 0.00480
O15 0.00051 0.00353 0.00264
O16 -0.00017 -0.00082 0.00051
O17 -0.03096 -0.04193 0.12156
O18 0.00096 0.00266 0.01296
O19 0.00324 -0.00041 0.01673
O20 0.00157 0.00319 0.01478
Ca1 0.00059 -0.00294 -0.00737
Ca2 0.00908 0.00649 -0.02661
Ca3 -0.00091 -0.00097 -0.00789
Ca4 0.00126 0.00515 -0.01347
Ga1 -0.02951 0.03744 -0.04625
Ga2 0.04386 -0.01359 -0.04689
Br1 0.00682 -0.00636 -0.00546
Br2 0.00048 0.00105 0.00070
Br3 0.00203 -0.00392 -0.00210
Br4 -0.00565 0.00536 -0.01035
Br5 -0.00341 0.00836 -0.00439
Br6 0.00055 0.00015 0.00457

O18 moved by 0.01500 0.00000 -0.00001
O1 0.00011 0.00020 -0.00030
O2 0.02888 -0.05421 -0.06148
O3 0.00647 -0.01819 -0.01351
O4 -0.01512 0.02324 -0.01373
O5 -0.00025 -0.00355 -0.00280
O6 0.00012 0.00083 -0.00086
O7 -0.00050 -0.00841 -0.00439
O8 -0.00519 -0.00534 0.00446
O9 0.01499 -0.02306 0.01337
O10 -0.00663 0.01818 0.01396
O11 -0.00005 -0.00041 -0.00005
O12 -0.02899 0.05426 0.06187
O13 0.00517 0.00508 -0.00455
O14 0.00033 0.00872 0.00483
O15 0.00051 0.00354 0.00259
O16 -0.00014 -0.00070 0.00056
O17 0.01607 -0.00942 -0.00130
O18 -0.12156 0.05467 -0.04435
O19 -0.00422 0.00814 -0.00208
O20 -0.00026 -0.00187 0.00022
Ca1 0.01301 0.00620 -0.00739
Ca2 0.01498 0.00698 0.01340
Ca3 0.00591 0.00064 -0.00062
Ca4 0.00110 0.00136 0.00172
Ga1 -0.00529 0.00007 -0.00025
Ga2 0.05531 -0.06446 0.03795
Br1 -0.00253 -0.00174 0.00520
Br2 0.00199 -0.00288 0.00204
Br3 0.00016 0.00361 -0.00078
Br4 0.00099 -0.00315 -0.00643
Br5 0.00060 -0.00127 0.00008
Br6 0.02395 0.00301 0.00261

O18 moved by -0.01500 0.00000 0.00001
O1 0.00011 0.00024 -0.00031
O2 0.02898 -0.05434 -0.06168
O3 0.00634 -0.01794 -0.01347
O4 -0.01515 0.02334 -0.01377
O5 -0.00025 -0.00359 -0.00287
O6 0.00013 0.00066 -0.00071
O7 -0.00049 -0.00830 -0.00433
O8 -0.00548 -0.00547 0.00471
O9 0.01512 -0.02312 0.01339
O10 -0.00657 0.01797 0.01385
O11 -0.00005 -0.00044 -0.00003
O12 -0.02909 0.05435 0.06204
O13 0.00544 0.00544 -0.00478
O14 0.00032 0.00859 0.00476
O15 0.00052 0.00358 0.00266
O16 -0.00017 -0.00060 0.00036
O17 -0.01639 0.00915 0.00175
O18 0.12087 -0.05862 0.04441
O19 0.00428 -0.00794 0.00192
O20 0.00077 0.00282 0.00013
Ca1 -0.01318 -0.00659 0.00851
Ca2 -0.01364 -0.00607 -0.01207
Ca3 -0.00594 -0.00050 0.00028
Ca4 -0.00123 -0.00123 -0.00122
Ga1 0.00442 -0.00073 -0.00009
Ga2 -0.05555 0.06757 -0.03933
Br1 0.00228 0.00156 -0.00464
Br2 -0.00131 0.00323 -0.00262
Br3 -0.00036 -0.00358 -0.00084
Br4 -0.00092 0.00320 0.00558
Br5 0.00002 0.00077 0.00119
Br6 -0.02390 -0.00337 -0.00280

O18 moved by -0.00489 0.01418 0.00000
O1 0.00011 0.00030 -0.00033
O2 0.02897 -0.05431 -0.06167
O3 0.00611 -0.01833 -0.01292
O4 -0.01518 0.02328 -0.01377
O5 -0.00026 -0.00369 -0.00297
O6 0.00013 0.00072 -0.00070
O7 -0.00049 -0.00814 -0.00423
O8 -0.00553 -0.00553 0.00473
O9 0.01509 -0.02304 0.01339
O10 -0.00670 0.01835 0.01404
O11 -0.00004 -0.00051 0.00001
O12 -0.02910 0.05433 0.06201
O13 0.00549 0.00548 -0.00482
O14 0.00031 0.00841 0.00463
O15 0.00053 0.00368 0.00276
O16 -0.00017 -0.00068 0.00037
O17 -0.01452 0.01487 -0.00111
O18 0.09733 -0.28968 0.07104
O19 0.01395 0.04031 -0.00014
O20 0.00279 0.02806 0.00067
Ca1 0.00237 0.01441 -0.00453
Ca2 0.00333 0.01813 0.00009
Ca3 -0.00432 0.02236 0.01401
Ca4 0.00423 -0.01005 -0.00311
Ga1 -0.01048 -0.01851 0.00487
Ga2 -0.08704 0.16939 -0.07804
Br1 -0.00106 -0.00243 -0.01146
Br2 -0.00193 0.00130 -0.00427
Br3 0.00026 0.00403 -0.00049
Br4 -0.00233 -0.00085 0.00825
Br5 0.00202 0.00496 0.00034
Br6 -0.00396 0.00345 0.00331

O18 moved by 0.00489 -0.01418 0.00000
O1 0.00011 0.00014 -0.00028
O2 0.02889 -0.05424 -0.06150
O3 0.00671 -0.01780 -0.01406
O4 -0.01509 0.02331 -0.01373
O5 -0.00024 -0.00344 -0.00270
O6 0.00012 0.00078 -0.00087
O7 -0.00051 -0.00857 -0.00449
O8 -0.00514 -0.00528 0.00444
O9 0.01502 -0.02314 0.01337
O10 -0.00650 0.01781 0.01377
O11 -0.00005 -0.00034 -0.00010
O12 -0.02899 0.05428 0.06190
O13 0.00512 0.00504 -0.00451
O14 0.00034 0.00890 0.00495
O15 0.00049 0.00343 0.00249
O16 -0.00014 -0.00062 0.00054
O17 0.01400 -0.01526 0.00162
O18 -0.08908 0.27667 -0.06117
O19 -0.01342 -0.03909 0.00003
O20 -0.00227 -0.02749 -0.00027
Ca1 -0.00297 -0.01496 0.00581
Ca2 -0.00305 -0.01818 0.00001
Ca3 0.00429 -0.02336 -0.01610
Ca4 -0.00434 0.01017 0.00350
Ga1 0.00950 0.01795 -0.00519
Ga2 0.07900 -0.15582 0.06951
Br1 0.00073 0.00223 0.01187
Br2 0.00262 -0.00089 0.00371
Br3 -0.00046 -0.00408 -0.00111
Br4 0.00233 0.00083 -0.00908
Br5 -0.00141 -0.00548 0.00090
Br6 0.00431 -0.00342 -0.00330

O18 moved by -0.00011 -0.00132 0.01494
O1 0.00011 0.00016 -0.00025
O2 0.02883 -0.05410 -0.06130
O3 0.00596 -0.01806 -0.01326
O4 -0.01504 0.02339 -0.01373
O5 -0.00026 -0.00348 -0.00272
O6 0.00011 0.00036 -0.00044
O7 -0.00050 -0.00861 -0.00443
O8 -0.00541 -0.00548 0.00484
O9 0.01501 -0.02321 0.01344
O10 -0.00667 0.01815 0.01396
O11 -0.00004 -0.00038 -0.00012
O12 -0.02898 0.05413 0.06177
O13 0.00538 0.00542 -0.00463
O14 0.00032 0.00895 0.00490
O15 0.00050 0.00349 0.00248
O16 -0.00012 -0.00028 0.00030
O17 0.00492 -0.00175 -0.01245
O18 -0.04718 0.07753 -0.17383
O19 -0.00186 -0.00729 -0.01425
O20 0.00004 -0.00278 -0.01662
Ca1 -0.00920 -0.00815 0.03365
Ca2 0.00897 0.00254 0.02978
Ca3 -0.00202 0.01101 0.03927
Ca4 -0.00053 -0.00036 0.01233
Ga1 0.00232 0.00110 0.00913
Ga2 0.04131 -0.07401 0.07259
Br1 0.00560 -0.00776 0.01963
Br2 0.00328 -0.00423 0.00127
Br3 -0.00012 -0.00109 -0.00263
Br4 -0.00660 0.00906 0.01163
Br5 0.00126 0.00188 -0.00236
Br6 0.00052 0.00390 -0.00796

O18 moved by 0.00011 0.00132 -0.01494
O1 0.00011 0.00029 -0.00037
O2 0.02903 -0.05445 -0.06186
O3 0.00686 -0.01808 -0.01371
O4 -0.01523 0.02319 -0.01376
O5 -0.00024 -0.00366 -0.00295
O6 0.00013 0.00113 -0.00113
O7 -0.00049 -0.00809 -0.00428
O8 -0.00526 -0.00534 0.00434
O9 0.01509 -0.02297 0.01332
O10 -0.00653 0.01800 0.01384
O11 -0.00005 -0.00047 0.00003
O12 -0.02910 0.05447 0.06214
O13 0.00523 0.00510 -0.00469
O14 0.00033 0.00836 0.00468
O15 0.00053 0.00363 0.00276
O16 -0.00019 -0.00101 0.00061
O17 -0.00497 0.00108 0.01295
O18 0.04966 -0.07949 0.17421
O19 0.00200 0.00742 0.01418
O20 0.00047 0.00362 0.01697
Ca1 0.00813 0.00664 -0.03167
Ca2 -0.00796 -0.00203 -0.02908
Ca3 0.00222 -0.01267 -0.04130
Ca4 0.00041 0.00052 -0.01172
Ga1 -0.00321 -0.00160 -0.00960
Ga2 -0.04376 0.07820 -0.07300
Br1 -0.00607 0.00778 -0.01961
Br2 -0.00256 0.00457 -0.00184
Br3 -0.00009 0.00103 0.00099
Br4 0.00643 -0.00882 -0.01225
Br5 -0.00067 -0.00243 0.00367
Br6 -0.00032 -0.00386 0.00809

O19 moved by 0.01500 0.00000 -0.00001
O1 0.00011 0.00021 -0.00031
O2 0.02896 -0.05434 -0.06164
O3 0.00654 -0.01818 -0.01364
O4 -0.01517 0.02338 -0.01377
O5 -0.00024 -0.00348 -0.00276
O6 0.00013 0.00094 -0.00089
O7 -0.00051 -0.00860 -0.00451
O8 -0.00535 -0.00543 0.00459
O9 0.01508 -0.02320 0.01339
O10 -0.00664 0.01831 0.01408
O11 -0.00005 -0.00042 -0.00005
O12 -0.02906 0.05436 0.06200
O13 0.00534 0.00527 -0.00467
O14 0.00033 0.00896 0.00492
O15 0.00050 0.00347 0.00254
O16 -0.00016 -0.00075 0.00056
O17 0.08033 -0.00758 -0.00294
O18 -0.00401 0.01273 -0.00072
O19 -0.30802 -0.12980 0.04345
O20 0.01647 0.00958 0.00428
Ca1 0.00017 -0.00393 -0.00052
Ca2 0.00705 0.00225 -0.00090
Ca3 0.00000 -0.00563 -0.00067
Ca4 0.01252 -0.00359 -0.01283
Ga1 0.13431 0.06332 -0.05906
Ga2 0.05179 0.05141 0.02932
Br1 0.00045 0.00414 0.00451
Br2 0.00022 -0.00191 -0.00022
Br3 0.00220 0.00231 0.00474
Br4 0.00144 0.00226 -0.00228
Br5 0.00507 0.00398 -0.00634
Br6 0.00011 -0.00002 0.00031

O19 moved by -0.01500 0.00000 0.00001
O1 0.00011 0.00024 -0.00031
O2 0.02890 -0.05421 -0.06152
O3 0.00628 -0.01795 -0.01334
O4 -0.01511 0.02320 -0.01373
O5 -0.00026 -0.00366 -0.00291
O6 0.00012 0.00056 -0.00068
O7 -0.00048 -0.00811 -0.00421
O8 -0.00533 -0.00539 0.00458
O9 0.01503 -0.02298 0.01337
O10 -0.00655 0.01785 0.01373
O11 -0.00005 -0.00043 -0.00003
O12 -0.02902 0.05425 0.06191
O13 0.00527 0.00525 -0.00466
O14 0.00032 0.00835 0.00467
O15 0.00052 0.00365 0.00270
O16 -0.00015 -0.00055 0.00035
O17 -0.08053 0.00655 0.00349
O18 0.00449 -0.01327 0.00090
O19 0.29929 0.12834 -0.03723
O20 -0.01577 -0.00842 -0.00392
Ca1 -0.00033 0.00385 0.00128
Ca2 -0.00656 -0.00247 0.00129
Ca3 0.00002 0.00562 0.00016
Ca4 -0.01356 0.00438 0.01432
Ga1 -0.12324 -0.05784 0.05319
Ga2 -0.05489 -0.05572 -0.03138
Br1 -0.00072 -0.00428 -0.00397
Br2 0.00046 0.00233 -0.00039
Br3 -0.00246 -0.00234 -0.00634
Br4 -0.00145 -0.00223 0.00146
Br5 -0.00447 -0.00443 0.00748
Br6 0.00005 -0.00006 -0.00030

O19 moved by -0.00489 0.01418 0.00000
O1 0.00011 0.00021 -0.00030
O2 0.02896 -0.05435 -0.06164
O3 0.00638 -0.01814 -0.01355
O4 -0.01515 0.02338 -0.01376
O5 -0.00024 -0.00350 -0.00277
O6 0.00012 0.00083 -0.00084
O7 -0.00050 -0.00850 -0.00442
O8 -0.00530 -0.00535 0.00458
O9 0.01508 -0.02319 0.01340
O10 -0.00661 0.01815 0.01404
O11 -0.00005 -0.00041 -0.00006
O12 -0.02907 0.05438 0.06202
O13 0.00531 0.00521 -0.00463
O14 0.00033 0.00883 0.00488
O15 0.00050 0.00349 0.00255
O16 -0.00016 -0.00072 0.00051
O17 -0.01956 -0.00910 0.00087
O18 0.00903 0.03736 -0.00278
O19 -0.02073 -0.13736 -0.03805
O20 0.00350 0.00925 -0.00088
Ca1 -0.00246 -0.00876 0.00154
Ca2 0.00162 0.00536 0.00625
Ca3 0.00107 -0.00920 -0.00174
Ca4 -0.01075 0.01554 0.01062
Ga1 0.00081 0.02330 0.00017
Ga2 0.03093 0.06255 0.02174
Br1 0.00214 0.00232 0.00508
Br2 0.00026 0.00445 -0.00038
Br3 0.00083 -0.00169 0.00286
Br4 0.00075 -0.00127 -0.00235
Br5 0.00226 -0.00100 -0.00183
Br6 0.00053 0.00803 -0.00116

O19 moved by 0.00489 -0.01418 0.00000
O1 0.00011 0.00024 -0.00032
O2 0.02889 -0.05420 -0.06152
O3 0.00643 -0.01799 -0.01343
O4 -0.01513 0.02321 -0.01374
O5 -0.00026 -0.00364 -0.00290
O6 0.00012 0.00066 -0.00073
O7 -0.00049 -0.00820 -0.00429
O8 -0.00537 -0.00546 0.00460
O9 0.01502 -0.02299 0.01336
O10 -0.00658 0.01800 0.01377
O11 -0.00005 -0.00044 -0.00002
O12 -0.02901 0.05423 0.06189
O13 0.00531 0.00531 -0.00469
O14 0.00032 0.00849 0.00471
O15 0.00052 0.00363 0.00270
O16 -0.00015 -0.00058 0.00041
O17 0.01945 0.00873 -0.00043
O18 -0.00895 -0.03880 0.00306
O19 0.02513 0.14038 0.03680
O20 -0.00298 -0.00841 0.00122
Ca1 0.00228 0.00872 -0.00082
Ca2 -0.00090 -0.00618 -0.00543
Ca3 -0.00104 0.00928 0.00131
Ca4 0.00981 -0.01506 -0.00921
Ga1 -0.00280 -0.02432 0.00004
Ga2 -0.03380 -0.06347 -0.02278
Br1 -0.00247 -0.00241 -0.00456
Br2 0.00041 -0.00407 -0.00023
Br3 -0.00106 0.00162 -0.00451
Br4 -0.00076 0.00134 0.00150
Br5 -0.00170 0.00042 0.00314
Br6 -0.00038 -0.00797 0.00113

O19 moved by -0.00011 -0.00132 0.01494
O1 0.00011 0.00024 -0.00030
O2 0.02891 -0.05428 -0.06150
O3 0.00609 -0.01775 -0.01336
O4 -0.01509 0.02326 -0.01375
O5 -0.00028 -0.00361 -0.00288
O6 0.00013 0.00075 -0.00066
O7 -0.00049 -0.00830 -0.00424
O8 -0.00531 -0.00541 0.00470
O9 0.01507 -0.02308 0.01338
O10 -0.00656 0.01768 0.01358
O11 -0.00004 -0.00046 -0.00006
O12 -0.02905 0.05433 0.06195
O13 0.00536 0.00525 -0.00463
O14 0.00032 0.00861 0.00479
O15 0.00052 0.00364 0.00265
O16 -0.00015 -0.00064 0.00060
O17 -0.00433 0.00123 -0.01650
O18 -0.00250 -0.00511 -0.01391
O19 0.05324 -0.00791 -0.11975
O20 -0.00213 0.00128 -0.01280
Ca1 -0.00037 -0.00112 0.00810
Ca2 -0.00135 0.00328 0.01346
Ca3 0.00073 0.00103 0.00763
Ca4 -0.00916 0.00485 0.02707
Ga1 -0.05070 -0.02141 0.05015
Ga2 0.01870 0.02169 0.04098
Br1 0.00291 0.00774 0.00409
Br2 0.00021 0.00041 -0.00132
Br3 0.00537 0.00559 0.00832
Br4 -0.00240 -0.00381 0.00132
Br5 -0.00733 -0.00655 0.00727
Br6 -0.00048 -0.00138 -0.00435

O19 moved by 0.00011 0.00132 -0.01494
O1 0.00011 0.00020 -0.00031
O2 0.02894 -0.05427 -0.06166
O3 0.00673 -0.01839 -0.01361
O4 -0.01518 0.02332 -0.01374
O5 -0.00022 -0.00352 -0.00279
O6 0.00012 0.00074 -0.00091
O7 -0.00050 -0.00841 -0.00447
O8 -0.00537 -0.00541 0.00447
O9 0.01503 -0.02310 0.01338
O10 -0.00663 0.01848 0.01423
O11 -0.00005 -0.00039 -0.00003
O12 -0.02903 0.05428 0.06196
O13 0.00525 0.00527 -0.00470
O14 0.00033 0.00870 0.00480
O15 0.00050 0.00348 0.00260
O16 -0.00016 -0.00065 0.00032
O17 0.00408 -0.00169 0.01696
O18 0.00286 0.00453 0.01408
O19 -0.05401 0.00770 0.11745
O20 0.00260 -0.00050 0.01312
Ca1 0.00017 0.00107 -0.00726
Ca2 0.00192 -0.00381 -0.01282
Ca3 -0.00072 -0.00098 -0.00824
Ca4 0.00818 -0.00415 -0.02593
Ga1 0.05137 0.02140 -0.04994
Ga2 -0.01913 -0.02160 -0.04037
Br1 -0.00330 -0.00800 -0.00366
Br2 0.00046 -0.00002 0.00070
Br3 -0.00545 -0.00550 -0.00973
Br4 0.00233 0.00380 -0.00211
Br5 0.00806 0.00614 -0.00617
Br6 0.00064 0.00132 0.00439

O20 moved by 0.01500 0.00000 -0.00001
O1 0.00011 0.00020 -0.00029
O2 0.02885 -0.05414 -0.06143
O3 0.00651 -0.01817 -0.01360
O4 -0.01510 0.02324 -0.01372
O5 -0.00025 -0.00358 -0.00284
O6 0.00012 0.00069 -0.00076
O7 -0.00050 -0.00831 -0.00434
O8 -0.00525 -0.00538 0.00456
O9 0.01504 -0.02299 0.01340
O10 -0.00668 0.01821 0.01400
O11 -0.00005 -0.00040 -0.00006
O12 -0.02897 0.05423 0.06182
O13 0.00523 0.00521 -0.00462
O14 0.00033 0.00861 0.00479
O15 0.00051 0.00358 0.00264
O16 -0.00013 -0.00061 0.00047
O17 -0.00464 -0.00793 -0.00176
O18 -0.00036 0.00205 0.00012
O19 0.01617 0.00905 -0.00154
O20 -0.12213 -0.05569 -0.04440
Ca1 0.01313 -0.00651 -0.00759
Ca2 0.00118 -0.00131 0.00159
Ca3 0.00595 -0.00062 -0.00056
Ca4 0.01456 -0.00666 0.01328
Ga1 0.05654 0.06551 0.03795
Ga2 -0.00480 -0.00010 -0.00009
Br1 0.00012 0.00094 -0.00031
Br2 0.00204 0.00328 0.00206
Br3 0.00091 0.00324 -0.00690
Br4 0.00021 -0.00367 -0.00039
Br5 -0.00203 0.00137 0.00576
Br6 0.02330 -0.00328 0.00277

O20 moved by -0.01500 0.00000 0.00001
O1 0.00011 0.00024 -0.00032
O2 0.02900 -0.05441 -0.06173
O3 0.00630 -0.01796 -0.01337
O4 -0.01517 0.02335 -0.01378
O5 -0.00024 -0.00356 -0.00283
O6 0.00013 0.00080 -0.00082
O7 -0.00050 -0.00840 -0.00437
O8 -0.00543 -0.00544 0.00462
O9 0.01506 -0.02319 0.01336
O10 -0.00651 0.01794 0.01381
O11 -0.00005 -0.00045 -0.00003
O12 -0.02911 0.05437 0.06209
O13 0.00539 0.00531 -0.00471
O14 0.00033 0.00870 0.00479
O15 0.00051 0.00354 0.00261
O16 -0.00018 -0.00068 0.00045
O17 0.00428 0.00758 0.00223
O18 0.00067 -0.00294 0.00010
O19 -0.01607 -0.00893 0.00136
O20 0.12176 0.05986 0.04470
Ca1 -0.01329 0.00683 0.00870
Ca2 -0.00099 0.00129 -0.00141
Ca3 -0.00598 0.00062 0.00022
Ca4 -0.01358 0.00587 -0.01165
Ga1 -0.05751 -0.06898 -0.03972
Ga2 0.00458 0.00055 0.00008
Br1 -0.00044 -0.00111 0.00082
Br2 -0.00136 -0.00285 -0.00264
Br3 -0.00103 -0.00325 0.00527
Br4 -0.00023 0.00368 -0.00045
Br5 0.00272 -0.00187 -0.00445
Br6 -0.02326 0.00356 -0.00295

O20 moved by -0.00489 0.01418 0.00000
O1 0.00011 0.00017 -0.00029
O2 0.02887 -0.05417 -0.06147
O3 0.00652 -0.01779 -0.01384
O4 -0.01510 0.02319 -0.01372
O5 -0.00025 -0.00355 -0.00283
O6 0.00012 0.00062 -0.00073
O7 -0.00049 -0.00828 -0.00433
O8 -0.00532 -0.00547 0.00462
O9 0.01502 -0.02296 0.01339
O10 -0.00633 0.01766 0.01353
O11 -0.00005 -0.00036 -0.00007
O12 -0.02899 0.05421 0.06185
O13 0.00533 0.00533 -0.00468
O14 0.00033 0.00857 0.00482
O15 0.00051 0.00354 0.00261
O16 -0.00015 -0.00049 0.00040
O17 -0.01065 0.04433 0.00182
O18 -0.00186 0.02596 -0.00057
O19 0.00343 0.00910 0.00233
O20 -0.01264 -0.24298 -0.03544
Ca1 -0.01204 0.01995 0.01209
Ca2 -0.00492 -0.00934 0.00234
Ca3 0.00063 0.02334 -0.01515
Ca4 -0.01183 0.02199 -0.00754
Ga1 0.04485 0.11563 0.04531
Ga2 0.01292 -0.01778 -0.00491
Br1 -0.00205 0.00458 0.00074
Br2 0.00151 -0.00072 0.00216
Br3 0.00160 -0.00282 -0.00561
Br4 -0.00046 0.00658 -0.00071
Br5 0.00287 -0.00365 0.00905
Br6 -0.01154 0.00565 -0.00518

O20 moved by 0.00489 -0.01418 0.00000
O1 0.00011 0.00027 -0.00033
O2 0.02899 -0.05438 -0.06169
O3 0.00629 -0.01834 -0.01313
O4 -0.01517 0.02339 -0.01378
O5 -0.00025 -0.00358 -0.00284
O6 0.00013 0.00088 -0.00084
O7 -0.00050 -0.00843 -0.00439
O8 -0.00535 -0.00535 0.00456
O9 0.01509 -0.02322 0.01337
O10 -0.00686 0.01849 0.01427
O11 -0.00004 -0.00049 -0.00001
O12 -0.02909 0.05440 0.06205
O13 0.00529 0.00519 -0.00465
O14 0.00032 0.00874 0.00477
O15 0.00051 0.00357 0.00264
O16 -0.00016 -0.00081 0.00052
O17 0.01057 -0.04583 -0.00137
O18 0.00223 -0.02643 0.00075
O19 -0.00307 -0.00856 -0.00251
O20 0.01717 0.24754 0.03812
Ca1 0.01100 -0.01856 -0.00968
Ca2 0.00514 0.00928 -0.00220
Ca3 -0.00037 -0.02229 0.01335
Ca4 0.01289 -0.02251 0.00917
Ga1 -0.05040 -0.12125 -0.04923
Ga2 -0.01331 0.01809 0.00493
Br1 0.00173 -0.00473 -0.00025
Br2 -0.00084 0.00109 -0.00277
Br3 -0.00174 0.00287 0.00389
Br4 0.00045 -0.00648 -0.00012
Br5 -0.00228 0.00320 -0.00771
Br6 0.01144 -0.00572 0.00510

O20 moved by -0.00011 -0.00132 0.01494
O1 0.00010 0.00027 -0.00031
O2 0.02894 -0.05439 -0.06154
O3 0.00598 -0.01794 -0.01316
O4 -0.01503 0.02313 -0.01368
O5 -0.00029 -0.00371 -0.00294
O6 0.00012 0.00062 -0.00067
O7 -0.00048 -0.00815 -0.00422
O8 -0.00524 -0.00512 0.00453
O9 0.01501 -0.02278 0.01350
O10 -0.00664 0.01808 0.01376
O11 -0.00004 -0.00050 -0.00003
O12 -0.02908 0.05440 0.06209
O13 0.00516 0.00501 -0.00445
O14 0.00031 0.00845 0.00470
O15 0.00053 0.00374 0.00273
O16 -0.00012 -0.00054 0.00049
O17 0.00022 -0.00056 -0.01412
O18 0.00040 -0.00242 -0.01655
O19 0.00335 -0.00059 -0.01314
O20 -0.03818 -0.02921 -0.16317
Ca1 -0.00801 0.00526 0.03234
Ca2 0.00049 0.00224 0.01179
Ca3 -0.00258 -0.01442 0.04141
Ca4 0.01026 -0.00639 0.03090
Ga1 0.02981 0.04788 0.06067
Ga2 0.00050 0.00215 0.01013
Br1 0.00113 -0.00317 -0.00273
Br2 0.00297 0.00460 0.00059
Br3 -0.00706 -0.00889 0.01240
Br4 0.00009 0.00016 -0.00215
Br5 0.00602 0.00761 0.01797
Br6 0.00126 -0.00478 -0.00716

O20 moved by 0.00011 0.00132 -0.01494
O1 0.00011 0.00017 -0.00030
O2 0.02891 -0.05416 -0.06162
O3 0.00683 -0.01820 -0.01381
O4 -0.01525 0.02345 -0.01382
O5 -0.00020 -0.00343 -0.00273
O6 0.00013 0.00087 -0.00090
O7 -0.00051 -0.00855 -0.00449
O8 -0.00543 -0.00569 0.00464
O9 0.01510 -0.02340 0.01326
O10 -0.00655 0.01807 0.01404
O11 -0.00005 -0.00035 -0.00005
O12 -0.02901 0.05421 0.06181
O13 0.00545 0.00550 -0.00487
O14 0.00035 0.00886 0.00488
O15 0.00049 0.00338 0.00252
O16 -0.00019 -0.00075 0.00042
O17 -0.00052 0.00036 0.01462
O18 -0.00009 0.00164 0.01683
O19 -0.00297 0.00113 0.01300
O20 0.03880 0.02882 0.16364
Ca1 0.00722 -0.00419 -0.03078
Ca2 -0.00030 -0.00230 -0.01152
Ca3 0.00286 0.01676 -0.04415
Ca4 -0.00926 0.00580 -0.02965
Ga1 -0.03149 -0.04994 -0.06059
Ga2 -0.00074 -0.00187 -0.01030
Br1 -0.00149 0.00307 0.00328
Br2 -0.00226 -0.00417 -0.00118
Br3 0.00668 0.00868 -0.01373
Br4 -0.00011 -0.00010 0.00129
Br5 -0.00554 -0.00831 -0.01707
Br6 -0.00105 0.00469 0.00731

Ca1 moved by 0.01500 0.00000 -0.00001
O1 0.00011 0.00022 -0.00030
O2 0.02896 -0.05434 -0.06165
O3 0.00615 -0.01779 -0.01344
O4 -0.01511 0.02327 -0.01372
O5 -0.00025 -0.00355 -0.00282
O6 0.00012 0.00066 -0.00071
O7 -0.00050 -0.00838 -0.00437
O8 -0.00541 -0.00546 0.00467
O9 0.01503 -0.02306 0.01338
O10 -0.00648 0.01781 0.01376
O11 -0.00005 -0.00043 -0.00005
O12 -0.02907 0.05434 0.06203
O13 0.00540 0.00535 -0.00474
O14 0.00033 0.00869 0.00482
O15 0.00051 0.00354 0.00260
O16 -0.00022 -0.00057 0.00043
O17 0.00022 0.00210 -0.00022
O18 0.01330 0.00715 -0.00803
O19 0.00035 -0.00221 -0.00055
O20 0.01351 -0.00740 -0.00823
Ca1 -0.07743 0.00059 0.01585
Ca2 0.01218 0.00511 0.00163
Ca3 0.00112 -0.00003 -0.01171
Ca4 0.01170 -0.00532 0.00181
Ga1 -0.00346 -0.00298 -0.00239
Ga2 -0.00312 0.00302 -0.00226
Br1 0.00030 -0.00002 0.00214
Br2 0.02155 0.00011 0.00521
Br3 0.00170 -0.00045 -0.00176
Br4 0.00177 0.00049 -0.00137
Br5 0.00079 -0.00034 0.00250
Br6 0.00592 -0.00008 0.00747

Ca1 moved by -0.01500 0.00000 0.00001
O1 0.00011 0.00023 -0.00031
O2 0.02890 -0.05422 -0.06151
O3 0.00667 -0.01835 -0.01354
O4 -0.01517 0.02331 -0.01377
O5 -0.00025 -0.00359 -0.00285
O6 0.00012 0.00082 -0.00086
O7 -0.00050 -0.00833 -0.00434
O8 -0.00527 -0.00536 0.00450
O9 0.01507 -0.02313 0.01338
O10 -0.00671 0.01834 0.01405
O11 -0.00005 -0.00043 -0.00003
O12 -0.02902 0.05427 0.06188
O13 0.00522 0.00518 -0.00460
O14 0.00033 0.00863 0.00476
O15 0.00051 0.00358 0.00264
O16 -0.00009 -0.00072 0.00049
O17 -0.00044 -0.00268 0.00074
O18 -0.01289 -0.00753 0.00791
O19 -0.00015 0.00264 0.00044
O20 -0.01291 0.00785 0.00826
Ca1 0.07690 -0.00063 -0.01472
Ca2 -0.01198 -0.00479 -0.00154
Ca3 -0.00119 0.00010 0.01122
Ca4 -0.01182 0.00511 -0.00140
Ga1 0.00255 0.00244 0.00206
Ga2 0.00286 -0.00268 0.00225
Br1 -0.00064 -0.00013 -0.00164
Br2 -0.02024 0.00028 -0.00489
Br3 -0.00192 0.00052 0.00009
Br4 -0.00180 -0.00053 0.00048
Br5 -0.00019 -0.00018 -0.00125
Br6 -0.00608 0.00005 -0.00790

Ca1 moved by -0.00489 0.01418 0.00000
O1 0.00011 0.00026 -0.00035
O2 0.02903 -0.05450 -0.06175
O3 0.00648 -0.01819 -0.01350
O4 -0.01516 0.02333 -0.01376
O5 -0.00025 -0.00356 -0.00280
O6 0.00014 0.00133 -0.00154
O7 -0.00050 -0.00842 -0.00439
O8 -0.00512 -0.00514 0.00426
O9 0.01506 -0.02316 0.01338
O10 -0.00663 0.01816 0.01398
O11 -0.00005 -0.00047 -0.00001
O12 -0.02915 0.05450 0.06220
O13 0.00510 0.00488 -0.00446
O14 0.00033 0.00873 0.00482
O15 0.00051 0.00356 0.00260
O16 -0.00015 -0.00107 0.00110
O17 0.00349 -0.01112 0.00236
O18 0.00212 0.01429 -0.00305
O19 -0.00364 -0.00899 -0.00183
O20 -0.00991 0.01924 0.00807
Ca1 0.02500 -0.09164 -0.00491
Ca2 0.00261 0.01375 0.00040
Ca3 -0.00043 -0.01259 0.00358
Ca4 -0.01050 0.01727 -0.00129
Ga1 0.00293 0.01691 0.00994
Ga2 -0.00144 0.01552 -0.00869
Br1 0.00006 -0.00058 0.00224
Br2 -0.00648 0.00750 -0.00201
Br3 -0.00016 0.00754 -0.00697
Br4 -0.00128 0.00959 0.00747
Br5 -0.00027 -0.00067 -0.00258
Br6 -0.00192 0.00379 -0.00253

Ca1 moved by 0.00489 -0.01418 0.00000
O1 0.00011 0.00018 -0.00027
O2 0.02883 -0.05405 -0.06141
O3 0.00633 -0.01794 -0.01348
O4 -0.01512 0.02325 -0.01373
O5 -0.00025 -0.00357 -0.00287
O6 0.00011 0.00016 -0.00003
O7 -0.00049 -0.00829 -0.00432
O8 -0.00555 -0.00568 0.00491
O9 0.01504 -0.02302 0.01339
O10 -0.00656 0.01798 0.01383
O11 -0.00005 -0.00038 -0.00007
O12 -0.02893 0.05411 0.06171
O13 0.00552 0.00564 -0.00487
O14 0.00032 0.00859 0.00477
O15 0.00051 0.00356 0.00264
O16 -0.00016 -0.00021 -0.00019
O17 -0.00370 0.01057 -0.00179
O18 -0.00142 -0.01446 0.00272
O19 0.00387 0.00944 0.00176
O20 0.01132 -0.01989 -0.00920
Ca1 -0.02648 0.09245 0.00695
Ca2 -0.00251 -0.01380 -0.00028
Ca3 0.00040 0.01273 -0.00398
Ca4 0.01068 -0.01729 0.00175
Ga1 -0.00389 -0.01762 -0.01050
Ga2 0.00122 -0.01515 0.00850
Br1 -0.00040 0.00044 -0.00173
Br2 0.00709 -0.00709 0.00139
Br3 -0.00011 -0.00847 0.00575
Br4 0.00121 -0.00842 -0.00779
Br5 0.00087 0.00015 0.00386
Br6 0.00210 -0.00386 0.00257

Ca1 moved by -0.00011 -0.00132 0.01494
O1 0.00012 0.00004 -0.00020
O2 0.02902 -0.05432 -0.06177
O3 0.00649 -0.01766 -0.01360
O4 -0.01512 0.02324 -0.01374
O5 -0.00022 -0.00362 -0.00290
O6 0.00012 0.00149 -0.00122
O7 -0.00050 -0.00827 -0.00441
O8 -0.00539 -0.00541 0.00457
O9 0.01503 -0.02305 0.01331
O10 -0.00632 0.01759 0.01372
O11 -0.00006 -0.00023 -0.00016
O12 -0.02912 0.05433 0.06207
O13 0.00534 0.00528 -0.00469
O14 0.00034 0.00856 0.00479
O15 0.00051 0.00355 0.00267
O16 -0.00013 -0.00158 -0.00002
O17 -0.00139 -0.00027 0.00776
O18 -0.00795 -0.00948 0.03192
O19 -0.00044 0.00209 0.00786
O20 -0.00703 0.00705 0.03154
Ca1 0.01499 0.00743 -0.10665
Ca2 -0.00350 -0.00398 -0.02337
Ca3 -0.00696 0.00129 0.02507
Ca4 -0.00239 0.00105 -0.02298
Ga1 0.00095 0.01074 -0.00042
Ga2 0.00161 -0.01378 0.00175
Br1 -0.00040 0.00169 -0.00178
Br2 0.00516 -0.00051 0.01501
Br3 -0.00079 -0.00386 0.01030
Br4 -0.00071 0.00293 0.00949
Br5 0.00015 -0.00186 -0.00077
Br6 0.00853 -0.00044 0.01685

Ca1 moved by 0.00011 0.00132 -0.01494
O1 0.00009 0.00040 -0.00041
O2 0.02884 -0.05423 -0.06139
O3 0.00631 -0.01847 -0.01337
O4 -0.01515 0.02334 -0.01375
O5 -0.00027 -0.00352 -0.00277
O6 0.00013 0.00001 -0.00035
O7 -0.00049 -0.00843 -0.00430
O8 -0.00529 -0.00540 0.00460
O9 0.01507 -0.02313 0.01345
O10 -0.00687 0.01855 0.01408
O11 -0.00003 -0.00062 0.00007
O12 -0.02896 0.05427 0.06184
O13 0.00528 0.00523 -0.00463
O14 0.00032 0.00875 0.00479
O15 0.00051 0.00357 0.00258
O16 -0.00018 0.00027 0.00089
O17 0.00120 -0.00031 -0.00730
O18 0.00918 0.01012 -0.03298
O19 0.00066 -0.00169 -0.00802
O20 0.00817 -0.00721 -0.03201
Ca1 -0.01636 -0.00770 0.11083
Ca2 0.00369 0.00387 0.02361
Ca3 0.00723 -0.00126 -0.02618
Ca4 0.00226 -0.00083 0.02350
Ga1 -0.00188 -0.01140 0.00011
Ga2 -0.00189 0.01432 -0.00177
Br1 0.00006 -0.00187 0.00229
Br2 -0.00439 0.00091 -0.01562
Br3 0.00056 0.00350 -0.01184
Br4 0.00069 -0.00274 -0.01035
Br5 0.00046 0.00137 0.00203
Br6 -0.00902 0.00040 -0.01766

Ca2 moved by 0.01500 0.00000 -0.00001
O1 0.00011 0.00023 -0.00031
O2 0.02892 -0.05422 -0.06158
O3 0.00649 -0.01808 -0.01351
O4 -0.01515 0.02327 -0.01374
O5 -0.00025 -0.00358 -0.00285
O6 0.00011 0.00069 -0.00075
O7 -0.00049 -0.00832 -0.00433
O8 -0.00536 -0.00544 0.00460
O9 0.01505 -0.02307 0.01337
O10 -0.00660 0.01808 0.01388
O11 -0.00005 -0.00043 -0.00004
O12 -0.02914 0.05423 0.06193
O13 0.00535 0.00531 -0.00469
O14 0.00033 0.00861 0.00477
O15 0.00051 0.00356 0.00264
O16 -0.00013 -0.00061 0.00041
O17 0.01323 0.00642 -0.00917
O18 0.01385 0.00751 0.00893
O19 0.00676 0.00399 -0.00148
O20 0.00135 -0.00453 0.00014
Ca1 0.01198 0.00668 -0.00250
Ca2 -0.08251 -0.02220 -0.00919
Ca3 -0.00022 0.00490 0.00322
Ca4 0.01034 0.00080 0.00052
Ga1 -0.01541 0.00754 -0.00351
Ga2 0.03414 -0.00955 0.01343
Br1 -0.00174 0.00075 -0.00147
Br2 0.00276 -0.00118 0.00091
Br3 0.00192 -0.00207 -0.00130
Br4 0.00288 -0.00007 -0.00103
Br5 0.00101 -0.00106 0.00108
Br6 -0.00012 0.00186 0.00160

Ca2 moved by -0.01500 0.00000 0.00001
O1 0.00011 0.00022 -0.00031
O2 0.02894 -0.05432 -0.06158
O3 0.00633 -0.01805 -0.01346
O4 -0.01513 0.02332 -0.01375
O5 -0.00025 -0.00356 -0.00282
O6 0.00014 0.00082 -0.00084
O7 -0.00050 -0.00839 -0.00438
O8 -0.00531 -0.00537 0.00456
O9 0.01506 -0.02311 0.01339
O10 -0.00660 0.01807 0.01392
O11 -0.00005 -0.00042 -0.00005
O12 -0.02895 0.05437 0.06198
O13 0.00526 0.00520 -0.00463
O14 0.00033 0.00870 0.00481
O15 0.00051 0.00355 0.00261
O16 -0.00018 -0.00069 0.00051
O17 -0.01238 -0.00631 0.00870
O18 -0.01477 -0.00914 -0.00972
O19 -0.00686 -0.00337 0.00108
O20 -0.00082 0.00537 0.00022
Ca1 -0.01217 -0.00707 0.00328
Ca2 0.08349 0.02210 0.01165
Ca3 0.00023 -0.00486 -0.00376
Ca4 -0.01043 -0.00040 -0.00005
Ga1 0.01433 -0.00822 0.00328
Ga2 -0.03451 0.01013 -0.01402
Br1 0.00141 -0.00091 0.00201
Br2 -0.00208 0.00159 -0.00159
Br3 -0.00209 0.00204 -0.00036
Br4 -0.00304 0.00014 0.00068
Br5 -0.00040 0.00053 0.00020
Br6 0.00030 -0.00190 -0.00159

Ca2 moved by -0.00489 0.01418 0.00000
O1 0.00011 0.00012 -0.00027
O2 0.02875 -0.05397 -0.06112
O3 0.00626 -0.01785 -0.01349
O4 -0.01513 0.02327 -0.01374
O5 -0.00025 -0.00353 -0.00280
O6 0.00012 0.00043 -0.00070
O7 -0.00050 -0.00839 -0.00436
O8 -0.00507 -0.00541 0.00448
O9 0.01505 -0.02307 0.01337
O10 -0.00650 0.01786 0.01378
O11 -0.00005 -0.00030 -0.00010
O12 -0.02885 0.05406 0.06154
O13 0.00506 0.00514 -0.00446
O14 0.00033 0.00870 0.00483
O15 0.00051 0.00352 0.00259
O16 -0.00016 -0.00037 0.00022
O17 -0.00067 0.01157 -0.00207
O18 0.00159 0.01717 0.00106
O19 -0.00012 0.00599 0.00402
O20 -0.00133 -0.00768 0.00151
Ca1 0.00068 0.01314 -0.00102
Ca2 0.00652 -0.07959 0.02338
Ca3 0.00105 0.00325 0.00291
Ca4 -0.00427 0.01438 0.00269
Ga1 0.01082 0.01945 -0.01971
Ga2 -0.01025 -0.02030 -0.00802
Br1 -0.00036 0.00261 0.00085
Br2 -0.00063 0.01159 -0.00962
Br3 -0.00050 0.00693 0.00551
Br4 -0.00315 0.00795 0.00013
Br5 -0.00025 -0.00248 0.00246
Br6 0.00112 -0.00416 -0.00387

Ca2 moved by 0.00489 -0.01418 0.00000
O1 0.00011 0.00033 -0.00035
O2 0.02911 -0.05458 -0.06204
O3 0.00656 -0.01829 -0.01348
O4 -0.01515 0.02331 -0.01376
O5 -0.00025 -0.00361 -0.00287
O6 0.00013 0.00106 -0.00087
O7 -0.00049 -0.00832 -0.00435
O8 -0.00560 -0.00541 0.00469
O9 0.01506 -0.02311 0.01339
O10 -0.00669 0.01830 0.01402
O11 -0.00004 -0.00055 0.00002
O12 -0.02923 0.05454 0.06237
O13 0.00556 0.00537 -0.00487
O14 0.00032 0.00861 0.00476
O15 0.00052 0.00360 0.00266
O16 -0.00015 -0.00093 0.00069
O17 0.00049 -0.01211 0.00258
O18 -0.00139 -0.01796 -0.00086
O19 -0.00015 -0.00470 -0.00472
O20 0.00184 0.00856 -0.00108
Ca1 -0.00079 -0.01315 0.00174
Ca2 -0.00580 0.07899 -0.02354
Ca3 -0.00105 -0.00312 -0.00341
Ca4 0.00403 -0.01423 -0.00226
Ga1 -0.01158 -0.02004 0.01905
Ga2 0.00989 0.02054 0.00804
Br1 0.00004 -0.00277 -0.00035
Br2 0.00134 -0.01230 0.00965
Br3 0.00031 -0.00614 -0.00668
Br4 0.00314 -0.00790 -0.00093
Br5 0.00084 0.00197 -0.00118
Br6 -0.00099 0.00409 0.00393

Ca2 moved by -0.00011 -0.00132 0.01494
O1 0.00011 0.00030 -0.00040
O2 0.02927 -0.05486 -0.06240
O3 0.00662 -0.01801 -0.01357
O4 -0.01516 0.02330 -0.01377
O5 -0.00021 -0.00349 -0.00276
O6 0.00013 0.00103 -0.00104
O7 -0.00050 -0.00840 -0.00449
O8 -0.00532 -0.00537 0.00453
O9 0.01507 -0.02309 0.01334
O10 -0.00649 0.01797 0.01394
O11 -0.00005 -0.00047 0.00004
O12 -0.02934 0.05485 0.06238
O13 0.00528 0.00526 -0.00467
O14 0.00034 0.00869 0.00484
O15 0.00051 0.00344 0.00256
O16 -0.00016 -0.00090 0.00058
O17 -0.01320 -0.00689 0.02686
O18 0.01176 0.00182 0.02933
O19 -0.00136 0.00557 0.01299
O20 0.00187 0.00428 0.01198
Ca1 0.00096 -0.00055 -0.02281
Ca2 -0.00770 0.02895 -0.08977
Ca3 0.00066 0.00476 0.00229
Ca4 0.00022 -0.00392 -0.02329
Ga1 -0.00606 -0.02686 0.00887
Ga2 0.01092 0.00092 0.01105
Br1 -0.00012 -0.00124 -0.00252
Br2 0.00145 -0.00713 0.01180
Br3 -0.00051 0.00277 0.00920
Br4 -0.00130 -0.00078 0.01276
Br5 0.00082 0.00108 -0.00078
Br6 0.00143 -0.00296 0.00294

Ca2 moved by 0.00011 0.00132 -0.01494
O1 0.00011 0.00015 -0.00021
O2 0.02859 -0.05370 -0.06078
O3 0.00619 -0.01812 -0.01340
O4 -0.01512 0.02328 -0.01372
O5 -0.00028 -0.00364 -0.00291
O6 0.00012 0.00047 -0.00053
O7 -0.00049 -0.00831 -0.00422
O8 -0.00535 -0.00545 0.00465
O9 0.01504 -0.02309 0.01342
O10 -0.00670 0.01818 0.01387
O11 -0.00004 -0.00038 -0.00012
O12 -0.02875 0.05377 0.06151
O13 0.00533 0.00526 -0.00466
O14 0.00031 0.00862 0.00474
O15 0.00052 0.00367 0.00268
O16 -0.00015 -0.00039 0.00034
O17 0.01419 0.00710 -0.02728
O18 -0.01229 -0.00314 -0.02962
O19 0.00131 -0.00473 -0.01358
O20 -0.00135 -0.00343 -0.01162
Ca1 -0.00111 0.00063 0.02351
Ca2 0.00807 -0.02974 0.09174
Ca3 -0.00067 -0.00472 -0.00277
Ca4 -0.00032 0.00397 0.02378
Ga1 0.00519 0.02662 -0.00929
Ga2 -0.01148 -0.00051 -0.01108
Br1 -0.00021 0.00109 0.00302
Br2 -0.00074 0.00708 -0.01228
Br3 0.00032 -0.00262 -0.01078
Br4 0.00122 0.00084 -0.01348
Br5 -0.00022 -0.00160 0.00204
Br6 -0.00130 0.00293 -0.00296

Ca3 moved by 0.01500 0.00000 -0.00001
O1 0.00010 0.00033 -0.00036
O2 0.02893 -0.05427 -0.06158
O3 0.00819 -0.01916 -0.01566
O4 -0.01527 0.02342 -0.01386
O5 -0.00025 -0.00366 -0.00292
O6 0.00012 0.00073 -0.00077
O7 -0.00047 -0.00805 -0.00430
O8 -0.00533 -0.00540 0.00458
O9 0.01519 -0.02329 0.01348
O10 -0.00640 0.01882 0.01407
O11 -0.00004 -0.00055 0.00005
O12 -0.02904 0.05430 0.06196
O13 0.00530 0.00525 -0.00466
O14 0.00031 0.00835 0.00465
O15 0.00052 0.00367 0.00273
O16 -0.00015 -0.00064 0.00045
O17 -0.00014 -0.00139 0.00107
O18 0.00613 -0.00299 -0.00231
O19 0.00009 0.00134 0.00075
O20 0.00627 0.00309 -0.00239
Ca1 0.00117 -0.00006 -0.00679
Ca2 -0.00016 0.00105 0.00084
Ca3 -0.07682 0.00010 0.00624
Ca4 -0.00033 -0.00097 0.00099
Ga1 -0.00083 0.00552 -0.00425
Ga2 -0.00063 -0.00565 -0.00430
Br1 0.00241 -0.00466 0.00358
Br2 0.00045 0.00020 -0.00026
Br3 -0.00009 0.00010 -0.00081
Br4 0.00000 -0.00009 -0.00043
Br5 0.00304 0.00460 0.00386
Br6 0.05766 0.00001 0.00634

Ca3 moved by -0.01500 0.00000 0.00001
O1 0.00011 0.00012 -0.00026
O2 0.02893 -0.05428 -0.06158
O3 0.00470 -0.01699 -0.01143
O4 -0.01501 0.02316 -0.01363
O5 -0.00024 -0.00348 -0.00275
O6 0.00012 0.00076 -0.00080
O7 -0.00052 -0.00865 -0.00441
O8 -0.00534 -0.00542 0.00459
O9 0.01492 -0.02290 0.01328
O10 -0.00679 0.01732 0.01371
O11 -0.00005 -0.00030 -0.00013
O12 -0.02904 0.05431 0.06195
O13 0.00531 0.00527 -0.00467
O14 0.00035 0.00896 0.00494
O15 0.00050 0.00345 0.00252
O16 -0.00016 -0.00066 0.00046
O17 -0.00009 0.00078 -0.00057
O18 -0.00571 0.00206 0.00236
O19 0.00011 -0.00089 -0.00088
O20 -0.00565 -0.00209 0.00258
Ca1 -0.00115 0.00002 0.00748
Ca2 0.00029 -0.00102 -0.00068
Ca3 0.07513 -0.00001 -0.00754
Ca4 0.00015 0.00105 -0.00050
Ga1 0.00003 -0.00608 0.00391
Ga2 0.00047 0.00599 0.00427
Br1 -0.00271 0.00455 -0.00308
Br2 0.00025 0.00019 -0.00038
Br3 -0.00012 -0.00012 -0.00080
Br4 -0.00003 0.00014 -0.00040
Br5 -0.00241 -0.00517 -0.00261
Br6 -0.05643 -0.00003 -0.00496

Ca3 moved by -0.00489 0.01418 0.00000
O1 0.00011 0.00010 -0.00024
O2 0.02893 -0.05431 -0.06158
O3 0.00675 -0.01815 -0.01444
O4 -0.01524 0.02356 -0.01384
O5 -0.00022 -0.00332 -0.00260
O6 0.00012 0.00076 -0.00081
O7 -0.00053 -0.00896 -0.00469
O8 -0.00531 -0.00536 0.00455
O9 0.01515 -0.02344 0.01341
O10 -0.00786 0.01932 0.01610
O11 -0.00005 -0.00029 -0.00015
O12 -0.02904 0.05433 0.06197
O13 0.00528 0.00520 -0.00464
O14 0.00037 0.00932 0.00520
O15 0.00048 0.00329 0.00236
O16 -0.00016 -0.00066 0.00046
O17 0.00527 -0.01096 -0.00002
O18 -0.00124 0.02407 0.01489
O19 -0.00522 -0.01126 -0.00042
O20 -0.00235 0.02167 -0.01115
Ca1 -0.00051 -0.01270 0.00270
Ca2 0.00480 0.00442 0.00481
Ca3 0.02529 -0.10301 -0.00495
Ca4 -0.00449 0.00519 -0.00489
Ga1 0.01085 0.02754 -0.01081
Ga2 -0.01127 0.03270 0.01356
Br1 -0.00355 0.01133 -0.00853
Br2 0.00030 0.00173 -0.00034
Br3 -0.00059 -0.00106 0.00029
Br4 0.00047 -0.00092 -0.00153
Br5 0.00175 0.00736 0.00692
Br6 -0.01837 0.00256 -0.00160

Ca3 moved by 0.00489 -0.01418 0.00000
O1 0.00010 0.00035 -0.00037
O2 0.02892 -0.05425 -0.06158
O3 0.00608 -0.01795 -0.01253
O4 -0.01504 0.02302 -0.01366
O5 -0.00028 -0.00382 -0.00307
O6 0.00012 0.00074 -0.00077
O7 -0.00046 -0.00775 -0.00403
O8 -0.00536 -0.00546 0.00463
O9 0.01496 -0.02274 0.01335
O10 -0.00531 0.01679 0.01166
O11 -0.00004 -0.00056 0.00007
O12 -0.02904 0.05428 0.06194
O13 0.00534 0.00531 -0.00469
O14 0.00029 0.00799 0.00439
O15 0.00054 0.00383 0.00288
O16 -0.00015 -0.00064 0.00046
O17 -0.00545 0.01041 0.00048
O18 0.00152 -0.02367 -0.01317
O19 0.00541 0.01162 0.00025
O20 0.00272 -0.02186 0.01282
Ca1 0.00036 0.01263 -0.00212
Ca2 -0.00457 -0.00445 -0.00461
Ca3 -0.02432 0.10225 0.00214
Ca4 0.00439 -0.00506 0.00544
Ga1 -0.01198 -0.02833 0.01056
Ga2 0.01079 -0.03180 -0.01334
Br1 0.00292 -0.01051 0.00855
Br2 0.00036 -0.00134 -0.00027
Br3 0.00038 0.00103 -0.00190
Br4 -0.00049 0.00098 0.00069
Br5 -0.00137 -0.00848 -0.00592
Br6 0.01858 -0.00251 0.00169

Ca3 moved by -0.00011 -0.00132 0.01494
O1 0.00012 0.00006 -0.00026
O2 0.02899 -0.05435 -0.06176
O3 0.00542 -0.01746 -0.01062
O4 -0.01493 0.02311 -0.01360
O5 -0.00021 -0.00339 -0.00264
O6 0.00013 0.00094 -0.00100
O7 -0.00056 -0.00839 -0.00480
O8 -0.00544 -0.00551 0.00455
O9 0.01485 -0.02280 0.01328
O10 -0.00715 0.01800 0.01437
O11 -0.00006 -0.00022 -0.00014
O12 -0.02909 0.05435 0.06199
O13 0.00540 0.00535 -0.00482
O14 0.00039 0.00875 0.00507
O15 0.00049 0.00331 0.00241
O16 -0.00017 -0.00083 0.00043
O17 -0.00084 0.00236 0.00797
O18 -0.00044 0.01410 0.04144
O19 0.00020 -0.00052 0.00772
O20 -0.00021 -0.01803 0.04405
Ca1 -0.01166 0.00123 0.02623
Ca2 0.00316 0.00408 0.00255
Ca3 0.00764 0.00844 -0.12566
Ca4 0.00379 -0.00495 0.00368
Ga1 -0.00662 -0.01671 -0.02495
Ga2 -0.00406 0.01119 -0.02666
Br1 0.00112 -0.00553 0.01727
Br2 -0.00048 0.00007 -0.00143
Br3 0.00019 0.00110 -0.00228
Br4 0.00016 -0.00089 -0.00170
Br5 0.00131 0.00324 0.01654
Br6 0.00850 -0.00003 0.01276

Ca3 moved by 0.00011 0.00132 -0.01494
O1 0.00009 0.00039 -0.00035
O2 0.02887 -0.05420 -0.06140
O3 0.00758 -0.01867 -0.01661
O4 -0.01535 0.02347 -0.01390
O5 -0.00028 -0.00375 -0.00303
O6 0.00012 0.00055 -0.00057
O7 -0.00043 -0.00831 -0.00390
O8 -0.00524 -0.00530 0.00462
O9 0.01526 -0.02338 0.01348
O10 -0.00599 0.01810 0.01337
O11 -0.00003 -0.00063 0.00005
O12 -0.02899 0.05426 0.06192
O13 0.00522 0.00516 -0.00451
O14 0.00026 0.00857 0.00451
O15 0.00054 0.00381 0.00284
O16 -0.00014 -0.00047 0.00048
O17 0.00063 -0.00287 -0.00746
O18 0.00059 -0.01309 -0.03947
O19 0.00002 0.00092 -0.00783
O20 0.00049 0.01653 -0.04125
Ca1 0.01117 -0.00123 -0.02495
Ca2 -0.00294 -0.00407 -0.00244
Ca3 -0.00703 -0.00791 0.12133
Ca4 -0.00386 0.00502 -0.00322
Ga1 0.00565 0.01611 0.02449
Ga2 0.00379 -0.01092 0.02657
Br1 -0.00156 0.00572 -0.01690
Br2 0.00114 0.00032 0.00082
Br3 -0.00039 -0.00110 0.00067
Br4 -0.00018 0.00093 0.00088
Br5 -0.00074 -0.00389 -0.01529
Br6 -0.00833 0.00001 -0.01298

Ca4 moved by 0.01500 0.00000 -0.00001
O1 0.00011 0.00023 -0.00031
O2 0.02894 -0.05432 -0.06162
O3 0.00646 -0.01807 -0.01351
O4 -0.01514 0.02331 -0.01377
O5 -0.00025 -0.00356 -0.00283
O6 0.00013 0.00079 -0.00083
O7 -0.00050 -0.00838 -0.00437
O8 -0.00537 -0.00523 0.00459
O9 0.01507 -0.02313 0.01338
O10 -0.00660 0.01806 0.01390
O11 -0.00005 -0.00043 -0.00004
O12 -0.02905 0.05433 0.06199
O13 0.00516 0.00515 -0.00473
O14 0.00033 0.00869 0.00481
O15 0.00051 0.00355 0.00262
O16 -0.00014 -0.00067 0.00048
O17 0.00635 -0.00419 -0.00138
O18 0.00133 0.00455 0.00008
O19 0.01367 -0.00652 -0.00975
O20 0.01373 -0.00737 0.00884
Ca1 0.01166 -0.00699 -0.00248
Ca2 0.01050 -0.00095 0.00037
Ca3 -0.00024 -0.00473 0.00315
Ca4 -0.08309 0.02270 -0.00801
Ga1 0.03395 0.00921 0.01317
Ga2 -0.01513 -0.00753 -0.00334
Br1 0.00053 0.00073 0.00072
Br2 0.00279 0.00168 0.00096
Br3 0.00365 -0.00008 -0.00168
Br4 0.00208 0.00216 -0.00095
Br5 -0.00130 -0.00103 -0.00103
Br6 -0.00019 -0.00189 0.00157

Ca4 moved by -0.01500 0.00000 0.00001
O1 0.00011 0.00022 -0.00030
O2 0.02891 -0.05422 -0.06153
O3 0.00636 -0.01806 -0.01347
O4 -0.01513 0.02327 -0.01373
O5 -0.00025 -0.00358 -0.00284
O6 0.00012 0.00069 -0.00074
O7 -0.00049 -0.00833 -0.00435
O8 -0.00530 -0.00558 0.00459
O9 0.01504 -0.02305 0.01339
O10 -0.00659 0.01809 0.01391
O11 -0.00005 -0.00042 -0.00005
O12 -0.02904 0.05427 0.06191
O13 0.00546 0.00537 -0.00459
O14 0.00032 0.00863 0.00478
O15 0.00051 0.00357 0.00263
O16 -0.00017 -0.00062 0.00043
O17 -0.00688 0.00341 0.00161
O18 -0.00100 -0.00533 0.00015
O19 -0.01241 0.00625 0.00864
O20 -0.01441 0.00906 -0.00947
Ca1 -0.01185 0.00730 0.00325
Ca2 -0.01027 0.00066 -0.00022
Ca3 0.00025 0.00482 -0.00368
Ca4 0.08374 -0.02249 0.01076
Ga1 -0.03496 -0.00999 -0.01409
Ga2 0.01470 0.00800 0.00343
Br1 -0.00086 -0.00087 -0.00019
Br2 -0.00211 -0.00131 -0.00163
Br3 -0.00402 0.00003 0.00057
Br4 -0.00207 -0.00211 0.00006
Br5 0.00191 0.00052 0.00231
Br6 0.00036 0.00185 -0.00156

Ca4 moved by -0.00489 0.01418 0.00000
O1 0.00011 0.00029 -0.00031
O2 0.02902 -0.05439 -0.06179
O3 0.00651 -0.01824 -0.01345
O4 -0.01513 0.02328 -0.01375
O5 -0.00025 -0.00362 -0.00290
O6 0.00012 0.00047 -0.00043
O7 -0.00049 -0.00827 -0.00432
O8 -0.00569 -0.00573 0.00498
O9 0.01505 -0.02306 0.01340
O10 -0.00668 0.01827 0.01399
O11 -0.00004 -0.00050 -0.00001
O12 -0.02913 0.05433 0.06206
O13 0.00573 0.00563 -0.00512
O14 0.00032 0.00857 0.00473
O15 0.00052 0.00360 0.00267
O16 -0.00014 -0.00058 0.00030
O17 -0.00472 0.00719 -0.00351
O18 0.00101 -0.01170 -0.00111
O19 -0.00745 0.01605 0.00799
O20 -0.01086 0.02370 -0.00737
Ca1 -0.00900 0.01797 0.00356
Ca2 -0.00263 0.01473 -0.00248
Ca3 -0.00088 0.00639 -0.00571
Ca4 0.04870 -0.09318 -0.01512
Ga1 -0.01293 -0.02705 -0.00130
Ga2 -0.00152 0.02440 0.02121
Br1 -0.00006 -0.00280 -0.00179
Br2 -0.00025 0.01129 0.00843
Br3 0.00098 0.00794 -0.00073
Br4 -0.00099 0.00515 -0.00615
Br5 0.00154 0.00286 0.00115
Br6 -0.00084 -0.00294 0.00285

Ca4 moved by 0.00489 -0.01418 0.00000
O1 0.00011 0.00016 -0.00030
O2 0.02884 -0.05416 -0.06137
O3 0.00630 -0.01790 -0.01353
O4 -0.01514 0.02330 -0.01375
O5 -0.00024 -0.00352 -0.00278
O6 0.00013 0.00103 -0.00114
O7 -0.00050 -0.00844 -0.00439
O8 -0.00498 -0.00508 0.00419
O9 0.01505 -0.02312 0.01336
O10 -0.00652 0.01788 0.01381
O11 -0.00005 -0.00035 -0.00007
O12 -0.02896 0.05428 0.06184
O13 0.00488 0.00488 -0.00420
O14 0.00033 0.00875 0.00485
O15 0.00051 0.00352 0.00258
O16 -0.00017 -0.00072 0.00062
O17 0.00437 -0.00815 0.00374
O18 -0.00068 0.01090 0.00140
O19 0.00857 -0.01612 -0.00897
O20 0.01017 -0.02208 0.00670
Ca1 0.00853 -0.01785 -0.00278
Ca2 0.00302 -0.01479 0.00262
Ca3 0.00088 -0.00631 0.00514
Ca4 -0.04840 0.09335 0.01707
Ga1 0.01212 0.02638 0.00104
Ga2 0.00114 -0.02415 -0.02165
Br1 -0.00027 0.00264 0.00232
Br2 0.00099 -0.00993 -0.00851
Br3 -0.00113 -0.00795 -0.00091
Br4 0.00098 -0.00596 0.00576
Br5 -0.00093 -0.00336 0.00012
Br6 0.00096 0.00293 -0.00282

Ca4 moved by -0.00011 -0.00132 0.01494
O1 0.00011 0.00011 -0.00028
O2 0.02888 -0.05417 -0.06156
O3 0.00661 -0.01802 -0.01362
O4 -0.01515 0.02330 -0.01376
O5 -0.00021 -0.00343 -0.00275
O6 0.00012 0.00076 -0.00082
O7 -0.00051 -0.00842 -0.00449
O8 -0.00580 -0.00591 0.00417
O9 0.01506 -0.02311 0.01333
O10 -0.00649 0.01798 0.01399
O11 -0.00005 -0.00028 -0.00008
O12 -0.02897 0.05418 0.06188
O13 0.00564 0.00567 -0.00478
O14 0.00034 0.00873 0.00484
O15 0.00050 0.00338 0.00253
O16 -0.00016 -0.00057 0.00036
O17 -0.00124 -0.00693 0.01384
O18 0.00150 -0.00250 0.01200
O19 -0.01266 0.00441 0.02604
O20 0.01257 -0.00554 0.03008
Ca1 0.00189 -0.00253 -0.02314
Ca2 0.00024 0.00138 -0.02300
Ca3 0.00083 -0.00554 0.00312
Ca4 -0.01052 -0.01197 -0.08636
Ga1 0.01070 0.00315 0.01009
Ga2 -0.00447 0.02278 0.00587
Br1 0.00029 -0.00098 -0.00092
Br2 0.00136 0.00499 0.00980
Br3 -0.00196 -0.00068 0.01261
Br4 -0.00035 -0.00418 0.01084
Br5 0.00022 0.00044 -0.00209
Br6 0.00161 0.00358 0.00223

Ca4 moved by 0.00011 0.00132 -0.01494
O1 0.00010 0.00033 -0.00033
O2 0.02897 -0.05438 -0.06159
O3 0.00621 -0.01811 -0.01336
O4 -0.01513 0.02328 -0.01373
O5 -0.00029 -0.00371 -0.00292
O6 0.00013 0.00073 -0.00074
O7 -0.00048 -0.00829 -0.00422
O8 -0.00488 -0.00491 0.00497
O9 0.01504 -0.02307 0.01342
O10 -0.00670 0.01817 0.01381
O11 -0.00004 -0.00057 0.00000
O12 -0.02911 0.05443 0.06202
O13 0.00498 0.00485 -0.00454
O14 0.00031 0.00859 0.00474
O15 0.00053 0.00374 0.00271
O16 -0.00015 -0.00072 0.00055
O17 0.00086 0.00612 -0.01366
O18 -0.00119 0.00170 -0.01178
O19 0.01383 -0.00465 -0.02690
O20 -0.01320 0.00713 -0.03048
Ca1 -0.00203 0.00238 0.02388
Ca2 -0.00003 -0.00132 0.02314
Ca3 -0.00085 0.00566 -0.00362
Ca4 0.01106 0.01276 0.08846
Ga1 -0.01191 -0.00385 -0.01042
Ga2 0.00422 -0.02259 -0.00586
Br1 -0.00062 0.00083 0.00142
Br2 -0.00067 -0.00441 -0.01040
Br3 0.00170 0.00065 -0.01412
Br4 0.00034 0.00386 -0.01154
Br5 0.00040 -0.00095 0.00333
Br6 -0.00149 -0.00363 -0.00226

Ga1 moved by 0.01500 0.00000 -0.00001
O1 0.00011 0.00023 -0.00031
O2 0.02894 -0.05429 -0.06160
O3 0.00658 -0.01825 -0.01367
O4 -0.01519 0.02331 -0.01377
O5 -0.00025 -0.00356 -0.00283
O6 0.00013 0.00083 -0.00083
O7 -0.00049 -0.00829 -0.00431
O8 -0.00534 -0.00546 0.00462
O9 0.01506 -0.02306 0.01348
O10 -0.00650 0.01843 0.01411
O11 -0.00005 -0.00043 -0.00004
O12 -0.02907 0.05432 0.06196
O13 0.00536 0.00529 -0.00468
O14 0.00031 0.00856 0.00477
O15 0.00051 0.00355 0.00262
O16 -0.00016 -0.00071 0.00052
O17 0.05560 -0.05671 0.02542
O18 -0.00465 -0.01265 0.00176
O19 0.12282 0.04364 -0.04366
O20 0.05728 0.07166 0.03817
Ca1 -0.00307 0.00253 0.00199
Ca2 -0.01474 0.00677 -0.00512
Ca3 -0.00047 0.01195 -0.00533
Ca4 0.03445 -0.00130 0.01197
Ga1 -0.30594 -0.08125 -0.02411
Ga2 0.05388 0.01299 0.00228
Br1 -0.00317 -0.00202 -0.00074
Br2 -0.00008 -0.00029 -0.00032
Br3 0.00248 0.00113 -0.00053
Br4 -0.00177 -0.00078 -0.00091
Br5 0.00699 0.00066 -0.00135
Br6 0.00036 0.00325 0.00048

Ga1 moved by -0.01500 0.00000 0.00001
O1 0.00011 0.00022 -0.00030
O2 0.02892 -0.05426 -0.06156
O3 0.00623 -0.01789 -0.01331
O4 -0.01509 0.02327 -0.01372
O5 -0.00025 -0.00358 -0.00284
O6 0.00012 0.00066 -0.00074
O7 -0.00050 -0.00842 -0.00441
O8 -0.00534 -0.00536 0.00455
O9 0.01505 -0.02313 0.01329
O10 -0.00669 0.01773 0.01370
O11 -0.00005 -0.00042 -0.00005
O12 -0.02902 0.05429 0.06195
O13 0.00526 0.00523 -0.00464
O14 0.00034 0.00876 0.00481
O15 0.00051 0.00357 0.00263
O16 -0.00015 -0.00059 0.00040
O17 -0.05320 0.05175 -0.02297
O18 0.00505 0.01184 -0.00155
O19 -0.13474 -0.04913 0.04894
O20 -0.05676 -0.06830 -0.03651
Ca1 0.00294 -0.00259 -0.00126
Ca2 0.01501 -0.00668 0.00520
Ca3 0.00039 -0.01192 0.00484
Ca4 -0.03446 0.00141 -0.01098
Ga1 0.31455 0.08906 0.01358
Ga2 -0.05434 -0.01304 -0.00200
Br1 0.00284 0.00190 0.00126
Br2 0.00076 0.00068 -0.00029
Br3 -0.00270 -0.00115 -0.00111
Br4 0.00175 0.00083 0.00009
Br5 -0.00641 -0.00130 0.00346
Br6 -0.00021 -0.00338 -0.00047

Ga1 moved by -0.00489 0.01418 0.00000
O1 0.00011 0.00027 -0.00032
O2 0.02892 -0.05423 -0.06156
O3 0.00652 -0.01819 -0.01331
O4 -0.01498 0.02310 -0.01366
O5 -0.00027 -0.00370 -0.00294
O6 0.00013 0.00070 -0.00070
O7 -0.00050 -0.00822 -0.00445
O8 -0.00541 -0.00549 0.00466
O9 0.01499 -0.02271 0.01346
O10 -0.00672 0.01825 0.01385
O11 -0.00004 -0.00047 0.00000
O12 -0.02901 0.05427 0.06191
O13 0.00537 0.00534 -0.00473
O14 0.00033 0.00858 0.00474
O15 0.00053 0.00369 0.00274
O16 -0.00015 -0.00064 0.00045
O17 -0.06598 0.09565 -0.03380
O18 0.00218 -0.01456 -0.00076
O19 0.01598 0.02902 -0.00132
O20 0.04745 0.12034 0.04901
Ca1 -0.00161 0.01555 0.01184
Ca2 0.01233 0.02008 -0.02142
Ca3 0.00571 0.02607 -0.01154
Ca4 -0.00229 -0.02309 -0.00226
Ga1 0.01319 -0.28999 0.02242
Ga2 -0.03020 0.02112 0.00693
Br1 0.00225 -0.00490 -0.00403
Br2 -0.00009 -0.00182 -0.00168
Br3 -0.00033 0.00471 -0.00164
Br4 0.00128 -0.00199 0.00245
Br5 -0.00091 0.01093 -0.01422
Br6 0.00117 -0.00760 -0.00012

Ga1 moved by 0.00489 -0.01418 0.00000
O1 0.00011 0.00018 -0.00029
O2 0.02894 -0.05432 -0.06160
O3 0.00629 -0.01794 -0.01366
O4 -0.01530 0.02348 -0.01384
O5 -0.00023 -0.00343 -0.00273
O6 0.00012 0.00080 -0.00087
O7 -0.00049 -0.00849 -0.00427
O8 -0.00526 -0.00533 0.00452
O9 0.01511 -0.02347 0.01330
O10 -0.00647 0.01791 0.01396
O11 -0.00005 -0.00038 -0.00008
O12 -0.02907 0.05434 0.06200
O13 0.00525 0.00518 -0.00460
O14 0.00032 0.00873 0.00485
O15 0.00049 0.00342 0.00251
O16 -0.00016 -0.00066 0.00046
O17 0.07391 -0.10467 0.03878
O18 -0.00174 0.01366 0.00095
O19 -0.01446 -0.02785 0.00061
O20 -0.04262 -0.11475 -0.04525
Ca1 0.00154 -0.01554 -0.01097
Ca2 -0.01224 -0.02016 0.02190
Ca3 -0.00553 -0.02580 0.01093
Ca4 0.00205 0.02320 0.00263
Ga1 -0.02837 0.29265 -0.03096
Ga2 0.03015 -0.02072 -0.00676
Br1 -0.00261 0.00472 0.00454
Br2 0.00078 0.00223 0.00106
Br3 0.00013 -0.00472 0.00001
Br4 -0.00130 0.00202 -0.00328
Br5 0.00155 -0.01172 0.01603
Br6 -0.00093 0.00751 0.00012

Ga1 moved by -0.00011 -0.00132 0.01494
O1 0.00012 0.00012 -0.00027
O2 0.02893 -0.05421 -0.06167
O3 0.00704 -0.01889 -0.01384
O4 -0.01537 0.02371 -0.01388
O5 -0.00017 -0.00321 -0.00255
O6 0.00012 0.00075 -0.00094
O7 -0.00054 -0.00916 -0.00498
O8 -0.00538 -0.00555 0.00450
O9 0.01520 -0.02360 0.01346
O10 -0.00700 0.01922 0.01496
O11 -0.00006 -0.00031 -0.00009
O12 -0.02903 0.05422 0.06187
O13 0.00535 0.00539 -0.00483
O14 0.00037 0.00962 0.00520
O15 0.00046 0.00315 0.00232
O16 -0.00017 -0.00068 0.00026
O17 0.03499 -0.04215 0.04601
O18 0.00011 0.00663 0.01001
O19 -0.06258 -0.02359 0.04938
O20 0.03288 0.05040 0.06050
Ca1 -0.00203 0.00849 -0.00023
Ca2 -0.00390 -0.02393 0.00942
Ca3 -0.00458 -0.01551 -0.02483
Ca4 0.01256 0.00576 0.01063
Ga1 -0.01008 0.05126 -0.25302
Ga2 0.00261 -0.00998 -0.02599
Br1 -0.00113 0.00051 0.01191
Br2 0.00018 -0.00069 0.00023
Br3 0.00055 -0.00195 -0.00475
Br4 -0.00001 0.00168 -0.00037
Br5 -0.00013 -0.00852 0.10256
Br6 0.00061 0.00109 0.00900

Ga1 moved by 0.00011 0.00132 -0.01494
O1 0.00010 0.00032 -0.00034
O2 0.02893 -0.05434 -0.06148
O3 0.00575 -0.01721 -0.01310
O4 -0.01490 0.02287 -0.01361
O5 -0.00033 -0.00392 -0.00311
O6 0.00013 0.00074 -0.00063
O7 -0.00045 -0.00755 -0.00374
O8 -0.00529 -0.00527 0.00467
O9 0.01490 -0.02257 0.01330
O10 -0.00617 0.01689 0.01283
O11 -0.00004 -0.00054 0.00000
O12 -0.02905 0.05438 0.06203
O13 0.00526 0.00513 -0.00449
O14 0.00029 0.00770 0.00438
O15 0.00056 0.00396 0.00292
O16 -0.00014 -0.00062 0.00065
O17 -0.03430 0.04054 -0.04590
O18 0.00026 -0.00748 -0.00969
O19 0.06156 0.02357 -0.05016
O20 -0.03188 -0.04868 -0.06090
Ca1 0.00188 -0.00843 0.00082
Ca2 0.00403 0.02350 -0.00930
Ca3 0.00460 0.01556 0.02444
Ca4 -0.01241 -0.00558 -0.01028
Ga1 0.00838 -0.05257 0.26270
Ga2 -0.00291 0.01048 0.02603
Br1 0.00080 -0.00063 -0.01143
Br2 0.00050 0.00107 -0.00081
Br3 -0.00073 0.00188 0.00307
Br4 -0.00001 -0.00160 -0.00043
Br5 0.00106 0.00961 -0.10942
Br6 -0.00043 -0.00116 -0.00900

Ga2 moved by 0.01500 0.00000 -0.00001
O1 0.00011 0.00021 -0.00030
O2 0.02893 -0.05428 -0.06159
O3 0.00634 -0.01805 -0.01338
O4 -0.01503 0.02363 -0.01395
O5 -0.00024 -0.00355 -0.00281
O6 0.00012 0.00070 -0.00075
O7 -0.00050 -0.00844 -0.00441
O8 -0.00536 -0.00540 0.00457
O9 0.01530 -0.02341 0.01351
O10 -0.00660 0.01796 0.01387
O11 -0.00005 -0.00041 -0.00005
O12 -0.02902 0.05431 0.06197
O13 0.00530 0.00525 -0.00467
O14 0.00033 0.00877 0.00484
O15 0.00052 0.00353 0.00259
O16 -0.00016 -0.00064 0.00043
O17 0.12252 -0.04354 -0.04404
O18 0.05555 -0.07012 0.03771
O19 0.05473 0.05501 0.02495
O20 -0.00440 0.01270 0.00184
Ca1 -0.00305 -0.00244 0.00189
Ca2 0.03448 0.00119 0.01192
Ca3 -0.00060 -0.01182 -0.00522
Ca4 -0.01494 -0.00657 -0.00486
Ga1 0.05356 -0.01334 0.00199
Ga2 -0.30269 0.08126 -0.02218
Br1 0.00655 -0.00130 -0.00230
Br2 -0.00005 0.00067 -0.00032
Br3 -0.00185 0.00079 -0.00128
Br4 0.00256 -0.00108 -0.00011
Br5 -0.00273 0.00168 -0.00034
Br6 0.00030 -0.00324 0.00045

Ga2 moved by -0.01500 0.00000 0.00001
O1 0.00011 0.00024 -0.00032
O2 0.02893 -0.05427 -0.06158
O3 0.00647 -0.01808 -0.01360
O4 -0.01525 0.02295 -0.01354
O5 -0.00025 -0.00359 -0.00287
O6 0.00012 0.00080 -0.00083
O7 -0.00049 -0.00827 -0.00430
O8 -0.00532 -0.00542 0.00460
O9 0.01481 -0.02278 0.01325
O10 -0.00659 0.01819 0.01394
O11 -0.00004 -0.00044 -0.00003
O12 -0.02907 0.05430 0.06194
O13 0.00532 0.00527 -0.00466
O14 0.00033 0.00854 0.00474
O15 0.00051 0.00359 0.00266
O16 -0.00015 -0.00066 0.00049
O17 -0.13480 0.04882 0.05003
O18 -0.05531 0.06698 -0.03626
O19 -0.05193 -0.05027 -0.02311
O20 0.00499 -0.01182 -0.00150
Ca1 0.00292 0.00243 -0.00115
Ca2 -0.03417 -0.00120 -0.01126
Ca3 0.00051 0.01193 0.00473
Ca4 0.01490 0.00658 0.00526
Ga1 -0.05466 0.01318 -0.00203
Ga2 0.31201 -0.08931 0.01194
Br1 -0.00692 0.00127 0.00364
Br2 0.00073 -0.00028 -0.00030
Br3 0.00165 -0.00081 -0.00032
Br4 -0.00259 0.00114 -0.00075
Br5 0.00335 -0.00223 0.00161
Br6 -0.00015 0.00331 -0.00044

Ga2 moved by -0.00489 0.01418 0.00000
O1 0.00011 0.00024 -0.00032
O2 0.02891 -0.05421 -0.06153
O3 0.00626 -0.01762 -0.01347
O4 -0.01523 0.02312 -0.01373
O5 -0.00027 -0.00366 -0.00298
O6 0.00012 0.00069 -0.00078
O7 -0.00048 -0.00813 -0.00418
O8 -0.00534 -0.00545 0.00462
O9 0.01509 -0.02291 0.01329
O10 -0.00641 0.01762 0.01352
O11 -0.00005 -0.00042 -0.00003
O12 -0.02903 0.05424 0.06190
O13 0.00531 0.00533 -0.00467
O14 0.00032 0.00844 0.00472
O15 0.00053 0.00367 0.00277
O16 -0.00015 -0.00056 0.00038
O17 -0.10182 0.05850 0.03312
O18 -0.07668 0.15645 -0.06811
O19 0.03442 0.06418 0.02063
O20 0.00155 -0.02159 -0.00008
Ca1 0.00360 0.01702 -0.01194
Ca2 -0.02042 -0.02398 -0.00522
Ca3 -0.00522 0.03401 0.01443
Ca4 -0.00249 0.02403 0.02549
Ga1 -0.00602 0.02916 -0.00815
Ga2 0.17890 -0.34007 -0.02006
Br1 -0.00369 0.01286 0.01715
Br2 0.00103 -0.00215 0.00107
Br3 -0.00026 -0.00250 -0.00338
Br4 -0.00146 0.00539 0.00021
Br5 -0.00008 -0.00628 0.00553
Br6 -0.00113 -0.00534 -0.00024

Ga2 moved by 0.00489 -0.01418 0.00000
O1 0.00011 0.00021 -0.00030
O2 0.02895 -0.05434 -0.06163
O3 0.00655 -0.01851 -0.01350
O4 -0.01504 0.02346 -0.01376
O5 -0.00023 -0.00348 -0.00269
O6 0.00013 0.00081 -0.00079
O7 -0.00051 -0.00858 -0.00453
O8 -0.00533 -0.00537 0.00455
O9 0.01501 -0.02327 0.01347
O10 -0.00679 0.01853 0.01429
O11 -0.00005 -0.00043 -0.00005
O12 -0.02905 0.05437 0.06201
O13 0.00531 0.00519 -0.00466
O14 0.00033 0.00887 0.00486
O15 0.00049 0.00344 0.00248
O16 -0.00016 -0.00073 0.00053
O17 0.09564 -0.05798 -0.03010
O18 0.08455 -0.17042 0.07668
O19 -0.03204 -0.06243 -0.01976
O20 -0.00091 0.02249 0.00038
Ca1 -0.00373 -0.01710 0.01280
Ca2 0.02059 0.02406 0.00532
Ca3 0.00539 -0.03445 -0.01511
Ca4 0.00241 -0.02374 -0.02460
Ga1 0.00468 -0.02981 0.00794
Ga2 -0.18287 0.35124 0.00731
Br1 0.00327 -0.01271 -0.01613
Br2 -0.00035 0.00252 -0.00168
Br3 0.00006 0.00250 0.00177
Br4 0.00145 -0.00535 -0.00108
Br5 0.00071 0.00579 -0.00427
Br6 0.00134 0.00529 0.00024

Ga2 moved by -0.00011 -0.00132 0.01494
O1 0.00010 0.00040 -0.00045
O2 0.02904 -0.05442 -0.06189
O3 0.00656 -0.01834 -0.01289
O4 -0.01511 0.02313 -0.01386
O5 -0.00025 -0.00393 -0.00311
O6 0.00013 0.00128 -0.00129
O7 -0.00046 -0.00745 -0.00396
O8 -0.00528 -0.00537 0.00436
O9 0.01511 -0.02284 0.01337
O10 -0.00653 0.01807 0.01370
O11 -0.00005 -0.00058 0.00015
O12 -0.02914 0.05444 0.06210
O13 0.00524 0.00517 -0.00470
O14 0.00030 0.00756 0.00427
O15 0.00056 0.00386 0.00298
O16 -0.00018 -0.00105 0.00063
O17 -0.05297 0.01581 0.04721
O18 0.04504 -0.07897 0.07290
O19 0.02521 0.02624 0.04072
O20 0.00026 -0.00316 0.00994
Ca1 -0.00254 -0.01142 0.00228
Ca2 0.01454 -0.00156 0.01091
Ca3 -0.00377 0.01003 -0.02691
Ca4 -0.00265 0.01964 0.00576
Ga1 0.00009 0.00534 -0.02474
Ga2 -0.02370 0.01090 -0.25131
Br1 -0.00091 0.00575 0.09853
Br2 0.00008 0.00148 -0.00011
Br3 0.00006 -0.00122 -0.00031
Br4 0.00076 0.00106 -0.00456
Br5 -0.00034 0.00002 0.01144
Br6 0.00072 0.00017 0.00883

Ga2 moved by 0.00011 0.00132 -0.01494
O1 0.00011 0.00004 -0.00017
O2 0.02882 -0.05413 -0.06126
O3 0.00625 -0.01776 -0.01406
O4 -0.01516 0.02345 -0.01363
O5 -0.00025 -0.00321 -0.00256
O6 0.00012 0.00022 -0.00028
O7 -0.00053 -0.00925 -0.00475
O8 -0.00539 -0.00544 0.00481
O9 0.01500 -0.02333 0.01338
O10 -0.00666 0.01807 0.01409
O11 -0.00005 -0.00027 -0.00023
O12 -0.02895 0.05417 0.06180
O13 0.00537 0.00534 -0.00462
O14 0.00035 0.00974 0.00531
O15 0.00046 0.00325 0.00226
O16 -0.00013 -0.00025 0.00029
O17 0.05240 -0.01611 -0.04752
O18 -0.04285 0.07496 -0.07256
O19 -0.02506 -0.02574 -0.04150
O20 0.00029 0.00408 -0.00949
Ca1 0.00240 0.01124 -0.00166
Ca2 -0.01405 0.00153 -0.01087
Ca3 0.00377 -0.00986 0.02652
Ca4 0.00250 -0.01924 -0.00542
Ga1 -0.00105 -0.00604 0.02449
Ga2 0.02129 -0.00616 0.26026
Br1 0.00094 -0.00760 -0.10552
Br2 0.00060 -0.00107 -0.00048
Br3 -0.00027 0.00117 -0.00127
Br4 -0.00075 -0.00098 0.00366
Br5 0.00095 -0.00057 -0.01021
Br6 -0.00055 -0.00018 -0.00882

Br1 moved by 0.01500 0.00000 -0.00001
O1 0.00010 0.00021 -0.00030
O2 0.02893 -0.05428 -0.06158
O3 0.00684 -0.01851 -0.01365
O4 -0.01324 0.02351 -0.01405
O5 -0.00022 -0.00360 -0.00287
O6 0.00012 0.00075 -0.00079
O7 -0.00049 -0.00835 -0.00435
O8 -0.00534 -0.00541 0.00459
O9 0.01561 -0.02313 0.01291
O10 -0.00643 0.01771 0.01356
O11 -0.00005 -0.00041 -0.00005
O12 -0.02905 0.05431 0.06195
O13 0.00531 0.00526 -0.00467
O14 0.00035 0.00864 0.00479
O15 0.00052 0.00359 0.00264
O16 -0.00015 -0.00065 0.00046
O17 0.00464 -0.00390 -0.00699
O18 -0.00227 -0.00213 0.00575
O19 0.00067 0.00282 0.00328
O20 0.00055 -0.00148 0.00135
Ca1 0.00038 0.00038 0.00018
Ca2 -0.00146 -0.00076 0.00005
Ca3 0.00255 -0.00252 0.00085
Ca4 0.00064 0.00042 0.00073
Ga1 -0.00347 0.00125 -0.00107
Ga2 0.00662 -0.00122 -0.00138
Br1 -0.01734 0.00510 0.00153
Br2 0.00043 0.00013 -0.00040
Br3 0.00003 -0.00018 -0.00077
Br4 -0.00019 0.00023 -0.00039
Br5 0.00358 -0.00040 0.00085
Br6 0.00174 0.00269 -0.00218

Br1 moved by -0.01500 0.00000 0.00001
O1 0.00011 0.00024 -0.00032
O2 0.02893 -0.05427 -0.06158
O3 0.00598 -0.01765 -0.01333
O4 -0.01703 0.02306 -0.01352
O5 -0.00028 -0.00354 -0.00281
O6 0.00012 0.00075 -0.00078
O7 -0.00050 -0.00836 -0.00436
O8 -0.00533 -0.00541 0.00458
O9 0.01450 -0.02303 0.01382
O10 -0.00676 0.01843 0.01424
O11 -0.00005 -0.00044 -0.00003
O12 -0.02904 0.05430 0.06195
O13 0.00530 0.00525 -0.00466
O14 0.00030 0.00867 0.00479
O15 0.00050 0.00353 0.00261
O16 -0.00016 -0.00065 0.00046
O17 -0.00483 0.00338 0.00753
O18 0.00254 0.00140 -0.00559
O19 -0.00050 -0.00245 -0.00343
O20 -0.00001 0.00233 -0.00095
Ca1 -0.00057 -0.00043 0.00056
Ca2 0.00169 0.00075 0.00011
Ca3 -0.00258 0.00254 -0.00140
Ca4 -0.00075 -0.00029 -0.00025
Ga1 0.00254 -0.00183 0.00066
Ga2 -0.00686 0.00152 0.00077
Br1 0.01705 -0.00522 -0.00026
Br2 0.00024 0.00026 -0.00022
Br3 -0.00024 0.00016 -0.00085
Br4 0.00018 -0.00018 -0.00045
Br5 -0.00298 0.00001 0.00045
Br6 -0.00159 -0.00277 0.00225

Br1 moved by -0.00489 0.01418 0.00000
O1 0.00011 0.00024 -0.00033
O2 0.02893 -0.05428 -0.06158
O3 0.00575 -0.01776 -0.01339
O4 -0.01568 0.02312 -0.01364
O5 -0.00025 -0.00347 -0.00272
O6 0.00012 0.00075 -0.00078
O7 -0.00051 -0.00838 -0.00424
O8 -0.00534 -0.00541 0.00459
O9 0.01496 -0.02302 0.01345
O10 -0.00692 0.01856 0.01448
O11 -0.00004 -0.00045 -0.00003
O12 -0.02904 0.05431 0.06196
O13 0.00532 0.00526 -0.00466
O14 0.00031 0.00877 0.00483
O15 0.00049 0.00348 0.00253
O16 -0.00015 -0.00065 0.00047
O17 -0.00558 0.00149 0.00857
O18 -0.00064 -0.00262 -0.00940
O19 0.00390 0.00304 0.00667
O20 0.00114 0.00601 -0.00266
Ca1 -0.00019 -0.00065 0.00208
Ca2 0.00141 0.00320 -0.00074
Ca3 -0.00503 0.00979 -0.00490
Ca4 0.00047 -0.00250 -0.00099
Ga1 -0.00133 -0.00622 0.00011
Ga2 -0.00352 0.01290 0.00762
Br1 0.01016 -0.03322 -0.00390
Br2 0.00034 0.00025 -0.00065
Br3 0.00003 0.00065 -0.00035
Br4 0.00016 -0.00056 -0.00032
Br5 -0.00044 0.00544 0.00070
Br6 0.00097 0.00198 -0.00278

Br1 moved by 0.00489 -0.01418 0.00000
O1 0.00011 0.00020 -0.00028
O2 0.02893 -0.05427 -0.06158
O3 0.00710 -0.01841 -0.01359
O4 -0.01460 0.02347 -0.01386
O5 -0.00025 -0.00368 -0.00295
O6 0.00012 0.00074 -0.00080
O7 -0.00048 -0.00833 -0.00448
O8 -0.00533 -0.00541 0.00458
O9 0.01514 -0.02317 0.01331
O10 -0.00627 0.01758 0.01332
O11 -0.00005 -0.00040 -0.00005
O12 -0.02904 0.05430 0.06195
O13 0.00530 0.00526 -0.00466
O14 0.00034 0.00854 0.00476
O15 0.00053 0.00364 0.00272
O16 -0.00016 -0.00064 0.00045
O17 0.00537 -0.00208 -0.00805
O18 0.00092 0.00196 0.00958
O19 -0.00369 -0.00271 -0.00680
O20 -0.00062 -0.00522 0.00312
Ca1 0.00001 0.00059 -0.00134
Ca2 -0.00119 -0.00321 0.00091
Ca3 0.00537 -0.01071 0.00493
Ca4 -0.00059 0.00264 0.00147
Ga1 0.00041 0.00569 -0.00053
Ga2 0.00329 -0.01273 -0.00782
Br1 -0.01081 0.03419 0.00403
Br2 0.00033 0.00014 0.00004
Br3 -0.00024 -0.00068 -0.00127
Br4 -0.00017 0.00061 -0.00052
Br5 0.00096 -0.00586 0.00059
Br6 -0.00082 -0.00201 0.00283

Br1 moved by -0.00011 -0.00132 0.01494
O1 0.00011 0.00014 -0.00028
O2 0.02888 -0.05422 -0.06145
O3 0.00613 -0.01787 -0.01392
O4 -0.01559 0.02361 -0.01213
O5 -0.00026 -0.00351 -0.00275
O6 0.00012 0.00060 -0.00064
O7 -0.00051 -0.00894 -0.00448
O8 -0.00531 -0.00538 0.00464
O9 0.01455 -0.02375 0.01430
O10 -0.00674 0.01838 0.01424
O11 -0.00005 -0.00037 -0.00015
O12 -0.02900 0.05427 0.06188
O13 0.00529 0.00523 -0.00460
O14 0.00034 0.00951 0.00523
O15 0.00047 0.00356 0.00243
O16 -0.00015 -0.00052 0.00045
O17 -0.00650 0.00456 0.00584
O18 0.00531 -0.01081 0.01973
O19 0.00396 0.00639 0.00371
O20 -0.00039 0.00031 -0.00258
Ca1 0.00179 0.00277 -0.00155
Ca2 -0.00169 -0.00025 -0.00261
Ca3 0.00379 -0.00888 0.01663
Ca4 0.00032 -0.00172 -0.00100
Ga1 -0.00126 -0.00464 0.01106
Ga2 -0.00317 0.01649 0.10643
Br1 0.00036 -0.00168 -0.15441
Br2 0.00073 -0.00028 0.00035
Br3 -0.00003 0.00041 0.00030
Br4 -0.00022 0.00018 0.00059
Br5 0.00040 -0.00075 -0.00440
Br6 -0.00178 -0.00277 -0.00088

Br1 moved by 0.00011 0.00132 -0.01494
O1 0.00010 0.00031 -0.00034
O2 0.02897 -0.05433 -0.06171
O3 0.00667 -0.01825 -0.01304
O4 -0.01468 0.02297 -0.01541
O5 -0.00024 -0.00363 -0.00293
O6 0.00013 0.00089 -0.00093
O7 -0.00048 -0.00776 -0.00424
O8 -0.00537 -0.00544 0.00453
O9 0.01560 -0.02240 0.01241
O10 -0.00646 0.01776 0.01356
O11 -0.00005 -0.00049 0.00006
O12 -0.02908 0.05434 0.06203
O13 0.00533 0.00529 -0.00472
O14 0.00031 0.00778 0.00435
O15 0.00055 0.00356 0.00281
O16 -0.00016 -0.00078 0.00047
O17 0.00623 -0.00505 -0.00523
O18 -0.00484 0.00982 -0.01905
O19 -0.00374 -0.00595 -0.00375
O20 0.00092 0.00056 0.00294
Ca1 -0.00195 -0.00280 0.00231
Ca2 0.00190 0.00023 0.00279
Ca3 -0.00365 0.00853 -0.01703
Ca4 -0.00043 0.00184 0.00150
Ga1 0.00032 0.00407 -0.01142
Ga2 0.00249 -0.01435 -0.09914
Br1 -0.00056 0.00030 0.14692
Br2 -0.00005 0.00067 -0.00097
Br3 -0.00018 -0.00043 -0.00192
Br4 0.00021 -0.00012 -0.00144
Br5 0.00020 0.00021 0.00570
Br6 0.00191 0.00271 0.00089

Br2 moved by 0.01500 0.00000 -0.00001
O1 0.00013 0.00020 -0.00030
O2 0.02893 -0.05428 -0.06160
O3 0.00635 -0.01800 -0.01347
O4 -0.01513 0.02329 -0.01374
O5 -0.00025 -0.00357 -0.00283
O6 0.00005 0.00082 -0.00084
O7 -0.00050 -0.00835 -0.00436
O8 -0.00547 -0.00532 0.00453
O9 0.01505 -0.02308 0.01338
O10 -0.00657 0.01801 0.01387
O11 -0.00002 -0.00040 -0.00006
O12 -0.02904 0.05423 0.06191
O13 0.00536 0.00523 -0.00466
O14 0.00033 0.00866 0.00480
O15 0.00051 0.00356 0.00262
O16 0.00177 -0.00072 0.00041
O17 -0.00019 -0.00012 0.00012
O18 0.00184 -0.00220 0.00288
O19 -0.00001 0.00007 -0.00020
O20 0.00199 0.00222 0.00297
Ca1 0.02053 0.00001 0.00482
Ca2 0.00253 -0.00022 0.00118
Ca3 0.00011 0.00003 -0.00106
Ca4 0.00240 0.00026 0.00130
Ga1 -0.00089 -0.00089 -0.00039
Ga2 -0.00054 0.00078 -0.00023
Br1 -0.00007 -0.00004 0.00065
Br2 -0.04827 0.00037 -0.00830
Br3 0.00852 -0.00267 -0.00070
Br4 0.00880 0.00250 -0.00033
Br5 0.00040 -0.00030 0.00103
Br6 0.00127 -0.00003 -0.00342

Br2 moved by -0.01500 0.00000 0.00001
O1 0.00008 0.00025 -0.00032
O2 0.02893 -0.05427 -0.06157
O3 0.00646 -0.01813 -0.01351
O4 -0.01514 0.02330 -0.01375
O5 -0.00025 -0.00357 -0.00284
O6 0.00019 0.00065 -0.00071
O7 -0.00050 -0.00835 -0.00436
O8 -0.00521 -0.00549 0.00464
O9 0.01506 -0.02310 0.01338
O10 -0.00663 0.01814 0.01394
O11 -0.00007 -0.00045 -0.00002
O12 -0.02904 0.05437 0.06200
O13 0.00527 0.00530 -0.00467
O14 0.00033 0.00866 0.00479
O15 0.00051 0.00356 0.00263
O16 -0.00208 -0.00054 0.00057
O17 -0.00002 -0.00043 0.00039
O18 -0.00147 0.00148 -0.00268
O19 0.00022 0.00032 0.00008
O20 -0.00142 -0.00144 -0.00263
Ca1 -0.02126 -0.00005 -0.00506
Ca2 -0.00231 0.00017 -0.00101
Ca3 -0.00010 0.00003 0.00056
Ca4 -0.00250 -0.00011 -0.00080
Ga1 -0.00005 0.00032 0.00004
Ga2 0.00025 -0.00041 0.00019
Br1 -0.00026 -0.00011 -0.00013
Br2 0.04939 0.00001 0.00862
Br3 -0.00870 0.00244 -0.00093
Br4 -0.00879 -0.00225 -0.00051
Br5 0.00020 -0.00022 0.00024
Br6 -0.00117 -0.00001 0.00343

Br2 moved by -0.00489 0.01418 0.00000
O1 0.00010 0.00017 -0.00024
O2 0.02864 -0.05372 -0.06090
O3 0.00643 -0.01808 -0.01349
O4 -0.01514 0.02328 -0.01375
O5 -0.00025 -0.00356 -0.00284
O6 0.00014 0.00050 -0.00045
O7 -0.00050 -0.00833 -0.00434
O8 -0.00595 -0.00434 0.00352
O9 0.01505 -0.02308 0.01338
O10 -0.00660 0.01809 0.01391
O11 -0.00005 -0.00033 -0.00009
O12 -0.02888 0.05481 0.06239
O13 0.00597 0.00599 -0.00539
O14 0.00033 0.00863 0.00478
O15 0.00051 0.00354 0.00262
O16 -0.00077 -0.00034 0.00026
O17 0.00194 0.00321 -0.00022
O18 -0.00328 0.00029 -0.00499
O19 -0.00186 0.00382 0.00046
O20 0.00261 -0.00004 0.00349
Ca1 -0.00698 0.00723 -0.00132
Ca2 -0.00201 0.01208 -0.00634
Ca3 -0.00003 0.00157 0.00003
Ca4 0.00050 0.01061 0.00507
Ga1 -0.00080 -0.00232 -0.00113
Ga2 0.00043 -0.00216 0.00109
Br1 -0.00026 -0.00006 -0.00032
Br2 0.01646 -0.05348 0.00407
Br3 -0.00520 0.00979 0.00000
Br4 -0.00064 0.00833 -0.00131
Br5 0.00034 -0.00022 0.00094
Br6 -0.00033 -0.00185 0.00111

Br2 moved by 0.00489 -0.01418 0.00000
O1 0.00012 0.00028 -0.00037
O2 0.02921 -0.05482 -0.06225
O3 0.00639 -0.01806 -0.01348
O4 -0.01514 0.02330 -0.01375
O5 -0.00025 -0.00358 -0.00283
O6 0.00011 0.00099 -0.00112
O7 -0.00050 -0.00837 -0.00437
O8 -0.00472 -0.00653 0.00572
O9 0.01506 -0.02310 0.01338
O10 -0.00659 0.01806 0.01390
O11 -0.00004 -0.00053 0.00000
O12 -0.02920 0.05382 0.06155
O13 0.00464 0.00451 -0.00393
O14 0.00033 0.00868 0.00481
O15 0.00051 0.00358 0.00263
O16 0.00046 -0.00096 0.00065
O17 -0.00214 -0.00376 0.00067
O18 0.00358 -0.00111 0.00520
O19 0.00207 -0.00341 -0.00063
O20 -0.00208 0.00097 -0.00307
Ca1 0.00680 -0.00729 0.00197
Ca2 0.00219 -0.01104 0.00585
Ca3 0.00004 -0.00149 -0.00053
Ca4 -0.00073 -0.01146 -0.00516
Ga1 -0.00015 0.00166 0.00080
Ga2 -0.00073 0.00259 -0.00110
Br1 -0.00007 -0.00010 0.00083
Br2 -0.01572 0.05388 -0.00354
Br3 0.00521 -0.00996 -0.00161
Br4 0.00055 -0.00822 0.00047
Br5 0.00027 -0.00029 0.00033
Br6 0.00046 0.00182 -0.00103

Br2 moved by -0.00011 -0.00132 0.01494
O1 0.00011 0.00006 -0.00027
O2 0.02866 -0.05382 -0.06098
O3 0.00647 -0.01827 -0.01351
O4 -0.01515 0.02331 -0.01376
O5 -0.00026 -0.00356 -0.00282
O6 0.00013 0.00021 -0.00051
O7 -0.00050 -0.00838 -0.00434
O8 -0.00458 -0.00672 0.00548
O9 0.01506 -0.02311 0.01340
O10 -0.00672 0.01830 0.01399
O11 -0.00005 -0.00024 -0.00022
O12 -0.02888 0.05484 0.06224
O13 0.00452 0.00453 -0.00390
O14 0.00032 0.00869 0.00478
O15 0.00051 0.00356 0.00259
O16 -0.00025 0.00004 0.00138
O17 -0.00023 -0.00058 -0.00071
O18 0.00272 -0.00378 0.00175
O19 0.00037 -0.00018 -0.00112
O20 0.00231 0.00380 0.00098
Ca1 0.00476 -0.00075 0.01571
Ca2 0.00144 -0.01055 0.01176
Ca3 0.00006 -0.00012 -0.00140
Ca4 0.00108 0.00828 0.01067
Ga1 -0.00045 -0.00154 0.00030
Ga2 -0.00020 0.00184 0.00019
Br1 -0.00025 -0.00048 0.00093
Br2 -0.00770 0.00618 -0.04607
Br3 -0.00012 -0.00235 -0.00374
Br4 -0.00044 0.00060 -0.00315
Br5 0.00021 0.00011 0.00117
Br6 -0.00306 0.00013 0.00910

Br2 moved by 0.00011 0.00132 -0.01494
O1 0.00011 0.00038 -0.00034
O2 0.02919 -0.05472 -0.06217
O3 0.00635 -0.01786 -0.01346
O4 -0.01513 0.02327 -0.01373
O5 -0.00024 -0.00358 -0.00285
O6 0.00012 0.00127 -0.00105
O7 -0.00050 -0.00833 -0.00437
O8 -0.00607 -0.00416 0.00372
O9 0.01504 -0.02307 0.01336
O10 -0.00647 0.01785 0.01381
O11 -0.00004 -0.00060 0.00014
O12 -0.02920 0.05380 0.06168
O13 0.00607 0.00596 -0.00541
O14 0.00033 0.00863 0.00481
O15 0.00051 0.00356 0.00266
O16 -0.00006 -0.00132 -0.00044
O17 0.00002 0.00005 0.00122
O18 -0.00243 0.00302 -0.00153
O19 -0.00017 0.00057 0.00100
O20 -0.00180 -0.00296 -0.00060
Ca1 -0.00503 0.00071 -0.01492
Ca2 -0.00127 0.01102 -0.01168
Ca3 -0.00006 0.00019 0.00085
Ca4 -0.00121 -0.00839 -0.01016
Ga1 -0.00051 0.00093 -0.00069
Ga2 -0.00010 -0.00145 -0.00025
Br1 -0.00008 0.00032 -0.00040
Br2 0.00852 -0.00600 0.04569
Br3 -0.00010 0.00237 0.00210
Br4 0.00041 -0.00060 0.00230
Br5 0.00039 -0.00063 0.00011
Br6 0.00333 -0.00018 -0.00935

Br3 moved by 0.01500 0.00000 -0.00001
O1 0.00011 0.00023 -0.00030
O2 0.02896 -0.05423 -0.06161
O3 0.00642 -0.01807 -0.01349
O4 -0.01514 0.02330 -0.01375
O5 -0.00025 -0.00356 -0.00283
O6 0.00007 0.00078 -0.00076
O7 -0.00050 -0.00836 -0.00436
O8 -0.00349 -0.00665 0.00541
O9 0.01506 -0.02310 0.01338
O10 -0.00660 0.01808 0.01390
O11 -0.00005 -0.00042 -0.00004
O12 -0.02904 0.05430 0.06191
O13 0.00679 0.00631 -0.00518
O14 0.00033 0.00866 0.00480
O15 0.00051 0.00355 0.00262
O16 -0.00018 -0.00061 0.00051
O17 0.00132 -0.00159 -0.00202
O18 0.00043 0.00007 0.00016
O19 0.00249 0.00198 0.00552
O20 0.00117 0.00254 -0.00651
Ca1 0.00172 0.00057 -0.00025
Ca2 0.00210 0.00025 -0.00030
Ca3 0.00002 -0.00048 -0.00001
Ca4 0.00386 0.00252 -0.00169
Ga1 0.00212 0.00035 0.00052
Ga2 -0.00191 -0.00057 0.00007
Br1 -0.00003 0.00011 0.00035
Br2 0.00893 -0.00224 -0.00048
Br3 -0.03583 -0.00278 0.00394
Br4 0.01031 -0.00040 -0.00014
Br5 0.00012 -0.00036 0.00042
Br6 0.00011 -0.00013 0.00020

Br3 moved by -0.01500 0.00000 0.00001
O1 0.00011 0.00022 -0.00031
O2 0.02890 -0.05432 -0.06155
O3 0.00640 -0.01807 -0.01348
O4 -0.01514 0.02329 -0.01375
O5 -0.00025 -0.00357 -0.00284
O6 0.00018 0.00070 -0.00081
O7 -0.00050 -0.00835 -0.00435
O8 -0.00719 -0.00414 0.00386
O9 0.01505 -0.02308 0.01338
O10 -0.00660 0.01808 0.01390
O11 -0.00004 -0.00043 -0.00004
O12 -0.02905 0.05431 0.06199
O13 0.00383 0.00419 -0.00410
O14 0.00033 0.00865 0.00479
O15 0.00051 0.00356 0.00263
O16 -0.00013 -0.00069 0.00039
O17 -0.00155 0.00102 0.00250
O18 -0.00009 -0.00087 0.00010
O19 -0.00218 -0.00162 -0.00568
O20 -0.00077 -0.00167 0.00690
Ca1 -0.00190 -0.00062 0.00100
Ca2 -0.00191 -0.00026 0.00047
Ca3 -0.00001 0.00054 -0.00050
Ca4 -0.00381 -0.00236 0.00152
Ga1 -0.00306 -0.00096 -0.00092
Ga2 0.00160 0.00097 -0.00010
Br1 -0.00030 -0.00026 0.00017
Br2 -0.00828 0.00283 -0.00015
Br3 0.03555 0.00282 -0.00499
Br4 -0.01032 0.00020 -0.00071
Br5 0.00049 -0.00015 0.00085
Br6 0.00004 0.00010 -0.00018

Br3 moved by -0.00489 0.01418 0.00000
O1 0.00011 0.00028 -0.00038
O2 0.02888 -0.05401 -0.06160
O3 0.00638 -0.01804 -0.01351
O4 -0.01515 0.02331 -0.01375
O5 -0.00024 -0.00350 -0.00276
O6 0.00022 0.00203 -0.00059
O7 -0.00050 -0.00843 -0.00440
O8 -0.00580 -0.00487 0.00424
O9 0.01506 -0.02311 0.01338
O10 -0.00659 0.01805 0.01389
O11 -0.00004 -0.00048 0.00000
O12 -0.02894 0.05508 0.06091
O13 0.00447 0.00480 -0.00443
O14 0.00033 0.00874 0.00484
O15 0.00051 0.00350 0.00257
O16 -0.00010 -0.00015 0.00230
O17 -0.00270 -0.00039 0.00464
O18 0.00347 0.00470 -0.00045
O19 0.00156 -0.00125 0.00335
O20 0.00300 -0.00210 -0.00603
Ca1 -0.00108 0.00810 -0.00247
Ca2 -0.00250 0.00537 0.00303
Ca3 0.00011 -0.00080 0.00062
Ca4 -0.00135 0.00719 0.00079
Ga1 -0.00024 0.00456 -0.00180
Ga2 0.00117 -0.00182 -0.00136
Br1 -0.00037 0.00047 0.00068
Br2 -0.00499 0.01014 -0.00171
Br3 0.00885 -0.04695 -0.00050
Br4 -0.00346 0.00981 0.00080
Br5 0.00017 -0.00073 0.00061
Br6 -0.00031 0.00055 -0.00091

Br3 moved by 0.00489 -0.01418 0.00000
O1 0.00011 0.00017 -0.00023
O2 0.02897 -0.05454 -0.06154
O3 0.00643 -0.01810 -0.01347
O4 -0.01512 0.02327 -0.01374
O5 -0.00026 -0.00364 -0.00291
O6 0.00003 -0.00053 -0.00096
O7 -0.00049 -0.00828 -0.00431
O8 -0.00488 -0.00595 0.00493
O9 0.01504 -0.02307 0.01338
O10 -0.00661 0.01811 0.01392
O11 -0.00005 -0.00037 -0.00008
O12 -0.02915 0.05349 0.06302
O13 0.00615 0.00571 -0.00489
O14 0.00032 0.00857 0.00475
O15 0.00052 0.00362 0.00268
O16 -0.00020 -0.00111 -0.00134
O17 0.00252 -0.00012 -0.00418
O18 -0.00316 -0.00545 0.00061
O19 -0.00132 0.00172 -0.00339
O20 -0.00249 0.00285 0.00654
Ca1 0.00102 -0.00720 0.00274
Ca2 0.00268 -0.00619 -0.00335
Ca3 -0.00009 0.00089 -0.00112
Ca4 0.00124 -0.00707 -0.00039
Ga1 -0.00070 -0.00519 0.00139
Ga2 -0.00148 0.00215 0.00134
Br1 0.00004 -0.00062 -0.00016
Br2 0.00546 -0.00960 0.00109
Br3 -0.00912 0.04677 -0.00027
Br4 0.00362 -0.00988 -0.00164
Br5 0.00044 0.00021 0.00067
Br6 0.00045 -0.00060 0.00091

Br3 moved by -0.00011 -0.00132 0.01494
O1 0.00011 0.00028 -0.00035
O2 0.02908 -0.05495 -0.06162
O3 0.00633 -0.01811 -0.01344
O4 -0.01513 0.02329 -0.01374
O5 -0.00026 -0.00361 -0.00287
O6 0.00022 0.00226 0.00010
O7 -0.00049 -0.00833 -0.00432
O8 -0.00561 -0.00502 0.00618
O9 0.01505 -0.02308 0.01339
O10 -0.00665 0.01814 0.01390
O11 -0.00004 -0.00052 -0.00003
O12 -0.02929 0.05381 0.06317
O13 0.00585 0.00486 -0.00373
O14 0.00032 0.00863 0.00475
O15 0.00052 0.00362 0.00264
O16 -0.00011 -0.00033 0.00164
O17 -0.00182 0.00249 0.00144
O18 -0.00012 -0.00055 -0.00159
O19 0.00534 0.00600 0.00889
O20 -0.00599 -0.00644 0.01328
Ca1 -0.00095 -0.00758 0.01105
Ca2 -0.00019 0.00560 0.01033
Ca3 0.00000 0.00129 -0.00173
Ca4 -0.00116 -0.00099 0.01353
Ga1 -0.00030 -0.00156 -0.00410
Ga2 -0.00069 -0.00247 0.00031
Br1 -0.00011 0.00037 0.00137
Br2 0.00062 0.00023 -0.00301
Br3 0.00471 0.00577 -0.05342
Br4 0.00025 -0.00217 -0.00341
Br5 0.00036 -0.00035 0.00161
Br6 0.00008 -0.00054 -0.00025

Br3 moved by 0.00011 0.00132 -0.01494
O1 0.00011 0.00017 -0.00027
O2 0.02878 -0.05363 -0.06152
O3 0.00648 -0.01803 -0.01354
O4 -0.01515 0.02329 -0.01375
O5 -0.00023 -0.00353 -0.00280
O6 0.00003 -0.00072 -0.00163
O7 -0.00050 -0.00838 -0.00440
O8 -0.00507 -0.00578 0.00303
O9 0.01506 -0.02310 0.01337
O10 -0.00655 0.01801 0.01391
O11 -0.00005 -0.00033 -0.00005
O12 -0.02880 0.05477 0.06078
O13 0.00480 0.00563 -0.00555
O14 0.00033 0.00868 0.00483
O15 0.00051 0.00349 0.00261
O16 -0.00020 -0.00095 -0.00069
O17 0.00163 -0.00305 -0.00097
O18 0.00046 -0.00024 0.00186
O19 -0.00527 -0.00572 -0.00921
O20 0.00671 0.00745 -0.01318
Ca1 0.00081 0.00791 -0.01036
Ca2 0.00039 -0.00581 -0.01018
Ca3 0.00002 -0.00122 0.00120
Ca4 0.00111 0.00110 -0.01314
Ga1 -0.00063 0.00095 0.00360
Ga2 0.00038 0.00286 -0.00039
Br1 -0.00022 -0.00052 -0.00085
Br2 0.00007 0.00010 0.00239
Br3 -0.00513 -0.00598 0.05237
Br4 -0.00028 0.00228 0.00254
Br5 0.00024 -0.00018 -0.00033
Br6 0.00008 0.00050 0.00027

Br4 moved by 0.01500 0.00000 -0.00001
O1 0.00011 0.00022 -0.00030
O2 0.02910 -0.05450 -0.06182
O3 0.00642 -0.01807 -0.01349
O4 -0.01514 0.02328 -0.01375
O5 -0.00024 -0.00358 -0.00285
O6 0.00011 0.00074 -0.00077
O7 -0.00050 -0.00834 -0.00435
O8 -0.00545 -0.00541 0.00466
O9 0.01505 -0.02308 0.01338
O10 -0.00660 0.01808 0.01390
O11 -0.00005 -0.00043 -0.00004
O12 -0.02764 0.05449 0.06279
O13 0.00537 0.00515 -0.00494
O14 0.00033 0.00864 0.00479
O15 0.00052 0.00357 0.00265
O16 -0.00025 -0.00071 0.00050
O17 0.00215 -0.00209 0.00581
O18 0.00105 -0.00254 -0.00660
O19 0.00154 0.00151 -0.00233
O20 0.00049 0.00002 0.00027
Ca1 0.00170 -0.00072 -0.00038
Ca2 0.00313 -0.00235 -0.00169
Ca3 0.00002 0.00055 -0.00004
Ca4 0.00201 -0.00027 -0.00012
Ga1 -0.00224 0.00045 -0.00012
Ga2 0.00243 -0.00045 0.00068
Br1 -0.00035 0.00004 0.00005
Br2 0.00912 0.00250 -0.00046
Br3 0.01021 -0.00007 -0.00048
Br4 -0.03306 0.00375 0.00407
Br5 0.00044 -0.00044 0.00074
Br6 0.00013 0.00011 0.00023

Br4 moved by -0.01500 0.00000 0.00001
O1 0.00011 0.00023 -0.00031
O2 0.02875 -0.05403 -0.06131
O3 0.00640 -0.01807 -0.01349
O4 -0.01514 0.02330 -0.01375
O5 -0.00025 -0.00355 -0.00282
O6 0.00013 0.00076 -0.00081
O7 -0.00050 -0.00837 -0.00437
O8 -0.00521 -0.00541 0.00450
O9 0.01506 -0.02310 0.01338
O10 -0.00660 0.01808 0.01391
O11 -0.00004 -0.00042 -0.00004
O12 -0.03043 0.05409 0.06116
O13 0.00525 0.00535 -0.00439
O14 0.00033 0.00867 0.00480
O15 0.00050 0.00354 0.00260
O16 -0.00006 -0.00058 0.00041
O17 -0.00226 0.00158 -0.00534
O18 -0.00085 0.00174 0.00686
O19 -0.00135 -0.00109 0.00217
O20 0.00004 0.00084 0.00013
Ca1 -0.00188 0.00070 0.00114
Ca2 -0.00278 0.00229 0.00122
Ca3 -0.00001 -0.00048 -0.00047
Ca4 -0.00213 0.00038 0.00061
Ga1 0.00128 -0.00106 -0.00023
Ga2 -0.00272 0.00085 -0.00076
Br1 0.00002 -0.00019 0.00047
Br2 -0.00847 -0.00231 -0.00017
Br3 -0.01042 0.00031 -0.00115
Br4 0.03298 -0.00375 -0.00429
Br5 0.00016 -0.00008 0.00053
Br6 0.00003 -0.00015 -0.00021

Br4 moved by -0.00489 0.01418 0.00000
O1 0.00011 0.00024 -0.00030
O2 0.02904 -0.05440 -0.06180
O3 0.00643 -0.01811 -0.01348
O4 -0.01514 0.02330 -0.01375
O5 -0.00026 -0.00364 -0.00289
O6 0.00014 0.00184 -0.00176
O7 -0.00049 -0.00832 -0.00435
O8 -0.00573 -0.00418 0.00672
O9 0.01505 -0.02309 0.01338
O10 -0.00661 0.01812 0.01393
O11 -0.00005 -0.00046 -0.00003
O12 -0.02963 0.05450 0.06193
O13 0.00558 0.00645 -0.00416
O14 0.00032 0.00862 0.00477
O15 0.00052 0.00364 0.00269
O16 -0.00026 0.00019 -0.00051
O17 -0.00298 -0.00056 -0.00678
O18 -0.00314 -0.00153 0.01060
O19 0.00175 -0.00083 -0.00297
O20 -0.00328 0.00587 0.00070
Ca1 -0.00017 0.00884 0.00384
Ca2 -0.00095 0.00864 0.00044
Ca3 -0.00011 -0.00113 -0.00127
Ca4 0.00131 0.00683 -0.00315
Ga1 -0.00066 -0.00278 0.00116
Ga2 -0.00203 0.00542 0.00112
Br1 0.00009 -0.00063 0.00043
Br2 -0.00024 0.00843 0.00112
Br3 -0.00384 0.00985 -0.00217
Br4 0.01430 -0.05194 -0.00443
Br5 0.00041 0.00040 0.00014
Br6 0.00043 0.00047 0.00080

Br4 moved by 0.00489 -0.01418 0.00000
O1 0.00011 0.00021 -0.00031
O2 0.02881 -0.05415 -0.06136
O3 0.00638 -0.01803 -0.01350
O4 -0.01514 0.02329 -0.01375
O5 -0.00024 -0.00350 -0.00278
O6 0.00011 -0.00037 0.00020
O7 -0.00050 -0.00838 -0.00437
O8 -0.00494 -0.00659 0.00252
O9 0.01505 -0.02309 0.01338
O10 -0.00658 0.01803 0.01387
O11 -0.00004 -0.00039 -0.00006
O12 -0.02846 0.05411 0.06198
O13 0.00504 0.00409 -0.00513
O14 0.00033 0.00869 0.00481
O15 0.00051 0.00348 0.00256
O16 -0.00005 -0.00154 0.00149
O17 0.00279 -0.00006 0.00728
O18 0.00347 0.00083 -0.01037
O19 -0.00155 0.00116 0.00286
O20 0.00380 -0.00506 -0.00040
Ca1 0.00002 -0.00996 -0.00367
Ca2 0.00117 -0.00865 -0.00037
Ca3 0.00012 0.00118 0.00077
Ca4 -0.00138 -0.00588 0.00313
Ga1 -0.00028 0.00224 -0.00151
Ga2 0.00174 -0.00502 -0.00122
Br1 -0.00042 0.00048 0.00010
Br2 0.00100 -0.00810 -0.00175
Br3 0.00346 -0.00976 0.00055
Br4 -0.01431 0.05220 0.00469
Br5 0.00019 -0.00092 0.00113
Br6 -0.00029 -0.00049 -0.00079

Br4 moved by -0.00011 -0.00132 0.01494
O1 0.00011 0.00020 -0.00026
O2 0.02882 -0.05390 -0.06112
O3 0.00633 -0.01811 -0.01344
O4 -0.01513 0.02328 -0.01374
O5 -0.00026 -0.00356 -0.00289
O6 0.00011 -0.00047 0.00030
O7 -0.00049 -0.00831 -0.00429
O8 -0.00582 -0.00460 0.00603
O9 0.01504 -0.02308 0.01338
O10 -0.00664 0.01813 0.01389
O11 -0.00004 -0.00039 -0.00010
O12 -0.02838 0.05384 0.06268
O13 0.00552 0.00677 -0.00393
O14 0.00032 0.00861 0.00475
O15 0.00051 0.00356 0.00249
O16 0.00000 -0.00162 0.00114
O17 0.00542 -0.00591 0.01016
O18 -0.00546 0.00679 0.01181
O19 -0.00195 -0.00242 0.00173
O20 0.00061 -0.00036 -0.00159
Ca1 -0.00105 0.00677 0.01066
Ca2 -0.00073 -0.00046 0.01319
Ca3 0.00000 -0.00106 -0.00157
Ca4 -0.00076 -0.00677 0.01111
Ga1 -0.00089 0.00275 -0.00005
Ga2 0.00026 0.00053 -0.00425
Br1 -0.00015 0.00008 0.00129
Br2 0.00016 -0.00154 -0.00325
Br3 0.00013 0.00044 -0.00355
Br4 0.00397 0.00125 -0.05202
Br5 0.00034 -0.00082 0.00180
Br6 0.00001 0.00042 -0.00038

Br4 moved by 0.00011 0.00132 -0.01494
O1 0.00011 0.00025 -0.00035
O2 0.02904 -0.05464 -0.06202
O3 0.00649 -0.01803 -0.01354
O4 -0.01515 0.02330 -0.01375
O5 -0.00024 -0.00358 -0.00278
O6 0.00014 0.00193 -0.00184
O7 -0.00050 -0.00840 -0.00442
O8 -0.00486 -0.00619 0.00317
O9 0.01506 -0.02310 0.01338
O10 -0.00655 0.01803 0.01392
O11 -0.00005 -0.00046 0.00001
O12 -0.02968 0.05476 0.06125
O13 0.00509 0.00380 -0.00536
O14 0.00033 0.00870 0.00483
O15 0.00051 0.00356 0.00275
O16 -0.00030 0.00027 -0.00019
O17 -0.00579 0.00549 -0.00990
O18 0.00595 -0.00773 -0.01178
O19 0.00219 0.00283 -0.00191
O20 -0.00009 0.00123 0.00200
Ca1 0.00089 -0.00698 -0.00988
Ca2 0.00099 0.00044 -0.01312
Ca3 0.00001 0.00112 0.00104
Ca4 0.00065 0.00728 -0.01074
Ga1 -0.00006 -0.00335 -0.00035
Ga2 -0.00054 -0.00012 0.00409
Br1 -0.00018 -0.00024 -0.00075
Br2 0.00053 0.00199 0.00262
Br3 -0.00034 -0.00052 0.00192
Br4 -0.00412 -0.00142 0.05181
Br5 0.00026 0.00030 -0.00054
Br6 0.00014 -0.00046 0.00041

Br5 moved by 0.01500 0.00000 -0.00001
O1 0.00011 0.00021 -0.00030
O2 0.02893 -0.05428 -0.06158
O3 0.00860 -0.01740 -0.01543
O4 -0.01510 0.02325 -0.01364
O5 -0.00030 -0.00356 -0.00280
O6 0.00012 0.00074 -0.00079
O7 -0.00051 -0.00844 -0.00438
O8 -0.00534 -0.00541 0.00459
O9 0.01494 -0.02276 0.01367
O10 -0.00488 0.01946 0.01444
O11 -0.00005 -0.00041 -0.00005
O12 -0.02904 0.05430 0.06195
O13 0.00531 0.00526 -0.00467
O14 0.00038 0.00875 0.00481
O15 0.00050 0.00356 0.00263
O16 -0.00015 -0.00064 0.00045
O17 0.00051 -0.00299 0.00369
O18 0.00046 0.00152 0.00127
O19 0.00488 0.00393 -0.00741
O20 -0.00214 0.00230 0.00608
Ca1 0.00040 -0.00044 0.00018
Ca2 0.00081 -0.00035 0.00057
Ca3 0.00271 0.00265 0.00100
Ca4 -0.00165 0.00081 0.00021
Ga1 0.00624 0.00076 -0.00099
Ga2 -0.00318 -0.00128 -0.00085
Br1 0.00311 0.00025 0.00044
Br2 0.00043 0.00026 -0.00039
Br3 -0.00029 -0.00022 -0.00077
Br4 0.00013 0.00019 -0.00037
Br5 -0.01778 -0.00713 0.00068
Br6 0.00176 -0.00285 -0.00225

Br5 moved by -0.01500 0.00000 0.00001
O1 0.00011 0.00024 -0.00031
O2 0.02893 -0.05427 -0.06158
O3 0.00423 -0.01868 -0.01157
O4 -0.01518 0.02334 -0.01385
O5 -0.00020 -0.00358 -0.00287
O6 0.00012 0.00075 -0.00079
O7 -0.00048 -0.00828 -0.00433
O8 -0.00533 -0.00541 0.00459
O9 0.01517 -0.02342 0.01309
O10 -0.00830 0.01676 0.01330
O11 -0.00005 -0.00044 -0.00003
O12 -0.02904 0.05431 0.06196
O13 0.00531 0.00526 -0.00466
O14 0.00027 0.00857 0.00478
O15 0.00052 0.00356 0.00262
O16 -0.00016 -0.00065 0.00047
O17 -0.00075 0.00248 -0.00321
O18 -0.00012 -0.00230 -0.00101
O19 -0.00465 -0.00355 0.00732
O20 0.00261 -0.00150 -0.00580
Ca1 -0.00058 0.00043 0.00056
Ca2 -0.00060 0.00032 -0.00042
Ca3 -0.00274 -0.00252 -0.00154
Ca4 0.00156 -0.00069 0.00028
Ga1 -0.00716 -0.00128 0.00006
Ga2 0.00290 0.00166 0.00076
Br1 -0.00345 -0.00054 0.00011
Br2 0.00024 0.00012 -0.00022
Br3 0.00009 0.00020 -0.00085
Br4 -0.00015 -0.00014 -0.00048
Br5 0.01843 0.00648 0.00132
Br6 -0.00161 0.00285 0.00232

Br5 moved by -0.00489 0.01418 0.00000
O1 0.00011 0.00019 -0.00029
O2 0.02893 -0.05427 -0.06158
O3 0.00752 -0.01728 -0.01412
O4 -0.01492 0.02400 -0.01275
O5 -0.00021 -0.00351 -0.00286
O6 0.00012 0.00076 -0.00081
O7 -0.00049 -0.00797 -0.00472
O8 -0.00533 -0.00540 0.00458
O9 0.01511 -0.02222 0.01425
O10 -0.00715 0.01880 0.01346
O11 -0.00005 -0.00039 -0.00007
O12 -0.02904 0.05430 0.06195
O13 0.00530 0.00525 -0.00466
O14 0.00030 0.00869 0.00450
O15 0.00050 0.00351 0.00256
O16 -0.00016 -0.00065 0.00046
O17 -0.00433 0.00446 -0.00864
O18 -0.00090 0.00389 0.00224
O19 0.00255 -0.00033 -0.00363
O20 0.00256 -0.00314 0.00550
Ca1 -0.00033 -0.00030 -0.00114
Ca2 -0.00087 -0.00239 0.00096
Ca3 0.00388 0.00899 0.00375
Ca4 -0.00026 0.00267 0.00116
Ga1 -0.00176 0.01113 -0.00773
Ga2 0.00268 -0.00475 0.00003
Br1 -0.00139 0.00533 0.00026
Br2 0.00027 0.00019 0.00007
Br3 -0.00014 -0.00044 -0.00095
Br4 -0.00023 0.00057 -0.00092
Br5 -0.00034 -0.03356 0.00470
Br6 -0.00200 0.00395 0.00441

Br5 moved by 0.00489 -0.01418 0.00000
O1 0.00011 0.00026 -0.00033
O2 0.02893 -0.05428 -0.06158
O3 0.00529 -0.01884 -0.01286
O4 -0.01536 0.02255 -0.01478
O5 -0.00028 -0.00363 -0.00281
O6 0.00012 0.00073 -0.00077
O7 -0.00050 -0.00874 -0.00401
O8 -0.00535 -0.00541 0.00460
O9 0.01498 -0.02397 0.01249
O10 -0.00607 0.01736 0.01433
O11 -0.00004 -0.00046 -0.00002
O12 -0.02904 0.05431 0.06196
O13 0.00532 0.00526 -0.00467
O14 0.00035 0.00863 0.00507
O15 0.00052 0.00361 0.00268
O16 -0.00015 -0.00064 0.00046
O17 0.00414 -0.00499 0.00921
O18 0.00122 -0.00464 -0.00195
O19 -0.00228 0.00078 0.00344
O20 -0.00206 0.00388 -0.00524
Ca1 0.00014 0.00029 0.00188
Ca2 0.00109 0.00235 -0.00081
Ca3 -0.00359 -0.00836 -0.00395
Ca4 0.00016 -0.00255 -0.00067
Ga1 0.00077 -0.01150 0.00707
Ga2 -0.00299 0.00509 -0.00012
Br1 0.00113 -0.00558 0.00029
Br2 0.00040 0.00019 -0.00068
Br3 -0.00006 0.00042 -0.00067
Br4 0.00021 -0.00052 0.00008
Br5 0.00071 0.03236 -0.00336
Br6 0.00210 -0.00391 -0.00428

Br5 moved by -0.00011 -0.00132 0.01494
O1 0.00010 0.00029 -0.00035
O2 0.02890 -0.05425 -0.06150
O3 0.00498 -0.01848 -0.01294
O4 -0.01483 0.02367 -0.01294
O5 -0.00028 -0.00390 -0.00319
O6 0.00012 0.00064 -0.00066
O7 -0.00043 -0.00826 -0.00323
O8 -0.00530 -0.00536 0.00462
O9 0.01520 -0.02127 0.01504
O10 -0.00663 0.01625 0.01426
O11 -0.00004 -0.00049 -0.00001
O12 -0.02902 0.05429 0.06194
O13 0.00528 0.00522 -0.00460
O14 0.00032 0.00774 0.00502
O15 0.00055 0.00383 0.00281
O16 -0.00015 -0.00056 0.00048
O17 0.00451 -0.00717 0.00543
O18 -0.00030 -0.00136 -0.00319
O19 -0.00723 -0.00491 0.00684
O20 0.00530 0.01137 0.01814
Ca1 0.00179 -0.00272 -0.00110
Ca2 0.00061 0.00230 -0.00123
Ca3 0.00282 0.00712 0.01597
Ca4 -0.00164 -0.00024 -0.00255
Ga1 -0.00310 -0.01896 0.10899
Ga2 -0.00126 0.00554 0.01126
Br1 0.00002 -0.00046 -0.00477
Br2 0.00074 0.00065 0.00023
Br3 -0.00031 -0.00007 0.00016
Br4 0.00011 -0.00051 0.00075
Br5 0.00071 0.00787 -0.15809
Br6 -0.00161 0.00228 -0.00157

Br5 moved by 0.00011 0.00132 -0.01494
O1 0.00011 0.00015 -0.00027
O2 0.02896 -0.05430 -0.06166
O3 0.00783 -0.01760 -0.01399
O4 -0.01545 0.02288 -0.01458
O5 -0.00022 -0.00323 -0.00247
O6 0.00012 0.00086 -0.00091
O7 -0.00056 -0.00844 -0.00554
O8 -0.00538 -0.00546 0.00456
O9 0.01489 -0.02498 0.01166
O10 -0.00654 0.01990 0.01351
O11 -0.00005 -0.00036 -0.00007
O12 -0.02907 0.05431 0.06197
O13 0.00534 0.00530 -0.00473
O14 0.00033 0.00961 0.00452
O15 0.00047 0.00328 0.00243
O16 -0.00016 -0.00074 0.00043
O17 -0.00467 0.00655 -0.00480
O18 0.00064 0.00055 0.00341
O19 0.00734 0.00525 -0.00682
O20 -0.00465 -0.01032 -0.01740
Ca1 -0.00195 0.00269 0.00186
Ca2 -0.00040 -0.00231 0.00141
Ca3 -0.00275 -0.00683 -0.01648
Ca4 0.00153 0.00036 0.00306
Ga1 0.00182 0.01675 -0.10141
Ga2 0.00096 -0.00516 -0.01128
Br1 -0.00036 0.00034 0.00531
Br2 -0.00006 -0.00026 -0.00085
Br3 0.00010 0.00005 -0.00178
Br4 -0.00013 0.00056 -0.00159
Br5 0.00010 -0.00703 0.15091
Br6 0.00176 -0.00231 0.00157

Br6 moved by 0.01500 0.00000 -0.00001
O1 0.00011 0.00027 -0.00033
O2 0.02894 -0.05429 -0.06160
O3 0.00717 -0.01865 -0.01194
O4 -0.01519 0.02336 -0.01382
O5 -0.00025 -0.00360 -0.00287
O6 0.00012 0.00072 -0.00076
O7 -0.00049 -0.00829 -0.00431
O8 -0.00536 -0.00541 0.00461
O9 0.01511 -0.02317 0.01342
O10 -0.00674 0.01872 0.01432
O11 -0.00004 -0.00048 -0.00001
O12 -0.02905 0.05431 0.06197
O13 0.00533 0.00527 -0.00468
O14 0.00032 0.00859 0.00475
O15 0.00052 0.00360 0.00266
O16 -0.00014 -0.00062 0.00046
O17 -0.00010 -0.00073 -0.00025
O18 0.02413 0.00368 0.00121
O19 0.00013 0.00071 -0.00057
O20 0.02359 -0.00388 0.00130
Ca1 0.00607 -0.00007 0.00943
Ca2 -0.00013 0.00107 0.00154
Ca3 0.05655 0.00015 0.00793
Ca4 -0.00035 -0.00102 0.00170
Ga1 -0.00016 0.00091 0.00042
Ga2 0.00010 -0.00103 0.00048
Br1 0.00150 0.00147 -0.00144
Br2 0.00158 0.00020 -0.00354
Br3 -0.00007 -0.00040 -0.00084
Br4 0.00004 0.00042 -0.00045
Br5 0.00198 -0.00188 -0.00119
Br6 -0.11528 0.00014 -0.01764

Br6 moved by -0.01500 0.00000 0.00001
O1 0.00011 0.00018 -0.00029
O2 0.02892 -0.05426 -0.06157
O3 0.00565 -0.01747 -0.01504
O4 -0.01509 0.02323 -0.01368
O5 -0.00025 -0.00354 -0.00280
O6 0.00013 0.00077 -0.00081
O7 -0.00050 -0.00841 -0.00441
O8 -0.00532 -0.00541 0.00456
O9 0.01499 -0.02301 0.01334
O10 -0.00644 0.01742 0.01347
O11 -0.00005 -0.00037 -0.00007
O12 -0.02903 0.05430 0.06194
O13 0.00529 0.00525 -0.00465
O14 0.00033 0.00872 0.00484
O15 0.00051 0.00352 0.00259
O16 -0.00017 -0.00068 0.00046
O17 -0.00013 0.00014 0.00077
O18 -0.02371 -0.00408 -0.00069
O19 0.00007 -0.00027 0.00046
O20 -0.02297 0.00435 -0.00065
Ca1 -0.00593 0.00004 -0.00823
Ca2 0.00029 -0.00102 -0.00138
Ca3 -0.05754 -0.00010 -0.00981
Ca4 0.00019 0.00108 -0.00122
Ga1 -0.00073 -0.00151 -0.00083
Ga2 -0.00036 0.00142 -0.00056
Br1 -0.00184 -0.00157 0.00196
Br2 -0.00085 0.00019 0.00287
Br3 -0.00014 0.00038 -0.00077
Br4 -0.00006 -0.00037 -0.00039
Br5 -0.00138 0.00131 0.00245
Br6 0.11592 -0.00016 0.01813

Br6 moved by -0.00489 0.01418 0.00000
O1 0.00011 0.00023 -0.00031
O2 0.02892 -0.05427 -0.06158
O3 0.00621 -0.01806 -0.01356
O4 -0.01509 0.02322 -0.01369
O5 -0.00025 -0.00361 -0.00287
O6 0.00013 0.00075 -0.00079
O7 -0.00049 -0.00829 -0.00434
O8 -0.00534 -0.00543 0.00460
O9 0.01504 -0.02301 0.01336
O10 -0.00651 0.01772 0.01345
O11 -0.00005 -0.00043 -0.00003
O12 -0.02903 0.05429 0.06194
O13 0.00530 0.00527 -0.00466
O14 0.00033 0.00860 0.00476
O15 0.00052 0.00359 0.00266
O16 -0.00016 -0.00065 0.00045
O17 -0.00006 0.00813 0.00100
O18 -0.00474 0.00279 0.00394
O19 0.00012 0.00797 -0.00046
O20 -0.01040 0.00633 -0.00419
Ca1 -0.00211 0.00383 -0.00258
Ca2 0.00194 -0.00383 -0.00349
Ca3 -0.01855 0.00250 -0.00296
Ca4 -0.00173 -0.00316 0.00286
Ga1 0.00257 -0.00721 0.00013
Ga2 -0.00332 -0.00576 -0.00060
Br1 0.00188 0.00231 -0.00152
Br2 -0.00006 -0.00165 0.00070
Br3 -0.00022 0.00066 -0.00124
Br4 0.00010 0.00041 0.00006
Br5 -0.00289 0.00322 0.00359
Br6 0.03778 -0.01641 0.00535

Br6 moved by 0.00489 -0.01418 0.00000
O1 0.00011 0.00022 -0.00031
O2 0.02893 -0.05429 -0.06159
O3 0.00662 -0.01807 -0.01339
O4 -0.01519 0.02336 -0.01381
O5 -0.00024 -0.00353 -0.00281
O6 0.00012 0.00075 -0.00079
O7 -0.00050 -0.00842 -0.00438
O8 -0.00534 -0.00539 0.00458
O9 0.01507 -0.02317 0.01340
O10 -0.00668 0.01843 0.01435
O11 -0.00005 -0.00042 -0.00005
O12 -0.02905 0.05432 0.06197
O13 0.00532 0.00525 -0.00467
O14 0.00033 0.00872 0.00483
O15 0.00051 0.00352 0.00259
O16 -0.00015 -0.00065 0.00046
O17 -0.00013 -0.00853 -0.00048
O18 0.00483 -0.00363 -0.00365
O19 0.00010 -0.00772 0.00035
O20 0.01126 -0.00549 0.00468
Ca1 0.00192 -0.00382 0.00330
Ca2 -0.00175 0.00387 0.00365
Ca3 0.01860 -0.00250 0.00242
Ca4 0.00161 0.00323 -0.00237
Ga1 -0.00351 0.00653 -0.00049
Ga2 0.00303 0.00621 0.00058
Br1 -0.00218 -0.00246 0.00201
Br2 0.00075 0.00203 -0.00135
Br3 0.00002 -0.00067 -0.00037
Br4 -0.00011 -0.00037 -0.00089
Br5 0.00359 -0.00382 -0.00244
Br6 -0.03790 0.01658 -0.00538

Br6 moved by -0.00011 -0.00132 0.01494
O1 0.00010 0.00027 -0.00033
O2 0.02886 -0.05418 -0.06142
O3 0.00884 -0.01934 -0.00987
O4 -0.01520 0.02337 -0.01383
O5 -0.00027 -0.00364 -0.00291
O6 0.00013 0.00063 -0.00069
O7 -0.00048 -0.00829 -0.00431
O8 -0.00522 -0.00535 0.00455
O9 0.01509 -0.02317 0.01342
O10 -0.00722 0.01964 0.01489
O11 -0.00004 -0.00048 -0.00002
O12 -0.02898 0.05425 0.06186
O13 0.00521 0.00517 -0.00455
O14 0.00032 0.00858 0.00469
O15 0.00052 0.00366 0.00269
O16 -0.00019 -0.00052 0.00046
O17 0.00017 0.00017 -0.00426
O18 0.00239 0.00355 -0.00794
O19 0.00040 -0.00165 -0.00449
O20 0.00324 -0.00440 -0.00709
Ca1 0.00790 -0.00041 0.01803
Ca2 0.00153 -0.00324 0.00304
Ca3 0.00524 0.00000 0.01270
Ca4 0.00167 0.00391 0.00255
Ga1 -0.00028 0.00031 0.00877
Ga2 0.00059 0.00072 0.00883
Br1 -0.00260 -0.00405 -0.00075
Br2 -0.00313 0.00032 0.00906
Br3 0.00010 -0.00096 -0.00111
Br4 0.00020 0.00089 -0.00078
Br5 -0.00172 0.00325 -0.00083
Br6 -0.01724 0.00103 -0.04037

Br6 moved by 0.00011 0.00132 -0.01494
O1 0.00012 0.00018 -0.00028
O2 0.02900 -0.05437 -0.06174
O3 0.00386 -0.01675 -0.01726
O4 -0.01508 0.02321 -0.01366
O5 -0.00023 -0.00349 -0.00276
O6 0.00012 0.00086 -0.00088
O7 -0.00051 -0.00842 -0.00440
O8 -0.00546 -0.00546 0.00462
O9 0.01501 -0.02301 0.01334
O10 -0.00595 0.01645 0.01286
O11 -0.00005 -0.00037 -0.00007
O12 -0.02911 0.05436 0.06204
O13 0.00541 0.00534 -0.00478
O14 0.00034 0.00873 0.00490
O15 0.00050 0.00346 0.00256
O16 -0.00012 -0.00078 0.00046
O17 -0.00039 -0.00074 0.00474
O18 -0.00208 -0.00437 0.00807
O19 -0.00019 0.00205 0.00433
O20 -0.00271 0.00526 0.00736
Ca1 -0.00737 0.00039 -0.01646
Ca2 -0.00132 0.00325 -0.00281
Ca3 -0.00519 0.00005 -0.01299
Ca4 -0.00178 -0.00381 -0.00200
Ga1 -0.00065 -0.00095 -0.00913
Ga2 -0.00088 -0.00029 -0.00888
Br1 0.00232 0.00395 0.00125
Br2 0.00370 0.00007 -0.00939
Br3 -0.00030 0.00093 -0.00051
Br4 -0.00021 -0.00083 -0.00007
Br5 0.00235 -0.00380 0.00210
Br6 0.01678 -0.00103 0.03944
```

### The modes' shifts

Each relaxed mode's eigenvector was applied to the two cells' dynamical matrices, which gives its frequency in each to first order and keeps the modes paired. The bulk modulus from the two cells is 0.2252/0.02400 = 9.4 GPa. For the highest mode the slope is (1609.95 − 1610.24)/0.2252 = -1.31 cm⁻¹ per GPa, and its Grüneisen parameter, the modulus times the slope over the frequency, is 9.4 × -1.31/1610.7 = -0.01. An error bar is half the difference between the slopes from squeezing and from stretching, so it holds both the noise and the curvature.

| cm⁻¹ | Symmetry | Squeezed | Stretched | Slope (cm⁻¹ per GPa) | Grüneisen parameter | Kinetic energy and motion |
| --- | --- | --- | --- | --- | --- | --- |
| 22.07 | A | 28.09 | 28.54 | -1.99 ± 55.90 | -0.85 | O 94%; shifts O₂ groups |
| 24.04 | A | 34.17 | 34.36 | -0.85 ± 91.90 | -0.33 | O 94%; shifts O₂ groups |
| 27.82 | A | 31.13 | 30.41 | 3.17 ± 26.91 | 1.07 | O 94%; shifts O₂ groups |
| 30.04 | A | 40.91 | 39.18 | 7.66 ± 90.91 | 2.39 | O 92%; shifts O₂ groups |
| 33.91 | A | 41.33 | 38.72 | 11.56 ± 56.35 | 3.20 | O 91%; shifts O₂ groups |
| 34.66 | A | 38.26 | 35.19 | 13.65 ± 20.09 | 3.69 | O 89%; shifts O₂ groups |
| 36.17 | A | 39.87 | 37.70 | 9.62 ± 24.57 | 2.50 | O 89%; shifts O₂ groups |
| 40.42 | A | 44.77 | 40.76 | 17.82 ± 23.10 | 4.14 | O 85%; shifts O₂ groups |
| 41.11 | A | 45.18 | 42.14 | 13.51 ± 24.45 | 3.08 | O 73%, Br 26%; shifts O₂ groups |
| 45.08 | A | 49.77 | 47.87 | 8.43 ± 34.57 | 1.75 | O 58%, Br 37% |
| 47.41 | A | 50.56 | 48.51 | 9.07 ± 20.13 | 1.79 | O 67%, Br 30% |
| 49.35 | A | 51.29 | 48.27 | 13.40 ± 5.39 | 2.55 | Br 49%, O 47% |
| 51.40 | A | 54.74 | 49.94 | 21.31 ± 10.89 | 3.89 | O 73%, Br 20%; shifts O₂ groups |
| 55.09 | A | 61.69 | 57.17 | 20.07 ± 41.39 | 3.42 | O 78%, Br 18%; shifts O₂ groups |
| 56.56 | A | 63.72 | 56.82 | 30.64 ± 36.81 | 5.08 | O 94%; shifts O₂ groups |
| 57.52 | A | 69.13 | 63.59 | 24.61 ± 82.35 | 4.01 | O 88% |
| 61.46 | A | 67.10 | 64.93 | 9.63 ± 42.07 | 1.47 | O 48%, Br 48% |
| 64.21 | A | 66.80 | 64.53 | 10.08 ± 14.29 | 1.47 | Br 50%, O 48% |
| 64.45 | A | 67.53 | 63.26 | 18.99 ± 10.68 | 2.76 | O 79%, Br 19%; shifts O₂ groups |
| 66.63 | A | 71.45 | 65.92 | 24.58 ± 21.23 | 3.46 | O 84%, Br 15% |
| 68.34 | A | 71.82 | 68.19 | 16.15 ± 16.84 | 2.22 | O 75%, Br 24% |
| 70.16 | A | 74.91 | 69.31 | 24.87 ± 20.41 | 3.33 | O 93% |
| 70.40 | A | 77.67 | 72.72 | 21.96 ± 45.65 | 2.93 | O 85% |
| 72.07 | A | 75.94 | 72.34 | 16.00 ± 20.46 | 2.08 | O 51%, Br 42% |
| 73.82 | A | 78.48 | 74.59 | 17.26 ± 26.42 | 2.19 | O 65%, Br 28% |
| 75.70 | A | 80.00 | 76.44 | 15.81 ± 24.38 | 1.96 | O 57%, Br 38% |
| 77.11 | A | 81.30 | 76.21 | 22.57 ± 17.37 | 2.75 | O 80%, Br 18% |
| 78.52 | A | 84.05 | 77.47 | 29.21 ± 23.41 | 3.49 | O 75%, Br 21% |
| 81.58 | A | 91.48 | 82.97 | 37.81 ± 55.06 | 4.35 | O 89%; turns O₂ groups |
| 82.12 | A | 91.71 | 83.36 | 37.10 ± 52.85 | 4.24 | O 85% |
| 84.55 | A | 88.42 | 82.87 | 24.63 ± 12.62 | 2.73 | O 53%, Br 37% |
| 86.93 | A | 92.39 | 83.95 | 37.50 ± 15.41 | 4.05 | O 77%, Br 16% |
| 89.20 | A | 94.98 | 87.27 | 34.25 ± 21.20 | 3.60 | O 86% |
| 90.41 | A | 98.05 | 88.43 | 42.72 ± 30.30 | 4.43 | O 93% |
| 91.01 | A | 101.76 | 95.39 | 28.33 ± 71.29 | 2.92 | O 85% |
| 92.62 | A | 95.04 | 91.25 | 16.83 ± 6.65 | 1.70 | O 44%, Br 29%, Ga 19% |
| 95.75 | A | 99.91 | 95.05 | 21.58 ± 18.06 | 2.11 | O 57%, Br 40% |
| 96.94 | A | 102.52 | 96.34 | 27.45 ± 25.57 | 2.66 | O 77%, Br 17% |
| 97.92 | A | 103.57 | 98.10 | 24.30 ± 29.00 | 2.33 | O 67%, Br 25% |
| 99.52 | A | 103.39 | 98.15 | 23.29 ± 13.93 | 2.20 | O 48%, Br 44% |
| 101.49 | A | 103.91 | 100.36 | 15.77 ± 7.63 | 1.46 | Br 60%, O 30% |
| 102.27 | A | 105.89 | 101.42 | 19.84 ± 14.76 | 1.82 | Br 56%, O 41% |
| 103.68 | A | 106.06 | 102.15 | 17.39 ± 5.77 | 1.57 | Br 58%, O 36% |
| 104.29 | A | 108.18 | 103.17 | 22.23 ± 15.01 | 2.00 | O 58%, Br 28% |
| 105.79 | A | 108.36 | 104.22 | 18.39 ± 6.64 | 1.63 | Br 42%, O 41% |
| 108.71 | A | 114.12 | 106.62 | 33.28 ± 18.66 | 2.87 | O 90% |
| 110.40 | A | 115.82 | 107.83 | 35.50 ± 16.87 | 3.02 | O 88% |
| 112.59 | A | 115.46 | 111.62 | 17.05 ± 10.55 | 1.42 | O 53%, Br 34% |
| 113.83 | A | 116.58 | 112.72 | 17.11 ± 9.28 | 1.41 | Br 52%, O 38% |
| 115.51 | A | 119.40 | 113.95 | 24.24 ± 13.27 | 1.97 | O 52%, Br 32% |
| 116.33 | A | 120.30 | 114.53 | 25.61 ± 12.67 | 2.07 | O 95%; turns O₂ groups |
| 117.60 | A | 120.92 | 115.41 | 24.47 ± 7.87 | 1.95 | O 46%, Br 37% |
| 119.39 | A | 125.86 | 114.64 | 49.80 ± 13.41 | 3.91 | O 73%, Br 25% |
| 120.30 | A | 123.61 | 118.10 | 24.46 ± 7.79 | 1.91 | Br 61%, O 33% |
| 122.61 | A | 124.36 | 121.18 | 14.10 ± 3.06 | 1.08 | Br 77%, O 16% |
| 125.20 | A | 132.31 | 125.65 | 29.60 ± 37.30 | 2.22 | O 85%; turns O₂ groups |
| 134.67 | A | 142.06 | 128.03 | 62.31 ± 10.44 | 4.34 | O 93%; shifts O₂ groups |
| 137.06 | A | 138.23 | 135.96 | 10.08 ± 1.45 | 0.69 | Ca 66%, Br 25% |
| 148.38 | A | 148.88 | 147.90 | 4.37 ± 0.55 | 0.28 | Ca 63%, Br 17% |
| 159.43 | A | 160.07 | 158.83 | 5.51 ± 0.78 | 0.32 | Ca 62%, Br 19% |
| 166.84 | A | 167.28 | 166.40 | 3.94 ± 0.48 | 0.22 | Ca 64%, Ga 20% |
| 180.06 | A | 180.64 | 179.49 | 5.10 ± 0.61 | 0.27 | Ca 82% |
| 183.80 | A | 184.37 | 183.24 | 5.01 ± 0.63 | 0.26 | Ca 82% |
| 186.15 | A | 186.37 | 185.94 | 1.89 ± 0.24 | 0.10 | Ca 52%, Ga 27%, O 18% |
| 201.35 | A | 201.94 | 200.78 | 5.16 ± 0.62 | 0.24 | Ca 76% |
| 213.78 | A | 214.31 | 213.26 | 4.66 ± 0.57 | 0.20 | Ca 72% |
| 217.98 | A | 218.61 | 217.37 | 5.47 ± 0.67 | 0.24 | Ca 53%, Br 40% |
| 230.63 | A | 231.20 | 230.07 | 5.04 ± 0.62 | 0.21 | Ca 53%, Br 32% |
| 231.85 | A | 232.41 | 231.28 | 5.02 ± 0.58 | 0.20 | Ca 70%, Ga 22% |
| 255.04 | A | 254.99 | 255.10 | -0.48 ± 0.06 | -0.02 | O 69%, Ca 17% |
| 257.69 | A | 257.82 | 257.57 | 1.11 ± 0.15 | 0.04 | O 42%, Ga 29%, Ca 19% |
| 272.23 | A | 272.66 | 271.81 | 3.80 ± 0.46 | 0.13 | Ga 48%, Ca 20%, Br 18% |
| 285.47 | A | 286.02 | 284.91 | 4.91 ± 0.56 | 0.16 | Ca 63%, Ga 26% |
| 294.22 | A | 294.72 | 293.72 | 4.42 ± 0.50 | 0.14 | O 62%, Ca 23% |
| 304.67 | A | 305.37 | 303.97 | 6.23 ± 0.73 | 0.19 | Ca 39%, Ga 36% |
| 343.71 | A | 343.98 | 343.44 | 2.38 ± 0.26 | 0.07 | O 74%, Ga 21% |
| 350.71 | A | 351.27 | 350.14 | 5.04 ± 0.56 | 0.13 | O 79% |
| 403.85 | A | 404.82 | 402.87 | 8.69 ± 0.98 | 0.20 | O 86% |
| 436.59 | A | 437.90 | 435.29 | 11.59 ± 1.32 | 0.25 | O 87% |
| 462.18 | A | 463.44 | 460.93 | 11.16 ± 1.29 | 0.23 | O 88% |
| 499.82 | A | 500.42 | 499.19 | 5.49 ± 0.54 | 0.10 | O 81% |
| 619.74 | A | 620.48 | 619.00 | 6.56 ± 0.74 | 0.10 | O 86%; stretches Ga–O |
| 631.89 | A | 633.23 | 630.53 | 12.00 ± 1.33 | 0.18 | O 92%; stretches Ga–O |
| 680.64 | A | 681.44 | 679.83 | 7.13 ± 0.79 | 0.10 | O 87%; stretches Ga–O |
| 748.39 | A | 749.77 | 747.01 | 12.27 ± 1.36 | 0.15 | O 96%; stretches Ga–O |
| 1602.12 | A | 1598.95 | 1600.81 | -8.25 ± 21.05 | -0.05 | O 100%; stretches O–O |
| 1605.50 | A | 1605.07 | 1605.46 | -1.70 ± 2.35 | -0.01 | O 100%; stretches O–O |
| 1606.33 | A | 1604.40 | 1604.91 | -2.28 ± 15.35 | -0.01 | O 100%; stretches O–O |
| 1606.99 | A | 1604.14 | 1604.18 | -0.18 ± 25.45 | 0.00 | O 100%; stretches O–O |
| 1608.40 | A | 1603.37 | 1603.01 | 1.58 ± 46.66 | 0.01 | O 100%; stretches O–O |
| 1609.08 | A | 1606.43 | 1606.54 | -0.46 ± 23.37 | 0.00 | O 100%; stretches O–O |
| 1610.51 | A | 1610.25 | 1610.21 | 0.15 ± 2.52 | 0.00 | O 100%; stretches O–O |
| 1610.72 | A | 1609.95 | 1610.24 | -1.31 ± 5.81 | -0.01 | O 100%; stretches O–O |

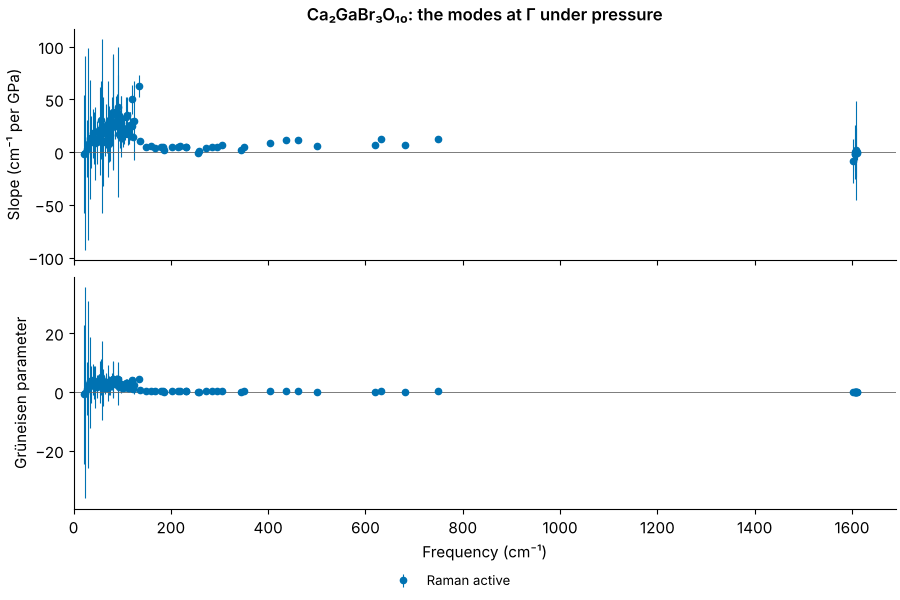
The slope with pressure (top) and the Grüneisen parameter (bottom) of each mode at Γ of polymorph S15 of Ca2GaBr3O10. An error bar is half the difference between the slopes from squeezing and from stretching.

The error bars are numerical, and rounded up. They leave out the functional's own error, which is usually the larger, and all effects of temperature.


```
Our DFT code, r²SCAN+rVV10 with spin, the forces in the squeezed cell: 32 atoms (P1 at rest), 6×4×2 k-points, 500 eV, 13 s (median of 193 runs) on one NVIDIA H100 GPU
Our DFT code, r²SCAN+rVV10 with spin, the forces in the stretched cell: 32 atoms (P1 at rest), 6×4×2 k-points, 500 eV, 13 s (median of 193 runs) on one NVIDIA H100 GPU
```

## The linear electro-optic effect: polymorph S15 of Ca2GaBr3O10

The modes are from r²SCAN+rVV10, and the response to a field from HSE06, in our DFT code. The log of the vibrations tells of the spins.

A field changes the inverse of ε∞ by r times the field, which is the linear electro-optic effect. In a field too fast for the crystal to change its shape, r has two parts. The electrons' is −4d/n⁴ along a principal axis, from the second-harmonic tensor d that was calculated for the second harmonics, in HSE06. In pm/V, with the light's pairs xx, yy, zz, yz, xz and xy as rows and the field along x, y and z as columns, it is:

```
-0.238   0.048  -0.418
-0.060  -0.107  -0.323
-0.321  -0.042  -0.211
 0.053  -0.361  -0.040
-0.448   0.055  -0.299
 0.045  -0.065   0.047
```

The ions' part comes from modes that both carry a dipole p and have a Raman tensor R. A field E moves the mode by p·E/ω², which changes ε∞ by 4πR/V times that. The dipoles and tensors are those calculated for the infrared and Raman spectra. The tensors are from frozen modes in HSE06, in version 0.2.0. Each mode gives the following to r₅₁, the largest entry of the whole, and to its own largest entry, in pm/V:

| cm⁻¹ | Symmetry | Size of p (e/√amu) | Size of R (Å²/√amu) | To r₅₁ | Its largest |
| --- | --- | --- | --- | --- | --- |
| 22.1 | A | 0.0113 | 0.231 | -0.0900 | 0.2182 |
| 24.0 | A | 0.0047 | 0.629 | 0.0160 | 0.2266 |
| 27.8 | A | 0.0136 | 0.176 | 0.0023 | 0.1736 |
| 30.0 | A | 0.0097 | 0.536 | 0.0002 | 0.4373 |
| 33.9 | A | 0.0104 | 0.310 | 0.0041 | 0.1620 |
| 34.7 | A | 0.0139 | 0.255 | 0.0889 | 0.2021 |
| 36.2 | A | 0.0309 | 0.275 | 0.0662 | 0.4152 |
| 40.4 | A | 0.0362 | 0.364 | -0.1793 | 0.3645 |
| 41.1 | A | 0.0176 | 0.279 | 0.0186 | 0.1252 |
| 45.1 | A | 0.0658 | 0.216 | -0.0467 | 0.3426 |
| 47.4 | A | 0.0694 | 0.161 | -0.1024 | 0.2583 |
| 49.3 | A | 0.0837 | 0.209 | -0.1911 | 0.3069 |
| 51.4 | A | 0.0660 | 0.388 | -0.0757 | 0.6573 |
| 55.1 | A | 0.0776 | 0.391 | -0.3272 | 0.4864 |
| 56.6 | A | 0.0332 | 0.269 | -0.0134 | 0.1526 |
| 57.5 | A | 0.0197 | 0.544 | 0.0193 | 0.1120 |
| 61.5 | A | 0.0877 | 0.169 | 0.1417 | 0.1602 |
| 64.2 | A | 0.0672 | 0.242 | -0.0410 | 0.1854 |
| 64.4 | A | 0.0778 | 0.441 | -0.0990 | 0.6231 |
| 66.6 | A | 0.0393 | 0.333 | 0.0262 | 0.1144 |
| 68.3 | A | 0.0700 | 0.311 | -0.0637 | 0.1423 |
| 70.2 | A | 0.0290 | 0.462 | 0.0023 | 0.1398 |
| 70.4 | A | 0.0866 | 0.773 | 0.3947 | 0.9788 |
| 72.1 | A | 0.0565 | 0.383 | -0.2031 | 0.2031 |
| 73.8 | A | 0.0995 | 0.564 | -0.3079 | 0.8798 |
| 75.7 | A | 0.0240 | 0.401 | 0.0212 | 0.0821 |
| 77.1 | A | 0.0502 | 0.371 | -0.0750 | 0.2361 |
| 78.5 | A | 0.0829 | 0.467 | 0.0981 | 0.2934 |
| 81.6 | A | 0.0419 | 0.538 | 0.1176 | 0.1909 |
| 82.1 | A | 0.0205 | 0.446 | -0.0274 | 0.0380 |
| 84.6 | A | 0.1080 | 0.232 | 0.0329 | 0.2279 |
| 86.9 | A | 0.1030 | 0.546 | -0.0336 | 0.5670 |
| 89.2 | A | 0.0183 | 0.421 | -0.0308 | 0.0308 |
| 90.4 | A | 0.0413 | 0.565 | -0.0890 | 0.1219 |
| 91.0 | A | 0.0376 | 0.882 | 0.0586 | 0.2680 |
| 92.6 | A | 0.0334 | 0.484 | 0.0066 | 0.0938 |
| 95.7 | A | 0.0476 | 0.520 | 0.0183 | 0.1132 |
| 96.9 | A | 0.0161 | 0.233 | 0.0094 | 0.0198 |
| 97.9 | A | 0.0204 | 0.351 | -0.0014 | 0.0271 |
| 99.5 | A | 0.0679 | 0.500 | -0.0203 | 0.1863 |
| 101.5 | A | 0.0554 | 0.354 | 0.0161 | 0.1132 |
| 102.3 | A | 0.0469 | 0.327 | -0.0080 | 0.0653 |
| 103.7 | A | 0.0599 | 0.198 | 0.0016 | 0.0681 |
| 104.3 | A | 0.0666 | 0.232 | -0.0064 | 0.0512 |
| 105.8 | A | 0.1011 | 0.198 | -0.0738 | 0.0738 |
| 108.7 | A | 0.0218 | 0.522 | -0.0056 | 0.0581 |
| 110.4 | A | 0.0273 | 0.479 | 0.0059 | 0.0620 |
| 112.6 | A | 0.0675 | 0.422 | -0.0268 | 0.1029 |
| 113.8 | A | 0.0377 | 0.743 | 0.0348 | 0.0981 |
| 115.5 | A | 0.1598 | 0.921 | -0.0107 | 0.9744 |
| 116.3 | A | 0.0167 | 0.782 | -0.0120 | 0.0445 |
| 117.6 | A | 0.1642 | 0.732 | 0.0053 | 0.7763 |
| 119.4 | A | 0.0570 | 0.402 | 0.0432 | 0.0614 |
| 120.3 | A | 0.0635 | 0.293 | -0.0227 | 0.0614 |
| 122.6 | A | 0.0622 | 0.333 | 0.0003 | 0.1097 |
| 125.2 | A | 0.0265 | 0.746 | -0.0100 | 0.0905 |
| 134.7 | A | 0.0646 | 0.431 | -0.0006 | 0.1037 |
| 137.1 | A | 0.3027 | 0.080 | 0.0003 | 0.0671 |
| 148.4 | A | 0.1509 | 0.201 | 0.0104 | 0.1049 |
| 159.4 | A | 0.2636 | 0.491 | 0.0619 | 0.3046 |
| 166.8 | A | 0.0274 | 0.059 | 0.0002 | 0.0028 |
| 180.1 | A | 0.1126 | 0.150 | -0.0074 | 0.0235 |
| 183.8 | A | 0.2561 | 0.213 | -0.0021 | 0.0751 |
| 186.2 | A | 0.3744 | 0.290 | -0.0005 | 0.2495 |
| 201.4 | A | 0.1588 | 0.351 | 0.0277 | 0.0722 |
| 213.8 | A | 0.3436 | 0.136 | 0.0004 | 0.0811 |
| 218.0 | A | 0.4211 | 0.606 | -0.0344 | 0.3506 |
| 230.6 | A | 0.3188 | 0.746 | -0.0287 | 0.2934 |
| 231.8 | A | 0.4343 | 0.135 | -0.0001 | 0.0477 |
| 255.0 | A | 0.2944 | 0.538 | -0.0029 | 0.1606 |
| 257.7 | A | 0.3185 | 0.235 | -0.0001 | 0.0606 |
| 272.2 | A | 0.1185 | 0.139 | 0.0000 | 0.0098 |
| 285.5 | A | 0.2199 | 0.238 | -0.0037 | 0.0584 |
| 294.2 | A | 0.2964 | 0.316 | -0.0001 | 0.0552 |
| 304.7 | A | 0.0749 | 0.464 | -0.0020 | 0.0348 |
| 343.7 | A | 0.0705 | 0.502 | 0.0004 | 0.0114 |
| 350.7 | A | 0.6803 | 0.449 | 0.0501 | 0.1951 |
| 403.8 | A | 0.7307 | 0.475 | 0.0001 | 0.1266 |
| 436.6 | A | 0.5419 | 0.541 | 0.0737 | 0.0747 |
| 462.2 | A | 0.3778 | 0.368 | 0.0000 | 0.0339 |
| 499.8 | A | 0.7890 | 0.817 | 0.0015 | 0.2027 |
| 619.7 | A | 0.7991 | 0.317 | 0.0000 | 0.0421 |
| 631.9 | A | 0.7332 | 0.877 | 0.0056 | 0.0968 |
| 680.6 | A | 0.6181 | 1.373 | 0.0237 | 0.1187 |
| 748.4 | A | 0.3798 | 0.207 | 0.0000 | 0.0087 |
| 1602.1 | A | 0.0567 | 2.893 | -0.0003 | 0.0034 |
| 1605.5 | A | 0.0257 | 3.396 | 0.0000 | 0.0020 |
| 1606.3 | A | 0.0179 | 1.340 | 0.0000 | 0.0005 |
| 1607.0 | A | 0.0219 | 3.541 | 0.0002 | 0.0019 |
| 1608.4 | A | 0.0152 | 1.606 | 0.0000 | 0.0004 |
| 1609.1 | A | 0.0112 | 2.018 | -0.0001 | 0.0004 |
| 1610.5 | A | 0.0091 | 2.500 | 0.0000 | 0.0006 |
| 1610.7 | A | 0.0132 | 1.828 | 0.0000 | 0.0004 |

Together with the electrons' part, the tensor at zero strain is:

```
-0.388   0.038  -0.338
-0.408  -0.227  -0.587
-0.513   0.188   0.839
 0.053  -0.542   0.253
-1.218   0.031  -0.043
 0.115   0.741   0.227
```

So r₅₁ is -0.448 from the electrons plus -0.770 from the ions, or -1.218 pm/V. The estimate for d gives an error of 0.002, an error of 0.0752 Å² in each atom's Raman slopes 0.084, the tests of the frequencies 0.001 and the error of ε∞ 0.008, which is 0.084 in quadrature. A slow field also strains the crystal, which adds a part that isn't included. The light's frequency is taken as zero.

The entries depend on the axes, which are the Cartesian ones of the relaxed cell. Over all directions the largest coefficient is 1.70, with the light polarised along (0.66, -0.04, 0.75) and the field along (-0.98, 0.09, 0.15).

### A check with other Raman tensors

The tensors above were kept so that r agrees with the Raman spectrum. Averaged over the symmetry, they are these slopes of the cell's polarisability in Å², for a shift of one atom of each site along each axis, as xx, yy, zz, yz, xz and xy:

```
O1 x 0.112 0.019 0.061 -0.033 0.877 -0.951
O1 y -0.785 -3.239 -2.535 1.281 -0.095 0.032
O1 z 0.571 0.875 3.848 -1.889 0.030 -0.014
O2 x -1.246 -0.657 -1.114 -0.350 1.270 1.089
O2 y 1.243 2.925 1.837 1.544 -0.254 -0.606
O2 z 1.192 1.334 5.543 1.497 -0.690 -0.174
O3 x -1.975 -0.630 -1.363 0.032 0.658 1.314
O3 y 2.562 4.420 3.826 1.233 0.674 -1.315
O3 z 2.038 1.575 5.288 1.931 0.095 -0.607
O4 x 1.934 0.783 1.192 -0.215 1.328 -1.164
O4 y -1.500 -3.202 -2.345 0.829 -0.599 0.891
O4 z 1.039 0.686 2.925 -1.515 0.920 -0.199
O5 x 0.291 0.055 0.245 -0.032 1.104 0.849
O5 y 0.705 3.583 2.269 1.584 -0.073 0.058
O5 z 0.641 1.091 4.763 1.880 0.082 -0.056
O6 x -0.024 -0.026 -0.127 0.029 1.241 -1.033
O6 y -1.327 -3.535 -2.661 1.430 0.036 0.090
O6 z 1.163 0.959 4.662 -1.859 -0.056 -0.057
O7 x -0.055 -0.051 0.024 -0.024 0.752 1.107
O7 y 0.830 3.968 2.410 1.439 -0.051 -0.037
O7 z 0.400 0.712 3.301 1.634 -0.017 -0.010
O8 x 2.583 1.453 1.941 -0.698 -1.811 1.090
O8 y 1.518 2.755 1.942 -1.468 -0.815 1.081
O8 z -1.406 -1.078 -4.069 1.372 1.435 -0.302
O9 x -1.852 -0.738 -1.222 0.246 -1.024 1.083
O9 y 1.462 3.127 2.674 -0.879 0.606 -0.846
O9 z -0.854 -0.554 -3.129 1.719 -0.913 0.173
O10 x 2.270 0.884 1.479 -0.071 -0.402 -1.632
O10 y -2.747 -4.260 -3.498 -1.289 -0.722 1.237
O10 z -1.391 -1.432 -5.211 -1.566 0.338 0.298
O11 x -0.038 0.043 -0.068 0.037 -0.992 0.901
O11 y 0.682 3.386 2.182 -1.199 0.059 0.032
O11 z -0.617 -0.887 -3.766 1.633 -0.122 0.033
O12 x 1.293 0.787 1.122 0.336 -1.580 -0.977
O12 y -1.146 -3.124 -2.035 -1.648 0.314 0.685
O12 z -1.347 -1.280 -5.190 -1.684 0.691 0.184
O13 x -2.373 -1.315 -1.769 0.604 1.409 -1.067
O13 y -1.422 -2.636 -1.990 1.609 0.718 -1.032
O13 z 1.165 1.277 4.349 -1.335 -1.347 0.244
O14 x -0.080 0.004 0.011 0.004 -0.802 -0.943
O14 y -0.779 -4.214 -2.528 -1.352 0.133 0.093
O14 z -0.462 -0.820 -3.557 -1.862 0.086 0.052
O15 x -0.160 -0.066 -0.067 -0.009 -0.973 -1.033
O15 y -0.783 -3.241 -1.961 -1.671 -0.064 -0.151
O15 z -0.571 -1.224 -4.623 -1.680 -0.070 -0.018
O16 x -0.019 0.061 0.092 -0.058 -1.383 1.036
O16 y 1.307 3.941 2.751 -1.757 -0.057 -0.034
O16 z -1.322 -1.163 -4.796 1.908 0.044 0.036
O17 x -1.701 -0.126 -0.409 -0.268 0.684 -0.135
O17 y -0.769 -0.850 -0.243 0.717 0.040 -0.046
O17 z 1.559 0.867 1.509 -0.201 -0.182 0.309
O18 x 1.716 1.222 0.690 0.356 0.571 -0.167
O18 y -0.689 -3.400 -1.307 0.499 -0.031 0.425
O18 z 1.414 0.934 1.115 -1.019 0.511 1.107
O19 x -1.702 -0.271 -0.455 0.269 0.660 0.110
O19 y 0.745 0.686 0.174 0.739 -0.077 -0.029
O19 z 1.539 0.857 1.460 0.280 -0.196 -0.225
O20 x 1.734 1.297 0.718 -0.396 0.589 0.173
O20 y 0.658 3.312 1.294 0.515 0.032 0.509
O20 z 1.338 1.031 1.090 1.094 0.519 -1.033
Ca1 x -0.227 -0.178 -0.172 0.036 0.401 0.013
Ca1 y -0.011 -0.020 -0.022 0.162 -0.048 0.456
Ca1 z 1.124 0.607 0.711 0.003 0.329 -0.010
Ca2 x 0.304 0.783 0.184 -0.102 -0.148 0.208
Ca2 y -0.462 -0.665 0.182 -0.210 -0.011 0.266
Ca2 z -0.122 0.158 0.228 -0.055 0.046 -0.322
Ca3 x 1.423 -0.530 0.506 0.063 0.193 -0.136
Ca3 y -0.016 0.045 -0.103 0.091 -0.018 -1.165
Ca3 z -2.122 -1.505 -2.551 -0.202 -0.356 0.132
Ca4 x 0.397 0.692 0.213 0.097 -0.162 -0.175
Ca4 y 0.505 0.741 -0.109 -0.110 0.066 0.197
Ca4 z -0.135 0.115 0.257 0.018 0.036 0.288
Ga1 x -0.306 -1.763 -0.370 0.084 0.229 0.730
Ga1 y 0.728 0.394 -0.551 0.260 -0.781 -0.751
Ga1 z -1.223 -0.674 0.451 -0.124 -0.334 -0.055
Ga2 x -0.242 -1.785 -0.372 -0.038 0.262 -0.730
Ga2 y -0.701 -0.253 0.633 0.247 0.846 -0.722
Ga2 z -1.364 -0.455 0.642 -0.084 -0.356 -0.166
Br1 x -0.068 0.024 -0.180 0.216 -1.791 0.618
Br1 y 0.605 -0.502 -0.478 -1.175 0.028 0.102
Br1 z -2.454 -2.578 -6.483 -0.491 -0.017 0.363
Br2 x 0.449 0.114 -0.018 0.032 0.076 -0.047
Br2 y 0.041 0.171 0.012 -0.023 0.069 0.135
Br2 z 0.929 1.304 3.077 -0.172 -0.213 0.075
Br3 x -0.624 -0.371 -0.139 0.017 0.328 -0.460
Br3 y -0.290 -0.223 -0.105 0.028 0.051 -0.242
Br3 z 1.166 0.673 2.058 0.052 -0.006 0.029
Br4 x -0.394 -0.413 0.039 0.054 0.248 0.360
Br4 y 0.131 -0.254 -0.141 0.088 -0.014 -0.348
Br4 z 1.038 1.023 2.490 0.206 0.180 0.011
Br5 x -0.140 -0.162 -0.200 -0.103 -1.393 -0.060
Br5 y -0.267 -0.047 0.475 -1.541 0.080 0.104
Br5 z -2.298 -2.601 -5.888 0.695 0.020 -0.010
Br6 x -1.280 0.861 -0.472 -0.116 -0.420 0.027
Br6 y -0.028 0.210 -0.051 0.027 -0.043 0.928
Br6 z -0.627 0.173 -0.506 -0.185 -0.487 -0.077
```

With them the tensor at zero strain, in pm/V, is:

```
-0.390   0.035  -0.325
-0.422  -0.229  -0.577
-0.535   0.193   0.881
 0.054  -0.542   0.254
-1.210   0.030  -0.039
 0.113   0.751   0.223
```

So they differ from the spectrum's by 2.1% in root mean square, have an estimated error of 9.4% of their largest entry, and give r₅₁ = -1.21, which is 0.7% from the first value.

The error bars are numerical, and rounded up. They leave out the functional's own error, which is usually the larger, and all effects of temperature.

For polymorph S15 of Ca2GaBr3O10, the program warns that its third-order run isn't converged in its k-points, as a finer mesh didn't fit in the GPU's memory, and that the Raman and second-harmonic tensors of that run may each be off by about 9%.

## Optical properties of Ca2GaBr3O10 in polymorph S15

It is one ordered structure, in space group P1.

#### Set-up

The cell has 64 atoms, and these vectors in Å, which fix the axes x, y and z and all fractional coordinates: a₁ = (8.4020, 0.0015, 0.0184); a₂ = (-3.6340, 10.4213, -0.0341); a₃ = (-1.2390, -0.7224, 14.7681). The ground state is that of r²SCAN+rVV10 in VASP, at 600 eV on a 2×2×1 mesh, with 456 valence electrons. No Hubbard U is added. The spins are in the lowest collinear order that was found for a cell of 64 atoms, with opposed sublattices.

```
       N       E                     dE             d eps       ncg     rms          rms(c)
DAV:   1     0.649349431989E+04    0.64935E+04   -0.21950E+05  4800   0.170E+03
DAV:   2     0.452902367337E+03   -0.60406E+04   -0.58121E+04  6450   0.684E+02
DAV:   3    -0.686370543750E+03   -0.11393E+04   -0.10998E+04  8040   0.311E+02
DAV:   4    -0.774504847141E+03   -0.88134E+02   -0.82649E+02  8040   0.110E+02
DAV:   5    -0.782051249392E+03   -0.75464E+01   -0.72003E+01  8445   0.234E+01
DAV:   6    -0.782782234759E+03   -0.73099E+00   -0.71343E+00  8160   0.690E+00    0.448E+01
DAV:   7    -0.611891975351E+03    0.17089E+03   -0.40225E+01  7800   0.332E+01    0.323E+01
DAV:   8    -0.601305763553E+03    0.10586E+02   -0.81820E+01  9060   0.326E+01    0.264E+01
DAV:   9    -0.602783245632E+03   -0.14775E+01   -0.11320E+01  7380   0.978E+00    0.238E+01
DAV:  10    -0.602271088840E+03    0.51216E+00   -0.10347E+01  8160   0.142E+01    0.152E+01
DAV:  11    -0.601818575840E+03    0.45251E+00   -0.72908E+00  7095   0.771E+00    0.850E+00
DAV:  12    -0.601407067970E+03    0.41151E+00   -0.84431E-01  8670   0.382E+00    0.639E+00
DAV:  13    -0.601036403642E+03    0.37066E+00   -0.11342E+00  9105   0.369E+00    0.333E+00
DAV:  14    -0.600984143492E+03    0.52260E-01   -0.15491E-01  7335   0.131E+00    0.243E+00
DAV:  15    -0.600797812120E+03    0.18633E+00   -0.27877E-01  8265   0.316E+00    0.104E+00
DAV:  16    -0.600807561025E+03   -0.97489E-02   -0.20099E-01  7725   0.117E+00    0.109E+00
DAV:  17    -0.600750746848E+03    0.56814E-01   -0.47421E-02  7575   0.872E-01    0.947E-01
DAV:  18    -0.600729247251E+03    0.21500E-01   -0.40331E-02  8085   0.894E-01    0.120E+00
DAV:  19    -0.600720127404E+03    0.91198E-02   -0.21819E-02  7590   0.579E-01    0.883E-01
DAV:  20    -0.600711091458E+03    0.90359E-02   -0.24449E-02  8160   0.544E-01    0.500E-01
DAV:  21    -0.600711172002E+03   -0.80544E-04   -0.48921E-03  7785   0.215E-01    0.346E-01
DAV:  22    -0.600710433524E+03    0.73848E-03   -0.33684E-03  7410   0.215E-01    0.127E-01
DAV:  23    -0.600710507497E+03   -0.73973E-04   -0.14305E-03  8550   0.132E-01    0.908E-02
DAV:  24    -0.600710481857E+03    0.25640E-04   -0.92183E-05  6420   0.394E-02    0.801E-02
DAV:  25    -0.600710461877E+03    0.19980E-04   -0.10441E-04  6420   0.378E-02    0.614E-02
DAV:  26    -0.600710402429E+03    0.59447E-04   -0.34179E-05  4530   0.351E-02    0.296E-02
DAV:  27    -0.600710392850E+03    0.95797E-05   -0.71108E-05  5445   0.223E-02
   1 F= -.60071039E+03 E0= -.60071039E+03  d E =-.350584E-29  mag=     0.0000
```

Its density was then held while many empty bands were found on other meshes. ε₂ is the sum of the squared dipoles of all the vertical transitions at each energy, broadened by Gaussians of 0.1 eV, since tetrahedra need too much memory in so large a cell. This treats electrons and holes as independent, so it has no excitons, no local fields and no transitions that need a phonon. These are the optical run's main settings.

```
ENCUT = 600
NBANDS = 584
ISMEAR = 0
SIGMA = 0.1
ISPIN = 2
METAGGA = R2SCAN
LUSE_VDW = True
BPARAM = 11.95
CPARAM = 0.0093
ICHARG = 11
LOPTICS = True
OMEGAMAX = 120
NEDOS = 12001
CSHIFT = 1e-06
```

#### Convergence

On the 1×1×1 mesh VASP's real part begins with the static tensor:

```
  frequency dependent      REAL DIELECTRIC FUNCTION (independent particle, no local field effects) density-density
     E(ev)        X           Y           Z
    0.000000    2.873777    2.733089    2.786788
```

On the 2×2×2 mesh VASP's real part begins with the static tensor:

```
  frequency dependent      REAL DIELECTRIC FUNCTION (independent particle, no local field effects) density-density
     E(ev)        X           Y           Z
    0.000000    2.809057    2.658487    2.786631
```

| Mesh | Distinct points | Bands | Complete to (eV) | Least direct gap (eV) | ε₁(0) along x | Along y | Along z | Mean |
| --- | --- | --- | --- | --- | --- | --- | --- | --- |
| 1×1×1 | 1 | 600 | 24.91 | 2.139 | 2.874 | 2.733 | 2.787 | 2.798 |
| 2×2×2 | 8 | 600 | 24.86 | 2.125 | 2.809 | 2.658 | 2.786 | 2.751 |

A run is complete up to its top band's lowest level, measured from the valence top. VASP rounds the number of bands up to suit its processors, so two meshes can have unlike numbers. The finer mesh is the one used from here on. As a check, the static limit was also summed directly from the dipoles at the mesh's points, as ε = 1 + (8π e²/V) Σ w r²/ΔE, where r² is the squared dipole as a mean over x, y and z, with e² = 14.400 eV Å, V = 1293.25 Å³ and w each point's weight with its spins. That gives 2.751, against 2.751 from VASP. Up to 22 eV, where both runs are complete, this sum is 2.692 on the coarser mesh and 2.645 on the finer. The table shows how this sum and the oscillator strengths build up with the transitions' energy.

| Up to (eV) | ε₁(0) so far | Electrons' worth of strength |
| --- | --- | --- |
| 3 | 1.016 | 0.11 |
| 4 | 1.060 | 0.60 |
| 5 | 1.083 | 1.06 |
| 6 | 1.153 | 3.11 |
| 7 | 1.294 | 8.79 |
| 8 | 1.656 | 28.21 |
| 9 | 1.880 | 43.32 |
| 10 | 2.026 | 55.57 |
| 12 | 2.228 | 78.37 |
| 14 | 2.365 | 99.90 |
| 16 | 2.480 | 124.39 |
| 18 | 2.553 | 144.16 |
| 20 | 2.610 | 163.43 |
| 22 | 2.645 | 177.58 |
| 24 | 2.667 | 188.59 |
| 26 | 2.685 | 199.37 |
| 28 | 2.718 | 221.92 |
| 30 | 2.738 | 237.56 |
| all | 2.751 | 251.92 |

A complete set of bands would give about the cell's 456 electrons, so 204 are missing, all in transitions above 24.86 eV. One electron's strength at the energy ΔE adds (4π e² ħ²/mV)/ΔE² = 1.07 eV²/ΔE² to the static permittivity. So the permittivity here is too low, by at most 204 × 1.07/24.86² = 0.35, and by less as far as those transitions lie higher.

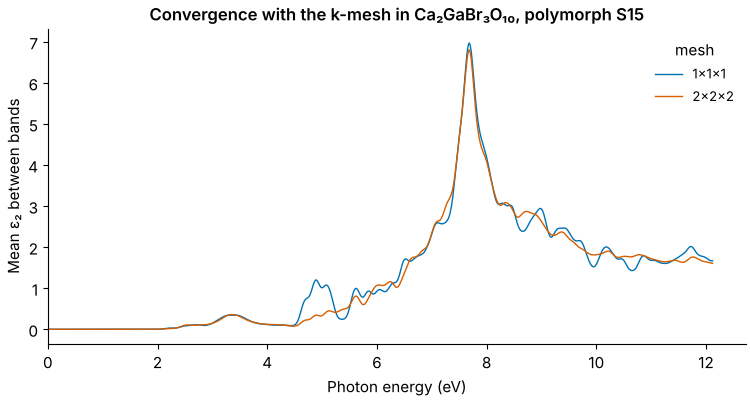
The mean ε₂ of transitions between bands on each k-mesh, as calculated, with no shift and no further smoothing.

#### The gap

The band edges were sought on the finer mesh and in a further run at the held density, at Γ and at the band edges' own points. These are VASP's levels in eV round the gap, where the edges and the least direct gap lie.

```
 spin component 2
 k-point     1 :       0.5000    0.0000    0.0000
  band No.  band energies     occupation
    227      -0.3854      1.00000
    228      -0.3340      1.00000
    229       1.7978      0.00000
    230       1.8751      0.00000
 spin component 1
 k-point     1 :       0.5000    0.0000    0.0000
  band No.  band energies     occupation
    227      -0.3838      1.00000
    228      -0.3370      1.00000
    229       1.7877      0.00000
    230       1.8609      0.00000
```

So r²SCAN+rVV10 has the valence top at (0.5, 0, 0), spin 2 and the conduction bottom at (0.5, 0, 0), spin 1, and its gap is 1.7877 − (-0.3340) = 2.122 eV. The least direct gap is 2.125 eV, at (0.5, 0, 0), spin 1.

A semilocal functional tends to make gaps too narrow, so the levels were calculated again in the hybrid HSE06. A gap needs fewer k-points than a spectrum does. It was run at 500 eV on a 2×2×1 mesh, with the band edges' own points added at no weight where the mesh lacks them. r²SCAN was run first with the same settings and no rVV10, to give the starting orbitals and a gap to compare with.

```
 spin component 1
 k-point     1 :       0.0000    0.0000    0.0000
  band No.  band energies     occupation
    227      -0.3776      1.00000
    228      -0.3422      1.00000
    229       1.7847      0.00000
    230       1.8601      0.00000
 k-point     2 :       0.5000    0.0000    0.0000
  band No.  band energies     occupation
    227      -0.3730      1.00000
    228      -0.3250      1.00000
    229       1.7828      0.00000
    230       1.8580      0.00000
 k-point     3 :       0.0000    0.5000    0.0000
  band No.  band energies     occupation
    227      -0.4063      1.00000
    228      -0.3609      1.00000
    229       1.7838      0.00000
    230       1.8596      0.00000
 k-point     4 :       0.5000    0.5000    0.0000
  band No.  band energies     occupation
    227      -0.3863      1.00000
    228      -0.3702      1.00000
    229       1.7833      0.00000
    230       1.8592      0.00000
 k-point     5 :       0.3333    0.0000    0.0000
  band No.  band energies     occupation
    227      -0.3830      1.00000
    228      -0.3365      1.00000
    229       1.7833      0.00000
    230       1.8585      0.00000
 spin component 2
 k-point     1 :       0.0000    0.0000    0.0000
  band No.  band energies     occupation
    227      -0.3747      1.00000
    228      -0.3438      1.00000
    229       1.7959      0.00000
    230       1.8730      0.00000
 k-point     2 :       0.5000    0.0000    0.0000
  band No.  band energies     occupation
    227      -0.3744      1.00000
    228      -0.3223      1.00000
    229       1.7932      0.00000
    230       1.8719      0.00000
 k-point     3 :       0.0000    0.5000    0.0000
  band No.  band energies     occupation
    227      -0.4026      1.00000
    228      -0.3612      1.00000
    229       1.7947      0.00000
    230       1.8726      0.00000
 k-point     4 :       0.5000    0.5000    0.0000
  band No.  band energies     occupation
    227      -0.3834      1.00000
    228      -0.3677      1.00000
    229       1.7942      0.00000
    230       1.8729      0.00000
 k-point     5 :       0.3333    0.0000    0.0000
  band No.  band energies     occupation
    227      -0.3813      1.00000
    228      -0.3352      1.00000
    229       1.7939      0.00000
    230       1.8722      0.00000
```

Its gap is 1.7828 − (-0.3223) = 2.105 eV, and its least direct gap among these few points 2.108 eV. The hybrid then took these settings and cycles.

```
ENCUT = 500
NBANDS = 256
ISPIN = 2
GGA = PE
LHFCALC = True
HFSCREEN = 0.20787
PRECFOCK = Fast
```

```
       N       E                     dE             d eps       ncg     rms          rms(c)
DAV:   1    -0.454906852389E+03   -0.45491E+03   -0.58604E+00  8496   0.159E+01    0.421E+00
DAV:   2    -0.455035818472E+03   -0.12897E+00   -0.95822E-01  7600   0.393E+00    0.371E+00
DAV:   3    -0.455044240205E+03   -0.84217E-02   -0.78277E-02  8688   0.104E+00    0.320E+00
DAV:   4    -0.455043049984E+03    0.11902E-02   -0.69858E-03  6896   0.402E-01    0.253E+00
DAV:   5    -0.455042494806E+03    0.55518E-03   -0.42201E-03  5040   0.279E-01    0.192E+00
DAV:   6    -0.455042561694E+03   -0.66887E-04   -0.20565E-03  3968   0.194E-01    0.149E+00
DAV:   7    -0.455042622184E+03   -0.60491E-04   -0.80538E-04  3040   0.174E-01
   1 F= -.45504262E+03 E0= -.45504262E+03  d E =-.154569E-41  mag=     0.0000
```

These are its levels at every point that was run.

```
 spin component 1
 k-point     1 :       0.0000    0.0000    0.0000
  band No.  band energies     occupation
    227      -0.9165      1.00000
    228      -0.8852      1.00000
    229       2.5251      0.00000
    230       2.6002      0.00000
 k-point     2 :       0.5000    0.0000    0.0000
  band No.  band energies     occupation
    227      -0.8986      1.00000
    228      -0.8889      1.00000
    229       2.5226      0.00000
    230       2.5972      0.00000
 k-point     3 :       0.0000    0.5000    0.0000
  band No.  band energies     occupation
    227      -0.9691      1.00000
    228      -0.9584      1.00000
    229       2.5242      0.00000
    230       2.5995      0.00000
 k-point     4 :       0.5000    0.5000    0.0000
  band No.  band energies     occupation
    227      -0.9340      1.00000
    228      -0.9276      1.00000
    229       2.5230      0.00000
    230       2.5986      0.00000
 k-point     5 :       0.3333    0.0000    0.0000
  band No.  band energies     occupation
    227      -0.9260      1.00000
    228      -0.9128      1.00000
    229       2.5232      0.00000
    230       2.5980      0.00000
 spin component 2
 k-point     1 :       0.0000    0.0000    0.0000
  band No.  band energies     occupation
    227      -0.9171      1.00000
    228      -0.8853      1.00000
    229       2.5370      0.00000
    230       2.6106      0.00000
 k-point     2 :       0.5000    0.0000    0.0000
  band No.  band energies     occupation
    227      -0.8971      1.00000
    228      -0.8899      1.00000
    229       2.5335      0.00000
    230       2.6088      0.00000
 k-point     3 :       0.0000    0.5000    0.0000
  band No.  band energies     occupation
    227      -0.9683      1.00000
    228      -0.9591      1.00000
    229       2.5358      0.00000
    230       2.6099      0.00000
 k-point     4 :       0.5000    0.5000    0.0000
  band No.  band energies     occupation
    227      -0.9323      1.00000
    228      -0.9276      1.00000
    229       2.5344      0.00000
    230       2.6099      0.00000
 k-point     5 :       0.3333    0.0000    0.0000
  band No.  band energies     occupation
    227      -0.9253      1.00000
    228      -0.9131      1.00000
    229       2.5344      0.00000
    230       2.6093      0.00000
```

The valence top lies at Γ in spin 1 and the conduction bottom at (0.5, 0, 0) in spin 1, so the gap is 2.5226 − (-0.8852) = 3.408 eV. Among these points the least direct gap is 3.410 eV, at Γ. At the same settings the hybrid thus changes the gap by +1.303 eV. Those settings, with no rVV10, a lower cutoff and fewer points, take the gap from r²SCAN+rVV10's 2.122 to 2.105 eV, which no error bar here covers. Against the gap of the spectrum's own bands, HSE06's lies 3.4078 − 2.1217 = 1.2861 eV higher. Moving all their empty levels up by that puts their least direct gap at 2.125 + 1.286 = 3.41 eV.

These are the gaps within each spin, from the levels of those two runs.

| Spin | r²SCAN (eV) | HSE06 (eV) | Change |
| --- | --- | --- | --- |
| 1 | 2.108 | 3.408 | +1.300 |
| 2 | 2.116 | 3.419 | +1.303 |

For an error bar both were run again on a 2×1×1 mesh. First r²SCAN, then HSE06:

```
 spin component 2
 k-point     2 :       0.5000    0.0000    0.0000
  band No.  band energies     occupation
    227      -0.3730      1.00000
    228      -0.3202      1.00000
    229       1.7916      0.00000
    230       1.8704      0.00000
 spin component 1
 k-point     2 :       0.5000    0.0000    0.0000
  band No.  band energies     occupation
    227      -0.3717      1.00000
    228      -0.3228      1.00000
    229       1.7812      0.00000
    230       1.8565      0.00000
```

```
 spin component 1
 k-point     1 :       0.0000    0.0000    0.0000
  band No.  band energies     occupation
    227      -0.9180      1.00000
    228      -0.8850      1.00000
    229       2.5238      0.00000
    230       2.5992      0.00000
 spin component 1
 k-point     2 :       0.5000    0.0000    0.0000
  band No.  band energies     occupation
    227      -0.8986      1.00000
    228      -0.8887      1.00000
    229       2.5213      0.00000
    230       2.5962      0.00000
```

Here the gaps are 1.7812 − (-0.3202) = 2.101 eV and 2.5213 − (-0.8850) = 3.406 eV, so the hybrid's change is +1.305 eV. HSE06's gaps on the two meshes differ by |3.4078 − 3.4063| = 0.0015 eV.

Heavy atoms' orbitals make up part of the band edges, but the run with spin–orbit coupling gave no result, because the electrons didn't settle.

#### Which transitions are allowed

A transition's oscillator strength along an axis is f = ΔE |r|² / (ħ²/2m), with r the dipole between its two states, read from VASP's file WAVEDER. It is added up over degenerate levels, for one spin. ħ²/2m is 3.810 eV Å². Here and below, physical constants are CODATA's. V1 is the highest filled band and C1 the lowest empty one. Here a transition counts as allowed if f reaches 0.05 along some axis, as forbidden if it stays under 0.001, and as weak in between. These are the lowest at the points of the further run, among those from at most the 11 highest filled bands to at most the 7 lowest empty ones, with r²SCAN+rVV10's own energies.

At (0.5, 0, 0):

| ΔE (eV) | Spin | From | To | r² along x, y, z (Å²) | f along x | f along y | f along z | Kind |
| --- | --- | --- | --- | --- | --- | --- | --- | --- |
| 2.125 | 1 | V1 (Br p 49% and O p 48%) | C1 (O p 96%) | 0.0001, 0.0001, 0.0001 | 0.0001 | 0.0000 | 0.0000 | forbidden |
| 2.132 | 2 | V1 (O p 49% and Br p 48%) | C1 (O p 96%) | 0.0001, 0.0000, 0.0000 | 0.0000 | 0.0000 | 0.0000 | forbidden |
| 2.171 | 1 | V2 (Br p 58% and O p 40%) | C1 (O p 96%) | 0.0008, 0.0013, 0.0023 | 0.0004 | 0.0008 | 0.0013 | weak |
| 2.183 | 2 | V2 (Br p 59% and O p 39%) | C1 (O p 96%) | 0.0011, 0.0014, 0.0021 | 0.0006 | 0.0008 | 0.0012 | weak |
| 2.198 | 1 | V1 (Br p 49% and O p 48%) | C2 (O p 96%) | 0.0001, 0.0008, 0.0000 | 0.0000 | 0.0004 | 0.0000 | forbidden |
| 2.209 | 2 | V1 (O p 49% and Br p 48%) | C2 (O p 96%) | 0.0001, 0.0007, 0.0000 | 0.0001 | 0.0004 | 0.0000 | forbidden |
| 2.228 | 1 | V3 (O p 73% and Br p 24%) | C1 (O p 96%) | 0.0001, 0.0004, 0.0000 | 0.0000 | 0.0002 | 0.0000 | forbidden |
| 2.235 | 2 | V3 (O p 76% and Br p 22%) | C1 (O p 96%) | 0.0000, 0.0002, 0.0000 | 0.0000 | 0.0001 | 0.0000 | forbidden |
| 2.245 | 1 | V2 (Br p 58% and O p 40%) | C2 (O p 96%) | 0.0010, 0.0001, 0.0006 | 0.0006 | 0.0000 | 0.0003 | forbidden |
| 2.260 | 2 | V2 (Br p 59% and O p 39%) | C2 (O p 96%) | 0.0006, 0.0002, 0.0016 | 0.0004 | 0.0001 | 0.0009 | forbidden |
| 2.278 | 1 | V4 (O p 53% and Br p 43%) | C1 (O p 96%) | 0.0010, 0.0000, 0.0008 | 0.0006 | 0.0000 | 0.0005 | forbidden |
| 2.280 | 2 | V4 (O p 62% and Br p 35%) | C1 (O p 96%) | 0.0007, 0.0001, 0.0011 | 0.0004 | 0.0000 | 0.0007 | forbidden |

At Γ:

| ΔE (eV) | Spin | From | To | r² along x, y, z (Å²) | f along x | f along y | f along z | Kind |
| --- | --- | --- | --- | --- | --- | --- | --- | --- |
| 2.140 | 1 | V1 (O p 57% and Br p 40%) | C1 (O p 96%) | 0.0007, 0.0014, 0.0041 | 0.0004 | 0.0008 | 0.0023 | weak |
| 2.152 | 2 | V1 (O p 57% and Br p 40%) | C1 (O p 96%) | 0.0004, 0.0009, 0.0028 | 0.0003 | 0.0005 | 0.0016 | weak |
| 2.180 | 1 | V2 (Br p 57% and O p 40%) | C1 (O p 96%) | 0.0001, 0.0000, 0.0001 | 0.0001 | 0.0000 | 0.0001 | forbidden |
| 2.188 | 2 | V2 (Br p 55% and O p 42%) | C1 (O p 96%) | 0.0000, 0.0001, 0.0000 | 0.0000 | 0.0000 | 0.0000 | forbidden |
| 2.213 | 1 | V1 (O p 57% and Br p 40%) | C2 (O p 96%) | 0.0007, 0.0029, 0.0061 | 0.0004 | 0.0017 | 0.0035 | weak |
| 2.227 | 2 | V1 (O p 57% and Br p 40%) | C2 (O p 96%) | 0.0010, 0.0034, 0.0081 | 0.0006 | 0.0020 | 0.0047 | weak |
| 2.253 | 1 | V2 (Br p 57% and O p 40%) | C2 (O p 96%) | 0.0005, 0.0003, 0.0000 | 0.0003 | 0.0002 | 0.0000 | forbidden |
| 2.263 | 1 | V3 (O p 52% and Br p 44%) | C1 (O p 96%) | 0.0000, 0.0000, 0.0000 | 0.0000 | 0.0000 | 0.0000 | forbidden |
| 2.263 | 2 | V2 (Br p 55% and O p 42%) | C2 (O p 96%) | 0.0003, 0.0001, 0.0000 | 0.0002 | 0.0001 | 0.0000 | forbidden |
| 2.275 | 2 | V3 (O p 74% and Br p 23%) | C1 (O p 96%) | 0.0002, 0.0000, 0.0009 | 0.0001 | 0.0000 | 0.0005 | forbidden |
| 2.280 | 1 | V4 (O p 66% and Br p 31%) | C1 (O p 96%) | 0.0000, 0.0003, 0.0002 | 0.0000 | 0.0002 | 0.0001 | forbidden |
| 2.281 | 2 | V4 (O p 51% and Br p 45%) | C1 (O p 96%) | 0.0001, 0.0001, 0.0008 | 0.0001 | 0.0001 | 0.0005 | forbidden |

At (0.333, 0, 0):

| ΔE (eV) | Spin | From | To | r² along x, y, z (Å²) | f along x | f along y | f along z | Kind |
| --- | --- | --- | --- | --- | --- | --- | --- | --- |
| 2.136 | 1 | V1 (O p 52% and Br p 45%) | C1 (O p 96%) | 0.0005, 0.0003, 0.0005 | 0.0003 | 0.0002 | 0.0003 | forbidden |
| 2.145 | 2 | V1 (O p 52% and Br p 45%) | C1 (O p 96%) | 0.0003, 0.0001, 0.0003 | 0.0002 | 0.0001 | 0.0001 | forbidden |
| 2.181 | 1 | V2 (Br p 49% and O p 48%) | C1 (O p 96%) | 0.0001, 0.0011, 0.0018 | 0.0001 | 0.0006 | 0.0010 | weak |
| 2.189 | 2 | V2 (O p 50% and Br p 47%) | C1 (O p 96%) | 0.0003, 0.0010, 0.0015 | 0.0001 | 0.0006 | 0.0009 | forbidden |
| 2.209 | 1 | V1 (O p 52% and Br p 45%) | C2 (O p 96%) | 0.0004, 0.0011, 0.0006 | 0.0002 | 0.0007 | 0.0003 | forbidden |
| 2.222 | 2 | V1 (O p 52% and Br p 45%) | C2 (O p 96%) | 0.0005, 0.0011, 0.0006 | 0.0003 | 0.0006 | 0.0003 | forbidden |
| 2.238 | 1 | V3 (O p 69% and Br p 28%) | C1 (O p 96%) | 0.0004, 0.0001, 0.0002 | 0.0002 | 0.0001 | 0.0001 | forbidden |
| 2.248 | 2 | V3 (O p 71% and Br p 26%) | C1 (O p 96%) | 0.0003, 0.0001, 0.0003 | 0.0001 | 0.0001 | 0.0002 | forbidden |
| 2.255 | 1 | V2 (Br p 49% and O p 48%) | C2 (O p 96%) | 0.0012, 0.0002, 0.0013 | 0.0007 | 0.0001 | 0.0008 | forbidden |
| 2.266 | 2 | V2 (O p 50% and Br p 47%) | C2 (O p 96%) | 0.0010, 0.0005, 0.0026 | 0.0006 | 0.0003 | 0.0015 | weak |
| 2.283 | 1 | V4 (O p 51% and Br p 45%) | C1 (O p 96%) | 0.0006, 0.0002, 0.0007 | 0.0004 | 0.0001 | 0.0004 | forbidden |
| 2.283 | 2 | V4 (O p 63% and Br p 34%) | C1 (O p 96%) | 0.0006, 0.0001, 0.0014 | 0.0003 | 0.0001 | 0.0008 | forbidden |

The lowest transition, at (0.5, 0, 0), goes from Br p 49% and O p 48% to O p 96%. It is forbidden. None of the transitions listed is allowed.

#### The spectrum

These are rows of VASP's imaginary part, every 0.1 eV and then every 0.5, on the 2×2×2 mesh, from just under the gap, before any shift.

```
  frequency dependent IMAGINARY DIELECTRIC FUNCTION (independent particle, no local field effects) density-density
     E(ev)      X         Y         Z
    1.900000    0.000003    0.000009    0.000015
    2.000000    0.000192    0.000532    0.000860
    2.100000    0.002780    0.005669    0.009213
    2.200000    0.011668    0.013076    0.025839
    2.300000    0.025199    0.014215    0.028662
    2.400000    0.075808    0.027787    0.048046
    2.500000    0.149353    0.057846    0.092927
    2.600000    0.127011    0.071436    0.109864
    2.700000    0.095810    0.078823    0.126716
    2.800000    0.102201    0.087622    0.134850
    2.900000    0.120760    0.100955    0.124631
    3.000000    0.148743    0.138188    0.150997
    3.100000    0.219630    0.194137    0.189367
    3.200000    0.285834    0.299274    0.255753
    3.300000    0.336711    0.355672    0.348938
    3.400000    0.336400    0.332407    0.389707
    3.500000    0.293109    0.302316    0.336724
    3.600000    0.205183    0.234351    0.289382
    3.700000    0.142462    0.172316    0.258450
    3.800000    0.115755    0.118885    0.239481
    3.900000    0.086370    0.088929    0.213412
    4.000000    0.082586    0.082887    0.191196
    4.100000    0.099456    0.074143    0.171278
    4.200000    0.098566    0.068601    0.172146
    4.300000    0.079971    0.059808    0.164934
    4.400000    0.054563    0.051077    0.144848
    4.500000    0.038980    0.056358    0.132162
    4.600000    0.053648    0.178105    0.160284
    4.700000    0.120524    0.364249    0.190472
    4.800000    0.328467    0.298718    0.180131
    4.900000    0.434323    0.301096    0.298701
    5.000000    0.378914    0.210491    0.409473
    5.100000    0.454834    0.164789    0.700296
    5.200000    0.445016    0.110645    0.709399
    5.300000    0.489612    0.097901    0.719860
    5.400000    0.591035    0.170831    0.723083
    5.500000    0.603302    0.426659    0.703041
    5.600000    0.632588    0.883976    0.911458
    5.700000    0.535070    0.814389    0.640858
    5.800000    0.583663    0.846930    0.526531
    5.900000    0.846537    1.078545    0.767961
    6.000000    0.852377    1.139684    1.217520
    6.100000    0.892379    0.839480    1.462416
    6.200000    1.135088    0.957107    1.282798
    6.300000    1.062133    1.105456    1.110345
    6.400000    0.961082    1.039443    1.185853
    6.500000    1.196492    1.365976    1.539428
    6.600000    1.384432    1.609494    2.019259
    6.700000    1.663318    1.636195    1.971170
    6.800000    1.803843    1.822773    2.017845
    6.900000    1.828914    1.919958    2.239882
    7.000000    2.179215    2.262858    2.576061
    7.100000    2.416261    2.711443    2.787006
    7.200000    2.589029    2.973501    2.768776
    7.300000    3.085823    3.260259    3.042799
    7.400000    4.023987    3.295741    3.339996
    7.500000    5.247658    4.097858    4.632290
    7.600000    6.927922    4.867759    6.147519
    7.700000    8.450396    5.219513    6.585439
    7.800000    6.259025    4.340809    5.345687
    7.900000    5.090394    3.900651    4.364427
    8.000000    4.879591    3.409784    3.954040
    8.100000    3.838970    3.108276    3.636282
    8.200000    3.352270    2.895283    3.034367
    8.300000    3.355767    3.136939    2.671709
    8.400000    3.357400    3.085269    2.707208
    8.500000    3.319345    2.572455    2.619392
    8.600000    3.049457    2.598585    2.592926
    8.700000    3.057000    2.855678    2.676360
    8.800000    2.977600    2.868117    2.657224
    8.900000    3.026508    2.725021    2.604612
    9.000000    2.865601    2.365818    2.628438
    9.100000    2.618649    2.132726    2.526103
    9.200000    2.589167    2.017336    2.274228
    9.300000    2.745565    1.984687    2.256162
    9.400000    2.737379    2.113776    2.222031
    9.500000    2.475702    2.164854    1.993740
    9.600000    2.347040    2.092684    1.885462
    9.700000    2.020195    1.977280    1.940589
    9.800000    1.906295    1.826838    1.969345
    9.900000    1.834981    1.726167    1.901386
   10.000000    1.712462    1.857702    1.876139
   10.100000    1.668012    1.943416    1.919222
   10.200000    1.722541    1.933237    2.056280
   10.300000    1.708753    1.735885    2.047051
   10.400000    1.720140    1.530316    2.001723
   10.500000    1.812100    1.633441    1.883283
   10.600000    1.948993    1.634327    1.711649
   10.700000    1.992385    1.696208    1.669218
   10.800000    1.990870    1.750625    1.715830
   10.900000    1.867987    1.749417    1.702391
   11.000000    1.765686    1.682114    1.703345
   11.100000    1.697348    1.618009    1.719551
   11.200000    1.623624    1.643999    1.679056
   11.300000    1.546639    1.627749    1.768828
   11.400000    1.568034    1.601033    1.861018
   11.500000    1.581258    1.575772    1.812344
   11.600000    1.628905    1.611557    1.672694
   11.700000    1.709129    1.779608    1.702028
   11.800000    1.643492    1.745973    1.853692
   11.900000    1.535305    1.630990    1.870152
   12.000000    1.453213    1.596412    1.864535
   12.100000    1.454396    1.573238    1.808030
   12.500000    1.244275    1.415501    1.735743
   13.000000    1.223997    1.481618    1.495622
   13.500000    1.280975    1.314753    1.388421
   14.000000    1.124740    1.198470    1.112368
   14.500000    1.053886    1.121393    1.089341
   15.000000    1.057891    1.061186    0.952547
   15.500000    2.299523    3.401879    2.716944
   16.000000    1.154827    1.035259    1.002477
   16.500000    1.081745    0.951854    0.921681
   17.000000    1.118167    0.920907    0.897678
   17.500000    1.035110    0.877060    0.875855
   18.000000    1.066914    0.822621    0.928005
   18.500000    1.036388    0.819518    0.822926
   19.000000    0.986687    0.793694    0.810206
   19.500000    0.979997    0.733052    0.765910
   20.000000    0.826058    0.654691    0.689150
   20.500000    0.684062    0.619864    0.571569
   21.000000    0.581796    0.574594    0.524045
   21.500000    0.487267    0.506239    0.483286
   22.000000    0.454788    0.476487    0.451619
   22.500000    0.402762    0.432949    0.414138
   23.000000    0.387851    0.415299    0.411674
   23.500000    0.354206    0.377558    0.395683
```

Every transition under 30 eV was moved up by the 1.286 eV that brings the gap to HSE06's, with its dipole kept, and ε₁ was found again. That takes the mean static permittivity from 2.75 to 2.53, with principal values from 2.45 to 2.59.

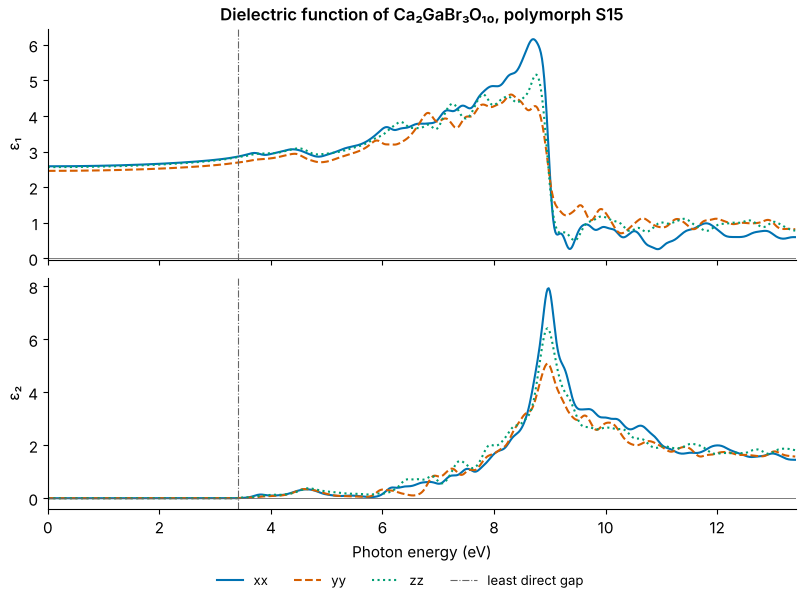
The real (top) and imaginary (bottom) diagonal parts of the dielectric tensor from independent transitions in r²SCAN+rVV10, moved up by 1.29 eV to HSE06's gap, smoothed by 0.05 eV.

The table gives the tensor that results, in the axes above, each value as a mean over 0.02 eV. The complex index is n + ik = √ε, the absorption coefficient is α = 4πk/λ, and the reflectance face on is |(√ε − 1)/(√ε + 1)|². In the table n, k and α are those of the mean of the tensor's diagonal, and R is the mean over its three principal polarisations.

| Energy (eV) | ε₁ xx | ε₁ yy | ε₁ zz | ε₁ xy | ε₁ xz | ε₁ yz | ε₂ xx | ε₂ yy | ε₂ zz | ε₂ xy | ε₂ xz | ε₂ yz | n | k | α (1/µm) | R (%) |
| --- | --- | --- | --- | --- | --- | --- | --- | --- | --- | --- | --- | --- | --- | --- | --- | --- |
| 0.0 | 2.59 | 2.46 | 2.56 | 0.03 | 0.00 | -0.02 | 0.00 | 0.00 | 0.00 | 0.00 | 0.00 | 0.00 | 1.592 | 0.000 | 0.00 | 5.2 |
| 0.5 | 2.59 | 2.46 | 2.57 | 0.03 | 0.00 | -0.02 | 0.00 | 0.00 | 0.00 | 0.00 | 0.00 | 0.00 | 1.593 | 0.000 | 0.00 | 5.2 |
| 1.0 | 2.60 | 2.47 | 2.58 | 0.03 | 0.00 | -0.02 | 0.00 | 0.00 | 0.00 | 0.00 | 0.00 | 0.00 | 1.597 | 0.000 | 0.00 | 5.3 |
| 1.5 | 2.62 | 2.49 | 2.60 | 0.03 | 0.00 | -0.02 | 0.00 | 0.00 | 0.00 | 0.00 | 0.00 | 0.00 | 1.604 | 0.000 | 0.00 | 5.4 |
| 2.0 | 2.66 | 2.52 | 2.63 | 0.03 | 0.00 | -0.02 | 0.00 | 0.00 | 0.00 | 0.00 | 0.00 | 0.00 | 1.613 | 0.000 | 0.00 | 5.5 |
| 2.5 | 2.70 | 2.56 | 2.68 | 0.03 | 0.00 | -0.02 | 0.00 | 0.00 | 0.00 | 0.00 | 0.00 | 0.00 | 1.627 | 0.000 | 0.00 | 5.7 |
| 2.6 | 2.71 | 2.57 | 2.69 | 0.03 | 0.00 | -0.02 | 0.00 | 0.00 | 0.00 | 0.00 | 0.00 | 0.00 | 1.630 | 0.000 | 0.00 | 5.7 |
| 2.7 | 2.72 | 2.58 | 2.70 | 0.03 | -0.01 | -0.02 | 0.00 | 0.00 | 0.00 | 0.00 | 0.00 | 0.00 | 1.634 | 0.000 | 0.00 | 5.8 |
| 2.8 | 2.74 | 2.59 | 2.72 | 0.03 | -0.01 | -0.02 | 0.00 | 0.00 | 0.00 | 0.00 | 0.00 | 0.00 | 1.638 | 0.000 | 0.00 | 5.8 |
| 2.9 | 2.75 | 2.60 | 2.73 | 0.03 | -0.01 | -0.02 | 0.00 | 0.00 | 0.00 | 0.00 | 0.00 | 0.00 | 1.642 | 0.000 | 0.00 | 5.9 |
| 3.0 | 2.77 | 2.62 | 2.75 | 0.03 | -0.01 | -0.02 | 0.00 | 0.00 | 0.00 | 0.00 | 0.00 | 0.00 | 1.647 | 0.000 | 0.00 | 6.0 |
| 3.1 | 2.78 | 2.63 | 2.77 | 0.03 | -0.01 | -0.02 | 0.00 | 0.00 | 0.00 | 0.00 | 0.00 | 0.00 | 1.652 | 0.000 | 0.00 | 6.0 |
| 3.2 | 2.80 | 2.65 | 2.79 | 0.03 | -0.01 | -0.02 | 0.00 | 0.00 | 0.00 | 0.00 | 0.00 | 0.00 | 1.657 | 0.000 | 0.00 | 6.1 |
| 3.3 | 2.83 | 2.67 | 2.81 | 0.03 | -0.01 | -0.01 | 0.00 | 0.00 | 0.00 | 0.00 | 0.00 | 0.00 | 1.664 | 0.000 | 0.00 | 6.2 |
| 3.4 | 2.86 | 2.69 | 2.84 | 0.03 | -0.02 | -0.01 | 0.00 | 0.00 | 0.00 | 0.00 | 0.00 | 0.00 | 1.672 | 0.000 | 0.00 | 6.3 |
| 3.5 | 2.89 | 2.71 | 2.86 | 0.03 | -0.02 | -0.02 | 0.01 | 0.01 | 0.03 | 0.00 | -0.01 | 0.01 | 1.679 | 0.005 | 0.19 | 6.4 |
| 3.6 | 2.93 | 2.73 | 2.89 | 0.04 | -0.02 | -0.02 | 0.03 | 0.01 | 0.03 | 0.00 | -0.01 | 0.00 | 1.689 | 0.007 | 0.26 | 6.6 |
| 3.7 | 2.97 | 2.77 | 2.93 | 0.03 | -0.03 | -0.01 | 0.09 | 0.03 | 0.05 | 0.01 | -0.03 | 0.01 | 1.700 | 0.017 | 0.64 | 6.7 |
| 3.8 | 2.93 | 2.78 | 2.94 | 0.01 | -0.01 | 0.00 | 0.15 | 0.06 | 0.10 | 0.02 | -0.05 | 0.02 | 1.699 | 0.030 | 1.17 | 6.7 |
| 3.9 | 2.90 | 2.79 | 2.94 | -0.01 | 0.01 | -0.01 | 0.12 | 0.07 | 0.11 | -0.02 | -0.05 | 0.05 | 1.696 | 0.029 | 1.16 | 6.7 |
| 4.0 | 2.93 | 2.81 | 2.96 | 0.03 | 0.03 | -0.04 | 0.10 | 0.08 | 0.13 | -0.05 | -0.05 | 0.07 | 1.703 | 0.030 | 1.22 | 6.8 |
| 4.1 | 2.97 | 2.83 | 2.96 | 0.05 | 0.04 | -0.08 | 0.11 | 0.09 | 0.13 | -0.03 | -0.03 | 0.05 | 1.709 | 0.032 | 1.33 | 6.9 |
| 4.2 | 3.00 | 2.87 | 2.99 | 0.06 | 0.04 | -0.09 | 0.12 | 0.10 | 0.13 | -0.02 | -0.01 | 0.03 | 1.719 | 0.034 | 1.46 | 7.0 |
| 4.3 | 3.05 | 2.91 | 3.03 | 0.08 | 0.05 | -0.09 | 0.16 | 0.14 | 0.16 | -0.02 | 0.00 | 0.01 | 1.732 | 0.044 | 1.91 | 7.2 |
| 4.4 | 3.07 | 2.94 | 3.07 | 0.08 | 0.05 | -0.11 | 0.23 | 0.21 | 0.20 | 0.01 | 0.02 | -0.01 | 1.741 | 0.061 | 2.70 | 7.3 |
| 4.5 | 3.04 | 2.92 | 3.10 | 0.07 | 0.03 | -0.11 | 0.29 | 0.31 | 0.27 | 0.02 | 0.03 | -0.05 | 1.740 | 0.084 | 3.83 | 7.4 |
| 4.6 | 2.99 | 2.82 | 3.06 | 0.07 | 0.02 | -0.07 | 0.34 | 0.35 | 0.36 | 0.03 | 0.04 | -0.08 | 1.723 | 0.102 | 4.75 | 7.2 |
| 4.7 | 2.92 | 2.76 | 2.97 | 0.05 | -0.01 | -0.03 | 0.33 | 0.33 | 0.39 | 0.05 | 0.04 | -0.08 | 1.701 | 0.103 | 4.89 | 6.9 |
| 4.8 | 2.86 | 2.71 | 2.91 | 0.02 | -0.01 | 0.00 | 0.28 | 0.29 | 0.33 | 0.04 | 0.03 | -0.06 | 1.684 | 0.090 | 4.36 | 6.6 |
| 4.9 | 2.86 | 2.69 | 2.93 | 0.01 | -0.03 | 0.00 | 0.19 | 0.22 | 0.29 | 0.01 | 0.02 | -0.03 | 1.682 | 0.070 | 3.46 | 6.5 |
| 5.0 | 2.91 | 2.71 | 2.94 | 0.02 | -0.02 | -0.01 | 0.14 | 0.16 | 0.26 | -0.01 | 0.00 | -0.01 | 1.690 | 0.055 | 2.79 | 6.6 |
| 5.1 | 2.95 | 2.76 | 2.96 | 0.04 | -0.01 | -0.02 | 0.11 | 0.11 | 0.24 | 0.00 | -0.01 | -0.01 | 1.701 | 0.045 | 2.33 | 6.8 |
| 5.2 | 3.01 | 2.82 | 2.98 | 0.03 | -0.01 | -0.02 | 0.08 | 0.09 | 0.21 | 0.00 | 0.00 | -0.01 | 1.715 | 0.037 | 1.96 | 7.0 |
| 5.3 | 3.08 | 2.87 | 3.02 | 0.04 | -0.01 | -0.02 | 0.08 | 0.08 | 0.19 | -0.01 | 0.00 | -0.02 | 1.729 | 0.034 | 1.84 | 7.2 |
| 5.4 | 3.12 | 2.92 | 3.07 | 0.05 | -0.01 | -0.02 | 0.10 | 0.07 | 0.17 | 0.00 | -0.02 | -0.01 | 1.743 | 0.033 | 1.80 | 7.3 |
| 5.5 | 3.15 | 2.97 | 3.12 | 0.04 | 0.00 | -0.03 | 0.10 | 0.07 | 0.17 | 0.01 | -0.02 | -0.01 | 1.755 | 0.032 | 1.78 | 7.5 |
| 5.6 | 3.20 | 3.02 | 3.16 | 0.03 | 0.02 | -0.04 | 0.08 | 0.06 | 0.16 | 0.00 | -0.01 | -0.01 | 1.768 | 0.028 | 1.59 | 7.7 |
| 5.7 | 3.27 | 3.10 | 3.22 | 0.03 | 0.02 | -0.05 | 0.05 | 0.05 | 0.14 | 0.00 | 0.00 | -0.01 | 1.788 | 0.023 | 1.31 | 8.0 |
| 5.8 | 3.37 | 3.23 | 3.31 | 0.02 | 0.02 | -0.07 | 0.04 | 0.07 | 0.13 | -0.01 | 0.00 | -0.02 | 1.817 | 0.022 | 1.29 | 8.4 |
| 5.9 | 3.50 | 3.35 | 3.40 | 0.01 | 0.03 | -0.09 | 0.06 | 0.23 | 0.17 | -0.07 | 0.03 | -0.12 | 1.848 | 0.042 | 2.50 | 8.9 |
| 6.0 | 3.65 | 3.22 | 3.45 | 0.12 | -0.03 | 0.08 | 0.14 | 0.35 | 0.18 | -0.11 | 0.06 | -0.17 | 1.855 | 0.061 | 3.70 | 9.0 |
| 6.1 | 3.71 | 3.20 | 3.61 | 0.19 | -0.07 | 0.17 | 0.36 | 0.29 | 0.19 | 0.01 | 0.01 | 0.00 | 1.874 | 0.075 | 4.61 | 9.3 |
| 6.2 | 3.58 | 3.19 | 3.71 | 0.10 | -0.05 | 0.05 | 0.42 | 0.29 | 0.31 | 0.07 | -0.07 | 0.14 | 1.871 | 0.091 | 5.71 | 9.3 |
| 6.3 | 3.65 | 3.22 | 3.85 | 0.11 | 0.05 | -0.08 | 0.39 | 0.20 | 0.45 | 0.05 | -0.08 | 0.08 | 1.893 | 0.091 | 5.80 | 9.6 |
| 6.4 | 3.66 | 3.32 | 3.78 | 0.07 | 0.09 | -0.10 | 0.46 | 0.16 | 0.72 | 0.12 | 0.04 | -0.02 | 1.897 | 0.117 | 7.62 | 9.8 |
| 6.5 | 3.70 | 3.44 | 3.65 | 0.00 | -0.03 | -0.03 | 0.45 | 0.11 | 0.70 | 0.08 | 0.12 | -0.07 | 1.899 | 0.110 | 7.23 | 9.8 |
| 6.6 | 3.78 | 3.64 | 3.67 | 0.00 | -0.15 | 0.02 | 0.51 | 0.11 | 0.73 | 0.03 | -0.01 | -0.05 | 1.927 | 0.116 | 7.75 | 10.2 |
| 6.7 | 3.78 | 3.88 | 3.64 | 0.03 | -0.03 | 0.06 | 0.60 | 0.19 | 0.70 | 0.01 | -0.13 | -0.03 | 1.946 | 0.128 | 8.68 | 10.5 |
| 6.8 | 3.79 | 4.14 | 3.79 | 0.04 | 0.03 | 0.11 | 0.61 | 0.49 | 0.72 | 0.03 | -0.06 | 0.06 | 1.982 | 0.153 | 10.56 | 11.1 |
| 6.9 | 3.79 | 3.96 | 3.67 | 0.03 | 0.03 | 0.01 | 0.62 | 0.90 | 0.90 | 0.02 | -0.08 | 0.18 | 1.962 | 0.206 | 14.38 | 11.0 |
| 7.0 | 3.89 | 3.79 | 3.61 | 0.03 | 0.10 | -0.14 | 0.52 | 0.79 | 0.60 | 0.01 | -0.04 | 0.10 | 1.947 | 0.164 | 11.64 | 10.6 |
| 7.1 | 4.15 | 3.95 | 4.03 | 0.06 | 0.08 | -0.08 | 0.62 | 0.88 | 0.55 | -0.01 | 0.04 | -0.03 | 2.018 | 0.169 | 12.14 | 11.7 |
| 7.2 | 4.16 | 3.90 | 4.31 | 0.10 | 0.00 | 0.04 | 0.86 | 1.11 | 0.81 | 0.05 | 0.05 | 0.02 | 2.043 | 0.227 | 16.57 | 12.3 |
| 7.3 | 4.12 | 3.62 | 4.36 | 0.05 | 0.01 | 0.00 | 0.85 | 1.10 | 1.27 | 0.10 | 0.01 | 0.18 | 2.026 | 0.265 | 19.64 | 12.2 |
| 7.4 | 4.30 | 3.75 | 4.01 | -0.01 | 0.00 | -0.17 | 0.93 | 0.82 | 1.45 | 0.11 | 0.02 | 0.15 | 2.023 | 0.264 | 19.76 | 12.2 |
| 7.5 | 4.27 | 4.04 | 3.90 | -0.08 | 0.00 | -0.16 | 1.15 | 1.01 | 1.28 | 0.07 | 0.01 | 0.08 | 2.036 | 0.281 | 21.39 | 12.4 |
| 7.6 | 4.18 | 3.93 | 4.07 | -0.12 | -0.05 | -0.19 | 1.04 | 1.08 | 1.10 | -0.04 | -0.02 | 0.11 | 2.032 | 0.264 | 20.34 | 12.3 |
| 7.7 | 4.49 | 4.22 | 4.44 | -0.05 | 0.02 | -0.35 | 0.99 | 1.07 | 1.22 | -0.13 | -0.12 | 0.10 | 2.110 | 0.259 | 20.24 | 13.3 |
| 7.8 | 4.67 | 4.35 | 4.66 | 0.03 | 0.19 | -0.46 | 1.22 | 1.41 | 1.61 | -0.18 | -0.04 | -0.21 | 2.160 | 0.327 | 25.85 | 14.4 |
| 7.9 | 4.82 | 4.25 | 4.44 | 0.17 | 0.13 | -0.11 | 1.42 | 1.63 | 2.07 | -0.15 | 0.12 | -0.42 | 2.159 | 0.395 | 31.67 | 14.9 |
| 8.0 | 4.84 | 4.26 | 4.25 | 0.18 | 0.04 | 0.10 | 1.69 | 1.66 | 1.95 | -0.01 | 0.14 | -0.17 | 2.150 | 0.411 | 33.31 | 14.8 |
| 8.1 | 4.82 | 4.34 | 4.44 | 0.11 | -0.03 | -0.01 | 1.81 | 1.85 | 2.04 | 0.01 | 0.12 | 0.02 | 2.174 | 0.437 | 35.86 | 15.3 |
| 8.2 | 5.02 | 4.43 | 4.54 | 0.05 | -0.02 | -0.17 | 1.87 | 1.93 | 2.27 | 0.01 | 0.09 | -0.08 | 2.207 | 0.457 | 38.02 | 15.9 |
| 8.3 | 5.20 | 4.67 | 4.55 | 0.03 | -0.06 | -0.06 | 2.23 | 2.33 | 2.62 | -0.13 | 0.13 | -0.21 | 2.255 | 0.531 | 44.65 | 17.1 |
| 8.4 | 5.21 | 4.47 | 4.32 | 0.16 | -0.12 | 0.14 | 2.42 | 2.73 | 2.76 | -0.17 | 0.08 | -0.09 | 2.239 | 0.588 | 50.07 | 17.5 |
| 8.5 | 5.54 | 4.42 | 4.49 | 0.20 | -0.18 | 0.05 | 2.63 | 3.05 | 2.81 | -0.27 | 0.07 | 0.22 | 2.281 | 0.621 | 53.48 | 18.3 |
| 8.6 | 5.94 | 4.10 | 4.58 | 0.68 | -0.23 | -0.29 | 3.17 | 3.25 | 3.06 | -0.30 | -0.13 | 0.28 | 2.311 | 0.684 | 59.62 | 19.4 |
| 8.7 | 6.24 | 4.28 | 5.10 | 0.90 | -0.08 | -0.64 | 4.20 | 3.37 | 3.45 | 0.43 | -0.20 | 0.13 | 2.407 | 0.763 | 67.31 | 20.9 |
| 8.8 | 5.97 | 4.23 | 5.20 | 0.21 | 0.08 | -0.82 | 5.40 | 4.21 | 4.85 | 0.91 | -0.37 | -0.35 | 2.467 | 0.976 | 87.06 | 23.8 |
| 8.9 | 5.45 | 3.54 | 4.09 | -0.36 | 0.61 | -0.72 | 7.24 | 4.97 | 6.31 | 0.41 | -0.07 | -0.93 | 2.441 | 1.264 | 114.03 | 27.1 |
| 9.0 | 2.15 | 2.13 | 1.91 | -0.04 | 0.26 | 0.11 | 8.29 | 5.15 | 6.45 | -0.04 | 0.69 | -1.39 | 2.123 | 1.562 | 142.47 | 29.7 |
| 9.1 | 0.48 | 1.45 | 0.81 | 0.23 | -0.52 | 0.72 | 6.00 | 4.25 | 5.22 | 0.25 | 0.50 | -0.85 | 1.754 | 1.470 | 135.59 | 27.8 |
| 9.2 | 0.82 | 1.30 | 0.69 | -0.05 | -0.62 | 0.81 | 5.08 | 3.85 | 4.27 | 0.40 | -0.24 | -0.51 | 1.648 | 1.335 | 124.48 | 25.5 |
| 9.3 | 0.32 | 1.18 | 0.75 | -0.21 | 0.01 | 0.95 | 4.78 | 3.36 | 3.92 | 0.17 | -0.48 | -0.11 | 1.555 | 1.292 | 121.79 | 24.6 |
| 9.4 | 0.25 | 1.28 | 0.51 | -0.03 | 0.20 | 0.71 | 3.73 | 3.08 | 3.57 | 0.00 | -0.07 | 0.37 | 1.451 | 1.193 | 113.66 | 22.5 |
| 9.5 | 0.75 | 1.46 | 0.51 | 0.03 | 0.05 | 0.24 | 3.33 | 2.89 | 2.95 | 0.15 | 0.06 | 0.38 | 1.432 | 1.068 | 102.79 | 19.0 |
| 9.6 | 0.95 | 1.49 | 0.90 | -0.04 | -0.05 | 0.18 | 3.36 | 3.17 | 2.67 | 0.09 | 0.04 | 0.12 | 1.479 | 1.037 | 100.86 | 18.2 |
| 9.7 | 0.96 | 1.04 | 1.04 | 0.00 | -0.09 | 0.28 | 3.38 | 3.02 | 2.70 | 0.11 | 0.01 | 0.21 | 1.451 | 1.045 | 102.78 | 18.3 |
| 9.8 | 0.76 | 1.12 | 1.07 | -0.01 | -0.11 | 0.14 | 3.27 | 2.54 | 2.61 | 0.03 | -0.10 | 0.25 | 1.407 | 0.997 | 99.04 | 17.1 |
| 9.9 | 0.86 | 1.45 | 1.20 | 0.12 | -0.04 | 0.13 | 3.03 | 2.65 | 2.61 | 0.06 | -0.13 | 0.19 | 1.443 | 0.957 | 96.04 | 16.2 |
| 10.0 | 0.89 | 1.28 | 1.16 | 0.09 | 0.01 | 0.14 | 3.07 | 2.86 | 2.67 | 0.19 | -0.18 | 0.31 | 1.446 | 0.992 | 100.50 | 17.0 |
| 10.1 | 0.83 | 1.05 | 1.07 | 0.05 | 0.15 | -0.09 | 2.97 | 2.86 | 2.66 | 0.15 | -0.14 | 0.39 | 1.410 | 1.003 | 102.71 | 17.2 |
| 10.2 | 0.76 | 0.75 | 1.04 | 0.06 | 0.15 | -0.27 | 3.03 | 2.69 | 2.60 | 0.23 | 0.03 | 0.16 | 1.368 | 1.013 | 104.71 | 17.6 |
| 10.3 | 0.55 | 0.68 | 0.95 | -0.01 | 0.05 | -0.16 | 2.82 | 2.34 | 2.63 | 0.23 | 0.06 | -0.06 | 1.309 | 0.992 | 103.52 | 17.1 |
| 10.4 | 0.65 | 0.81 | 0.75 | -0.04 | 0.01 | 0.01 | 2.60 | 2.10 | 2.49 | 0.20 | 0.05 | -0.02 | 1.273 | 0.941 | 99.16 | 15.8 |
| 10.5 | 0.79 | 0.95 | 0.79 | 0.01 | -0.02 | -0.02 | 2.61 | 2.01 | 2.24 | 0.22 | 0.05 | 0.06 | 1.281 | 0.893 | 95.01 | 14.5 |
| 10.6 | 0.70 | 1.10 | 0.89 | -0.11 | -0.10 | -0.02 | 2.76 | 2.00 | 2.27 | 0.30 | 0.00 | 0.01 | 1.304 | 0.898 | 96.46 | 14.6 |
| 10.7 | 0.43 | 1.14 | 0.73 | -0.20 | -0.06 | 0.02 | 2.70 | 2.13 | 2.19 | 0.19 | -0.14 | 0.07 | 1.270 | 0.922 | 99.96 | 15.5 |
| 10.8 | 0.34 | 1.00 | 0.78 | -0.14 | 0.08 | -0.06 | 2.45 | 2.17 | 1.97 | 0.08 | -0.11 | 0.07 | 1.227 | 0.895 | 97.93 | 14.9 |
| 10.9 | 0.25 | 0.90 | 0.93 | -0.07 | 0.07 | 0.01 | 2.31 | 2.07 | 1.88 | 0.13 | -0.05 | 0.02 | 1.202 | 0.868 | 95.86 | 14.4 |
| 11.0 | 0.28 | 0.87 | 1.04 | -0.10 | 0.10 | 0.00 | 1.99 | 1.96 | 1.97 | 0.17 | -0.04 | 0.16 | 1.190 | 0.830 | 92.49 | 13.6 |
| 11.1 | 0.45 | 0.88 | 0.96 | -0.19 | 0.09 | -0.16 | 1.90 | 1.80 | 1.96 | 0.19 | 0.03 | 0.15 | 1.182 | 0.798 | 89.77 | 12.7 |
| 11.2 | 0.48 | 1.06 | 1.00 | -0.26 | 0.01 | -0.20 | 1.82 | 1.74 | 1.89 | 0.06 | 0.05 | 0.02 | 1.194 | 0.761 | 86.37 | 12.0 |
| 11.3 | 0.59 | 1.12 | 1.05 | -0.17 | 0.00 | -0.15 | 1.70 | 1.87 | 1.88 | -0.03 | -0.04 | -0.03 | 1.217 | 0.747 | 85.52 | 11.4 |
| 11.4 | 0.73 | 1.02 | 1.13 | -0.09 | 0.08 | -0.13 | 1.67 | 1.95 | 1.94 | -0.01 | -0.05 | -0.06 | 1.234 | 0.750 | 86.68 | 11.3 |
| 11.5 | 0.81 | 0.88 | 1.06 | -0.07 | 0.11 | -0.09 | 1.73 | 1.91 | 2.07 | 0.03 | 0.01 | -0.07 | 1.230 | 0.773 | 90.13 | 11.8 |
| 11.6 | 0.83 | 0.78 | 0.92 | -0.08 | 0.07 | -0.09 | 1.70 | 1.70 | 2.04 | 0.02 | 0.06 | -0.07 | 1.193 | 0.760 | 89.31 | 11.4 |
| 11.7 | 0.94 | 0.98 | 0.85 | -0.03 | 0.04 | -0.06 | 1.72 | 1.54 | 1.99 | 0.04 | 0.05 | -0.08 | 1.205 | 0.727 | 86.22 | 10.6 |
| 11.8 | 1.00 | 1.08 | 0.75 | -0.03 | 0.04 | -0.07 | 1.83 | 1.64 | 1.86 | 0.12 | 0.06 | -0.05 | 1.215 | 0.731 | 87.46 | 10.7 |
| 11.9 | 0.94 | 1.08 | 0.82 | -0.14 | 0.00 | -0.11 | 1.97 | 1.63 | 1.69 | 0.16 | 0.07 | -0.08 | 1.214 | 0.726 | 87.61 | 10.6 |
| 12.0 | 0.81 | 1.13 | 0.94 | -0.21 | -0.01 | -0.09 | 2.00 | 1.71 | 1.67 | 0.04 | 0.03 | -0.13 | 1.224 | 0.733 | 89.13 | 10.8 |
| 12.1 | 0.67 | 1.06 | 0.97 | -0.11 | 0.00 | -0.04 | 1.97 | 1.75 | 1.71 | 0.02 | 0.03 | -0.14 | 1.209 | 0.749 | 91.86 | 11.2 |
| 12.2 | 0.60 | 1.00 | 0.97 | -0.14 | -0.01 | -0.03 | 1.85 | 1.75 | 1.70 | 0.07 | 0.01 | -0.14 | 1.187 | 0.743 | 91.91 | 11.2 |
| 12.3 | 0.60 | 0.94 | 1.01 | -0.21 | 0.01 | -0.01 | 1.76 | 1.67 | 1.71 | 0.03 | 0.00 | -0.15 | 1.176 | 0.729 | 90.85 | 10.9 |
| 12.4 | 0.60 | 1.00 | 0.98 | -0.20 | 0.03 | 0.02 | 1.69 | 1.63 | 1.72 | -0.07 | -0.01 | -0.15 | 1.171 | 0.716 | 89.97 | 10.6 |
| 12.5 | 0.61 | 1.00 | 1.05 | -0.08 | 0.06 | 0.04 | 1.61 | 1.64 | 1.69 | -0.11 | 0.03 | -0.15 | 1.173 | 0.702 | 88.92 | 10.2 |
| 12.6 | 0.69 | 0.98 | 1.07 | -0.04 | 0.04 | 0.09 | 1.54 | 1.62 | 1.79 | 0.00 | 0.06 | -0.15 | 1.183 | 0.698 | 89.12 | 10.0 |
| 12.7 | 0.74 | 0.99 | 0.98 | -0.12 | 0.00 | 0.12 | 1.57 | 1.60 | 1.86 | 0.01 | 0.08 | -0.09 | 1.185 | 0.708 | 91.12 | 10.3 |
| 12.8 | 0.76 | 1.01 | 0.86 | -0.13 | 0.00 | 0.10 | 1.58 | 1.57 | 1.79 | -0.03 | 0.04 | -0.06 | 1.172 | 0.703 | 91.26 | 10.2 |
| 12.9 | 0.78 | 1.10 | 0.91 | -0.14 | 0.02 | 0.08 | 1.64 | 1.63 | 1.66 | -0.08 | 0.09 | -0.06 | 1.187 | 0.692 | 90.45 | 9.9 |
| 13.0 | 0.68 | 1.02 | 1.05 | -0.06 | -0.07 | 0.09 | 1.71 | 1.79 | 1.73 | -0.13 | 0.10 | -0.05 | 1.200 | 0.725 | 95.58 | 10.7 |
| 13.1 | 0.57 | 0.84 | 0.98 | 0.01 | -0.09 | 0.09 | 1.63 | 1.73 | 1.86 | -0.06 | 0.02 | -0.05 | 1.164 | 0.748 | 99.25 | 11.3 |
| 13.2 | 0.54 | 0.82 | 0.89 | -0.02 | -0.05 | 0.11 | 1.52 | 1.62 | 1.87 | -0.02 | 0.00 | -0.06 | 1.137 | 0.735 | 98.39 | 11.1 |
| 13.3 | 0.59 | 0.83 | 0.81 | -0.04 | -0.04 | 0.14 | 1.45 | 1.60 | 1.86 | -0.02 | 0.01 | -0.02 | 1.127 | 0.726 | 97.88 | 10.8 |
| 13.4 | 0.59 | 0.81 | 0.78 | -0.02 | -0.06 | 0.12 | 1.45 | 1.57 | 1.80 | 0.00 | 0.00 | 0.01 | 1.116 | 0.720 | 97.78 | 10.7 |
| 13.5 | 0.56 | 0.81 | 0.76 | -0.06 | -0.04 | 0.13 | 1.40 | 1.54 | 1.82 | 0.03 | -0.03 | 0.04 | 1.107 | 0.717 | 98.07 | 10.7 |
| 14.0 | 0.73 | 0.85 | 0.58 | -0.08 | 0.04 | 0.00 | 1.29 | 1.41 | 1.56 | -0.06 | -0.05 | 0.01 | 1.075 | 0.661 | 93.76 | 9.4 |
| 14.5 | 0.82 | 0.72 | 0.60 | 0.00 | 0.04 | 0.02 | 1.26 | 1.38 | 1.38 | -0.08 | 0.01 | 0.05 | 1.057 | 0.634 | 93.18 | 8.8 |
| 15.0 | 0.71 | 0.70 | 0.47 | 0.00 | -0.03 | 0.00 | 1.21 | 1.24 | 1.21 | -0.07 | 0.02 | 0.00 | 1.000 | 0.611 | 92.90 | 8.6 |
| 15.5 | 0.78 | 0.80 | 0.69 | 0.05 | -0.01 | 0.03 | 1.07 | 1.20 | 1.17 | -0.01 | 0.01 | 0.05 | 1.032 | 0.556 | 87.42 | 7.0 |
| 16.0 | 0.96 | 0.91 | 0.73 | 0.00 | 0.01 | -0.05 | 1.10 | 1.10 | 1.00 | 0.00 | -0.02 | 0.03 | 1.059 | 0.504 | 81.77 | 5.8 |
| 16.5 | 1.37 | 1.52 | 1.44 | -0.02 | 0.01 | 0.01 | 1.23 | 1.24 | 1.22 | 0.03 | 0.04 | 0.00 | 1.293 | 0.476 | 79.60 | 5.7 |
| 17.0 | 0.04 | -0.58 | -0.19 | 0.07 | -0.01 | -0.22 | 1.64 | 1.56 | 1.43 | -0.07 | 0.04 | 0.00 | 0.812 | 0.950 | 163.63 | 22.8 |
| 17.5 | 0.46 | 0.27 | 0.27 | 0.06 | -0.07 | -0.11 | 1.06 | 1.06 | 0.94 | 0.02 | -0.03 | -0.04 | 0.839 | 0.610 | 108.12 | 10.9 |
| 18.0 | 0.61 | 0.39 | 0.43 | 0.05 | -0.03 | -0.07 | 1.10 | 0.93 | 0.86 | 0.03 | -0.06 | -0.05 | 0.883 | 0.547 | 99.79 | 8.4 |
| 18.5 | 0.57 | 0.46 | 0.51 | 0.05 | 0.03 | -0.02 | 1.12 | 0.88 | 0.86 | 0.07 | -0.10 | -0.12 | 0.894 | 0.533 | 99.91 | 7.7 |
| 19.0 | 0.56 | 0.48 | 0.57 | 0.02 | 0.04 | 0.00 | 1.14 | 0.85 | 0.93 | 0.11 | -0.08 | -0.03 | 0.907 | 0.535 | 103.11 | 7.6 |
| 19.5 | 0.48 | 0.50 | 0.46 | -0.05 | 0.10 | 0.02 | 1.03 | 0.81 | 0.84 | 0.05 | -0.02 | -0.06 | 0.864 | 0.516 | 102.03 | 7.7 |
| 20.0 | 0.42 | 0.48 | 0.45 | -0.02 | 0.06 | 0.01 | 1.05 | 0.87 | 0.82 | 0.05 | 0.05 | 0.00 | 0.857 | 0.534 | 108.15 | 8.2 |
| 20.5 | 0.40 | 0.46 | 0.44 | -0.01 | 0.03 | 0.00 | 0.95 | 0.75 | 0.77 | 0.02 | 0.04 | -0.02 | 0.826 | 0.498 | 103.55 | 7.8 |
| 21.0 | 0.27 | 0.44 | 0.41 | -0.03 | -0.01 | -0.01 | 0.89 | 0.73 | 0.71 | 0.05 | 0.02 | -0.03 | 0.787 | 0.495 | 105.46 | 8.5 |
| 21.5 | 0.22 | 0.46 | 0.37 | -0.03 | 0.00 | 0.01 | 0.78 | 0.63 | 0.64 | 0.03 | -0.01 | -0.06 | 0.748 | 0.458 | 99.71 | 8.4 |
| 22.0 | 0.25 | 0.46 | 0.41 | -0.04 | -0.02 | 0.04 | 0.63 | 0.58 | 0.55 | 0.01 | 0.02 | -0.05 | 0.731 | 0.402 | 89.67 | 7.6 |
| 22.5 | 0.28 | 0.47 | 0.45 | -0.04 | -0.01 | 0.04 | 0.55 | 0.56 | 0.51 | 0.00 | 0.02 | -0.02 | 0.732 | 0.369 | 84.22 | 6.9 |
| 23.0 | 0.37 | 0.50 | 0.48 | -0.04 | -0.02 | 0.04 | 0.48 | 0.50 | 0.45 | -0.01 | 0.02 | -0.01 | 0.743 | 0.321 | 74.76 | 5.5 |
| 23.5 | 0.41 | 0.52 | 0.52 | -0.02 | -0.02 | 0.03 | 0.44 | 0.44 | 0.42 | -0.01 | 0.02 | 0.00 | 0.752 | 0.289 | 68.83 | 4.7 |
| 24.0 | 0.46 | 0.55 | 0.57 | -0.02 | -0.01 | 0.03 | 0.39 | 0.41 | 0.40 | 0.00 | 0.00 | 0.00 | 0.772 | 0.259 | 62.89 | 3.8 |
| 24.5 | 0.49 | 0.59 | 0.59 | -0.02 | 0.00 | 0.03 | 0.38 | 0.38 | 0.39 | -0.02 | 0.00 | 0.00 | 0.784 | 0.245 | 60.73 | 3.3 |
| 25.0 | 0.55 | 0.64 | 0.63 | -0.02 | 0.00 | 0.02 | 0.35 | 0.39 | 0.38 | -0.01 | -0.01 | 0.02 | 0.812 | 0.231 | 58.62 | 2.7 |

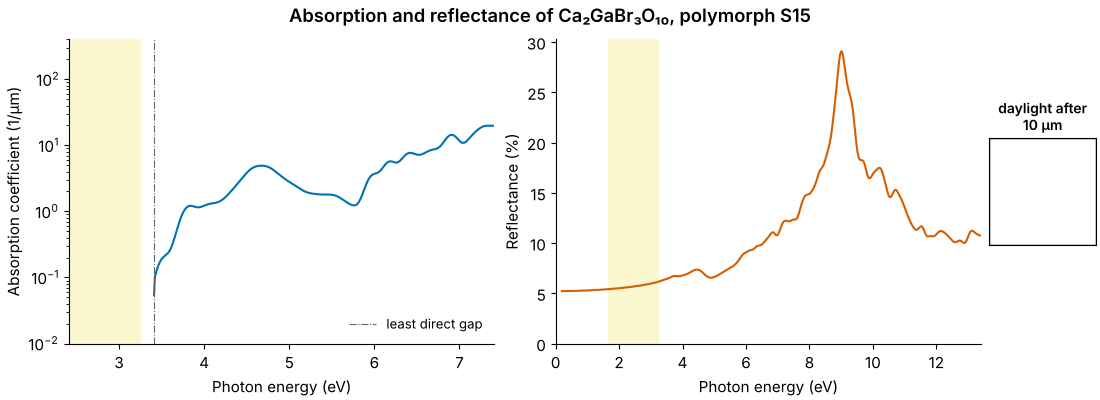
The absorption coefficient of the mean permittivity (left), and the reflectance face on as a mean over polarisations, smoothed by 0.05 eV (middle), moved up by 1.29 eV to HSE06's gap. Yellow marks the visible range. The square is the colour of daylight after 10 µm of the crystal, with no loss to reflection.

Daylight that has passed 10 µm of the crystal has the CIELAB coordinates L* 100, a* 0, b* 0, which is colourless. With no shift it has L* 71, a* 51, b* 119, which is orange. Daylight and the eye are the CIE's standards, D65 and the observer of 1931. Excitons, which are left out, absorb below the gap, and so could colour it.

These are the most prominent peaks of the mean ε₂ between bands below 13 eV, after smoothing by 0.1 eV. The shares are those of the transitions within 0.25 eV of each, by the shells on which they start and end.

| Energy (eV) | ε₂ | Largest shares |
| --- | --- | --- |
| 4.66 | 0.33 | O p → O p 63% and Br p → O p 31% |
| 8.96 | 5.96 | O p → O p 45%, O p → Ca d 20% and Br p → Ca d 15% |

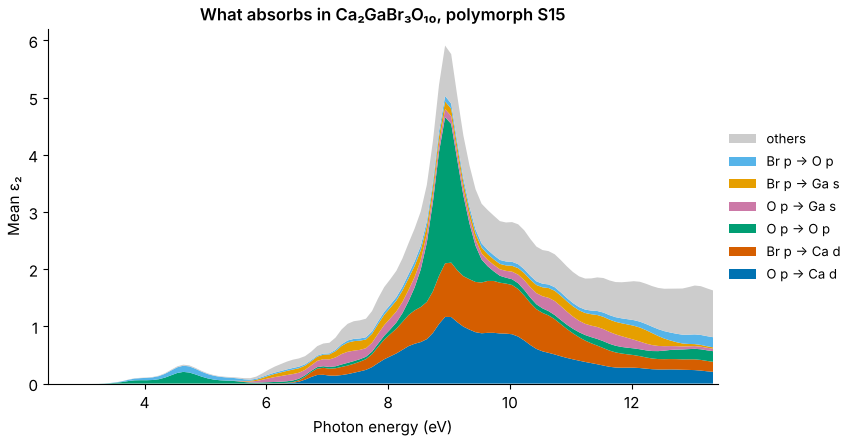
The mean ε₂, moved up by 1.29 eV to HSE06's gap, smoothed by 0.1 eV and split by the shells on which its transitions start and end. The shares are those at the coarser mesh's points, by the states' weights in the atoms' spheres.

#### Energy loss and films

A fast electron loses energy in proportion to −Im(1/ε), which peaks at a plasmon, where ε₁ passes through zero. A peak at which ε₁ stays far from zero comes from transitions between bands, and the main plasmon can lie above the range shown. Local fields, which are left out, move such peaks, and transitions above 30 eV count here only by their static part.

A free-standing film of thickness d passes the share |(1 − r²) e^(iδ) / (1 − r² e^(2iδ))|² of the light, with r = (√ε − 1)/(√ε + 1) and δ = 2π √ε d/λ. The table gives it in %, for the mean permittivity.

| Wavelength (nm) | 50 nm | 200 nm | 1000 nm |
| --- | --- | --- | --- |
| 193 | 63.9 | 18.3 | 0.0 |
| 248 | 73.1 | 49.7 | 5.3 |
| 355 | 76.8 | 93.1 | 65.9 |
| 405 | 80.0 | 81.3 | 94.9 |
| 486 | 83.7 | 83.5 | 85.7 |
| 589 | 87.5 | 97.8 | 80.1 |
| 656 | 89.4 | 99.9 | 98.2 |
| 1064 | 95.3 | 82.4 | 100.0 |
| 1550 | 97.7 | 82.2 | 99.2 |
| 2500 | 99.1 | 89.3 | 88.1 |

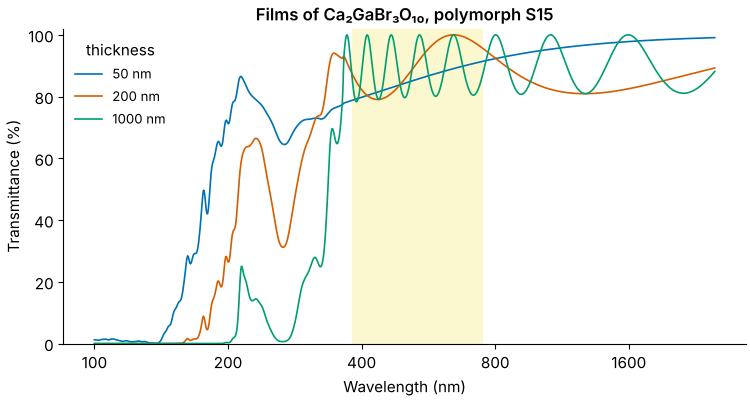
The transmittance of free-standing films of fine grains, with their interference fringes, moved up by 1.29 eV to HSE06's gap. Yellow marks the visible range.

#### Refractive index

Under the gap the principal indices are the roots of the tensor's eigenvalues, and the birefringence is the greatest less the least. The lattice's part, which lowers the index in the infrared, is left out.

| Wavelength (nm) | Least | Middle | Greatest | Mean | Birefringence |
| --- | --- | --- | --- | --- | --- |
| 405 | 1.618 | 1.660 | 1.670 | 1.649 | 0.052 |
| 486 | 1.599 | 1.639 | 1.648 | 1.629 | 0.049 |
| 589 | 1.587 | 1.626 | 1.635 | 1.616 | 0.048 |
| 656 | 1.582 | 1.621 | 1.630 | 1.611 | 0.048 |
| 1064 | 1.571 | 1.608 | 1.617 | 1.599 | 0.046 |
| 1550 | 1.567 | 1.605 | 1.614 | 1.595 | 0.046 |
| 2500 | 1.566 | 1.603 | 1.612 | 1.593 | 0.046 |
| 5000 | 1.565 | 1.602 | 1.611 | 1.592 | 0.046 |

The Abbe number is (n₅₈₉ − 1)/(n₄₈₆ − n₆₅₆) = 0.6157/0.01773 = 35. Infrared phonons and excitons, which are missing, would both lower it.

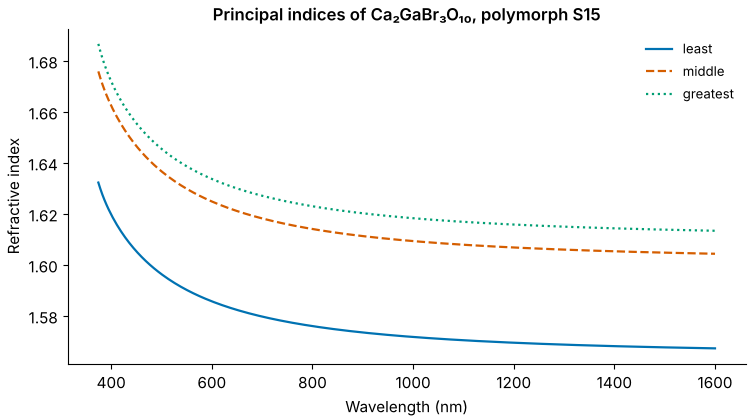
The three principal refractive indices where the crystal doesn't absorb by direct transitions, moved up by 1.29 eV to HSE06's gap. The lattice's part is left out.

Up to 2.56 eV the mean permittivity fits Sellmeier's form n² = 1.8010 + 0.7340 λ²/(λ² − 0.03256), with λ in µm, and misses by 5.1e-05 as a root mean square. From it come the group index, n − λ dn/dλ, and the dispersion of the group velocity, λ³/(2πc²) d²n/dλ². The lattice's part, which turns the dispersion negative in the infrared, is left out.

| Wavelength (nm) | Index | Group index | Dispersion (fs²/mm) |
| --- | --- | --- | --- |
| 486 | 1.629 | 1.712 | 258 |
| 589 | 1.616 | 1.668 | 183 |
| 656 | 1.611 | 1.651 | 155 |
| 1064 | 1.599 | 1.613 | 82 |
| 1550 | 1.595 | 1.602 | 54 |
| 2500 | 1.593 | 1.596 | 32 |

#### As a solar absorber

A film of thickness d with a mirror behind it absorbs the share 1 − exp(−2αd) of each energy in the standard spectrum AM1.5G (ASTM G173, 1000 W/m²), which gives its short-circuit current J. Its dark current is taken as the emission of a perfect absorber with its gap of 3.4078 eV, without spin–orbit coupling, at 300 K: J₀ = 2πq (kT)³ (x² + 2x + 2) exp(−x)/(h³c²) = 2.72e-51 mA/cm², with q the electron's charge and x the gap over kT. So a weak edge lowers the current, and isn't allowed to raise the open-circuit voltage, V = kT ln(J/J₀ + 1)/q. The efficiency is the greatest power on the diode's curve, J × V × the fill factor, over the sunlight's. All the sunlight above the gap would give 0.6 mA/cm² and 1.7%, which is Shockley and Queisser's limit. Defects, reflection and transport are left out.

| Thickness (nm) | J (mA/cm²) | Share of the light above the gap (%) | V (V) | Fill factor | Efficiency (%) |
| --- | --- | --- | --- | --- | --- |
| 50 | 0.03 | 5 | 2.917 | 0.950 | 0.1 |
| 100 | 0.05 | 9 | 2.934 | 0.950 | 0.1 |
| 200 | 0.10 | 17 | 2.950 | 0.950 | 0.3 |
| 500 | 0.20 | 34 | 2.968 | 0.950 | 0.6 |
| 1000 | 0.30 | 52 | 2.979 | 0.950 | 0.9 |
| 2000 | 0.41 | 70 | 2.987 | 0.951 | 1.2 |
| 5000 | 0.52 | 89 | 2.993 | 0.951 | 1.5 |

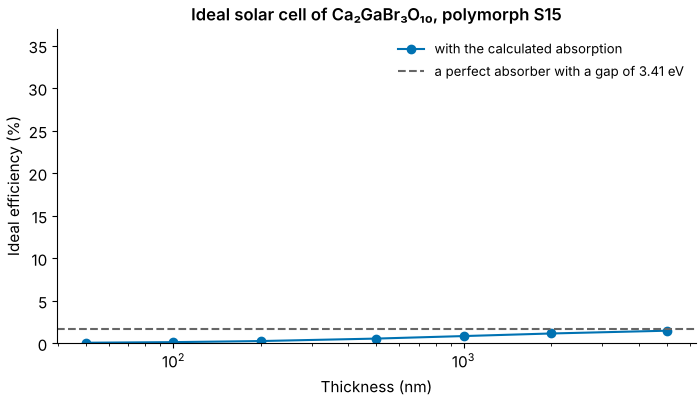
An ideal solar cell's efficiency against the film's thickness, with two passes of the light and a perfect absorber's dark current.

#### Error bars

Each value was found again from the coarser mesh's spectrum, and with the gap raised by its own error bar. Its error bar is the root of the sum of the two changes' squares. That covers the sampling of the Brillouin zone alone. The last column has each value with r²SCAN+rVV10's own gap, and so shows how much it hangs on the functional. Neither covers excitons, local fields or the lattice's motion.

|  | Finer mesh | Coarser mesh | Gap raised by its error bar | ± | With no shift |
| --- | --- | --- | --- | --- | --- |
| Mean electronic permittivity after the shift | 2.535 | 2.572 | 2.535 | 0.037 | 2.751 |
| Least principal permittivity | 2.448 | 2.499 | 2.447 | 0.052 | 2.648 |
| Greatest principal permittivity | 2.593 | 2.648 | 2.593 | 0.055 | 2.818 |
| Mean index at 589 nm | 1.6157 | 1.6286 | 1.6156 | 0.0129 | – |
| Birefringence at 589 nm without local fields | 0.0481 | 0.0485 | 0.0481 | 0.0004 | – |
| Abbe number | 34.7 | 33.4 | 34.7 | 1.4 | – |
| Energy at which absorption first reaches 1 per µm (eV) | 3.759 | 3.830 | 3.761 | 0.071 | 2.917 |
| Absorption 0.5 eV above the least direct gap (1/µm) | 1.16 | 1.13 | 1.16 | 0.02 | 0.76 |
| Absorption 1 eV above the least direct gap (1/µm) | 2.81 | 3.14 | 2.81 | 0.34 | 1.95 |
| Ideal solar efficiency of a 500 nm film (%) | 0.56 | 0.61 | 0.56 | 0.04 | 8.71 |
| Ideal solar efficiency of a 2 µm film (%) | 1.16 | 1.29 | 1.16 | 0.13 | 15.17 |
| Solar limit of a perfect absorber with the same gap (%) | 1.67 | 1.67 | 1.66 | 0.01 | 20.24 |
| Reflectance at 589 nm (%) | 5.54 | 5.72 | 5.54 | 0.18 | 6.85 |

The error bar of HSE06's gaps is the 0.0015 eV between its two meshes, and covers the mesh alone.

#### Limits

The run with spin–orbit coupling gave no result, because the electrons didn't settle.

The shift rests on HSE06. Another hybrid can give another gap, which the error bars don't cover.

Local fields differ between the axes, so they can change the birefringence by far more than its error bar here. A self-consistent response to a field includes them, and this spectrum doesn't.

Gaussians at a few k-points give the absorption just above the edge as separate bumps, and what they spill under the least direct gap is cut from ε₂ but kept in ε₁. So the onset and any thin film's efficiency are rough.

Transitions within an open shell (d–d or f–f), which are weak but can set a crystal's colour, aren't described by independent electrons. Nor are the multiplets and the pull of a hole left in such a shell, so an edge that starts on one is rough.

HSE06's gap may not have fully settled, since a run with more cycles gives a slightly different one. The error bars don't cover that.



Further known sources of error: the limited number of empty bands; the electrons' incomplete convergence.

